# Simulated properties of Sn4B6Pb5O18, polymorph F2 (part 3 of 4)

The nominal charges in Sn4B6Pb5O18 are Sn +2, B +3, Pb +2 and O -2. A structure search gave the polymorphs and their orderings their names. “The learned potential” is the interatomic potential of that search. PET-MAD and PET-OMat are open learned potentials, and are named wherever they're used. Our DFT code, like VASP, is a plane-wave DFT code. These logs supplement a report on the compound, whose other calculations supply the inputs that aren't derived here.

F2-6, an ordering of polymorph F2, as relaxed in r²SCAN+rVV10 with no U, in fractional coordinates:
P1; a 5.057, b 8.444, c 13.315, α 77.3, β 79.5, γ 73.4
Sn 0.536 0.350 0.722
Sn 0.617 0.653 0.235
Sn 0.265 0.636 0.914
Sn 0.940 0.653 0.577
B 0.430 0.786 0.453
B 0.684 0.208 0.522
B 0.102 0.797 0.123
B 0.364 0.185 0.190
B 0.761 0.785 0.789
B 0.058 0.192 0.853
Pb 0.579 0.001 0.980
Pb 0.199 0.354 0.386
Pb 0.233 0.997 0.654
Pb 0.851 0.351 0.054
Pb 0.909 0.002 0.323
O 0.391 0.752 0.362
O 0.771 0.197 0.617
O 0.894 0.802 0.206
O 0.351 0.824 0.134
O 0.790 0.216 0.835
O 0.275 0.188 0.774
O 0.052 0.767 0.032
O 0.444 0.158 0.288
O 0.014 0.795 0.808
O 0.551 0.778 0.871
O 0.416 0.202 0.521
O 0.859 0.222 0.432
O 0.715 0.792 0.690
O 0.109 0.163 0.955
O 0.680 0.803 0.469
O 0.203 0.813 0.529
O 0.086 0.211 0.185
O 0.556 0.185 0.103
Sn has 3 O at 2.06–2.10 Å; B has 3 O at 1.36–1.39 Å; Pb has 3 or 6 O at 2.21–2.77 Å.
By those neighbours, no two Sn share an anion; no two B share an anion; the Pb polyhedra share corners with one another and form chains. All the bonds between cations and anions together form sheets.

F2-1, one ordering of polymorph F2, as relaxed in r²SCAN+rVV10 with no U, in fractional coordinates:
P1; a 5.046, b 8.455, c 13.284, α 77.1, β 79.5, γ 73.4
Sn 0.619 0.646 0.283
Sn 0.898 0.675 0.609
Sn 0.825 0.362 0.085
Sn 0.251 0.655 0.948
B 0.700 0.195 0.544
B 0.389 0.807 0.479
B 0.012 0.212 0.877
B 0.762 0.808 0.812
B 0.327 0.212 0.209
B 0.096 0.783 0.150
Pb 0.486 0.376 0.752
Pb 0.551 0.011 0.014
Pb 0.891 0.008 0.336
Pb 0.198 0.352 0.429
Pb 0.220 0.014 0.689
O 0.499 0.239 0.625
O 0.542 0.820 0.382
O 0.900 0.217 0.789
O 0.296 0.186 0.871
O 0.814 0.794 0.164
O 0.230 0.752 0.236
O 0.838 0.228 0.969
O 0.869 0.841 0.707
O 0.605 0.209 0.192
O 0.200 0.198 0.128
O 0.111 0.809 0.487
O 0.505 0.795 0.567
O 0.177 0.217 0.305
O 0.231 0.811 0.050
O 0.978 0.179 0.546
O 0.610 0.171 0.458
O 0.514 0.767 0.835
O 0.904 0.827 0.886
Sn has 3 O at 2.06–2.10 Å; B has 3 O at 1.36–1.39 Å; Pb has 3 or 6 O at 2.21–2.79 Å.
By those neighbours, no two Sn share an anion; no two B share an anion; the Pb polyhedra share corners with one another and form chains. All the bonds between cations and anions together form sheets.

F2-13, an ordering of polymorph F2, as relaxed in r²SCAN+rVV10 with no U, in fractional coordinates:
P1; a 5.061, b 8.379, c 13.326, α 76.9, β 79.3, γ 72.5
Sn 0.622 0.636 0.282
Sn 0.804 0.373 0.079
Sn 0.237 0.664 0.944
Sn 0.187 0.341 0.423
B 0.679 0.207 0.544
B 0.400 0.790 0.479
B 0.029 0.204 0.878
B 0.738 0.820 0.812
B 0.313 0.217 0.209
B 0.118 0.795 0.148
Pb 0.501 0.365 0.762
Pb 0.550 0.006 0.026
Pb 0.929 0.653 0.609
Pb 0.881 0.003 0.335
Pb 0.228 0.007 0.678
O 0.500 0.246 0.630
O 0.583 0.792 0.388
O 0.932 0.214 0.787
O 0.313 0.174 0.878
O 0.854 0.776 0.172
O 0.266 0.802 0.223
O 0.842 0.228 0.966
O 0.866 0.848 0.712
O 0.586 0.221 0.186
O 0.169 0.210 0.133
O 0.120 0.813 0.476
O 0.490 0.762 0.574
O 0.189 0.204 0.311
O 0.229 0.822 0.045
O 0.960 0.196 0.533
O 0.570 0.174 0.464
O 0.482 0.787 0.828
O 0.864 0.830 0.894
Sn has 3 O at 2.07–2.10 Å; B has 3 O at 1.36–1.39 Å; Pb has 3 or 6 O at 2.21–2.74 Å.
By those neighbours, no two Sn share an anion; no two B share an anion; the Pb polyhedra share corners with one another and form chains. All the bonds between cations and anions together form sheets.

A calculation below may use another cell or other axes, or relax the structure again.

## Thermal expansion and heat capacity of polymorph F2

The phonons here are calculated in the learned interatomic potential that was used for the structure search.

A harmonic crystal doesn't expand. A real one does because its frequencies change with strain, so that straining it can lower the phonons' free energy at the cost of some elastic energy. Two routes are taken. The first expands to first order about the static structure, which gives every direction. The second finds the least of the free energy over several volumes, which also gives the bulk modulus against temperature, but it keeps the static shape of the cell at each volume. Neither includes the change of frequency that the phonons' own amplitudes bring.

Polymorph F2 is an ensemble of orderings. The values are for ordering F2-6 (P1, 33 atoms), ordering F2-1 (P1, 33 atoms) and ordering F2-13 (P1, 33 atoms), which stand for 44%, 29% and 26% of its weight at 300 K, each for itself and for any uncalculated orderings that are assigned to it. Its values are their averages with those weights, scaled to add up to one, at every temperature, and a spread is their weighted standard deviation. Each is a periodic ordering, so disorder within a crystal isn't included.

### Ordering F2-6

The ordering (P1, 33 atoms) was taken from DFT and relaxed again in the learned potential, since phonons need a structure at rest in the forces that are used. Its volume went from 15.975 to 16.024 Å³ per atom, a change of 0.3%, and the furthest that an atom moved within the cell was 0.079 Å. The conventional cell is then a = 5.028, b = 8.559 and c = 13.228 Å, with α = 77.5°, β = 79.5° and γ = 73.7°.

The force constants come from moving each of the 33 atoms of the primitive cell by ±0.02 Å along three axes, in a supercell of 2574 atoms. On a mesh of 14×8×4 wave vectors, which avoids Γ, the frequencies reach 40.30 THz and average 13.09 THz. As interpolated, the lowest is imaginary, at 0.59i THz, and the 0.06% of the modes that are imaginary or under 0.1 THz are left out of every sum.

The softest interpolated modes were calculated again in supercells that hold their wave vectors, which are given in the conventional cell's reciprocal axes.

| q | Atoms in the supercell | Lowest mode as interpolated (THz) | Calculated directly (THz) |
| --- | --- | --- | --- |
| (−1/18, 1/6, 1/9) | 594 | 0.66i | 0.33 |
| (1/8, 0, 1/4) | 264 | 0.46i | 0.32 |

The mesh's modes are spread as follows, per atom of the crystal. Each mode is divided among the elements by their shares of its kinetic energy.

| Frequency (THz) | All | B | O | Sn | Pb |
| --- | --- | --- | --- | --- | --- |
| 0.00 to 1.34 | 0.1974 | 0.0047 | 0.0375 | 0.0419 | 0.1133 |
| 1.34 to 2.69 | 0.4792 | 0.0122 | 0.1125 | 0.1373 | 0.2171 |
| 2.69 to 4.03 | 0.3347 | 0.0113 | 0.1458 | 0.0859 | 0.0917 |
| 4.03 to 5.37 | 0.1794 | 0.0093 | 0.1381 | 0.0203 | 0.0117 |
| 5.37 to 6.72 | 0.1714 | 0.0116 | 0.1364 | 0.0172 | 0.0062 |
| 6.72 to 8.06 | 0.0005 | 0.0001 | 0.0004 | 0.0000 | 0.0000 |
| 8.06 to 9.40 | 0.1769 | 0.0158 | 0.1380 | 0.0164 | 0.0067 |
| 9.40 to 10.75 | 0.1768 | 0.0184 | 0.1369 | 0.0177 | 0.0038 |
| 10.75 to 12.09 | 0.1599 | 0.0183 | 0.1222 | 0.0176 | 0.0018 |
| 12.09 to 13.43 | 0.0313 | 0.0047 | 0.0225 | 0.0037 | 0.0004 |
| 16.12 to 17.47 | 0.0682 | 0.0058 | 0.0619 | 0.0003 | 0.0002 |
| 17.47 to 18.81 | 0.1567 | 0.0140 | 0.1404 | 0.0020 | 0.0003 |
| 18.81 to 20.15 | 0.1388 | 0.0135 | 0.1230 | 0.0020 | 0.0003 |
| 21.50 to 22.84 | 0.1818 | 0.1374 | 0.0442 | 0.0002 | 0.0001 |
| 26.87 to 28.21 | 0.0303 | 0.0001 | 0.0301 | 0.0000 | 0.0000 |
| 28.21 to 29.56 | 0.1515 | 0.0009 | 0.1501 | 0.0005 | 0.0001 |
| 34.93 to 36.27 | 0.0506 | 0.0378 | 0.0128 | 0.0000 | 0.0000 |
| 36.27 to 37.62 | 0.1500 | 0.1115 | 0.0384 | 0.0000 | 0.0000 |
| 37.62 to 38.96 | 0.0956 | 0.0699 | 0.0257 | 0.0000 | 0.0000 |
| 38.96 to 40.30 | 0.0674 | 0.0483 | 0.0190 | 0.0000 | 0.0000 |

#### Heat capacity and entropy

With x = hν/kT, a mode adds k·x²eˣ/(eˣ − 1)² to the heat capacity, k[x/(eˣ − 1) − ln(1 − e⁻ˣ)] to the entropy, and hν/2 + kT ln(1 − e⁻ˣ) to the free energy. These are averaged over the mesh, and given per atom. The mean square frequency is 316.41 THz², which corresponds to a Debye temperature of (h/k)·√(5⟨ν²⟩/3) = 1102 K.

| T (K) | Free energy (meV) | Energy (meV) | Entropy (k) | Cv (k) | Cv (J/(g K)) |
| --- | --- | --- | --- | --- | --- |
| 0 | 81.19 | 81.19 | 0.0000 | 0.0000 | 0.0000 |
| 30 | 80.99 | 81.61 | 0.2400 | 0.4327 | 0.0637 |
| 40 | 80.72 | 82.06 | 0.3893 | 0.6084 | 0.0896 |
| 50 | 80.31 | 82.65 | 0.5412 | 0.7539 | 0.1110 |
| 75 | 78.75 | 84.58 | 0.9018 | 1.0266 | 0.1511 |
| 100 | 76.46 | 87.02 | 1.2259 | 1.2280 | 0.1808 |
| 125 | 73.49 | 89.85 | 1.5180 | 1.3907 | 0.2047 |
| 150 | 69.93 | 92.99 | 1.7840 | 1.5286 | 0.2250 |
| 200 | 61.20 | 100.09 | 2.2563 | 1.7567 | 0.2586 |
| 250 | 50.58 | 108.07 | 2.6688 | 1.9418 | 0.2859 |
| 300 | 38.27 | 116.78 | 3.0369 | 2.0957 | 0.3085 |
| 350 | 24.46 | 126.09 | 3.3699 | 2.2247 | 0.3275 |
| 400 | 9.27 | 135.92 | 3.6742 | 2.3326 | 0.3434 |
| 450 | −7.17 | 146.17 | 3.9543 | 2.4228 | 0.3567 |
| 500 | −24.77 | 156.78 | 4.2136 | 2.4982 | 0.3678 |
| 600 | −63.14 | 178.83 | 4.6800 | 2.6143 | 0.3849 |
| 700 | −105.27 | 201.74 | 5.0895 | 2.6969 | 0.3970 |
| 800 | −150.73 | 225.25 | 5.4538 | 2.7568 | 0.4059 |
| 900 | −199.16 | 249.20 | 5.7811 | 2.8011 | 0.4124 |
| 1000 | −250.28 | 273.49 | 6.0781 | 2.8347 | 0.4173 |

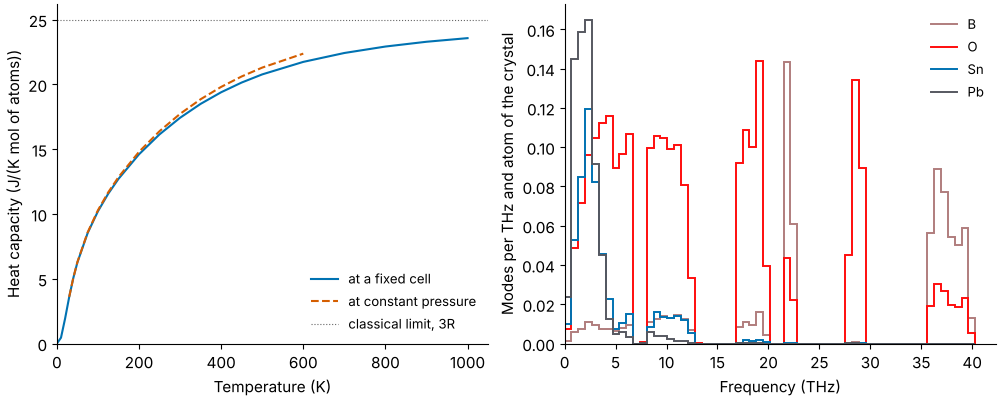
The lattice's heat capacity in ordering F2-6 (left), and the density of the phonons from which it comes, divided among the elements by their shares of each mode's kinetic energy (right). The curve at constant pressure ends before the strain from warming passes 1.7% in the mean or 3% in one direction.

#### Stiffness

The cell was strained by ±0.6% in each of the six Voigt directions, with shears as engineering strains, and its atoms were relaxed each time. x, y and z are the Cartesian axes in which the conventional cell's unit vectors are a = (1.000, 0.005, 0.000), b = (0.277, 0.961, 0.000), c = (0.182, 0.172, 0.968). Stresses are in GPa, and positive in tension.

| Strain | xx | yy | zz | yz | xz | xy | Energy (meV/atom) | Largest shift (Å) |
| --- | --- | --- | --- | --- | --- | --- | --- | --- |
| +xx | 0.543 | 0.049 | 0.074 | −0.038 | −0.043 | −0.005 | 0.166 | 0.039 |
| −xx | −0.519 | −0.056 | −0.074 | 0.033 | 0.045 | 0.010 | 0.161 | 0.046 |
| +yy | 0.050 | 0.099 | 0.072 | 0.022 | −0.008 | 0.003 | 0.030 | 0.023 |
| −yy | −0.056 | −0.111 | −0.080 | −0.024 | 0.007 | −0.004 | 0.037 | 0.023 |
| +zz | 0.071 | 0.074 | 0.391 | 0.089 | −0.052 | −0.021 | 0.122 | 0.060 |
| −zz | −0.075 | −0.078 | −0.393 | −0.089 | 0.053 | 0.015 | 0.122 | 0.052 |
| +yz | −0.035 | 0.022 | 0.087 | 0.091 | 0.005 | −0.003 | 0.031 | 0.025 |
| −yz | 0.036 | −0.024 | −0.089 | −0.091 | −0.009 | 0.003 | 0.031 | 0.027 |
| +xz | −0.047 | −0.008 | −0.051 | 0.010 | 0.212 | −0.037 | 0.068 | 0.025 |
| −xz | 0.044 | 0.007 | 0.053 | −0.005 | −0.213 | 0.034 | 0.068 | 0.018 |
| +xy | −0.008 | 0.002 | −0.018 | −0.001 | −0.036 | 0.055 | 0.021 | 0.027 |
| −xy | 0.006 | −0.004 | 0.017 | 0.004 | 0.035 | −0.056 | 0.021 | 0.027 |

Each column of the stiffness is the difference between two such stresses over 0.012. So C₁₁ = (0.543 − (−0.519))/0.012 = 88.5 GPa. Making the matrix symmetric and giving it the relaxed structure's symmetry changes no entry by more than 0.1 GPa.

| C (GPa) | xx | yy | zz | yz | xz | xy |
| --- | --- | --- | --- | --- | --- | --- |
| xx | 88.5 | 8.8 | 12.2 | −5.9 | −7.5 | −1.2 |
| yy | 8.8 | 17.5 | 12.7 | 3.8 | −1.2 | 0.5 |
| zz | 12.2 | 12.7 | 65.4 | 14.7 | −8.7 | −3.0 |
| yz | −5.9 | 3.8 | 14.7 | 15.1 | 1.2 | −0.5 |
| xz | −7.5 | −1.2 | −8.7 | 1.2 | 35.4 | −6.0 |
| xy | −1.2 | 0.5 | −3.0 | −0.5 | −6.0 | 9.2 |

Its least eigenvalue is 7.1 GPa, so it resists every strain. Its inverse is the compliance S, and one over the sum of S's upper left nine entries is the static bulk modulus under even pressure, 14.9 GPa.

#### Grüneisen parameters

The force constants were calculated again in each of the twelve strained cells. A mode with eigenvector e and angular frequency ω then has γᵢ = −⟨e|∂D/∂εᵢ|e⟩/(2ω²) = −∂ln ω/∂εᵢ, where D is the dynamical matrix, and its volume parameter is the mean of γ along x, y and z. The optical modes at Γ are these. Modes within 0.005 THz share their mean. No separate long-range electric term is added to the phonons, so the splitting of longitudinal from transverse optical modes is missing at Γ and rough near it.

| Mode | THz | Mostly | γ xx | γ yy | γ zz | γ volume |
| --- | --- | --- | --- | --- | --- | --- |
| 4 | 0.59 | Pb 40% | 6.06 | 2.02 | 4.99 | 4.36 |
| 5 | 0.97 | Pb 40% | 3.44 | −2.82 | 0.59 | 0.40 |
| 6 | 1.01 | Pb 60% | 2.32 | 2.21 | 1.59 | 2.04 |
| 7 | 1.10 | Pb 65% | 0.67 | 2.81 | 2.35 | 1.94 |
| 8 | 1.15 | Pb 41% | 2.26 | 2.11 | 0.63 | 1.66 |
| 9 | 1.51 | Pb 35% | −1.00 | 1.50 | −3.27 | −0.92 |
| 10 | 1.61 | Pb 54% | 0.90 | 1.68 | 3.33 | 1.97 |
| 11 | 1.65 | Pb 40% | −0.71 | 1.11 | 1.55 | 0.65 |
| 12 | 1.70 | Pb 54% | 2.03 | 0.83 | 0.88 | 1.25 |
| 13 | 1.78 | O 36% | 4.83 | 1.26 | 6.71 | 4.27 |
| 14 | 1.86 | Pb 53% | 0.83 | 1.12 | 2.50 | 1.48 |
| 15 | 1.88 | Pb 41% | 3.10 | 1.51 | 2.22 | 2.28 |
| 16 | 2.00 | Pb 41% | 1.47 | 1.63 | 0.73 | 1.27 |
| 17 | 2.02 | Sn 43% | 2.62 | 1.58 | 2.15 | 2.12 |
| 18 | 2.17 | Pb 35% | 0.85 | 0.47 | −0.95 | 0.13 |
| 19 | 2.37 | Sn 35% | 1.60 | 0.15 | −0.24 | 0.50 |
| 20 | 2.39 | Pb 50% | 1.92 | 1.18 | 0.88 | 1.33 |
| 21 | 2.43 | Pb 43% | 1.65 | 0.84 | 0.79 | 1.09 |
| 22 | 2.54 | Pb 53% | 1.06 | 0.53 | 0.17 | 0.59 |
| 23 | 2.66 | Sn 42% | 0.69 | 0.66 | 1.03 | 0.79 |
| 24 | 2.68 | Pb 57% | 1.94 | 0.19 | 1.62 | 1.25 |
| 25 | 2.72 | Pb 47% | 1.22 | 1.31 | 1.80 | 1.44 |
| 26 | 2.87 | O 48% | 3.59 | 0.84 | 2.90 | 2.44 |
| 27 | 2.94 | Pb 42% | −0.35 | 0.75 | −0.54 | −0.05 |
| 28 | 3.02 | Pb 33% | −0.26 | 0.22 | −0.34 | −0.13 |
| 29 | 3.25 | O 56% | 0.05 | 0.53 | −0.52 | 0.02 |
| 30 | 3.32 | O 48% | 1.03 | 0.66 | 1.08 | 0.92 |
| 31 | 3.56 | Pb 49% | 1.01 | 0.04 | 0.80 | 0.62 |
| 32 | 3.69 | O 54% | −0.34 | 0.70 | 0.47 | 0.28 |
| 33 | 3.76 | O 60% | 0.44 | −0.03 | 1.71 | 0.71 |
| 34 | 4.01 | O 61% | 0.96 | 0.30 | 0.76 | 0.67 |
| 35 | 4.06 | O 62% | 0.85 | 0.15 | 0.54 | 0.51 |
| 36 | 4.24 | O 81% | 0.25 | 0.51 | 1.34 | 0.70 |
| 37 | 4.28 | O 79% | −0.60 | 0.70 | 0.36 | 0.15 |
| 38 | 4.64 | O 80% | −0.01 | 0.23 | 1.56 | 0.59 |
| 39 | 4.66 | O 83% | −0.48 | 0.05 | 1.60 | 0.39 |
| 40 | 5.06 | O 75% | 1.99 | 0.40 | 2.24 | 1.54 |
| 41 | 5.49 | O 80% | 1.34 | 0.48 | 1.62 | 1.15 |
| 42 | 5.56 | O 80% | 0.61 | −0.09 | 1.08 | 0.53 |
| 43 | 5.97 | O 77% | 0.00 | −0.07 | 0.24 | 0.06 |
| 44 | 6.30 | O 81% | 0.28 | 0.05 | 0.25 | 0.19 |
| 45 | 6.47 | O 79% | 0.69 | −0.16 | 0.83 | 0.46 |
| 46 | 8.06 | O 80% | 0.62 | −0.33 | 0.17 | 0.16 |
| 47 | 8.33 | O 79% | 0.48 | −0.16 | 0.07 | 0.13 |
| 48 | 8.59 | O 78% | −0.67 | −0.05 | −0.33 | −0.35 |
| 49 | 9.00 | O 76% | 0.15 | −0.31 | 0.00 | −0.05 |
| 50 | 9.35 | O 75% | 0.92 | 0.04 | 0.64 | 0.54 |
| 51 | 9.42 | O 76% | 0.18 | −0.07 | 0.66 | 0.26 |
| 52 | 9.44 | O 76% | −0.13 | 0.27 | 0.08 | 0.07 |
| 53 | 9.93 | O 76% | 0.70 | −0.17 | 0.00 | 0.18 |
| 54 | 10.00 | O 77% | 0.41 | 0.06 | 0.19 | 0.22 |
| 55 | 10.24 | O 77% | 0.23 | 0.51 | 1.23 | 0.66 |
| 56 | 10.47 | O 79% | 0.75 | −0.02 | 0.32 | 0.35 |
| 57 | 10.84 | O 80% | 0.71 | 0.02 | 0.83 | 0.52 |
| 58 | 10.98 | O 77% | 0.63 | 0.03 | 0.69 | 0.45 |
| 59 | 11.08 | O 79% | 0.77 | 0.39 | 1.48 | 0.88 |
| 60 | 11.42 | O 78% | 0.86 | 0.12 | 0.97 | 0.65 |
| 61 | 11.50 | O 72% | 1.21 | 0.07 | 0.24 | 0.50 |
| 62 | 11.68 | O 74% | 1.50 | −0.06 | 0.19 | 0.54 |
| 63 | 12.75 | O 66% | 0.63 | −0.04 | 0.41 | 0.34 |
| 64 | 17.19 | O 91% | −0.66 | 0.11 | −0.65 | −0.40 |
| 65 | 17.25 | O 90% | −0.50 | −0.40 | −0.77 | −0.56 |
| 66 | 17.42 | O 90% | −0.33 | −0.13 | −1.08 | −0.51 |
| 67 | 17.54 | O 89% | −0.26 | 0.02 | −1.09 | −0.44 |
| 68 | 18.11 | O 90% | 0.16 | −0.21 | 0.33 | 0.09 |
| 69 | 18.34 | O 89% | −0.45 | −0.23 | −0.12 | −0.27 |
| 70 | 18.55 | O 91% | 0.66 | 0.21 | 0.55 | 0.47 |
| 71 | 18.75 | O 92% | 0.62 | 0.01 | 0.52 | 0.38 |
| 72 | 18.84 | O 90% | 1.15 | 0.16 | 0.49 | 0.60 |
| 73 | 18.98 | O 89% | 0.72 | 0.08 | 0.64 | 0.48 |
| 74 | 19.29 | O 87% | 0.72 | 0.07 | 0.99 | 0.59 |
| 75 | 19.52 | O 87% | 0.67 | 0.09 | 1.00 | 0.59 |
| 76 | 21.98 | B 76% | 0.10 | −0.09 | 0.06 | 0.02 |
| 77 | 22.02 | B 77% | 0.01 | −0.11 | 0.00 | −0.03 |
| 78 | 22.04 | B 77% | 0.04 | −0.06 | 0.05 | 0.01 |
| 79 | 22.19 | B 75% | 0.08 | −0.06 | 0.05 | 0.02 |
| 80 | 22.22 | B 75% | 0.04 | −0.07 | 0.00 | −0.01 |
| 81 | 22.46 | B 69% | 0.10 | −0.06 | 0.09 | 0.04 |
| 82 | 28.07 | O 99% | 0.14 | 0.06 | 0.15 | 0.11 |
| 83 | 28.23 | O 99% | 0.13 | 0.01 | 0.04 | 0.06 |
| 84 | 28.58 | O 99% | 0.10 | 0.01 | 0.02 | 0.04 |
| 85 | 28.72 | O 99% | 0.22 | 0.08 | 0.23 | 0.18 |
| 86 | 29.04 | O 99% | 0.06 | 0.05 | 0.09 | 0.06 |
| 87 | 29.06 | O 99% | 0.20 | 0.09 | 0.03 | 0.11 |
| 88 | 35.80 | B 75% | 0.26 | −0.02 | −0.04 | 0.06 |
| 89 | 35.96 | B 74% | 0.11 | 0.05 | 0.03 | 0.06 |
| 90 | 36.15 | B 75% | 0.25 | 0.04 | −0.12 | 0.06 |
| 91 | 36.55 | B 75% | 0.06 | −0.01 | 0.01 | 0.02 |
| 92 | 36.71 | B 74% | 0.30 | −0.05 | 0.13 | 0.13 |
| 93 | 37.09 | B 74% | 0.46 | −0.01 | 0.39 | 0.28 |
| 94 | 37.26 | B 74% | 0.49 | 0.12 | 0.59 | 0.40 |
| 95 | 37.32 | B 74% | 0.73 | 0.09 | 0.52 | 0.44 |
| 96 | 37.74 | B 74% | 0.31 | 0.14 | 0.53 | 0.33 |
| 97 | 38.30 | B 73% | 0.34 | 0.07 | 0.57 | 0.33 |
| 98 | 39.53 | B 71% | 0.42 | 0.06 | 0.34 | 0.27 |
| 99 | 39.88 | B 71% | 0.44 | 0.07 | 0.44 | 0.32 |

Over the whole mesh, with the branches numbered by frequency at each wave vector:

| Branch | Range (THz) | Mean γ | Its standard deviation | Heat capacity at 300 K (k) | Mostly |
| --- | --- | --- | --- | --- | --- |
| 1 | 0.59i to 0.84 | 0.88 | 2.53 | 0.941 | Pb 59% |
| 2 | 0.07 to 0.97 | 2.37 | 2.17 | 0.994 | Pb 58% |
| 3 | 0.43 to 1.14 | 2.42 | 1.47 | 0.998 | Pb 56% |
| 4 | 0.56 to 1.27 | 2.49 | 1.27 | 0.998 | Pb 58% |
| 5 | 0.82 to 1.34 | 2.33 | 1.01 | 0.997 | Pb 58% |
| 6 | 0.90 to 1.45 | 1.60 | 0.73 | 0.997 | Pb 59% |
| 7 | 1.05 to 1.56 | 1.03 | 0.59 | 0.996 | Pb 58% |
| 8 | 1.15 to 1.65 | 0.80 | 0.69 | 0.996 | Pb 54% |
| 9 | 1.22 to 1.74 | 0.90 | 0.54 | 0.995 | Pb 53% |
| 10 | 1.45 to 1.80 | 0.96 | 0.58 | 0.994 | Pb 54% |
| 11 | 1.58 to 1.89 | 0.92 | 0.61 | 0.993 | Pb 45% |
| 12 | 1.67 to 1.97 | 0.89 | 0.50 | 0.993 | Pb 43% |
| 13 | 1.75 to 2.03 | 0.83 | 0.54 | 0.992 | Pb 42% |
| 14 | 1.83 to 2.13 | 0.73 | 0.39 | 0.992 | Pb 44% |
| 15 | 1.90 to 2.20 | 0.86 | 0.50 | 0.991 | Pb 44% |
| 16 | 1.98 to 2.24 | 0.80 | 0.33 | 0.990 | Pb 44% |
| 17 | 2.07 to 2.34 | 0.61 | 0.48 | 0.989 | Pb 41% |
| 18 | 2.14 to 2.40 | 0.62 | 0.40 | 0.989 | Pb 44% |
| 19 | 2.27 to 2.48 | 0.76 | 0.37 | 0.988 | Pb 43% |
| 20 | 2.35 to 2.54 | 0.71 | 0.25 | 0.987 | Pb 42% |
| 21 | 2.40 to 2.60 | 0.72 | 0.25 | 0.987 | Pb 41% |
| 22 | 2.53 to 2.71 | 0.94 | 0.35 | 0.986 | Pb 38% |
| 23 | 2.64 to 2.76 | 0.76 | 0.25 | 0.985 | Pb 37% |
| 24 | 2.70 to 2.85 | 0.79 | 0.30 | 0.984 | Pb 39% |
| 25 | 2.75 to 2.93 | 0.57 | 0.28 | 0.983 | Sn 35% |
| 26 | 2.87 to 3.04 | 0.60 | 0.31 | 0.982 | Pb 35% |
| 27 | 2.93 to 3.18 | 0.82 | 0.42 | 0.980 | O 40% |
| 28 | 3.02 to 3.30 | 0.52 | 0.55 | 0.978 | O 48% |
| 29 | 3.25 to 3.46 | 0.50 | 0.32 | 0.977 | O 52% |
| 30 | 3.34 to 3.66 | 0.68 | 0.33 | 0.975 | O 51% |
| 31 | 3.39 to 3.74 | 0.52 | 0.36 | 0.973 | O 48% |
| 32 | 3.53 to 3.98 | 0.67 | 0.29 | 0.971 | O 52% |
| 33 | 3.64 to 4.09 | 0.75 | 0.46 | 0.969 | O 55% |
| 34 | 3.77 to 4.40 | 0.99 | 0.36 | 0.966 | O 64% |
| 35 | 4.03 to 4.60 | 0.95 | 0.37 | 0.962 | O 68% |
| 36 | 4.22 to 4.81 | 0.44 | 0.25 | 0.958 | O 77% |
| 37 | 4.32 to 4.88 | 0.48 | 0.25 | 0.955 | O 80% |
| 38 | 4.56 to 5.08 | 0.51 | 0.28 | 0.952 | O 82% |
| 39 | 4.65 to 5.42 | 0.45 | 0.21 | 0.947 | O 84% |
| 40 | 5.09 to 5.65 | 0.87 | 0.42 | 0.940 | O 81% |
| 41 | 5.39 to 5.80 | 0.82 | 0.33 | 0.936 | O 81% |
| 42 | 5.58 to 6.19 | 0.44 | 0.13 | 0.929 | O 79% |
| 43 | 5.94 to 6.43 | 0.22 | 0.17 | 0.923 | O 79% |
| 44 | 6.14 to 6.52 | 0.31 | 0.17 | 0.918 | O 80% |
| 45 | 6.44 to 6.69 | 0.28 | 0.16 | 0.914 | O 79% |
| 46 | 8.05 to 8.23 | −0.07 | 0.14 | 0.869 | O 80% |
| 47 | 8.33 to 8.57 | −0.12 | 0.17 | 0.860 | O 79% |
| 48 | 8.58 to 8.93 | 0.10 | 0.27 | 0.853 | O 78% |
| 49 | 8.76 to 9.13 | 0.05 | 0.21 | 0.846 | O 76% |
| 50 | 8.88 to 9.37 | 0.33 | 0.24 | 0.841 | O 77% |
| 51 | 9.08 to 9.51 | 0.27 | 0.27 | 0.834 | O 76% |
| 52 | 9.27 to 9.90 | 0.25 | 0.20 | 0.825 | O 77% |
| 53 | 9.53 to 10.07 | 0.07 | 0.25 | 0.819 | O 77% |
| 54 | 9.68 to 10.23 | 0.40 | 0.18 | 0.811 | O 77% |
| 55 | 9.94 to 10.61 | 0.41 | 0.18 | 0.804 | O 78% |
| 56 | 10.25 to 10.75 | 0.58 | 0.22 | 0.794 | O 78% |
| 57 | 10.46 to 10.94 | 0.66 | 0.13 | 0.788 | O 78% |
| 58 | 10.65 to 11.14 | 0.66 | 0.17 | 0.781 | O 77% |
| 59 | 10.86 to 11.48 | 0.52 | 0.15 | 0.773 | O 77% |
| 60 | 11.03 to 11.90 | 0.60 | 0.16 | 0.765 | O 76% |
| 61 | 11.40 to 12.08 | 0.61 | 0.14 | 0.754 | O 75% |
| 62 | 11.69 to 12.49 | 0.66 | 0.19 | 0.744 | O 75% |
| 63 | 11.97 to 12.77 | 0.71 | 0.21 | 0.731 | O 74% |
| 64 | 17.01 to 17.20 | −0.47 | 0.02 | 0.555 | O 91% |
| 65 | 17.16 to 17.31 | −0.54 | 0.02 | 0.551 | O 90% |
| 66 | 17.42 to 17.53 | −0.55 | 0.01 | 0.541 | O 89% |
| 67 | 17.54 to 17.71 | −0.45 | 0.02 | 0.535 | O 89% |
| 68 | 17.93 to 18.18 | 0.05 | 0.03 | 0.521 | O 90% |
| 69 | 18.32 to 18.40 | −0.22 | 0.03 | 0.510 | O 89% |
| 70 | 18.56 to 18.79 | 0.45 | 0.06 | 0.499 | O 90% |
| 71 | 18.73 to 18.95 | 0.43 | 0.03 | 0.494 | O 91% |
| 72 | 18.84 to 19.04 | 0.49 | 0.10 | 0.490 | O 89% |
| 73 | 18.99 to 19.32 | 0.51 | 0.02 | 0.483 | O 88% |
| 74 | 19.26 to 19.38 | 0.56 | 0.04 | 0.477 | O 87% |
| 75 | 19.48 to 19.59 | 0.64 | 0.03 | 0.470 | O 89% |
| 76 | 21.93 to 22.03 | 0.02 | 0.01 | 0.390 | B 76% |
| 77 | 21.98 to 22.13 | −0.05 | 0.03 | 0.388 | B 77% |
| 78 | 22.03 to 22.21 | 0.00 | 0.01 | 0.387 | B 77% |
| 79 | 22.08 to 22.29 | 0.00 | 0.02 | 0.385 | B 76% |
| 80 | 22.12 to 22.43 | 0.02 | 0.01 | 0.383 | B 75% |
| 81 | 22.17 to 22.61 | 0.03 | 0.01 | 0.380 | B 73% |
| 82 | 28.06 to 28.13 | 0.11 | 0.00 | 0.231 | O 99% |
| 83 | 28.23 to 28.33 | 0.07 | 0.00 | 0.227 | O 99% |
| 84 | 28.57 to 28.59 | 0.05 | 0.00 | 0.221 | O 99% |
| 85 | 28.68 to 28.74 | 0.17 | 0.00 | 0.218 | O 99% |
| 86 | 28.98 to 29.05 | 0.09 | 0.01 | 0.212 | O 99% |
| 87 | 29.01 to 29.10 | 0.09 | 0.01 | 0.211 | O 99% |
| 88 | 35.83 to 36.17 | 0.04 | 0.02 | 0.105 | B 75% |
| 89 | 35.98 to 36.40 | 0.09 | 0.03 | 0.103 | B 74% |
| 90 | 36.20 to 36.71 | 0.11 | 0.03 | 0.100 | B 75% |
| 91 | 36.45 to 36.96 | 0.10 | 0.05 | 0.097 | B 74% |
| 92 | 36.70 to 37.27 | 0.12 | 0.05 | 0.095 | B 74% |
| 93 | 37.06 to 37.53 | 0.19 | 0.05 | 0.092 | B 74% |
| 94 | 37.28 to 38.05 | 0.33 | 0.08 | 0.088 | B 74% |
| 95 | 37.42 to 38.29 | 0.35 | 0.04 | 0.086 | B 74% |
| 96 | 37.76 to 38.79 | 0.32 | 0.05 | 0.082 | B 73% |
| 97 | 38.32 to 39.39 | 0.28 | 0.04 | 0.078 | B 72% |
| 98 | 38.81 to 39.74 | 0.32 | 0.03 | 0.074 | B 72% |
| 99 | 39.32 to 40.30 | 0.32 | 0.05 | 0.071 | B 71% |

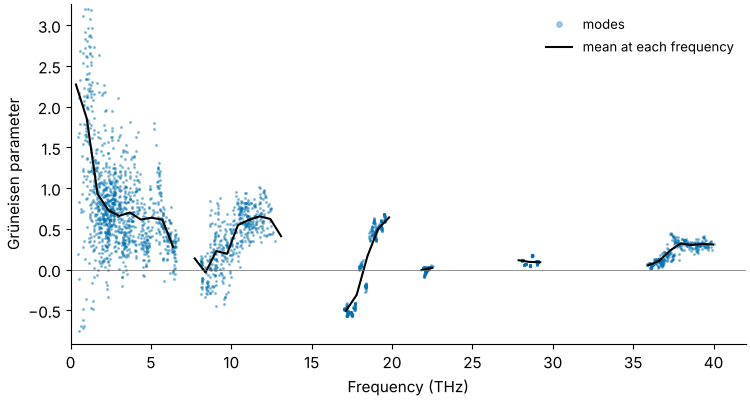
The volume Grüneisen parameters of 2,500 modes of ordering F2-6 picked at random from the mesh, of which 23 lie outside the plot. A positive one softens as the crystal swells. Modes with a negative one hold 11.0% of the heat capacity at 300 K.

#### Expansion to first order

Warming at a fixed cell builds up a thermal pressure, positive in compression, whose slope with temperature is Σ c·γᵢ/V over the modes, where c is a mode's heat capacity. Letting the cell yield turns that into α = S·Σ c·γ/V. At 300 K, Cv = 2.0957 k per atom and V = 16.024 Å³ per atom, so Cv/V = 1.8057 MPa/K.

| Direction | γ, weighted by heat capacity | Thermal pressure's slope (MPa/K) | α (10⁻⁶/K) |
| --- | --- | --- | --- |
| xx | 0.647 | 1.169 | 6.79 |
| yy | 0.474 | 0.856 | 32.90 |
| zz | 0.799 | 1.444 | 29.29 |
| yz | −0.015 | −0.026 | −36.89 |
| xz | 0.235 | 0.425 | 31.71 |
| xy | 0.124 | 0.224 | 51.25 |

The first three add up to a volume coefficient of 69.0×10⁻⁶/K, and the shears are engineering strains. The tensor's principal values are −20.0, 36.5, 52.4×10⁻⁶/K. Zero-point motion alone swells the static cell by 0.53% in volume. The heat capacity at constant pressure adds T·V·α·C·α, which is 0.0363 k per atom at 300 K.

| T (K) | γ = αBV/Cv | α along a (10⁻⁶/K) | along b | along c | α volume | Volume over the static one (%) | Cp (J/(K mol of atoms)) |
| --- | --- | --- | --- | --- | --- | --- | --- |
| 30 | 1.440 | 0.45 | 27.66 | 14.74 | 35.98 | 0.584 | 3.607 |
| 40 | 1.259 | 0.95 | 33.70 | 17.40 | 44.25 | 0.624 | 5.076 |
| 50 | 1.148 | 1.44 | 37.65 | 19.40 | 49.99 | 0.671 | 6.296 |
| 75 | 0.981 | 2.54 | 42.62 | 22.72 | 58.13 | 0.808 | 8.590 |
| 100 | 0.876 | 3.48 | 44.43 | 24.74 | 62.12 | 0.959 | 10.292 |
| 125 | 0.802 | 4.26 | 45.07 | 26.11 | 64.39 | 1.117 | 11.672 |
| 150 | 0.746 | 4.90 | 45.25 | 27.08 | 65.83 | 1.280 | 12.846 |
| 200 | 0.665 | 5.86 | 45.11 | 28.36 | 67.49 | 1.614 | 14.797 |
| 250 | 0.610 | 6.52 | 44.81 | 29.14 | 68.39 | 1.954 | 16.392 |
| 300 | 0.570 | 7.02 | 44.52 | 29.68 | 68.98 | 2.297 | 17.727 |
| 350 | 0.540 | 7.41 | 44.27 | 30.08 | 69.41 | 2.643 | 18.854 |
| 400 | 0.518 | 7.73 | 44.06 | 30.39 | 69.75 | 2.991 | 19.807 |
| 450 | 0.500 | 7.98 | 43.88 | 30.64 | 70.02 | 3.341 | 20.613 |
| 500 | 0.487 | 8.20 | 43.74 | 30.85 | 70.25 | 3.691 | 21.296 |
| 600 | 0.468 | 8.52 | 43.52 | 31.17 | 70.60 | 4.396 | 22.374 |

Under 30 K the mesh is too coarse for the few modes that count. By 700 K the strain from warming has passed 1.7% in the mean or 3% in one direction, and a theory of first order gives no value.

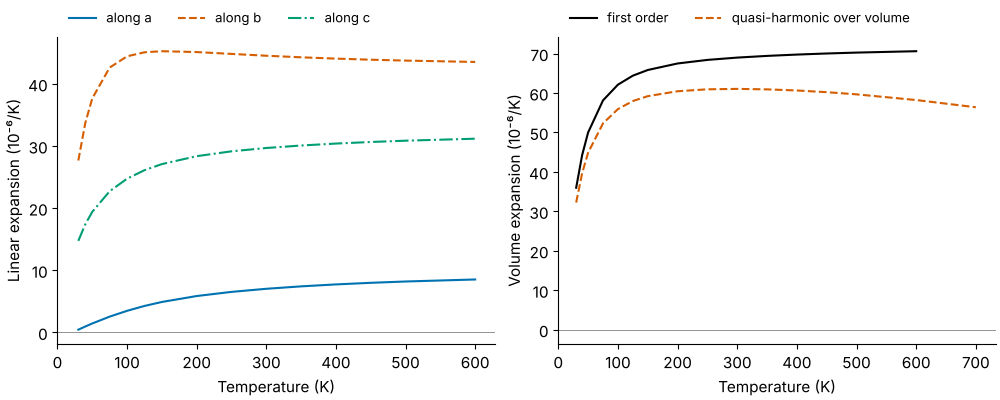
The coefficients of thermal expansion of ordering F2-6, along the conventional cell's axes to first order (left) and of its volume (right). The first-order curves end before the strain from warming passes 1.7% in the mean or 3% in one direction. The quasi-harmonic curve ends where its least free energy leaves the volumes in the fit, or at 1,000 K.

#### The quasi-harmonic approximation over volume

At each of these volumes the cell's shape and the atoms were relaxed in the static potential, and the phonons were calculated again. Energies are in meV per atom, the static one being measured from the static minimum.

| Change (%) | Volume (Å³/atom) | Static energy | Static pressure (GPa) | Lowest mode (THz) | Mean (THz) | Phonons' free energy at 0 K | 300 K | 600 K | 900 K | In the fit |
| --- | --- | --- | --- | --- | --- | --- | --- | --- | --- | --- |
| −3.5 | 15.463 | 1.11 | 0.686 | 0.56i | 13.146 | 81.55 | 39.62 | −60.62 | −195.45 | yes |
| −2.0 | 15.704 | 0.34 | 0.356 | 0.57i | 13.119 | 81.38 | 39.01 | −61.76 | −197.14 | yes |
| −1.0 | 15.864 | 0.08 | 0.162 | 0.58i | 13.102 | 81.28 | 38.64 | −62.44 | −198.12 | yes |
| 0.0 | 16.024 | 0.00 | 0.000 | 0.59i | 13.087 | 81.19 | 38.26 | −63.17 | −199.21 | yes |
| 1.0 | 16.185 | 0.07 | −0.140 | 0.60i | 13.076 | 81.12 | 37.95 | −63.76 | −200.07 | yes |
| 2.0 | 16.345 | 0.27 | −0.266 | 0.60i | 13.067 | 81.06 | 37.76 | −64.11 | −200.60 | yes |
| 3.5 | 16.585 | 0.80 | −0.427 | 0.59i | 13.053 | 80.97 | 37.34 | −64.90 | −201.76 | yes |
| 5.0 | 16.826 | 1.54 | −0.554 | 0.61i | 13.041 | 80.90 | 36.88 | −65.80 | −203.09 | yes |
| 7.0 | 17.146 | 2.70 | −0.735 | 0.61i | 13.030 | 80.83 | 36.76 | −66.01 | −203.40 | no |
| 9.5 | 17.547 | 4.68 | −0.828 | 0.61i | 13.020 | 80.77 | 36.25 | −66.99 | −204.83 | no |

Modes that are imaginary or under 0.1 THz are left out of the sums, and take their entropy with them. So the fit uses the longest run of volumes round the static one in which a real lowest mode keeps a third of its frequency, the share that is left out changes by under 0.05%, the cell relaxed, and the results lie on smooth curves.

The static energy is fitted by a third-order Birch–Murnaghan curve, which gives the calculated pressures within 0.01 GPa, and the phonons' free energy by a parabola, which misses it at 300 K by at most 0.069 meV per atom. Their sum F is least at the equilibrium volume. There B = V·∂²F/∂V², α = (∂s/∂V)/B with s the entropy, and Cp = Cv + T·V·B·α².

| T (K) | Volume (Å³/atom) | B (GPa) | α volume (10⁻⁶/K) | The same to first order | Cp (J/(K mol of atoms)) |
| --- | --- | --- | --- | --- | --- |
| 0 | 16.1101 | 15.5 | 0.0 | 0.0 | 0.000 |
| 50 | 16.1299 | 15.3 | 44.9 | 50.0 | 6.301 |
| 75 | 16.1500 | 15.1 | 52.3 | 58.1 | 8.581 |
| 100 | 16.1718 | 15.0 | 55.9 | 62.1 | 10.269 |
| 125 | 16.1949 | 14.8 | 58.0 | 64.4 | 11.635 |
| 150 | 16.2188 | 14.7 | 59.2 | 65.8 | 12.795 |
| 200 | 16.2671 | 14.4 | 60.4 | 67.5 | 14.717 |
| 250 | 16.3168 | 14.2 | 60.9 | 68.4 | 16.281 |
| 300 | 16.3665 | 13.9 | 61.0 | 69.0 | 17.585 |
| 350 | 16.4166 | 13.7 | 60.9 | 69.4 | 18.679 |
| 400 | 16.4667 | 13.5 | 60.6 | 69.7 | 19.596 |
| 450 | 16.5164 | 13.3 | 60.2 | 70.0 | 20.365 |
| 500 | 16.5661 | 13.2 | 59.7 | 70.2 | 21.009 |
| 600 | 16.6638 | 12.9 | 58.2 | 70.6 | 22.003 |
| 700 | 16.7598 | 12.7 | 56.4 | none | 22.709 |

By 800 K the least free energy has left the volumes in the fit, and no value is given.

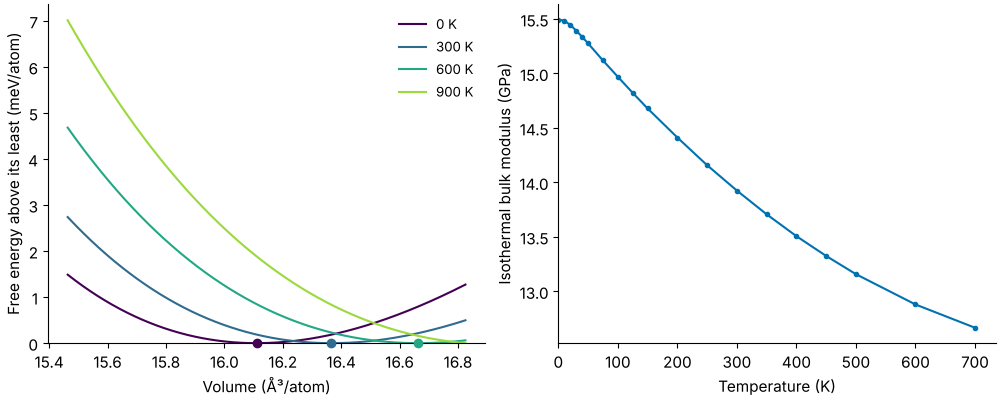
The fitted quasi-harmonic free energy of ordering F2-6 against volume, each curve measured from its own lowest value, with a dot on each minimum that lies inside the range (left). The bulk modulus is the curvature at the minimum (right).

#### Error bars

The first-order calculation was repeated with a supercell of 1122 atoms, a mesh of 10×6×4 and strains of ±1.0%. Its lowest mode is 0.27i THz. At 300 K the two runs give the following.

| Run | α along a (10⁻⁶/K) | along b | along c | α volume | γ = αBV/Cv | Static B (GPa) | Cp (J/(K mol of atoms)) | Entropy (J/(K mol of atoms)) |
| --- | --- | --- | --- | --- | --- | --- | --- | --- |
| Main | 7.02 | 44.52 | 29.68 | 68.98 | 0.57 | 14.92 | 17.73 | 25.25 |
| Repeated | 9.32 | 48.34 | 21.98 | 70.78 | 0.59 | 15.00 | 17.70 | 25.30 |

The fit over volume was repeated without an outer volume.

| Fit | B (GPa) | α volume (10⁻⁶/K) |
| --- | --- | --- |
| All volumes | 13.93 | 61.04 |
| Without the smallest | 13.38 | 63.66 |
| Without the largest | 15.45 | 49.73 |

The potential was tested against r²SCAN+rVV10 in a cell of 33 atoms of ordering F2-6, at rest and with every atom moved at random by about 0.06 Å along each axis, one way and then the opposite way. The part of the forces that changes sign is harmonic, and the part that keeps its sign is anharmonic.

| Part | DFT's rms force (eV/Å) | The potential's over DFT's, by least squares | Rms miss |
| --- | --- | --- | --- |
| Harmonic | 2.1588 | 1.03 | 4% |
| Anharmonic | 0.9962 | 1.04 | 4% |

Scaling each set of constants to match DFT gives a further row. The expansion goes as the cubic constants over the square of the harmonic ones, γ as their plain ratio, B as the harmonic ones, and the entropy as −1.5R times their logarithm.

| Value | Source | Arithmetic | Change |
| --- | --- | --- | --- |
| Volume expansion, first order (10⁻⁶/K) | supercell, mesh and strain | 70.78 − 68.98 | 1.80 |
| Volume expansion, first order (10⁻⁶/K) | the two theories | 61.04 − 68.98 | −7.94 |
| Volume expansion, first order (10⁻⁶/K) | the potential against DFT | 68.98 × (1.03²/1.04 − 1) | 1.39 |
| Volume expansion, quasi-harmonic over volume (10⁻⁶/K) | the two theories | 68.98 − 61.04 | 7.94 |
| Volume expansion, quasi-harmonic over volume (10⁻⁶/K) | the fit's range | 49.73 − 61.04 | −11.31 |
| Volume expansion, quasi-harmonic over volume (10⁻⁶/K) | the potential against DFT | 61.04 × (1.03²/1.04 − 1) | 1.23 |
| Grüneisen parameter, αBV/Cv | supercell, mesh and strain | 0.59 − 0.57 | 0.02 |
| Grüneisen parameter, αBV/Cv | the two theories | −7.94 × 0.0083, which is BV/Cv in 10⁶ K | −0.07 |
| Grüneisen parameter, αBV/Cv | the potential against DFT | 0.57 × (1.03/1.04 − 1) | −0.01 |
| Cp (J/(K mol of atoms)) | supercell, mesh and strain | 17.70 − 17.73 | −0.03 |
| Cp (J/(K mol of atoms)) | the expansion's bar | 2 × 8.26/108.94 × 0.30, which is Cp − Cv; 108.94 is the sum of the principal expansions without their signs | 0.05 |
| Vibrational entropy (J/(K mol of atoms)) | supercell, mesh and strain | 25.30 − 25.25 | 0.05 |
| Vibrational entropy (J/(K mol of atoms)) | the potential against DFT | 1.5R × ln 1.03 | 0.37 |
| Static bulk modulus (GPa) | supercell, mesh and strain | 15.00 − 14.92 | 0.08 |
| Static bulk modulus (GPa) | the potential against DFT | 14.92 × (1/1.03 − 1) | −0.43 |
| Bulk modulus, quasi-harmonic over volume (GPa) | the fit's range | 15.45 − 13.93 | 1.52 |
| Bulk modulus, quasi-harmonic over volume (GPa) | the potential against DFT | 13.93 × (1/1.03 − 1) | −0.41 |

A value's bar is the root of the sum of the squares of its changes, and at least one in the last place that is printed.

### Ordering F2-1

The ordering (P1, 33 atoms) was taken from DFT and relaxed again in the learned potential, since phonons need a structure at rest in the forces that are used. Its volume went from 15.913 to 15.984 Å³ per atom, a change of 0.4%, and the furthest that an atom moved within the cell was 0.062 Å. The conventional cell is then a = 5.016, b = 8.569 and c = 13.219 Å, with α = 77.5°, β = 79.4° and γ = 73.6°.

The force constants come from moving each of the 33 atoms of the primitive cell by ±0.02 Å along three axes, in a supercell of 2574 atoms. On a mesh of 14×8×4 wave vectors, which avoids Γ, the frequencies reach 40.58 THz and average 13.10 THz. As interpolated, the lowest is imaginary, at 0.44i THz, and the 0.04% of the modes that are imaginary or under 0.1 THz are left out of every sum.

The softest interpolated modes were calculated again in supercells that hold their wave vectors, which are given in the conventional cell's reciprocal axes.

| q | Atoms in the supercell | Lowest mode as interpolated (THz) | Calculated directly (THz) |
| --- | --- | --- | --- |
| (−1/18, 1/18, 1/9) | 594 | 0.50i | 0.24 |
| (1/8, 0, 1/4) | 264 | 0.32i | 0.36 |

The mesh's modes are spread as follows, per atom of the crystal. Each mode is divided among the elements by their shares of its kinetic energy.

| Frequency (THz) | All | B | O | Sn | Pb |
| --- | --- | --- | --- | --- | --- |
| 0.00 to 1.35 | 0.1847 | 0.0044 | 0.0313 | 0.0392 | 0.1098 |
| 1.35 to 2.71 | 0.4942 | 0.0122 | 0.1131 | 0.1445 | 0.2244 |
| 2.71 to 4.06 | 0.3483 | 0.0120 | 0.1581 | 0.0870 | 0.0913 |
| 4.06 to 5.41 | 0.1673 | 0.0090 | 0.1330 | 0.0160 | 0.0094 |
| 5.41 to 6.76 | 0.1684 | 0.0113 | 0.1353 | 0.0161 | 0.0057 |
| 6.76 to 8.12 | 0.0284 | 0.0027 | 0.0227 | 0.0011 | 0.0019 |
| 8.12 to 9.47 | 0.1579 | 0.0143 | 0.1215 | 0.0175 | 0.0046 |
| 9.47 to 10.82 | 0.1860 | 0.0197 | 0.1445 | 0.0177 | 0.0041 |
| 10.82 to 12.18 | 0.1453 | 0.0166 | 0.1110 | 0.0161 | 0.0017 |
| 12.18 to 13.53 | 0.0279 | 0.0043 | 0.0200 | 0.0033 | 0.0003 |
| 16.23 to 17.59 | 0.0909 | 0.0079 | 0.0822 | 0.0005 | 0.0003 |
| 17.59 to 18.94 | 0.1212 | 0.0112 | 0.1082 | 0.0017 | 0.0002 |
| 18.94 to 20.29 | 0.1515 | 0.0142 | 0.1351 | 0.0020 | 0.0003 |
| 21.64 to 23.00 | 0.1818 | 0.1373 | 0.0443 | 0.0002 | 0.0001 |
| 27.06 to 28.41 | 0.0606 | 0.0001 | 0.0603 | 0.0001 | 0.0001 |
| 28.41 to 29.76 | 0.1212 | 0.0011 | 0.1196 | 0.0005 | 0.0000 |
| 35.17 to 36.53 | 0.0966 | 0.0719 | 0.0246 | 0.0000 | 0.0000 |
| 36.53 to 37.88 | 0.1150 | 0.0852 | 0.0297 | 0.0000 | 0.0000 |
| 37.88 to 39.23 | 0.1027 | 0.0748 | 0.0278 | 0.0000 | 0.0000 |
| 39.23 to 40.58 | 0.0494 | 0.0353 | 0.0141 | 0.0000 | 0.0000 |

#### Heat capacity and entropy

With x = hν/kT, a mode adds k·x²eˣ/(eˣ − 1)² to the heat capacity, k[x/(eˣ − 1) − ln(1 − e⁻ˣ)] to the entropy, and hν/2 + kT ln(1 − e⁻ˣ) to the free energy. These are averaged over the mesh, and given per atom. The mean square frequency is 316.49 THz², which corresponds to a Debye temperature of (h/k)·√(5⟨ν²⟩/3) = 1102 K.

| T (K) | Free energy (meV) | Energy (meV) | Entropy (k) | Cv (k) | Cv (J/(g K)) |
| --- | --- | --- | --- | --- | --- |
| 0 | 81.27 | 81.27 | 0.0000 | 0.0000 | 0.0000 |
| 30 | 81.09 | 81.67 | 0.2245 | 0.4221 | 0.0621 |
| 40 | 80.83 | 82.11 | 0.3710 | 0.5993 | 0.0882 |
| 50 | 80.45 | 82.69 | 0.5210 | 0.7466 | 0.1099 |
| 75 | 78.93 | 84.62 | 0.8794 | 1.0225 | 0.1505 |
| 100 | 76.68 | 87.05 | 1.2026 | 1.2258 | 0.1805 |
| 125 | 73.77 | 89.87 | 1.4943 | 1.3895 | 0.2046 |
| 150 | 70.26 | 93.02 | 1.7602 | 1.5280 | 0.2250 |
| 200 | 61.64 | 100.11 | 2.2323 | 1.7567 | 0.2586 |
| 250 | 51.11 | 108.09 | 2.6449 | 1.9421 | 0.2859 |
| 300 | 38.91 | 116.80 | 3.0130 | 2.0963 | 0.3086 |
| 350 | 25.20 | 126.12 | 3.3462 | 2.2252 | 0.3276 |
| 400 | 10.12 | 135.95 | 3.6506 | 2.3332 | 0.3435 |
| 450 | −6.23 | 146.20 | 3.9307 | 2.4234 | 0.3568 |
| 500 | −23.73 | 156.81 | 4.1901 | 2.4988 | 0.3679 |
| 600 | −61.89 | 178.87 | 4.6566 | 2.6150 | 0.3850 |
| 700 | −103.82 | 201.78 | 5.0662 | 2.6975 | 0.3971 |
| 800 | −149.08 | 225.30 | 5.4305 | 2.7574 | 0.4060 |
| 900 | −197.31 | 249.26 | 5.7580 | 2.8018 | 0.4125 |
| 1000 | −248.23 | 273.56 | 6.0550 | 2.8353 | 0.4174 |

#### Stiffness

The cell was strained by ±0.6% in each of the six Voigt directions, with shears as engineering strains, and its atoms were relaxed each time. x, y and z are the Cartesian axes in which the conventional cell's unit vectors are a = (1.000, 0.000, 0.000), b = (0.282, 0.959, 0.000), c = (0.184, 0.173, 0.968). Stresses are in GPa, and positive in tension.

| Strain | xx | yy | zz | yz | xz | xy | Energy (meV/atom) | Largest shift (Å) |
| --- | --- | --- | --- | --- | --- | --- | --- | --- |
| +xx | 0.501 | 0.036 | 0.053 | −0.064 | −0.002 | −0.011 | 0.146 | 0.043 |
| −xx | −0.500 | −0.041 | −0.059 | 0.069 | 0.000 | 0.012 | 0.146 | 0.042 |
| +yy | 0.036 | 0.098 | 0.068 | 0.021 | −0.007 | −0.003 | 0.030 | 0.022 |
| −yy | −0.041 | −0.109 | −0.076 | −0.023 | 0.008 | 0.002 | 0.032 | 0.021 |
| +zz | 0.052 | 0.068 | 0.340 | 0.077 | −0.014 | −0.021 | 0.099 | 0.068 |
| −zz | −0.059 | −0.075 | −0.354 | −0.078 | 0.010 | 0.020 | 0.102 | 0.057 |
| +yz | −0.066 | 0.020 | 0.077 | 0.091 | −0.005 | −0.003 | 0.024 | 0.021 |
| −yz | 0.066 | −0.024 | −0.077 | −0.091 | 0.005 | 0.003 | 0.024 | 0.021 |
| +xz | −0.001 | −0.008 | −0.011 | −0.005 | 0.220 | −0.022 | 0.066 | 0.026 |
| −xz | 0.001 | 0.007 | 0.013 | 0.006 | −0.224 | 0.023 | 0.067 | 0.025 |
| +xy | −0.013 | −0.004 | −0.022 | −0.002 | −0.022 | 0.061 | 0.018 | 0.018 |
| −xy | 0.010 | 0.001 | 0.018 | 0.004 | 0.022 | −0.062 | 0.019 | 0.017 |

Each column of the stiffness is the difference between two such stresses over 0.012. So C₁₁ = (0.501 − (−0.500))/0.012 = 83.4 GPa. Making the matrix symmetric and giving it the relaxed structure's symmetry changes no entry by more than 0.1 GPa.

| C (GPa) | xx | yy | zz | yz | xz | xy |
| --- | --- | --- | --- | --- | --- | --- |
| xx | 83.4 | 6.4 | 9.3 | −11.1 | −0.2 | −1.9 |
| yy | 6.4 | 17.3 | 11.9 | 3.7 | −1.3 | −0.4 |
| zz | 9.3 | 11.9 | 57.9 | 12.8 | −2.0 | −3.4 |
| yz | −11.1 | 3.7 | 12.8 | 15.2 | −0.8 | −0.5 |
| xz | −0.2 | −1.3 | −2.0 | −0.8 | 37.0 | −3.7 |
| xy | −1.9 | −0.4 | −3.4 | −0.5 | −3.7 | 10.3 |

Its least eigenvalue is 9.0 GPa, so it resists every strain. Its inverse is the compliance S, and one over the sum of S's upper left nine entries is the static bulk modulus under even pressure, 14.7 GPa.

#### Grüneisen parameters

The force constants were calculated again in each of the twelve strained cells. A mode with eigenvector e and angular frequency ω then has γᵢ = −⟨e|∂D/∂εᵢ|e⟩/(2ω²) = −∂ln ω/∂εᵢ, where D is the dynamical matrix, and its volume parameter is the mean of γ along x, y and z. The optical modes at Γ are these. Modes within 0.005 THz share their mean. No separate long-range electric term is added to the phonons, so the splitting of longitudinal from transverse optical modes is missing at Γ and rough near it.

| Mode | THz | Mostly | γ xx | γ yy | γ zz | γ volume |
| --- | --- | --- | --- | --- | --- | --- |
| 4 | 0.96 | Pb 66% | 6.24 | 2.77 | −1.42 | 2.53 |
| 5 | 1.01 | Pb 61% | 0.58 | 2.07 | 2.33 | 1.66 |
| 6 | 1.17 | Pb 53% | 2.84 | 2.06 | 0.37 | 1.75 |
| 7 | 1.21 | Pb 44% | 2.67 | 0.83 | −0.28 | 1.07 |
| 8 | 1.50 | O 36% | 5.85 | 1.85 | 13.34 | 7.02 |
| 9 | 1.59 | Pb 53% | 0.52 | 0.67 | −0.58 | 0.20 |
| 10 | 1.61 | Pb 58% | 1.75 | 0.43 | 0.71 | 0.96 |
| 11 | 1.65 | O 45% | 1.07 | 0.98 | 0.67 | 0.91 |
| 12 | 1.77 | Pb 43% | 3.38 | 1.34 | 5.65 | 3.46 |
| 13 | 1.83 | Pb 48% | 1.95 | 0.84 | 2.00 | 1.60 |
| 14 | 1.88 | Pb 54% | 1.31 | 1.18 | 1.58 | 1.35 |
| 15 | 1.93 | Sn 49% | 1.75 | 1.03 | 0.44 | 1.07 |
| 16 | 2.00 | Sn 43% | 2.26 | 1.27 | 2.39 | 1.97 |
| 17 | 2.19 | Sn 45% | 4.01 | 0.98 | 3.06 | 2.68 |
| 18 | 2.24 | Pb 51% | 1.39 | 0.11 | 0.85 | 0.78 |
| 19 | 2.29 | Pb 50% | 1.42 | 0.76 | 1.09 | 1.09 |
| 20 | 2.39 | Pb 56% | 2.04 | 1.03 | 1.36 | 1.48 |
| 21 | 2.41 | Pb 53% | 0.32 | 0.64 | 0.62 | 0.53 |
| 22 | 2.47 | Pb 51% | 2.14 | 0.87 | 1.38 | 1.46 |
| 23 | 2.58 | O 42% | 1.48 | 0.76 | 1.60 | 1.28 |
| 24 | 2.75 | Pb 39% | 1.89 | 0.66 | 1.76 | 1.43 |
| 25 | 2.83 | Pb 40% | 2.33 | 0.98 | 2.44 | 1.92 |
| 26 | 2.92 | O 42% | 3.59 | 0.96 | 3.75 | 2.77 |
| 27 | 3.01 | Pb 43% | 1.11 | 0.84 | 1.84 | 1.26 |
| 28 | 3.15 | Sn 36% | 0.99 | 1.22 | 1.88 | 1.37 |
| 29 | 3.30 | O 61% | −0.11 | 0.17 | 0.14 | 0.07 |
| 30 | 3.42 | O 43% | 1.09 | 0.40 | 0.79 | 0.76 |
| 31 | 3.52 | Pb 52% | 1.97 | −0.10 | 1.92 | 1.26 |
| 32 | 3.64 | O 60% | 1.49 | 0.71 | 1.73 | 1.31 |
| 33 | 3.69 | O 43% | 0.65 | 0.38 | 0.02 | 0.35 |
| 34 | 4.04 | O 72% | −0.01 | 0.32 | 0.02 | 0.11 |
| 35 | 4.17 | O 73% | −0.49 | 0.27 | 1.02 | 0.27 |
| 36 | 4.21 | O 74% | −0.81 | 0.36 | 0.83 | 0.13 |
| 37 | 4.33 | O 83% | 0.90 | 0.63 | 0.23 | 0.59 |
| 38 | 4.76 | O 80% | 0.18 | 0.05 | 1.71 | 0.65 |
| 39 | 4.90 | O 81% | 0.75 | 0.23 | 2.05 | 1.01 |
| 40 | 5.08 | O 73% | 1.89 | 0.17 | 2.86 | 1.64 |
| 41 | 5.48 | O 79% | 0.43 | 0.04 | 0.70 | 0.39 |
| 42 | 5.65 | O 81% | 0.67 | −0.04 | 0.75 | 0.46 |
| 43 | 6.00 | O 78% | 0.13 | 0.12 | 1.08 | 0.44 |
| 44 | 6.38 | O 83% | 0.75 | 0.04 | 0.42 | 0.40 |
| 45 | 6.51 | O 81% | 0.75 | 0.01 | 0.75 | 0.50 |
| 46 | 7.98 | O 80% | −0.78 | −0.05 | −0.42 | −0.41 |
| 47 | 8.42 | O 77% | −0.31 | −0.02 | 0.44 | 0.04 |
| 48 | 8.53 | O 79% | 0.07 | −0.08 | 0.68 | 0.22 |
| 49 | 8.74 | O 73% | −0.58 | −0.13 | −1.20 | −0.64 |
| 50 | 9.16 | O 77% | 0.44 | 0.02 | −0.03 | 0.15 |
| 51 | 9.32 | O 74% | 0.45 | −0.06 | 0.35 | 0.25 |
| 52 | 9.51 | O 73% | 0.49 | −0.16 | −0.15 | 0.06 |
| 53 | 9.81 | O 77% | 0.72 | −0.17 | −0.36 | 0.06 |
| 54 | 10.09 | O 76% | 0.55 | −0.03 | 0.45 | 0.32 |
| 55 | 10.21 | O 81% | 0.37 | 0.14 | 0.78 | 0.43 |
| 56 | 10.41 | O 77% | 0.56 | 0.07 | 0.67 | 0.43 |
| 57 | 10.56 | O 78% | 0.20 | 0.05 | 0.19 | 0.15 |
| 58 | 10.74 | O 79% | 0.48 | 0.21 | 0.63 | 0.44 |
| 59 | 11.11 | O 74% | 0.77 | 0.02 | 0.54 | 0.45 |
| 60 | 11.38 | O 77% | 1.02 | 0.21 | 0.96 | 0.73 |
| 61 | 11.99 | O 75% | 1.30 | 0.04 | 0.84 | 0.72 |
| 62 | 12.03 | O 79% | 1.18 | 0.32 | 1.03 | 0.84 |
| 63 | 12.79 | O 66% | 0.64 | 0.04 | 0.49 | 0.39 |
| 64 | 17.02 | O 88% | −0.79 | −0.19 | −0.80 | −0.59 |
| 65 | 17.14 | O 92% | −0.34 | −0.09 | −1.12 | −0.52 |
| 66 | 17.26 | O 92% | −0.34 | −0.06 | −0.38 | −0.26 |
| 67 | 17.93 | O 89% | 0.37 | −0.06 | −0.46 | −0.05 |
| 68 | 17.99 | O 89% | 0.13 | −0.09 | −0.56 | −0.17 |
| 69 | 18.07 | O 87% | −0.44 | −0.19 | −0.64 | −0.42 |
| 70 | 18.64 | O 90% | 0.05 | 0.02 | 0.79 | 0.29 |
| 71 | 18.99 | O 89% | 0.68 | 0.06 | 0.78 | 0.51 |
| 72 | 19.05 | O 91% | 0.91 | 0.12 | 0.95 | 0.66 |
| 73 | 19.13 | O 87% | 0.52 | 0.01 | 0.59 | 0.37 |
| 74 | 19.26 | O 90% | 0.78 | 0.10 | 0.80 | 0.56 |
| 75 | 19.31 | O 90% | 0.62 | 0.09 | 0.78 | 0.49 |
| 76 | 21.96 | B 77% | −0.01 | −0.08 | −0.08 | −0.06 |
| 77 | 21.96 | B 77% | 0.02 | −0.07 | −0.08 | −0.04 |
| 78 | 22.06 | B 77% | 0.04 | −0.09 | 0.03 | −0.01 |
| 79 | 22.15 | B 74% | 0.04 | −0.07 | −0.06 | −0.03 |
| 80 | 22.24 | B 75% | 0.09 | −0.04 | 0.03 | 0.03 |
| 81 | 22.47 | B 69% | 0.12 | −0.04 | 0.05 | 0.04 |
| 82 | 28.15 | O 100% | 0.19 | 0.06 | 0.18 | 0.14 |
| 83 | 28.29 | O 100% | 0.10 | 0.08 | 0.19 | 0.12 |
| 84 | 28.62 | O 99% | 0.19 | 0.03 | −0.02 | 0.06 |
| 85 | 28.68 | O 99% | 0.22 | 0.05 | 0.00 | 0.09 |
| 86 | 28.83 | O 98% | −0.01 | −0.02 | −0.22 | −0.08 |
| 87 | 28.94 | O 98% | −0.06 | 0.04 | 0.14 | 0.04 |
| 88 | 35.82 | B 75% | 0.12 | 0.02 | 0.00 | 0.04 |
| 89 | 35.98 | B 74% | 0.26 | 0.03 | −0.09 | 0.07 |
| 90 | 36.35 | B 74% | 0.22 | 0.03 | −0.04 | 0.07 |
| 91 | 36.43 | B 74% | 0.24 | 0.03 | 0.06 | 0.11 |
| 92 | 36.53 | B 75% | 0.23 | 0.03 | 0.17 | 0.14 |
| 93 | 36.82 | B 74% | 0.14 | 0.01 | 0.15 | 0.10 |
| 94 | 37.26 | B 75% | 0.44 | 0.07 | 0.54 | 0.35 |
| 95 | 37.82 | B 74% | 0.34 | 0.03 | 0.41 | 0.26 |
| 96 | 38.06 | B 73% | 0.57 | 0.06 | 0.45 | 0.36 |
| 97 | 38.26 | B 73% | 0.50 | 0.06 | 0.58 | 0.38 |
| 98 | 39.40 | B 72% | 0.26 | 0.04 | 0.25 | 0.18 |
| 99 | 39.79 | B 72% | 0.47 | 0.06 | 0.45 | 0.33 |

Over the whole mesh, with the branches numbered by frequency at each wave vector:

| Branch | Range (THz) | Mean γ | Its standard deviation | Heat capacity at 300 K (k) | Mostly |
| --- | --- | --- | --- | --- | --- |
| 1 | 0.44i to 0.97 | 3.06 | 2.17 | 0.963 | Pb 59% |
| 2 | 0.23i to 1.05 | 2.59 | 1.69 | 0.994 | Pb 59% |
| 3 | 0.41 to 1.21 | 2.15 | 1.15 | 0.998 | Pb 58% |
| 4 | 0.76 to 1.26 | 2.38 | 1.02 | 0.998 | Pb 61% |
| 5 | 0.83 to 1.35 | 1.93 | 0.83 | 0.997 | Pb 61% |
| 6 | 1.01 to 1.48 | 2.16 | 0.88 | 0.996 | Pb 63% |
| 7 | 1.17 to 1.57 | 1.63 | 0.91 | 0.996 | Pb 58% |
| 8 | 1.29 to 1.68 | 1.49 | 0.93 | 0.995 | Pb 53% |
| 9 | 1.42 to 1.74 | 1.47 | 0.92 | 0.995 | Pb 49% |
| 10 | 1.52 to 1.85 | 1.45 | 0.58 | 0.994 | Pb 45% |
| 11 | 1.64 to 1.92 | 1.46 | 0.63 | 0.993 | Pb 47% |
| 12 | 1.71 to 1.96 | 1.27 | 0.56 | 0.993 | Pb 47% |
| 13 | 1.79 to 2.04 | 1.08 | 0.51 | 0.992 | Pb 44% |
| 14 | 1.88 to 2.12 | 1.10 | 0.48 | 0.991 | Pb 41% |
| 15 | 1.95 to 2.22 | 1.04 | 0.37 | 0.991 | Pb 45% |
| 16 | 2.00 to 2.31 | 1.21 | 0.47 | 0.990 | Pb 40% |
| 17 | 2.12 to 2.39 | 1.01 | 0.39 | 0.989 | Pb 43% |
| 18 | 2.22 to 2.45 | 1.06 | 0.34 | 0.988 | Pb 43% |
| 19 | 2.29 to 2.51 | 1.04 | 0.32 | 0.988 | Pb 45% |
| 20 | 2.38 to 2.57 | 0.95 | 0.22 | 0.987 | Pb 45% |
| 21 | 2.42 to 2.64 | 0.93 | 0.21 | 0.986 | Pb 43% |
| 22 | 2.48 to 2.71 | 1.00 | 0.30 | 0.986 | Pb 40% |
| 23 | 2.58 to 2.78 | 1.08 | 0.23 | 0.985 | Pb 36% |
| 24 | 2.77 to 2.90 | 1.00 | 0.32 | 0.983 | Pb 32% |
| 25 | 2.83 to 3.02 | 1.00 | 0.44 | 0.982 | Sn 35% |
| 26 | 2.94 to 3.13 | 1.08 | 0.36 | 0.980 | Pb 38% |
| 27 | 3.02 to 3.21 | 1.03 | 0.41 | 0.979 | Pb 39% |
| 28 | 3.13 to 3.39 | 0.78 | 0.49 | 0.978 | O 48% |
| 29 | 3.20 to 3.56 | 0.82 | 0.33 | 0.976 | O 53% |
| 30 | 3.40 to 3.66 | 0.92 | 0.33 | 0.974 | O 53% |
| 31 | 3.47 to 3.83 | 0.88 | 0.49 | 0.972 | O 52% |
| 32 | 3.58 to 3.94 | 0.74 | 0.38 | 0.971 | O 53% |
| 33 | 3.65 to 4.04 | 0.71 | 0.34 | 0.969 | O 53% |
| 34 | 3.76 to 4.33 | 0.90 | 0.37 | 0.966 | O 66% |
| 35 | 3.85 to 4.50 | 0.77 | 0.54 | 0.963 | O 71% |
| 36 | 4.21 to 4.72 | 0.37 | 0.24 | 0.959 | O 78% |
| 37 | 4.41 to 4.91 | 0.51 | 0.19 | 0.955 | O 81% |
| 38 | 4.72 to 5.07 | 0.58 | 0.13 | 0.951 | O 83% |
| 39 | 4.90 to 5.46 | 0.61 | 0.14 | 0.945 | O 83% |
| 40 | 5.08 to 5.59 | 0.88 | 0.41 | 0.940 | O 81% |
| 41 | 5.41 to 5.82 | 0.53 | 0.30 | 0.936 | O 82% |
| 42 | 5.64 to 6.04 | 0.19 | 0.24 | 0.930 | O 79% |
| 43 | 5.93 to 6.30 | 0.16 | 0.22 | 0.924 | O 79% |
| 44 | 6.26 to 6.46 | 0.27 | 0.24 | 0.918 | O 80% |
| 45 | 6.47 to 6.73 | 0.51 | 0.16 | 0.912 | O 80% |
| 46 | 7.93 to 8.16 | −0.17 | 0.14 | 0.874 | O 80% |
| 47 | 8.42 to 8.59 | 0.10 | 0.08 | 0.859 | O 79% |
| 48 | 8.52 to 8.83 | 0.04 | 0.12 | 0.853 | O 77% |
| 49 | 8.76 to 9.08 | −0.12 | 0.27 | 0.847 | O 76% |
| 50 | 8.94 to 9.28 | 0.20 | 0.27 | 0.840 | O 76% |
| 51 | 9.12 to 9.57 | 0.27 | 0.22 | 0.833 | O 76% |
| 52 | 9.28 to 9.84 | 0.21 | 0.15 | 0.826 | O 77% |
| 53 | 9.61 to 10.03 | 0.31 | 0.16 | 0.818 | O 77% |
| 54 | 9.86 to 10.17 | 0.29 | 0.17 | 0.810 | O 79% |
| 55 | 10.04 to 10.44 | 0.37 | 0.15 | 0.804 | O 77% |
| 56 | 10.31 to 10.60 | 0.44 | 0.17 | 0.796 | O 78% |
| 57 | 10.50 to 10.79 | 0.49 | 0.16 | 0.790 | O 78% |
| 58 | 10.72 to 11.14 | 0.50 | 0.16 | 0.781 | O 77% |
| 59 | 10.87 to 11.66 | 0.59 | 0.17 | 0.772 | O 77% |
| 60 | 11.03 to 11.97 | 0.67 | 0.12 | 0.761 | O 77% |
| 61 | 11.15 to 12.24 | 0.61 | 0.13 | 0.755 | O 75% |
| 62 | 11.53 to 12.55 | 0.54 | 0.14 | 0.745 | O 74% |
| 63 | 11.98 to 12.80 | 0.64 | 0.12 | 0.731 | O 74% |
| 64 | 16.92 to 17.03 | −0.61 | 0.02 | 0.560 | O 88% |
| 65 | 17.12 to 17.20 | −0.53 | 0.01 | 0.553 | O 91% |
| 66 | 17.26 to 17.36 | −0.32 | 0.03 | 0.547 | O 92% |
| 67 | 17.75 to 17.99 | −0.31 | 0.15 | 0.527 | O 89% |
| 68 | 17.83 to 18.03 | −0.38 | 0.09 | 0.525 | O 89% |
| 69 | 18.05 to 18.17 | −0.01 | 0.20 | 0.519 | O 89% |
| 70 | 18.58 to 18.71 | 0.22 | 0.05 | 0.500 | O 90% |
| 71 | 18.94 to 19.04 | 0.48 | 0.04 | 0.488 | O 90% |
| 72 | 19.01 to 19.14 | 0.52 | 0.05 | 0.485 | O 90% |
| 73 | 19.12 to 19.42 | 0.48 | 0.07 | 0.478 | O 89% |
| 74 | 19.19 to 19.52 | 0.55 | 0.06 | 0.475 | O 88% |
| 75 | 19.32 to 19.62 | 0.55 | 0.03 | 0.471 | O 89% |
| 76 | 21.95 to 22.00 | −0.05 | 0.01 | 0.391 | B 77% |
| 77 | 21.96 to 22.11 | −0.03 | 0.01 | 0.389 | B 77% |
| 78 | 22.01 to 22.19 | −0.02 | 0.01 | 0.387 | B 76% |
| 79 | 22.06 to 22.29 | 0.00 | 0.01 | 0.386 | B 76% |
| 80 | 22.14 to 22.45 | 0.02 | 0.02 | 0.383 | B 74% |
| 81 | 22.16 to 22.60 | 0.03 | 0.01 | 0.380 | B 73% |
| 82 | 28.15 to 28.20 | 0.14 | 0.00 | 0.229 | O 100% |
| 83 | 28.29 to 28.35 | 0.12 | 0.00 | 0.226 | O 100% |
| 84 | 28.59 to 28.64 | 0.08 | 0.01 | 0.220 | O 99% |
| 85 | 28.65 to 28.70 | 0.09 | 0.01 | 0.219 | O 99% |
| 86 | 28.84 to 28.87 | −0.03 | 0.04 | 0.215 | O 98% |
| 87 | 28.91 to 28.96 | 0.02 | 0.02 | 0.213 | O 98% |
| 88 | 35.80 to 36.09 | 0.05 | 0.01 | 0.106 | B 74% |
| 89 | 36.00 to 36.39 | 0.04 | 0.02 | 0.103 | B 74% |
| 90 | 36.30 to 36.54 | 0.06 | 0.03 | 0.101 | B 75% |
| 91 | 36.40 to 37.01 | 0.09 | 0.02 | 0.098 | B 74% |
| 92 | 36.55 to 37.31 | 0.13 | 0.04 | 0.095 | B 74% |
| 93 | 36.82 to 37.53 | 0.19 | 0.08 | 0.092 | B 74% |
| 94 | 37.30 to 37.99 | 0.24 | 0.08 | 0.088 | B 74% |
| 95 | 37.81 to 38.41 | 0.28 | 0.04 | 0.084 | B 73% |
| 96 | 38.05 to 38.71 | 0.29 | 0.04 | 0.081 | B 73% |
| 97 | 38.31 to 39.25 | 0.31 | 0.05 | 0.077 | B 73% |
| 98 | 38.82 to 39.68 | 0.28 | 0.05 | 0.074 | B 72% |
| 99 | 39.08 to 40.58 | 0.30 | 0.04 | 0.070 | B 71% |

#### Expansion to first order

Warming at a fixed cell builds up a thermal pressure, positive in compression, whose slope with temperature is Σ c·γᵢ/V over the modes, where c is a mode's heat capacity. Letting the cell yield turns that into α = S·Σ c·γ/V. At 300 K, Cv = 2.0963 k per atom and V = 15.984 Å³ per atom, so Cv/V = 1.8107 MPa/K.

| Direction | γ, weighted by heat capacity | Thermal pressure's slope (MPa/K) | α (10⁻⁶/K) |
| --- | --- | --- | --- |
| xx | 0.831 | 1.505 | 16.42 |
| yy | 0.520 | 0.942 | 32.12 |
| zz | 0.994 | 1.799 | 20.28 |
| yz | 0.241 | 0.436 | 17.33 |
| xz | 0.030 | 0.055 | 7.56 |
| xy | 0.112 | 0.203 | 34.63 |

The first three add up to a volume coefficient of 68.8×10⁻⁶/K, and the shears are engineering strains. The tensor's principal values are 5.1, 17.1, 46.6×10⁻⁶/K. Zero-point motion alone swells the static cell by 0.56% in volume. The heat capacity at constant pressure adds T·V·α·C·α, which is 0.0370 k per atom at 300 K.

| T (K) | γ = αBV/Cv | α along a (10⁻⁶/K) | along b | along c | α volume | Volume over the static one (%) | Cp (J/(K mol of atoms)) |
| --- | --- | --- | --- | --- | --- | --- | --- |
| 30 | 1.369 | 5.36 | 25.21 | 9.48 | 33.88 | 0.604 | 3.516 |
| 40 | 1.211 | 7.14 | 30.68 | 12.52 | 42.56 | 0.642 | 4.997 |
| 50 | 1.110 | 8.49 | 34.26 | 14.82 | 48.61 | 0.688 | 6.230 |
| 75 | 0.954 | 10.76 | 38.70 | 18.53 | 57.19 | 0.822 | 8.550 |
| 100 | 0.854 | 12.21 | 40.27 | 20.71 | 61.41 | 0.970 | 10.267 |
| 125 | 0.783 | 13.25 | 40.81 | 22.15 | 63.84 | 1.127 | 11.657 |
| 150 | 0.730 | 14.04 | 40.94 | 23.16 | 65.38 | 1.289 | 12.837 |
| 200 | 0.652 | 15.14 | 40.79 | 24.48 | 67.18 | 1.621 | 14.797 |
| 250 | 0.599 | 15.88 | 40.51 | 25.29 | 68.17 | 1.959 | 16.396 |
| 300 | 0.560 | 16.42 | 40.24 | 25.85 | 68.81 | 2.302 | 17.737 |
| 350 | 0.531 | 16.83 | 40.00 | 26.26 | 69.28 | 2.647 | 18.868 |
| 400 | 0.509 | 17.16 | 39.81 | 26.58 | 69.65 | 2.995 | 19.825 |
| 450 | 0.492 | 17.43 | 39.65 | 26.84 | 69.94 | 3.344 | 20.635 |
| 500 | 0.479 | 17.64 | 39.51 | 27.05 | 70.18 | 3.694 | 21.322 |
| 600 | 0.460 | 17.98 | 39.31 | 27.37 | 70.55 | 4.398 | 22.408 |

Under 30 K the mesh is too coarse for the few modes that count. By 700 K the strain from warming has passed 1.7% in the mean or 3% in one direction, and a theory of first order gives no value.

#### The quasi-harmonic approximation over volume

At each of these volumes the cell's shape and the atoms were relaxed in the static potential, and the phonons were calculated again. Energies are in meV per atom, the static one being measured from the static minimum.

| Change (%) | Volume (Å³/atom) | Static energy | Static pressure (GPa) | Lowest mode (THz) | Mean (THz) | Phonons' free energy at 0 K | 300 K | 600 K | 900 K | In the fit |
| --- | --- | --- | --- | --- | --- | --- | --- | --- | --- | --- |
| −3.5 | 15.424 | 1.09 | 0.687 | 0.41i | 13.164 | 81.66 | 40.30 | −59.29 | −193.47 | yes |
| −2.0 | 15.664 | 0.33 | 0.345 | 0.43i | 13.131 | 81.46 | 39.61 | −60.57 | −195.36 | yes |
| −1.0 | 15.824 | 0.08 | 0.159 | 0.43i | 13.115 | 81.36 | 39.23 | −61.29 | −196.42 | yes |
| 0.0 | 15.984 | 0.00 | 0.000 | 0.44i | 13.101 | 81.27 | 38.92 | −61.86 | −197.25 | yes |
| 1.0 | 16.144 | 0.07 | −0.136 | 0.45i | 13.087 | 81.19 | 38.54 | −62.60 | −198.35 | yes |
| 2.0 | 16.303 | 0.27 | −0.261 | 0.45i | 13.081 | 81.15 | 38.42 | −62.82 | −198.69 | yes |
| 3.5 | 16.543 | 0.79 | −0.430 | 0.46i | 13.062 | 81.03 | 37.84 | −63.93 | −200.33 | yes |
| 5.0 | 16.783 | 1.53 | −0.569 | 0.45i | 13.051 | 80.96 | 37.55 | −64.49 | −201.16 | yes |
| 7.0 | 17.103 | 2.83 | −0.723 | 0.48i | 13.031 | 80.84 | 36.81 | −65.94 | −203.30 | yes |
| 9.5 | 17.502 | 4.77 | −0.822 | 0.50i | 13.020 | 80.77 | 36.29 | −66.91 | −204.72 | no |

Modes that are imaginary or under 0.1 THz are left out of the sums, and take their entropy with them. So the fit uses the longest run of volumes round the static one in which a real lowest mode keeps a third of its frequency, the share that is left out changes by under 0.05%, the cell relaxed, and the results lie on smooth curves.

The static energy is fitted by a third-order Birch–Murnaghan curve, which gives the calculated pressures within 0.03 GPa, and the phonons' free energy by a parabola, which misses it at 300 K by at most 0.128 meV per atom. Their sum F is least at the equilibrium volume. There B = V·∂²F/∂V², α = (∂s/∂V)/B with s the entropy, and Cp = Cv + T·V·B·α².

| T (K) | Volume (Å³/atom) | B (GPa) | α volume (10⁻⁶/K) | The same to first order | Cp (J/(K mol of atoms)) |
| --- | --- | --- | --- | --- | --- |
| 0 | 16.0809 | 15.1 | 0.0 | 0.0 | 0.000 |
| 50 | 16.1002 | 14.9 | 46.3 | 48.6 | 6.244 |
| 75 | 16.1208 | 14.7 | 55.0 | 57.2 | 8.552 |
| 100 | 16.1443 | 14.5 | 59.6 | 61.4 | 10.257 |
| 125 | 16.1690 | 14.4 | 62.5 | 63.8 | 11.635 |
| 150 | 16.1946 | 14.2 | 64.6 | 65.4 | 12.803 |
| 200 | 16.2483 | 13.8 | 67.4 | 67.2 | 14.739 |
| 250 | 16.3041 | 13.4 | 69.5 | 68.2 | 16.316 |
| 300 | 16.3612 | 13.1 | 71.2 | 68.8 | 17.633 |
| 350 | 16.4203 | 12.7 | 72.8 | 69.3 | 18.743 |
| 400 | 16.4808 | 12.4 | 74.2 | 69.6 | 19.678 |
| 450 | 16.5429 | 12.0 | 75.7 | 69.9 | 20.465 |
| 500 | 16.6058 | 11.7 | 77.0 | 70.2 | 21.130 |
| 600 | 16.7367 | 11.0 | 79.7 | 70.6 | 22.171 |
| 700 | 16.8726 | 10.4 | 82.2 | none | 22.932 |
| 800 | 17.0140 | 9.8 | 84.7 | none | 23.503 |

By 900 K the least free energy has left the volumes in the fit, and no value is given.

#### Error bars

The first-order calculation was repeated with a supercell of 1122 atoms, a mesh of 10×6×4 and strains of ±1.0%. Its lowest mode is 0.30i THz. At 300 K the two runs give the following.

| Run | α along a (10⁻⁶/K) | along b | along c | α volume | γ = αBV/Cv | Static B (GPa) | Cp (J/(K mol of atoms)) | Entropy (J/(K mol of atoms)) |
| --- | --- | --- | --- | --- | --- | --- | --- | --- |
| Main | 16.42 | 40.24 | 25.85 | 68.81 | 0.56 | 14.73 | 17.74 | 25.05 |
| Repeated | 19.03 | 40.67 | 18.08 | 64.27 | 0.53 | 14.81 | 17.70 | 25.07 |

The fit over volume was repeated without an outer volume.

| Fit | B (GPa) | α volume (10⁻⁶/K) |
| --- | --- | --- |
| All volumes | 13.07 | 71.19 |
| Without the smallest | 12.07 | 75.21 |
| Without the largest | 14.60 | 58.10 |

The potential was tested against r²SCAN+rVV10 in a cell of 33 atoms of ordering F2-1, at rest and with every atom moved at random by about 0.06 Å along each axis, one way and then the opposite way. The part of the forces that changes sign is harmonic, and the part that keeps its sign is anharmonic.

| Part | DFT's rms force (eV/Å) | The potential's over DFT's, by least squares | Rms miss |
| --- | --- | --- | --- |
| Harmonic | 2.2172 | 1.03 | 4% |
| Anharmonic | 1.0755 | 1.04 | 4% |

Scaling each set of constants to match DFT gives a further row. The expansion goes as the cubic constants over the square of the harmonic ones, γ as their plain ratio, B as the harmonic ones, and the entropy as −1.5R times their logarithm.

| Value | Source | Arithmetic | Change |
| --- | --- | --- | --- |
| Volume expansion, first order (10⁻⁶/K) | supercell, mesh and strain | 64.27 − 68.81 | −4.54 |
| Volume expansion, first order (10⁻⁶/K) | the two theories | 71.19 − 68.81 | 2.38 |
| Volume expansion, first order (10⁻⁶/K) | the potential against DFT | 68.81 × (1.03²/1.04 − 1) | 1.38 |
| Volume expansion, quasi-harmonic over volume (10⁻⁶/K) | the two theories | 68.81 − 71.19 | −2.38 |
| Volume expansion, quasi-harmonic over volume (10⁻⁶/K) | the fit's range | 58.10 − 71.19 | −13.09 |
| Volume expansion, quasi-harmonic over volume (10⁻⁶/K) | the potential against DFT | 71.19 × (1.03²/1.04 − 1) | 1.43 |
| Grüneisen parameter, αBV/Cv | supercell, mesh and strain | 0.53 − 0.56 | −0.03 |
| Grüneisen parameter, αBV/Cv | the two theories | 2.38 × 0.0081, which is BV/Cv in 10⁶ K | 0.02 |
| Grüneisen parameter, αBV/Cv | the potential against DFT | 0.56 × (1.03/1.04 − 1) | −0.01 |
| Cp (J/(K mol of atoms)) | supercell, mesh and strain | 17.70 − 17.74 | −0.04 |
| Cp (J/(K mol of atoms)) | the expansion's bar | 2 × 5.31/68.81 × 0.31, which is Cp − Cv | 0.05 |
| Vibrational entropy (J/(K mol of atoms)) | supercell, mesh and strain | 25.07 − 25.05 | 0.02 |
| Vibrational entropy (J/(K mol of atoms)) | the potential against DFT | 1.5R × ln 1.03 | 0.37 |
| Static bulk modulus (GPa) | supercell, mesh and strain | 14.81 − 14.73 | 0.08 |
| Static bulk modulus (GPa) | the potential against DFT | 14.73 × (1/1.03 − 1) | −0.43 |
| Bulk modulus, quasi-harmonic over volume (GPa) | the fit's range | 14.60 − 13.07 | 1.53 |
| Bulk modulus, quasi-harmonic over volume (GPa) | the potential against DFT | 13.07 × (1/1.03 − 1) | −0.38 |

A value's bar is the root of the sum of the squares of its changes, and at least one in the last place that is printed.

### Ordering F2-13

The ordering (P1, 33 atoms) was taken from DFT and relaxed again in the learned potential, since phonons need a structure at rest in the forces that are used. Its volume went from 15.776 to 15.882 Å³ per atom, a change of 0.7%, and the furthest that an atom moved within the cell was 0.175 Å. The conventional cell is then a = 5.030, b = 8.516 and c = 13.235 Å, with α = 77.4°, β = 79.2° and γ = 72.9°.

The force constants come from moving each of the 33 atoms of the primitive cell by ±0.02 Å along three axes, in a supercell of 2376 atoms. On a mesh of 14×8×4 wave vectors, which avoids Γ, the frequencies reach 40.55 THz and average 13.09 THz. As interpolated, the lowest is imaginary, at 0.30i THz, and the 0.01% of the modes that are imaginary or under 0.1 THz are left out of every sum.

The softest interpolated modes were calculated again in supercells that hold their wave vectors, which are given in the conventional cell's reciprocal axes.

| q | Atoms in the supercell | Lowest mode as interpolated (THz) | Calculated directly (THz) |
| --- | --- | --- | --- |
| (1/20, 0, −1/10) | 660 | 0.34i | 0.20 |

The mesh's modes are spread as follows, per atom of the crystal. Each mode is divided among the elements by their shares of its kinetic energy.

| Frequency (THz) | All | B | O | Sn | Pb |
| --- | --- | --- | --- | --- | --- |
| 0.00 to 1.35 | 0.1755 | 0.0042 | 0.0306 | 0.0336 | 0.1071 |
| 1.35 to 2.70 | 0.4778 | 0.0111 | 0.1052 | 0.1349 | 0.2266 |
| 2.70 to 4.06 | 0.3695 | 0.0133 | 0.1651 | 0.1024 | 0.0887 |
| 4.06 to 5.41 | 0.1759 | 0.0094 | 0.1366 | 0.0185 | 0.0113 |
| 5.41 to 6.76 | 0.1646 | 0.0112 | 0.1320 | 0.0159 | 0.0055 |
| 6.76 to 8.11 | 0.0303 | 0.0030 | 0.0241 | 0.0008 | 0.0024 |
| 8.11 to 9.46 | 0.1529 | 0.0139 | 0.1179 | 0.0157 | 0.0054 |
| 9.46 to 10.81 | 0.1952 | 0.0198 | 0.1523 | 0.0192 | 0.0040 |
| 10.81 to 12.17 | 0.1439 | 0.0166 | 0.1104 | 0.0148 | 0.0021 |
| 12.17 to 13.52 | 0.0231 | 0.0036 | 0.0165 | 0.0028 | 0.0003 |
| 16.22 to 17.57 | 0.1088 | 0.0091 | 0.0986 | 0.0007 | 0.0003 |
| 17.57 to 18.93 | 0.1402 | 0.0135 | 0.1245 | 0.0021 | 0.0001 |
| 18.93 to 20.28 | 0.1147 | 0.0112 | 0.1020 | 0.0012 | 0.0003 |
| 21.63 to 22.98 | 0.1818 | 0.1371 | 0.0445 | 0.0002 | 0.0001 |
| 27.04 to 28.39 | 0.0606 | 0.0003 | 0.0602 | 0.0001 | 0.0001 |
| 28.39 to 29.74 | 0.1212 | 0.0008 | 0.1199 | 0.0004 | 0.0000 |
| 35.15 to 36.50 | 0.0885 | 0.0659 | 0.0225 | 0.0000 | 0.0000 |
| 36.50 to 37.85 | 0.1251 | 0.0927 | 0.0323 | 0.0000 | 0.0000 |
| 37.85 to 39.20 | 0.1086 | 0.0791 | 0.0295 | 0.0000 | 0.0000 |
| 39.20 to 40.56 | 0.0414 | 0.0297 | 0.0117 | 0.0000 | 0.0000 |

#### Heat capacity and entropy

With x = hν/kT, a mode adds k·x²eˣ/(eˣ − 1)² to the heat capacity, k[x/(eˣ − 1) − ln(1 − e⁻ˣ)] to the entropy, and hν/2 + kT ln(1 − e⁻ˣ) to the free energy. These are averaged over the mesh, and given per atom. The mean square frequency is 315.76 THz², which corresponds to a Debye temperature of (h/k)·√(5⟨ν²⟩/3) = 1101 K.

| T (K) | Free energy (meV) | Energy (meV) | Entropy (k) | Cv (k) | Cv (J/(g K)) |
| --- | --- | --- | --- | --- | --- |
| 0 | 81.19 | 81.19 | 0.0000 | 0.0000 | 0.0000 |
| 30 | 81.01 | 81.59 | 0.2259 | 0.4177 | 0.0615 |
| 40 | 80.75 | 82.03 | 0.3711 | 0.5953 | 0.0876 |
| 50 | 80.37 | 82.61 | 0.5204 | 0.7435 | 0.1095 |
| 75 | 78.85 | 84.53 | 0.8779 | 1.0218 | 0.1504 |
| 100 | 76.61 | 86.96 | 1.2011 | 1.2265 | 0.1806 |
| 125 | 73.70 | 89.78 | 1.4930 | 1.3910 | 0.2048 |
| 150 | 70.19 | 92.93 | 1.7592 | 1.5299 | 0.2252 |
| 200 | 61.57 | 100.04 | 2.2320 | 1.7589 | 0.2589 |
| 250 | 51.05 | 108.03 | 2.6451 | 1.9443 | 0.2862 |
| 300 | 38.84 | 116.75 | 3.0136 | 2.0983 | 0.3089 |
| 350 | 25.13 | 126.07 | 3.3470 | 2.2272 | 0.3279 |
| 400 | 10.04 | 135.91 | 3.6517 | 2.3350 | 0.3438 |
| 450 | −6.31 | 146.17 | 3.9321 | 2.4252 | 0.3570 |
| 500 | −23.81 | 156.79 | 4.1916 | 2.5005 | 0.3681 |
| 600 | −61.99 | 178.86 | 4.6584 | 2.6165 | 0.3852 |
| 700 | −103.94 | 201.79 | 5.0682 | 2.6989 | 0.3973 |
| 800 | −149.21 | 225.31 | 5.4327 | 2.7587 | 0.4061 |
| 900 | −197.46 | 249.29 | 5.7603 | 2.8030 | 0.4127 |
| 1000 | −248.40 | 273.59 | 6.0575 | 2.8365 | 0.4176 |

#### Stiffness

The cell was strained by ±0.6% in each of the six Voigt directions, with shears as engineering strains, and its atoms were relaxed each time. x, y and z are the Cartesian axes in which the conventional cell's unit vectors are a = (−1.000, 0.002, 0.000), b = (−0.297, −0.955, −0.001), c = (−0.188, −0.171, 0.967). Stresses are in GPa, and positive in tension.

| Strain | xx | yy | zz | yz | xz | xy | Energy (meV/atom) | Largest shift (Å) |
| --- | --- | --- | --- | --- | --- | --- | --- | --- |
| +xx | 0.567 | 0.045 | 0.075 | 0.050 | −0.007 | 0.003 | 0.167 | 0.042 |
| −xx | −0.569 | −0.053 | −0.093 | −0.051 | 0.015 | −0.006 | 0.170 | 0.046 |
| +yy | 0.045 | 0.105 | 0.072 | −0.029 | 0.008 | 0.002 | 0.028 | 0.024 |
| −yy | −0.056 | −0.118 | −0.085 | 0.033 | −0.008 | 0.001 | 0.035 | 0.024 |
| +zz | 0.081 | 0.074 | 0.386 | −0.074 | 0.012 | −0.001 | 0.108 | 0.072 |
| −zz | −0.088 | −0.080 | −0.404 | 0.074 | −0.006 | 0.001 | 0.122 | 0.058 |
| +yz | 0.051 | −0.031 | −0.077 | 0.099 | −0.008 | 0.004 | 0.026 | 0.030 |
| −yz | −0.054 | 0.028 | 0.066 | −0.094 | 0.013 | −0.003 | 0.028 | 0.038 |
| +xz | −0.011 | 0.007 | 0.004 | −0.008 | 0.214 | 0.030 | 0.060 | 0.035 |
| −xz | 0.011 | −0.009 | −0.017 | 0.012 | −0.203 | −0.031 | 0.060 | 0.042 |
| +xy | 0.000 | −0.001 | −0.007 | 0.004 | 0.032 | 0.067 | 0.016 | 0.015 |
| −xy | −0.009 | −0.001 | −0.004 | −0.003 | −0.028 | −0.065 | 0.015 | 0.017 |

Each column of the stiffness is the difference between two such stresses over 0.012. So C₁₁ = (0.567 − (−0.569))/0.012 = 94.7 GPa. Making the matrix symmetric and giving it the relaxed structure's symmetry changes no entry by more than 0.3 GPa.

| C (GPa) | xx | yy | zz | yz | xz | xy |
| --- | --- | --- | --- | --- | --- | --- |
| xx | 94.7 | 8.3 | 14.0 | 8.6 | −1.8 | 0.8 |
| yy | 8.3 | 18.6 | 13.0 | −5.0 | 1.3 | 0.0 |
| zz | 14.0 | 13.0 | 65.8 | −12.1 | 1.6 | −0.1 |
| yz | 8.6 | −5.0 | −12.1 | 16.1 | −1.7 | 0.6 |
| xz | −1.8 | 1.3 | 1.6 | −1.7 | 34.8 | 5.1 |
| xy | 0.8 | 0.0 | −0.1 | 0.6 | 5.1 | 11.0 |

Its least eigenvalue is 9.6 GPa, so it resists every strain. Its inverse is the compliance S, and one over the sum of S's upper left nine entries is the static bulk modulus under even pressure, 15.7 GPa.

#### Grüneisen parameters

The force constants were calculated again in each of the twelve strained cells. A mode with eigenvector e and angular frequency ω then has γᵢ = −⟨e|∂D/∂εᵢ|e⟩/(2ω²) = −∂ln ω/∂εᵢ, where D is the dynamical matrix, and its volume parameter is the mean of γ along x, y and z. The optical modes at Γ are these. Modes within 0.005 THz share their mean. No separate long-range electric term is added to the phonons, so the splitting of longitudinal from transverse optical modes is missing at Γ and rough near it.

| Mode | THz | Mostly | γ xx | γ yy | γ zz | γ volume |
| --- | --- | --- | --- | --- | --- | --- |
| 4 | 0.56 | Pb 51% | −12.96 | 10.49 | 12.76 | 3.43 |
| 5 | 1.09 | Pb 64% | −0.26 | 2.57 | 0.86 | 1.06 |
| 6 | 1.14 | Pb 64% | 0.23 | 1.41 | 0.11 | 0.58 |
| 7 | 1.30 | O 40% | −4.68 | 0.40 | −2.58 | −2.28 |
| 8 | 1.43 | O 46% | 0.58 | 1.08 | 5.67 | 2.44 |
| 9 | 1.49 | Pb 60% | −1.25 | 0.27 | −2.29 | −1.09 |
| 10 | 1.58 | Pb 62% | 0.41 | 0.52 | 0.74 | 0.56 |
| 11 | 1.67 | Pb 67% | 0.41 | 1.54 | 0.59 | 0.85 |
| 12 | 1.79 | Pb 55% | 1.27 | 1.74 | 2.79 | 1.94 |
| 13 | 1.89 | Pb 64% | 1.20 | 0.49 | 0.95 | 0.88 |
| 14 | 1.95 | Sn 34% | −0.50 | 1.54 | 0.43 | 0.49 |
| 15 | 2.00 | Pb 51% | 3.18 | 1.47 | 5.48 | 3.38 |
| 16 | 2.05 | Sn 43% | 0.55 | 2.16 | 0.96 | 1.22 |
| 17 | 2.16 | Sn 46% | 2.54 | 1.78 | 1.80 | 2.04 |
| 18 | 2.27 | Pb 37% | 0.70 | 1.42 | 0.22 | 0.78 |
| 19 | 2.32 | Sn 42% | 1.43 | 1.04 | 1.08 | 1.18 |
| 20 | 2.44 | Pb 47% | 1.47 | 1.00 | 1.44 | 1.31 |
| 21 | 2.56 | Pb 50% | 0.95 | 0.85 | 0.50 | 0.77 |
| 22 | 2.57 | Pb 40% | 0.89 | 0.19 | 0.60 | 0.56 |
| 23 | 2.68 | Pb 37% | 2.26 | 0.56 | 1.30 | 1.37 |
| 24 | 2.79 | O 41% | 0.46 | 0.92 | 0.49 | 0.62 |
| 25 | 2.85 | Sn 43% | 1.90 | 0.44 | 1.84 | 1.39 |
| 26 | 2.88 | O 43% | 3.09 | 1.72 | 4.57 | 3.13 |
| 27 | 2.98 | Pb 43% | 0.86 | 0.96 | 1.90 | 1.24 |
| 28 | 3.16 | O 47% | 0.67 | 0.83 | 1.16 | 0.89 |
| 29 | 3.29 | Sn 38% | 1.83 | 0.95 | 2.72 | 1.83 |
| 30 | 3.41 | O 60% | 0.01 | 0.88 | 0.15 | 0.35 |
| 31 | 3.49 | Pb 56% | 0.87 | 0.01 | 0.89 | 0.59 |
| 32 | 3.58 | O 54% | 0.38 | 0.07 | 1.16 | 0.54 |
| 33 | 3.77 | O 74% | −0.13 | 0.32 | −0.24 | −0.02 |
| 34 | 3.99 | O 67% | −0.47 | 0.07 | −1.20 | −0.53 |
| 35 | 4.12 | O 67% | 0.18 | 0.89 | 0.05 | 0.37 |
| 36 | 4.38 | O 82% | −1.17 | 0.54 | 0.13 | −0.17 |
| 37 | 4.46 | O 73% | 0.50 | 0.65 | 1.34 | 0.83 |
| 38 | 4.64 | O 81% | −0.45 | 0.46 | 1.22 | 0.41 |
| 39 | 4.72 | O 78% | 0.67 | 0.53 | 2.41 | 1.20 |
| 40 | 4.89 | O 76% | 1.19 | 0.16 | 1.63 | 0.99 |
| 41 | 5.51 | O 83% | 1.07 | 0.41 | 1.18 | 0.89 |
| 42 | 5.74 | O 77% | 0.09 | 0.27 | 0.25 | 0.20 |
| 43 | 5.91 | O 80% | 0.37 | −0.19 | 0.12 | 0.10 |
| 44 | 6.31 | O 78% | 0.67 | 0.30 | 0.98 | 0.65 |
| 45 | 6.51 | O 82% | 0.85 | 0.40 | 1.08 | 0.78 |
| 46 | 7.67 | O 78% | −1.12 | −0.63 | −2.30 | −1.35 |
| 47 | 8.44 | O 78% | −0.31 | 0.19 | 0.97 | 0.28 |
| 48 | 8.52 | O 77% | −0.18 | −0.08 | −0.15 | −0.14 |
| 49 | 8.69 | O 79% | 0.22 | 0.04 | 1.06 | 0.44 |
| 50 | 9.23 | O 75% | 0.37 | 0.00 | 0.21 | 0.19 |
| 51 | 9.39 | O 74% | 1.15 | −0.07 | 0.35 | 0.48 |
| 52 | 9.45 | O 74% | 0.53 | −0.10 | 0.14 | 0.19 |
| 53 | 9.80 | O 79% | 0.43 | −0.12 | 0.21 | 0.17 |
| 54 | 10.05 | O 76% | 1.01 | −0.12 | −0.02 | 0.29 |
| 55 | 10.24 | O 77% | 0.24 | 0.28 | 0.87 | 0.46 |
| 56 | 10.41 | O 79% | 0.54 | 0.04 | 0.41 | 0.33 |
| 57 | 10.68 | O 77% | 0.72 | 0.27 | 1.21 | 0.73 |
| 58 | 10.95 | O 80% | 0.45 | 0.11 | 0.04 | 0.20 |
| 59 | 11.13 | O 75% | 1.07 | 0.08 | 0.21 | 0.45 |
| 60 | 11.23 | O 77% | 0.89 | 0.19 | 0.97 | 0.68 |
| 61 | 11.48 | O 75% | 1.08 | −0.09 | 0.28 | 0.43 |
| 62 | 11.83 | O 79% | 1.31 | 0.36 | 1.06 | 0.91 |
| 63 | 12.69 | O 66% | 0.67 | 0.05 | 0.58 | 0.43 |
| 64 | 17.21 | O 92% | −0.29 | −0.01 | −0.69 | −0.33 |
| 65 | 17.36 | O 90% | −0.07 | −0.04 | −0.02 | −0.04 |
| 66 | 17.49 | O 90% | −0.23 | −0.18 | −0.65 | −0.35 |
| 67 | 17.55 | O 91% | 0.23 | −0.05 | −0.51 | −0.11 |
| 68 | 17.73 | O 88% | −0.58 | −0.22 | −0.90 | −0.57 |
| 69 | 18.16 | O 89% | 0.45 | 0.00 | −0.34 | 0.04 |
| 70 | 18.63 | O 89% | 0.28 | 0.04 | 0.82 | 0.38 |
| 71 | 18.82 | O 90% | 0.74 | 0.11 | 0.54 | 0.46 |
| 72 | 18.89 | O 90% | 0.59 | 0.06 | 0.26 | 0.30 |
| 73 | 19.00 | O 88% | 0.40 | 0.02 | 0.70 | 0.37 |
| 74 | 19.15 | O 86% | 0.54 | 0.00 | 0.79 | 0.44 |
| 75 | 19.32 | O 91% | 0.66 | 0.15 | 0.98 | 0.60 |
| 76 | 21.98 | B 76% | 0.14 | −0.07 | 0.06 | 0.04 |
| 77 | 22.01 | B 77% | 0.04 | −0.12 | −0.01 | −0.03 |
| 78 | 22.05 | B 77% | 0.06 | −0.08 | 0.02 | 0.00 |
| 79 | 22.19 | B 75% | 0.07 | −0.08 | 0.01 | 0.00 |
| 80 | 22.20 | B 74% | 0.13 | −0.04 | 0.08 | 0.06 |
| 81 | 22.49 | B 69% | 0.11 | −0.03 | 0.08 | 0.05 |
| 82 | 28.05 | O 99% | 0.12 | −0.01 | −0.11 | 0.00 |
| 83 | 28.24 | O 99% | 0.21 | 0.08 | 0.28 | 0.19 |
| 84 | 28.45 | O 99% | 0.27 | 0.03 | 0.12 | 0.14 |
| 85 | 28.47 | O 99% | 0.23 | 0.04 | 0.09 | 0.12 |
| 86 | 29.06 | O 99% | 0.09 | 0.08 | 0.05 | 0.07 |
| 87 | 29.18 | O 98% | 0.10 | 0.11 | 0.20 | 0.13 |
| 88 | 35.74 | B 74% | 0.29 | 0.04 | 0.12 | 0.15 |
| 89 | 35.81 | B 75% | 0.24 | 0.00 | −0.13 | 0.04 |
| 90 | 36.29 | B 75% | 0.21 | 0.02 | 0.17 | 0.13 |
| 91 | 36.40 | B 75% | 0.33 | −0.06 | 0.06 | 0.11 |
| 92 | 36.67 | B 75% | 0.49 | 0.07 | 0.48 | 0.35 |
| 93 | 36.88 | B 74% | 0.31 | 0.06 | 0.13 | 0.17 |
| 94 | 37.21 | B 75% | 0.33 | 0.08 | 0.34 | 0.25 |
| 95 | 37.67 | B 73% | 0.25 | 0.08 | 0.41 | 0.25 |
| 96 | 38.21 | B 74% | 0.62 | 0.10 | 0.59 | 0.43 |
| 97 | 38.24 | B 73% | 0.71 | 0.13 | 0.60 | 0.48 |
| 98 | 39.28 | B 72% | 0.23 | 0.03 | 0.22 | 0.16 |
| 99 | 39.68 | B 72% | 0.37 | 0.04 | 0.33 | 0.25 |

Over the whole mesh, with the branches numbered by frequency at each wave vector:

| Branch | Range (THz) | Mean γ | Its standard deviation | Heat capacity at 300 K (k) | Mostly |
| --- | --- | --- | --- | --- | --- |
| 1 | 0.30i to 0.93 | 3.20 | 3.86 | 0.986 | Pb 64% |
| 2 | 0.15 to 1.06 | 2.34 | 1.90 | 0.998 | Pb 58% |
| 3 | 0.37 to 1.17 | 1.82 | 1.29 | 0.998 | Pb 60% |
| 4 | 0.57 to 1.25 | 1.31 | 1.27 | 0.998 | Pb 62% |
| 5 | 0.87 to 1.36 | 0.98 | 1.03 | 0.997 | Pb 63% |
| 6 | 0.98 to 1.52 | 0.82 | 0.71 | 0.996 | Pb 61% |
| 7 | 1.10 to 1.60 | 0.53 | 0.81 | 0.996 | Pb 58% |
| 8 | 1.29 to 1.68 | 0.59 | 0.55 | 0.995 | Pb 54% |
| 9 | 1.43 to 1.80 | 0.85 | 0.58 | 0.994 | Pb 53% |
| 10 | 1.54 to 1.91 | 0.53 | 0.43 | 0.994 | Pb 56% |
| 11 | 1.64 to 1.95 | 0.73 | 0.43 | 0.993 | Pb 59% |
| 12 | 1.74 to 2.05 | 0.79 | 0.54 | 0.993 | Pb 54% |
| 13 | 1.81 to 2.09 | 0.94 | 0.42 | 0.992 | Pb 47% |
| 14 | 1.92 to 2.18 | 0.85 | 0.45 | 0.991 | Pb 46% |
| 15 | 1.99 to 2.24 | 0.77 | 0.52 | 0.990 | Pb 42% |
| 16 | 2.08 to 2.30 | 0.97 | 0.34 | 0.990 | Pb 41% |
| 17 | 2.16 to 2.40 | 0.89 | 0.38 | 0.989 | Pb 41% |
| 18 | 2.23 to 2.49 | 0.81 | 0.41 | 0.988 | Pb 41% |
| 19 | 2.34 to 2.56 | 0.94 | 0.26 | 0.987 | Pb 43% |
| 20 | 2.41 to 2.63 | 0.91 | 0.30 | 0.986 | Pb 38% |
| 21 | 2.50 to 2.72 | 0.89 | 0.26 | 0.986 | Pb 39% |
| 22 | 2.60 to 2.77 | 0.87 | 0.24 | 0.985 | Pb 36% |
| 23 | 2.70 to 2.86 | 0.84 | 0.34 | 0.984 | Sn 34% |
| 24 | 2.77 to 2.92 | 0.97 | 0.37 | 0.983 | Sn 34% |
| 25 | 2.83 to 3.03 | 0.97 | 0.35 | 0.982 | Sn 34% |
| 26 | 2.90 to 3.12 | 0.82 | 0.43 | 0.981 | Sn 35% |
| 27 | 2.95 to 3.23 | 0.92 | 0.27 | 0.980 | O 36% |
| 28 | 3.03 to 3.44 | 0.73 | 0.40 | 0.977 | O 47% |
| 29 | 3.23 to 3.65 | 0.88 | 0.55 | 0.976 | O 48% |
| 30 | 3.35 to 3.68 | 0.80 | 0.39 | 0.974 | O 59% |
| 31 | 3.43 to 3.86 | 0.75 | 0.43 | 0.972 | O 60% |
| 32 | 3.58 to 3.99 | 0.63 | 0.46 | 0.970 | O 57% |
| 33 | 3.65 to 4.05 | 0.61 | 0.46 | 0.969 | O 58% |
| 34 | 3.83 to 4.15 | 0.56 | 0.33 | 0.967 | O 64% |
| 35 | 3.95 to 4.55 | 0.80 | 0.36 | 0.963 | O 68% |
| 36 | 4.28 to 4.81 | 0.32 | 0.27 | 0.958 | O 76% |
| 37 | 4.37 to 4.89 | 0.37 | 0.26 | 0.955 | O 80% |
| 38 | 4.63 to 5.05 | 0.53 | 0.19 | 0.952 | O 82% |
| 39 | 4.75 to 5.41 | 0.46 | 0.22 | 0.947 | O 83% |
| 40 | 4.92 to 5.62 | 0.72 | 0.22 | 0.941 | O 82% |
| 41 | 5.51 to 5.85 | 0.56 | 0.26 | 0.935 | O 81% |
| 42 | 5.67 to 6.11 | 0.44 | 0.14 | 0.929 | O 79% |
| 43 | 5.88 to 6.43 | 0.16 | 0.12 | 0.923 | O 79% |
| 44 | 6.23 to 6.57 | 0.48 | 0.27 | 0.917 | O 80% |
| 45 | 6.42 to 6.72 | 0.65 | 0.15 | 0.913 | O 80% |
| 46 | 7.69 to 7.98 | −0.51 | 0.61 | 0.878 | O 79% |
| 47 | 8.23 to 8.55 | 0.28 | 0.16 | 0.863 | O 79% |
| 48 | 8.47 to 8.79 | 0.10 | 0.15 | 0.856 | O 77% |
| 49 | 8.71 to 9.03 | 0.22 | 0.18 | 0.848 | O 77% |
| 50 | 9.00 to 9.32 | 0.30 | 0.24 | 0.839 | O 76% |
| 51 | 9.12 to 9.53 | 0.44 | 0.22 | 0.832 | O 76% |
| 52 | 9.37 to 9.91 | 0.37 | 0.21 | 0.825 | O 77% |
| 53 | 9.54 to 10.08 | 0.29 | 0.22 | 0.818 | O 77% |
| 54 | 9.88 to 10.25 | 0.45 | 0.18 | 0.810 | O 78% |
| 55 | 10.04 to 10.37 | 0.43 | 0.12 | 0.804 | O 79% |
| 56 | 10.23 to 10.66 | 0.42 | 0.13 | 0.798 | O 78% |
| 57 | 10.44 to 10.91 | 0.48 | 0.12 | 0.791 | O 78% |
| 58 | 10.62 to 11.11 | 0.54 | 0.12 | 0.783 | O 78% |
| 59 | 10.83 to 11.38 | 0.49 | 0.14 | 0.776 | O 78% |
| 60 | 11.00 to 11.84 | 0.56 | 0.19 | 0.766 | O 77% |
| 61 | 11.33 to 12.11 | 0.52 | 0.13 | 0.756 | O 76% |
| 62 | 11.45 to 12.51 | 0.61 | 0.13 | 0.747 | O 75% |
| 63 | 11.89 to 12.69 | 0.72 | 0.17 | 0.733 | O 74% |
| 64 | 17.14 to 17.23 | −0.29 | 0.05 | 0.552 | O 91% |
| 65 | 17.24 to 17.41 | −0.19 | 0.11 | 0.547 | O 91% |
| 66 | 17.34 to 17.54 | −0.40 | 0.06 | 0.543 | O 91% |
| 67 | 17.51 to 17.65 | −0.40 | 0.16 | 0.538 | O 89% |
| 68 | 17.69 to 17.80 | −0.33 | 0.16 | 0.532 | O 89% |
| 69 | 18.16 to 18.45 | 0.08 | 0.06 | 0.511 | O 88% |
| 70 | 18.54 to 18.72 | 0.29 | 0.07 | 0.501 | O 88% |
| 71 | 18.77 to 18.88 | 0.39 | 0.07 | 0.494 | O 89% |
| 72 | 18.86 to 19.11 | 0.38 | 0.06 | 0.488 | O 90% |
| 73 | 18.98 to 19.21 | 0.37 | 0.02 | 0.485 | O 89% |
| 74 | 19.12 to 19.38 | 0.50 | 0.03 | 0.479 | O 88% |
| 75 | 19.33 to 19.50 | 0.56 | 0.02 | 0.473 | O 89% |
| 76 | 21.95 to 22.04 | 0.02 | 0.01 | 0.390 | B 76% |
| 77 | 21.99 to 22.11 | −0.02 | 0.02 | 0.389 | B 77% |
| 78 | 22.04 to 22.19 | −0.01 | 0.02 | 0.387 | B 77% |
| 79 | 22.08 to 22.28 | 0.02 | 0.02 | 0.385 | B 76% |
| 80 | 22.12 to 22.45 | 0.05 | 0.02 | 0.383 | B 74% |
| 81 | 22.18 to 22.62 | 0.04 | 0.01 | 0.379 | B 73% |
| 82 | 28.05 to 28.20 | 0.02 | 0.01 | 0.230 | O 99% |
| 83 | 28.23 to 28.30 | 0.18 | 0.01 | 0.227 | O 99% |
| 84 | 28.40 to 28.47 | 0.13 | 0.00 | 0.224 | O 99% |
| 85 | 28.46 to 28.49 | 0.13 | 0.01 | 0.223 | O 99% |
| 86 | 28.99 to 29.09 | 0.07 | 0.00 | 0.212 | O 99% |
| 87 | 29.09 to 29.19 | 0.13 | 0.00 | 0.209 | O 98% |
| 88 | 35.78 to 36.13 | 0.13 | 0.03 | 0.106 | B 75% |
| 89 | 35.86 to 36.35 | 0.07 | 0.03 | 0.103 | B 74% |
| 90 | 36.29 to 36.59 | 0.12 | 0.03 | 0.100 | B 74% |
| 91 | 36.39 to 37.01 | 0.12 | 0.03 | 0.098 | B 74% |
| 92 | 36.71 to 37.17 | 0.18 | 0.08 | 0.095 | B 74% |
| 93 | 36.89 to 37.45 | 0.24 | 0.05 | 0.092 | B 74% |
| 94 | 37.22 to 37.99 | 0.25 | 0.04 | 0.088 | B 74% |
| 95 | 37.66 to 38.23 | 0.26 | 0.07 | 0.085 | B 73% |
| 96 | 38.08 to 38.61 | 0.33 | 0.08 | 0.082 | B 73% |
| 97 | 38.26 to 39.12 | 0.23 | 0.08 | 0.078 | B 72% |
| 98 | 38.68 to 39.58 | 0.30 | 0.05 | 0.075 | B 72% |
| 99 | 38.94 to 40.55 | 0.39 | 0.06 | 0.070 | B 72% |

#### Expansion to first order

Warming at a fixed cell builds up a thermal pressure, positive in compression, whose slope with temperature is Σ c·γᵢ/V over the modes, where c is a mode's heat capacity. Letting the cell yield turns that into α = S·Σ c·γ/V. At 300 K, Cv = 2.0983 k per atom and V = 15.882 Å³ per atom, so Cv/V = 1.8241 MPa/K.

| Direction | γ, weighted by heat capacity | Thermal pressure's slope (MPa/K) | α (10⁻⁶/K) |
| --- | --- | --- | --- |
| xx | 0.304 | 0.555 | 2.04 |
| yy | 0.717 | 1.309 | 57.23 |
| zz | 0.870 | 1.587 | 7.07 |
| yz | −0.445 | −0.812 | −31.49 |
| xz | −0.133 | −0.243 | −16.53 |
| xy | 0.177 | 0.323 | 38.36 |

The first three add up to a volume coefficient of 66.3×10⁻⁶/K, and the shears are engineering strains. The tensor's principal values are −5.3, 3.3, 68.3×10⁻⁶/K. Zero-point motion alone swells the static cell by 0.56% in volume. The heat capacity at constant pressure adds T·V·α·C·α, which is 0.0446 k per atom at 300 K.

| T (K) | γ = αBV/Cv | α along a (10⁻⁶/K) | along b | along c | α volume | Volume over the static one (%) | Cp (J/(K mol of atoms)) |
| --- | --- | --- | --- | --- | --- | --- | --- |
| 30 | 1.353 | −2.90 | 38.38 | 8.27 | 31.24 | 0.606 | 3.486 |
| 40 | 1.204 | −2.92 | 45.84 | 9.65 | 39.61 | 0.642 | 4.972 |
| 50 | 1.109 | −2.75 | 50.93 | 10.75 | 45.58 | 0.685 | 6.216 |
| 75 | 0.960 | −2.08 | 57.82 | 12.68 | 54.25 | 0.811 | 8.562 |
| 100 | 0.864 | −1.33 | 60.76 | 13.97 | 58.61 | 0.953 | 10.298 |
| 125 | 0.795 | −0.65 | 62.12 | 14.92 | 61.14 | 1.102 | 11.700 |
| 150 | 0.742 | −0.07 | 62.77 | 15.64 | 62.76 | 1.257 | 12.889 |
| 200 | 0.665 | 0.83 | 63.23 | 16.64 | 64.63 | 1.576 | 14.860 |
| 250 | 0.611 | 1.47 | 63.27 | 17.31 | 65.67 | 1.902 | 16.469 |
| 300 | 0.572 | 1.95 | 63.20 | 17.79 | 66.35 | 2.233 | 17.817 |
| 350 | 0.543 | 2.34 | 63.10 | 18.17 | 66.84 | 2.566 | 18.956 |
| 400 | 0.521 | 2.65 | 62.99 | 18.47 | 67.22 | 2.901 | 19.921 |
| 450 | 0.504 | 2.90 | 62.90 | 18.71 | 67.52 | 3.238 | 20.738 |

Under 30 K the mesh is too coarse for the few modes that count. By 500 K the strain from warming has passed 1.7% in the mean or 3% in one direction, and a theory of first order gives no value.

#### The quasi-harmonic approximation over volume

At each of these volumes the cell's shape and the atoms were relaxed in the static potential, and the phonons were calculated again. Energies are in meV per atom, the static one being measured from the static minimum.

| Change (%) | Volume (Å³/atom) | Static energy | Static pressure (GPa) | Lowest mode (THz) | Mean (THz) | Phonons' free energy at 0 K | 300 K | 600 K | 900 K | In the fit |
| --- | --- | --- | --- | --- | --- | --- | --- | --- | --- | --- |
| −3.5 | 15.326 | 1.14 | 0.717 | 0.29i | 13.147 | 81.55 | 40.12 | −59.58 | −193.90 | yes |
| −2.0 | 15.565 | 0.34 | 0.366 | 0.29i | 13.118 | 81.37 | 39.52 | −60.69 | −195.53 | yes |
| −1.0 | 15.723 | 0.08 | 0.170 | 0.28i | 13.103 | 81.28 | 39.17 | −61.36 | −196.53 | yes |
| 0.0 | 15.882 | 0.00 | 0.000 | 0.30i | 13.088 | 81.19 | 38.84 | −61.99 | −197.47 | yes |
| 1.0 | 16.041 | 0.07 | −0.146 | 0.32i | 13.078 | 81.13 | 38.69 | −62.23 | −197.77 | yes |
| 2.0 | 16.200 | 0.29 | −0.296 | 0.31i | 13.064 | 81.04 | 38.31 | −62.98 | −198.91 | yes |
| 3.5 | 16.438 | 0.87 | −0.473 | 0.30i | 13.052 | 80.97 | 37.95 | −63.65 | −199.90 | yes |
| 5.0 | 16.676 | 1.67 | −0.600 | 0.32i | 13.037 | 80.87 | 37.42 | −64.69 | −201.44 | yes |
| 7.0 | 16.994 | 2.98 | −0.715 | 0.31i | 13.028 | 80.82 | 37.03 | −65.43 | −202.54 | yes |
| 9.5 | 17.391 | 4.86 | −0.787 | 0.31i | 13.024 | 80.79 | 36.77 | −65.93 | −203.23 | no |

Modes that are imaginary or under 0.1 THz are left out of the sums, and take their entropy with them. So the fit uses the longest run of volumes round the static one in which a real lowest mode keeps a third of its frequency, the share that is left out changes by under 0.05%, the cell relaxed, and the results lie on smooth curves.

The static energy is fitted by a third-order Birch–Murnaghan curve, which gives the calculated pressures within 0.02 GPa, and the phonons' free energy by a parabola, which misses it at 300 K by at most 0.092 meV per atom. Their sum F is least at the equilibrium volume. There B = V·∂²F/∂V², α = (∂s/∂V)/B with s the entropy, and Cp = Cv + T·V·B·α².

| T (K) | Volume (Å³/atom) | B (GPa) | α volume (10⁻⁶/K) | The same to first order | Cp (J/(K mol of atoms)) |
| --- | --- | --- | --- | --- | --- |
| 0 | 15.9596 | 16.4 | 0.0 | 0.0 | 0.000 |
| 50 | 15.9759 | 16.2 | 39.3 | 45.6 | 6.206 |
| 75 | 15.9934 | 16.0 | 46.8 | 54.2 | 8.531 |
| 100 | 16.0130 | 15.8 | 50.8 | 58.6 | 10.245 |
| 125 | 16.0338 | 15.6 | 53.3 | 61.1 | 11.626 |
| 150 | 16.0555 | 15.4 | 55.1 | 62.8 | 12.794 |
| 200 | 16.1009 | 15.0 | 57.5 | 64.6 | 14.725 |
| 250 | 16.1481 | 14.6 | 59.3 | 65.7 | 16.294 |
| 300 | 16.1964 | 14.2 | 60.8 | 66.3 | 17.603 |
| 350 | 16.2464 | 13.8 | 62.2 | 66.8 | 18.704 |
| 400 | 16.2973 | 13.4 | 63.4 | 67.2 | 19.630 |
| 450 | 16.3498 | 13.0 | 64.7 | 67.5 | 20.409 |
| 500 | 16.4032 | 12.7 | 65.9 | none | 21.064 |
| 600 | 16.5137 | 11.9 | 68.2 | none | 22.088 |
| 700 | 16.6287 | 11.2 | 70.5 | none | 22.831 |
| 800 | 16.7480 | 10.6 | 72.7 | none | 23.385 |
| 900 | 16.8722 | 9.9 | 74.9 | none | 23.809 |

By 1000 K the least free energy has left the volumes in the fit, and no value is given.

#### Error bars

The first-order calculation was repeated with a supercell of 1188 atoms, a mesh of 10×6×4 and strains of ±1.0%. Its lowest mode is 0.36i THz. At 300 K the two runs give the following.

| Run | α along a (10⁻⁶/K) | along b | along c | α volume | γ = αBV/Cv | Static B (GPa) | Cp (J/(K mol of atoms)) | Entropy (J/(K mol of atoms)) |
| --- | --- | --- | --- | --- | --- | --- | --- | --- |
| Main | 1.95 | 63.20 | 17.79 | 66.35 | 0.57 | 15.72 | 17.82 | 25.06 |
| Repeated | −0.62 | 41.73 | 18.12 | 54.05 | 0.47 | 15.69 | 17.63 | 25.00 |

The fit over volume was repeated without an outer volume.

| Fit | B (GPa) | α volume (10⁻⁶/K) |
| --- | --- | --- |
| All volumes | 14.19 | 60.80 |
| Without the smallest | 13.81 | 61.11 |
| Without the largest | 14.18 | 61.83 |

The potential was tested against r²SCAN+rVV10 in a cell of 33 atoms of ordering F2-13, at rest and with every atom moved at random by about 0.06 Å along each axis, one way and then the opposite way. The part of the forces that changes sign is harmonic, and the part that keeps its sign is anharmonic.

| Part | DFT's rms force (eV/Å) | The potential's over DFT's, by least squares | Rms miss |
| --- | --- | --- | --- |
| Harmonic | 2.1598 | 1.03 | 4% |
| Anharmonic | 1.0460 | 1.04 | 4% |

Scaling each set of constants to match DFT gives a further row. The expansion goes as the cubic constants over the square of the harmonic ones, γ as their plain ratio, B as the harmonic ones, and the entropy as −1.5R times their logarithm.

| Value | Source | Arithmetic | Change |
| --- | --- | --- | --- |
| Volume expansion, first order (10⁻⁶/K) | supercell, mesh and strain | 54.05 − 66.35 | −12.30 |
| Volume expansion, first order (10⁻⁶/K) | the two theories | 60.80 − 66.35 | −5.55 |
| Volume expansion, first order (10⁻⁶/K) | the potential against DFT | 66.35 × (1.03²/1.04 − 1) | 1.33 |
| Volume expansion, quasi-harmonic over volume (10⁻⁶/K) | the two theories | 66.35 − 60.80 | 5.55 |
| Volume expansion, quasi-harmonic over volume (10⁻⁶/K) | the fit's range | 61.83 − 60.80 | 1.03 |
| Volume expansion, quasi-harmonic over volume (10⁻⁶/K) | the potential against DFT | 60.80 × (1.03²/1.04 − 1) | 1.22 |
| Grüneisen parameter, αBV/Cv | supercell, mesh and strain | 0.47 − 0.57 | −0.10 |
| Grüneisen parameter, αBV/Cv | the two theories | −5.55 × 0.0086, which is BV/Cv in 10⁶ K | −0.05 |
| Grüneisen parameter, αBV/Cv | the potential against DFT | 0.57 × (1.03/1.04 − 1) | −0.01 |
| Cp (J/(K mol of atoms)) | supercell, mesh and strain | 17.63 − 17.82 | −0.19 |
| Cp (J/(K mol of atoms)) | the expansion's bar | 2 × 13.56/76.86 × 0.37, which is Cp − Cv; 76.86 is the sum of the principal expansions without their signs | 0.13 |
| Vibrational entropy (J/(K mol of atoms)) | supercell, mesh and strain | 25.00 − 25.06 | −0.06 |
| Vibrational entropy (J/(K mol of atoms)) | the potential against DFT | 1.5R × ln 1.03 | 0.37 |
| Static bulk modulus (GPa) | supercell, mesh and strain | 15.69 − 15.72 | −0.03 |
| Static bulk modulus (GPa) | the potential against DFT | 15.72 × (1/1.03 − 1) | −0.46 |
| Bulk modulus, quasi-harmonic over volume (GPa) | the fit's range | 13.81 − 14.19 | −0.38 |
| Bulk modulus, quasi-harmonic over volume (GPa) | the potential against DFT | 14.19 × (1/1.03 − 1) | −0.41 |

A value's bar is the root of the sum of the squares of its changes, and at least one in the last place that is printed.

### The polymorph's values

| At 300 K | Value | Error bar | The bar covers | Spread among orderings |
| --- | --- | --- | --- | --- |
| Volume expansion, first order (10⁻⁶/K) | 68.2 | ±8.8 | supercell, mesh and strain; the two theories; the potential against DFT | 1.1 |
| Volume expansion, quasi-harmonic over volume (10⁻⁶/K) | 63.9 | ±11.6 | the two theories; the fit's range; the potential against DFT | 4.7 |
| Grüneisen parameter, αBV/Cv | 0.57 | ±0.07 | supercell, mesh and strain; the two theories; the potential against DFT | 0.01 |
| Cp (J/(K mol of atoms)) | 17.75 | ±0.11 | supercell, mesh and strain; the expansion's bar | 0.04 |
| Vibrational entropy (J/(K mol of atoms)) | 25.14 | ±0.37 | supercell, mesh and strain; the potential against DFT | 0.10 |
| Static bulk modulus (GPa) | 15.1 | ±0.4 | supercell, mesh and strain; the potential against DFT | 0.4 |
| Bulk modulus, quasi-harmonic over volume (GPa) | 13.7 | ±1.3 | the fit's range; the potential against DFT | 0.4 |
| Cp (J/(g K)) | 0.314 | ±0.002 | supercell, mesh and strain; the expansion's bar | 0.001 |
| Debye temperature of the hot limit, from the mean square frequency (K) | 1102 | not calculated | nothing | 1 |

The linear expansion of ordering F2-6 at 300 K, to first order and in 10⁻⁶/K, is:

| Run | Along a | Along b | Along c | Least principal value | Middle | Greatest |
| --- | --- | --- | --- | --- | --- | --- |
| Main | 7.0 | 44.5 | 29.7 | −20.0 | 36.5 | 52.4 |
| Repeated with other settings | 9.3 | 48.3 | 22.0 | −10.8 | 30.2 | 51.4 |

As a test, six supercells were drawn from the harmonic phonons' own distribution of displacements, with zero-point motion. This is the rms force that the harmonic constants miss in them, as a share of the whole, at the first of 100, 300 and 600 K where it passes 40%. The test's supercell is smaller than the phonons', and has harmonic constants of its own. A large share need not shift an element's mean frequency much.

| T (K) | All atoms of ordering F2-6 | B | O | Sn | Pb |
| --- | --- | --- | --- | --- | --- |
| 300 | 36% | 27% | 41% | 34% | 33% |
| 600 | 57% | 39% | 65% | 51% | 48% |

| T (K) | All atoms of ordering F2-1 | B | O | Sn | Pb |
| --- | --- | --- | --- | --- | --- |
| 300 | 35% | 27% | 41% | 32% | 32% |
| 600 | 49% | 33% | 57% | 41% | 49% |

| T (K) | All atoms of ordering F2-13 | B | O | Sn | Pb |
| --- | --- | --- | --- | --- | --- |
| 300 | 35% | 27% | 40% | 30% | 32% |
| 600 | 53% | 37% | 61% | 43% | 47% |

Each error bar is the weighted mean of the orderings' own. No bar covers anharmonicity beyond the quasi-harmonic level or the functional's error. The test against DFT enters only as overall ratios of the forces in a fixed cell, and strains nothing, so the potential's error can be far over these bars, most of all in the bulk modulus. With the force constants interpolated between the supercell's own wave vectors, ordering F2-6 has imaginary modes down to 0.66i THz, which are left out of any sum that meets them. At q = (−1/18, 1/6, 1/9) in the conventional cell's reciprocal axes, interpolation gives 0.66i THz, and a supercell that holds that wave vector gives 0.33 THz. So that mode is an artefact of the interpolation. False softness tends to overstate the atoms' thermal motion, and makes other values that hang on the lowest modes less sure. With the force constants interpolated between the supercell's own wave vectors, ordering F2-1 has imaginary modes down to 0.50i THz, which are left out of any sum that meets them. At q = (−1/18, 1/18, 1/9) in the conventional cell's reciprocal axes, interpolation gives 0.50i THz, and a supercell that holds that wave vector gives 0.24 THz. So that mode is an artefact of the interpolation. False softness tends to overstate the atoms' thermal motion, and makes other values that hang on the lowest modes less sure. With the force constants interpolated between the supercell's own wave vectors, ordering F2-13 has imaginary modes down to 0.34i THz, which are left out of any sum that meets them. At q = (1/20, 0, −1/10) in the conventional cell's reciprocal axes, interpolation gives 0.34i THz, and a supercell that holds that wave vector gives 0.20 THz. So that mode is an artefact of the interpolation. False softness tends to overstate the atoms' thermal motion, and makes other values that hang on the lowest modes less sure. In ordering F2-6 57% of the rms force at 600 K isn't harmonic, so its values at that temperature and above are rough. For O in ordering F2-6 41% of the rms force isn't harmonic at 300 K, so that element's motion is rough from there. In ordering F2-1 49% of the rms force at 600 K isn't harmonic, so its values at that temperature and above are rough. For O in ordering F2-1 41% of the rms force isn't harmonic at 300 K, so that element's motion is rough from there. In ordering F2-13 53% of the rms force at 600 K isn't harmonic, so its values at that temperature and above are rough. For O in ordering F2-13 40% of the rms force isn't harmonic at 300 K, so that element's motion is rough from there. No separate long-range electric term is added to the phonons, so the splitting of longitudinal from transverse optical modes is missing at Γ and rough near it. Values above room temperature assume that the phase survives.



Further known sources of error: the mesh of k-points or wave vectors.

## Thermal conductivity of the lattice of polymorph F2

The phonons here are calculated in the learned interatomic potential that was used for the structure search.

Phonons carry heat in two ways. Each mode travels as a particle until it is scattered, which gives κ = Σ c·v·v·τ/V from its heat capacity c, group velocity v and lifetime τ. Where branches lie closer together than their widths, heat also passes between them like a wave. That second part, the coherence, comes from the terms of the Green–Kubo formula that join two different branches at one wave vector, each weighted by a Lorentzian of their difference in frequency with the sum of their widths. It is negligible in simple crystals, but its share grows with temperature, and it can dominate in large or soft cells. Both need the modes' widths, and so the cubic part of the energy.

Polymorph F2 is an ensemble of orderings. The values are for ordering F2-6 (P1, 33 atoms), ordering F2-1 (P1, 33 atoms) and ordering F2-13 (P1, 33 atoms), which stand for 44%, 29% and 26% of its weight at 300 K, each for itself and for any uncalculated orderings that are assigned to it. Its values are their averages with those weights, scaled to add up to one, at every temperature, and a spread is their weighted standard deviation. Each is a periodic ordering, so disorder within a crystal isn't included.

### Ordering F2-6

The structure (33 atoms in the primitive cell) is at rest in the potential, and its harmonic constants come from a supercell of 2574 atoms.

#### How anharmonic it is

Six supercells were drawn at each temperature from the harmonic phonons' own distribution of displacements, with zero-point motion and without modes under 0.3 THz. The measure is the rms of the force that the harmonic constants miss, over the rms of the whole force. The test's supercell is smaller than the phonons', and has harmonic constants of its own. Perturbation theory is taken here to be rough where that passes 0.4.

| T (K) | All atoms | B | O | Sn | Pb |
| --- | --- | --- | --- | --- | --- |
| 100 | 0.251 | 0.235 | 0.265 | 0.238 | 0.215 |
| 300 | 0.356 | 0.271 | 0.409 | 0.344 | 0.332 |
| 600 | 0.569 | 0.387 | 0.649 | 0.510 | 0.485 |

#### Third-order force constants

Each atom of the primitive cell was moved by ±0.03 Å along each axis, together with each atom within 5.43 Å of it, in a supercell of 165 atoms. That took 53,172 supercells. From the force F on a third atom, Φ = −[F(+,+) − F(+,−) − F(−,+) + F(−,−)]/(4h²), where h is the step. The constants were kept for the 32,097 ordered sets of three atoms, the first in the primitive cell, that all lie within that range of one another. They should not depend on the order of the three, and averaging over the orders changed them by 0.43%. They should also sum to zero over any one atom, since moving the whole crystal costs nothing. The cut-off breaks that rule slightly, and restoring it changed them by 0.57%.

#### Widths

A mode decays into two others, or merges with one, at a rate given by the golden rule, and its width is that rate over 2π. The sum runs over a mesh of 135 wave vectors, of which 68 are distinct, with tetrahedra for the conservation of energy. Natural isotopes add a width that doesn't depend on temperature. Widths here are full widths in THz, and a lifetime is τ = 1/(2π × width). These are the optical modes at Γ. The rule fails for a mode that is wider than its frequency, and overstates the isotopes' width in a flat branch. No separate long-range electric term is added to the phonons, so the splitting of longitudinal from transverse optical modes is missing at Γ and rough near it.

| Mode | THz | Width at 100 K | 300 K | 600 K | From isotopes | Lifetime at 300 K (ps) |
| --- | --- | --- | --- | --- | --- | --- |
| 4 | 0.59 | 0.1238 | 0.3929 | overdamped | 0.0000 | 0.405 |
| 5 | 0.97 | 0.1480 | 0.4629 | 0.9319 | 0.0000 | 0.344 |
| 6 | 1.01 | 0.0412 | 0.1307 | 0.2633 | 0.0000 | 1.22 |
| 7 | 1.10 | 0.0443 | 0.1396 | 0.2810 | 0.0000 | 1.14 |
| 8 | 1.15 | 0.1045 | 0.3335 | 0.6728 | 0.0000 | 0.477 |
| 9 | 1.51 | 0.0639 | 0.2041 | 0.4119 | 0.0001 | 0.780 |
| 10 | 1.61 | 0.0883 | 0.2796 | 0.5634 | 0.0001 | 0.569 |
| 11 | 1.65 | 0.0769 | 0.2451 | 0.4946 | 0.0001 | 0.649 |
| 12 | 1.70 | 0.0731 | 0.2284 | 0.4597 | 0.0001 | 0.696 |
| 13 | 1.78 | 0.1594 | 0.4941 | 0.9931 | 0.0004 | 0.322 |
| 14 | 1.86 | 0.0585 | 0.1830 | 0.3683 | 0.0002 | 0.869 |
| 15 | 1.88 | 0.1000 | 0.3124 | 0.6284 | 0.0001 | 0.509 |
| 16 | 2.00 | 0.0654 | 0.2063 | 0.4157 | 0.0002 | 0.771 |
| 17 | 2.02 | 0.0713 | 0.2252 | 0.4538 | 0.0003 | 0.706 |
| 18 | 2.17 | 0.0696 | 0.2225 | 0.4490 | 0.0002 | 0.715 |
| 19 | 2.37 | 0.0665 | 0.2101 | 0.4235 | 0.0004 | 0.756 |
| 20 | 2.39 | 0.0799 | 0.2539 | 0.5124 | 0.0002 | 0.626 |
| 21 | 2.43 | 0.0596 | 0.1916 | 0.3870 | 0.0007 | 0.828 |
| 22 | 2.54 | 0.0571 | 0.1834 | 0.3708 | 0.0006 | 0.865 |
| 23 | 2.66 | 0.0698 | 0.2206 | 0.4456 | 0.0006 | 0.720 |
| 24 | 2.68 | 0.0704 | 0.2282 | 0.4626 | 0.0003 | 0.696 |
| 25 | 2.72 | 0.0692 | 0.2192 | 0.4424 | 0.0003 | 0.725 |
| 26 | 2.87 | 0.1709 | 0.5302 | 1.0664 | 0.0004 | 0.300 |
| 27 | 2.94 | 0.1033 | 0.3216 | 0.6469 | 0.0003 | 0.495 |
| 28 | 3.02 | 0.1078 | 0.3362 | 0.6772 | 0.0003 | 0.473 |
| 29 | 3.25 | 0.1338 | 0.4160 | 0.8370 | 0.0001 | 0.382 |
| 30 | 3.32 | 0.1198 | 0.3790 | 0.7650 | 0.0002 | 0.420 |
| 31 | 3.56 | 0.0864 | 0.2650 | 0.5321 | 0.0003 | 0.600 |
| 32 | 3.69 | 0.1423 | 0.4449 | 0.8958 | 0.0004 | 0.357 |
| 33 | 3.76 | 0.1279 | 0.3985 | 0.8023 | 0.0004 | 0.399 |
| 34 | 4.01 | 0.1571 | 0.4804 | 0.9646 | 0.0002 | 0.331 |
| 35 | 4.06 | 0.1618 | 0.4965 | 0.9978 | 0.0005 | 0.320 |
| 36 | 4.24 | 0.1511 | 0.4676 | 0.9413 | 0.0001 | 0.340 |
| 37 | 4.28 | 0.1653 | 0.5138 | 1.0350 | 0.0002 | 0.310 |
| 38 | 4.64 | 0.1658 | 0.5035 | 1.0115 | 0.0004 | 0.316 |
| 39 | 4.66 | 0.1449 | 0.4552 | 0.9185 | 0.0003 | 0.349 |
| 40 | 5.06 | 0.1583 | 0.4805 | 0.9657 | 0.0001 | 0.331 |
| 41 | 5.49 | 0.1450 | 0.4385 | 0.8815 | 0.0013 | 0.362 |
| 42 | 5.56 | 0.1699 | 0.5315 | 1.0723 | 0.0005 | 0.299 |
| 43 | 5.97 | 0.1025 | 0.3171 | 0.6404 | 0.0011 | 0.500 |
| 44 | 6.30 | 0.1358 | 0.4515 | 0.9211 | 0.0009 | 0.352 |
| 45 | 6.47 | 0.1369 | 0.4445 | 0.9051 | 0.0013 | 0.357 |
| 46 | 8.06 | 0.2446 | 0.7839 | 1.6076 | 0.0000 | 0.203 |
| 47 | 8.33 | 0.2058 | 0.6614 | 1.3574 | 0.0000 | 0.241 |
| 48 | 8.59 | 0.2160 | 0.7298 | 1.5241 | 0.0000 | 0.218 |
| 49 | 9.00 | 0.2322 | 0.7706 | 1.6046 | 0.0030 | 0.206 |
| 50 | 9.35 | 0.2723 | 0.8313 | 1.7019 | 0.0013 | 0.191 |
| 51 | 9.42 | 0.2214 | 0.6919 | 1.4270 | 0.0014 | 0.230 |
| 52 | 9.44 | 0.3318 | 0.9557 | 1.9369 | 0.0026 | 0.166 |
| 53 | 9.93 | 0.2654 | 0.7901 | 1.6141 | 0.0019 | 0.201 |
| 54 | 10.00 | 0.2807 | 0.8488 | 1.7657 | 0.0013 | 0.187 |
| 55 | 10.24 | 0.2119 | 0.6540 | 1.3546 | 0.0006 | 0.243 |
| 56 | 10.47 | 0.2084 | 0.6500 | 1.3503 | 0.0015 | 0.244 |
| 57 | 10.84 | 0.2308 | 0.6485 | 1.3085 | 0.0033 | 0.244 |
| 58 | 10.98 | 0.2089 | 0.5540 | 1.1070 | 0.0029 | 0.286 |
| 59 | 11.08 | 0.1899 | 0.7591 | 1.9168 | 0.0011 | 0.209 |
| 60 | 11.42 | 0.2383 | 0.6486 | 1.3264 | 0.0012 | 0.245 |
| 61 | 11.50 | 0.2119 | 0.5421 | 1.0920 | 0.0028 | 0.292 |
| 62 | 11.68 | 0.2118 | 0.5362 | 1.0528 | 0.0017 | 0.296 |
| 63 | 12.75 | 0.2895 | 0.6857 | 1.3378 | 0.0001 | 0.232 |
| 64 | 17.19 | 0.3270 | 0.6121 | 1.1542 | 0.0228 | 0.251 |
| 65 | 17.25 | 0.1029 | 0.3050 | 0.6587 | 0.0473 | 0.452 |
| 66 | 17.42 | 0.1318 | 0.3771 | 0.8087 | 0.0003 | 0.422 |
| 67 | 17.54 | 0.0972 | 0.2925 | 0.6381 | 0.0057 | 0.534 |
| 68 | 18.11 | 0.2066 | 0.5668 | 1.1548 | 0.0479 | 0.259 |
| 69 | 18.34 | 0.1817 | 0.4380 | 0.8729 | 0.0314 | 0.339 |
| 70 | 18.55 | 0.3172 | 0.6399 | 1.2298 | 0.0000 | 0.249 |
| 71 | 18.75 | 0.5428 | 0.9341 | 1.7117 | 0.0451 | 0.163 |
| 72 | 18.84 | 0.3063 | 0.6438 | 1.2498 | 0.0172 | 0.241 |
| 73 | 18.98 | 0.3336 | 0.6268 | 1.1779 | 0.0083 | 0.251 |
| 74 | 19.29 | 0.3666 | 0.7019 | 1.3422 | 0.0486 | 0.212 |
| 75 | 19.52 | 0.3928 | 0.8368 | 1.6708 | 0.0901 | 0.172 |
| 76 | 21.98 | 0.0372 | 0.0692 | 0.1298 | the rule fails | none |
| 77 | 22.02 | 0.0301 | 0.0584 | 0.1118 | the rule fails | none |
| 78 | 22.04 | 0.0275 | 0.0521 | 0.0972 | the rule fails | none |
| 79 | 22.19 | 0.0323 | 0.0593 | 0.1099 | the rule fails | none |
| 80 | 22.22 | 0.0415 | 0.0806 | 0.1517 | 0.9090 | 0.161 |
| 81 | 22.46 | 0.0238 | 0.0450 | 0.0835 | 0.2071 | 0.631 |
| 82 | 28.07 | 0.1210 | 0.1766 | 0.3124 | 0.0000 | 0.901 |
| 83 | 28.23 | 0.2567 | 0.3736 | 0.6577 | 0.0000 | 0.426 |
| 84 | 28.58 | 0.5681 | 0.7819 | 1.3181 | the rule fails | none |
| 85 | 28.72 | 0.3219 | 0.4548 | 0.7926 | 0.2601 | 0.223 |
| 86 | 29.04 | 0.4109 | 0.5720 | 0.9819 | 0.3837 | 0.167 |
| 87 | 29.06 | 0.3064 | 0.4151 | 0.7001 | 0.1141 | 0.301 |
| 88 | 35.80 | 0.0944 | 0.3997 | 0.8637 | the rule fails | none |
| 89 | 35.96 | 0.1365 | 0.5401 | 1.1543 | 0.3853 | 0.172 |
| 90 | 36.15 | 0.1232 | 0.4955 | 1.0626 | 2.3851 | 0.0553 |
| 91 | 36.55 | 0.1551 | 0.5781 | 1.2183 | 0.9605 | 0.103 |
| 92 | 36.71 | 0.1680 | 0.5162 | 1.0543 | 0.8945 | 0.113 |
| 93 | 37.09 | 0.2279 | 0.6195 | 1.2277 | 0.5516 | 0.136 |
| 94 | 37.26 | 0.3095 | 0.7848 | 1.5323 | 0.2306 | 0.157 |
| 95 | 37.32 | 0.1896 | 0.5837 | 1.1837 | 1.4085 | 0.0799 |
| 96 | 37.74 | 0.3685 | 0.8577 | 1.6356 | 0.3641 | 0.130 |
| 97 | 38.30 | 0.3655 | 0.7464 | 1.3695 | 0.2982 | 0.152 |
| 98 | 39.53 | 0.5581 | 1.0644 | 1.9029 | 0.4756 | 0.103 |
| 99 | 39.88 | 0.4880 | 0.9475 | 1.7009 | 0.3254 | 0.125 |

Over the whole mesh at 300 K, with the branches numbered by frequency and the means weighted by heat capacity:

| Branch | Mean THz | Heat capacity (kJ/(m³ K)) | Mean speed (km/s) | Mean width (THz) | Particle conductivity (mW/(m K)) |
| --- | --- | --- | --- | --- | --- |
| 1 | 0.60 | 25.1 | 1.355 | 0.1135 | 102.9 |
| 2 | 0.76 | 25.9 | 0.979 | 0.1471 | 18.5 |
| 3 | 0.92 | 25.9 | 0.907 | 0.1473 | 22.9 |
| 4 | 1.02 | 26.0 | 0.706 | 0.1698 | 7.2 |
| 5 | 1.13 | 26.0 | 0.692 | 0.1744 | 5.2 |
| 6 | 1.23 | 26.0 | 0.628 | 0.1647 | 4.6 |
| 7 | 1.34 | 26.0 | 0.585 | 0.1794 | 3.8 |
| 8 | 1.44 | 26.0 | 0.590 | 0.2062 | 3.2 |
| 9 | 1.56 | 26.0 | 0.598 | 0.2076 | 3.2 |
| 10 | 1.66 | 26.0 | 0.475 | 0.2104 | 2.0 |
| 11 | 1.75 | 25.9 | 0.385 | 0.2322 | 1.2 |
| 12 | 1.84 | 25.9 | 0.371 | 0.2276 | 1.1 |
| 13 | 1.91 | 25.9 | 0.377 | 0.2214 | 1.2 |
| 14 | 2.00 | 25.9 | 0.399 | 0.2060 | 1.3 |
| 15 | 2.08 | 25.9 | 0.396 | 0.2186 | 1.3 |
| 16 | 2.16 | 25.9 | 0.391 | 0.2049 | 1.3 |
| 17 | 2.24 | 25.8 | 0.375 | 0.2139 | 1.2 |
| 18 | 2.32 | 25.8 | 0.355 | 0.2170 | 1.0 |
| 19 | 2.39 | 25.8 | 0.304 | 0.2247 | 0.7 |
| 20 | 2.46 | 25.8 | 0.328 | 0.2286 | 0.8 |
| 21 | 2.51 | 25.8 | 0.316 | 0.2019 | 0.8 |
| 22 | 2.61 | 25.7 | 0.306 | 0.2279 | 0.7 |
| 23 | 2.69 | 25.7 | 0.230 | 0.2353 | 0.4 |
| 24 | 2.77 | 25.7 | 0.251 | 0.2374 | 0.4 |
| 25 | 2.86 | 25.7 | 0.279 | 0.2639 | 0.5 |
| 26 | 2.96 | 25.6 | 0.272 | 0.3136 | 0.4 |
| 27 | 3.07 | 25.6 | 0.418 | 0.3352 | 0.9 |
| 28 | 3.20 | 25.5 | 0.394 | 0.3812 | 0.7 |
| 29 | 3.34 | 25.5 | 0.338 | 0.3819 | 0.5 |
| 30 | 3.45 | 25.5 | 0.492 | 0.3937 | 1.2 |
| 31 | 3.55 | 25.4 | 0.490 | 0.3866 | 1.0 |
| 32 | 3.71 | 25.4 | 0.639 | 0.4047 | 1.9 |
| 33 | 3.87 | 25.3 | 0.622 | 0.4238 | 1.5 |
| 34 | 4.04 | 25.2 | 0.824 | 0.4508 | 2.5 |
| 35 | 4.25 | 25.1 | 0.659 | 0.4439 | 2.1 |
| 36 | 4.48 | 25.0 | 0.792 | 0.4650 | 2.2 |
| 37 | 4.65 | 24.9 | 0.640 | 0.4884 | 1.3 |
| 38 | 4.80 | 24.9 | 0.634 | 0.4820 | 1.3 |
| 39 | 5.04 | 24.7 | 1.069 | 0.4664 | 4.0 |
| 40 | 5.41 | 24.5 | 0.657 | 0.4456 | 1.4 |
| 41 | 5.61 | 24.4 | 0.576 | 0.4263 | 1.4 |
| 42 | 5.90 | 24.3 | 0.662 | 0.4204 | 1.9 |
| 43 | 6.16 | 24.1 | 0.593 | 0.3604 | 1.5 |
| 44 | 6.34 | 24.0 | 0.509 | 0.4048 | 1.0 |
| 45 | 6.54 | 23.9 | 0.339 | 0.4593 | 0.4 |
| 46 | 8.16 | 22.7 | 0.286 | 0.9135 | 0.1 |
| 47 | 8.47 | 22.5 | 0.382 | 0.6762 | 0.3 |
| 48 | 8.70 | 22.3 | 0.373 | 0.8994 | 0.3 |
| 49 | 8.94 | 22.1 | 0.545 | 0.8669 | 0.5 |
| 50 | 9.08 | 22.0 | 0.590 | 0.8396 | 0.6 |
| 51 | 9.30 | 21.8 | 0.675 | 0.8114 | 0.9 |
| 52 | 9.58 | 21.5 | 0.782 | 0.7460 | 1.1 |
| 53 | 9.76 | 21.4 | 0.662 | 0.7547 | 0.8 |
| 54 | 10.00 | 21.2 | 0.731 | 0.7567 | 0.9 |
| 55 | 10.24 | 21.0 | 0.783 | 0.7237 | 1.1 |
| 56 | 10.52 | 20.7 | 0.644 | 0.6549 | 0.9 |
| 57 | 10.69 | 20.6 | 0.577 | 0.6200 | 0.7 |
| 58 | 10.90 | 20.4 | 0.595 | 0.5940 | 0.8 |
| 59 | 11.13 | 20.2 | 0.696 | 0.6096 | 1.2 |
| 60 | 11.36 | 20.0 | 0.951 | 0.5643 | 2.2 |
| 61 | 11.65 | 19.7 | 0.861 | 0.5658 | 1.9 |
| 62 | 11.95 | 19.4 | 1.042 | 0.5357 | 3.5 |
| 63 | 12.30 | 19.1 | 0.990 | 0.5791 | 2.0 |
| 64 | 17.11 | 14.5 | 0.181 | 0.4743 | 0.1 |
| 65 | 17.22 | 14.4 | 0.155 | 0.4577 | 0.1 |
| 66 | 17.49 | 14.1 | 0.134 | 0.4436 | 0.0 |
| 67 | 17.65 | 14.0 | 0.170 | 0.4498 | 0.1 |
| 68 | 18.04 | 13.6 | 0.227 | 0.6311 | 0.1 |
| 69 | 18.36 | 13.3 | 0.117 | 0.6874 | 0.0 |
| 70 | 18.68 | 13.0 | 0.242 | 0.6870 | 0.1 |
| 71 | 18.83 | 12.9 | 0.254 | 0.7682 | 0.1 |
| 72 | 18.93 | 12.8 | 0.233 | 0.8306 | 0.1 |
| 73 | 19.15 | 12.6 | 0.356 | 0.6836 | 0.1 |
| 74 | 19.32 | 12.4 | 0.142 | 0.8032 | 0.0 |
| 75 | 19.53 | 12.3 | 0.145 | 0.9116 | 0.0 |
| 76 | 21.98 | 10.2 | 0.104 | the rule fails | 0.0 |
| 77 | 22.04 | 10.1 | 0.183 | the rule fails | 0.0 |
| 78 | 22.09 | 10.1 | 0.167 | the rule fails | 0.0 |
| 79 | 22.14 | 10.1 | 0.265 | the rule fails | 0.1 |
| 80 | 22.21 | 10.0 | 0.309 | 3.0348 | 0.2 |
| 81 | 22.31 | 9.9 | 0.401 | 1.1236 | 0.4 |
| 82 | 28.10 | 6.0 | 0.070 | 0.3929 | 0.0 |
| 83 | 28.28 | 5.9 | 0.100 | 0.4780 | 0.0 |
| 84 | 28.58 | 5.8 | 0.036 | the rule fails | 0.0 |
| 85 | 28.70 | 5.7 | 0.056 | 0.7624 | 0.0 |
| 86 | 29.01 | 5.5 | 0.079 | 0.8779 | 0.0 |
| 87 | 29.04 | 5.5 | 0.086 | 0.9015 | 0.0 |
| 88 | 36.03 | 2.7 | 0.326 | the rule fails | 0.0 |
| 89 | 36.23 | 2.7 | 0.446 | 1.7837 | 0.0 |
| 90 | 36.52 | 2.6 | 0.549 | 1.6226 | 0.0 |
| 91 | 36.78 | 2.5 | 0.581 | 1.6112 | 0.0 |
| 92 | 37.00 | 2.5 | 0.696 | 1.5278 | 0.1 |
| 93 | 37.31 | 2.4 | 0.535 | 1.8103 | 0.0 |
| 94 | 37.63 | 2.3 | 0.847 | 1.4225 | 0.1 |
| 95 | 37.93 | 2.2 | 0.933 | 1.4866 | 0.1 |
| 96 | 38.38 | 2.1 | 1.253 | 1.4240 | 0.2 |
| 97 | 38.83 | 2.0 | 1.559 | 1.4565 | 0.4 |
| 98 | 39.27 | 1.9 | 1.071 | 1.7318 | 0.1 |
| 99 | 39.60 | 1.9 | 1.292 | 1.7641 | 0.2 |

The heat capacity comes to 1.81 MJ/(m³ K), and the last column to 0.239 W/(m K). The mean mode moves at 0.52 km/s and has a width of 0.54 THz, against a mean spacing between branches of 40.30/99 = 0.41 THz. Weighted by the particle conductivity, the median speed is 1.80 km/s, the median lifetime 1.8 ps and the median mean free path 3.2 nm.

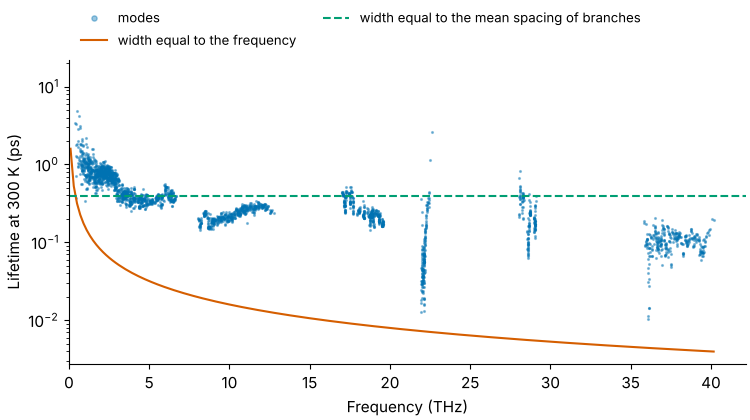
The lifetimes at 300 K of 2,500 modes of ordering F2-6, picked at random from the mesh's distinct wave vectors. Modes below the dashed line overlap their neighbours, as do some above it where branches crowd. Below the solid line a mode would hardly oscillate, and none of those drawn lies there. The short lifetimes in flat branches from 22.0 THz up are probably artefacts of the rule for isotopes, which fails there.

#### The conductivity

Conductivities are in W/(m K). x, y and z are the Cartesian axes in which the conventional cell's unit vectors are a = (1.000, 0.005, 0.000), b = (0.277, 0.961, 0.000), c = (0.182, 0.172, 0.968).

| T (K) | xx | yy | zz | yz | xz | xy | Mean as particles | Mean between branches | Mean in total | Width ÷ frequency, capped at 100%, mean by heat capacity |
| --- | --- | --- | --- | --- | --- | --- | --- | --- | --- | --- |
| 50 | 2.897 | 0.613 | 0.702 | 0.071 | −0.131 | 0.165 | 1.305 | 0.100 | 1.404 | 1.8% |
| 100 | 1.658 | 0.381 | 0.620 | 0.075 | −0.065 | 0.077 | 0.659 | 0.227 | 0.886 | 3.5% |
| 150 | 1.329 | 0.349 | 0.642 | 0.077 | −0.044 | 0.052 | 0.453 | 0.320 | 0.773 | 5.1% |
| 200 | 1.184 | 0.347 | 0.670 | 0.078 | −0.033 | 0.040 | 0.348 | 0.386 | 0.734 | 6.5% |
| 300 | 1.061 | 0.360 | 0.717 | 0.081 | −0.022 | 0.030 | 0.239 | 0.474 | 0.713 | 8.9% |
| 400 | 1.017 | 0.377 | 0.757 | 0.084 | −0.016 | 0.026 | 0.183 | 0.534 | 0.717 | 11.2% |
| 500 | 1.003 | 0.392 | 0.793 | 0.087 | −0.013 | 0.024 | 0.150 | 0.580 | 0.729 | 13.4% |
| 600 | 1.001 | 0.406 | 0.823 | 0.090 | −0.011 | 0.023 | 0.127 | 0.617 | 0.744 | 15.6% |
| 750 | 1.009 | 0.423 | 0.862 | 0.094 | −0.009 | 0.022 | 0.103 | 0.661 | 0.765 | 18.9% |
| 900 | 1.022 | 0.437 | 0.896 | 0.097 | −0.008 | 0.020 | 0.087 | 0.698 | 0.785 | 22.3% |

At 300 K the principal values are 0.341, 0.734 and 1.06, and the terms between branches give 66% of the mean. From 300 to 600 K the mean goes as T to the power 0.06, where particles with a classical heat capacity would give −1. The value at 50 K hangs on few modes, and is the least sure.

With the heat capacity C, the mean conductivity gives the diffusivity κ/C, which sets how fast a change of temperature spreads, and the effusivity √(κC), which sets how much heat a surface takes up.

| T (K) | κ (W/(m K)) | C (MJ/(m³ K)) | Diffusivity (mm²/s) | Effusivity (W √s/(m² K)) |
| --- | --- | --- | --- | --- |
| 100 | 0.886 | 1.06 | 0.837 | 970 |
| 300 | 0.713 | 1.81 | 0.395 | 1130 |
| 600 | 0.744 | 2.25 | 0.330 | 1290 |

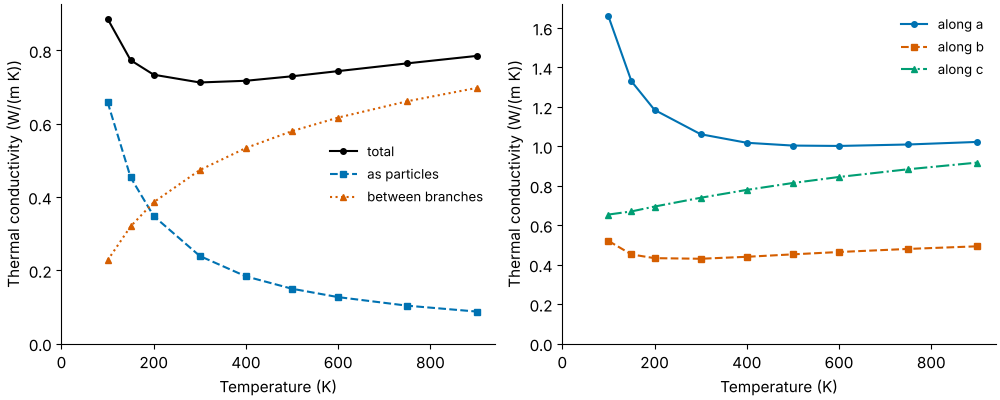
The lattice's thermal conductivity of ordering F2-6, from the first run (on a mesh, with Lorentzian lines), as the mean over directions with its two parts (left), and in total along the conventional cell's axes (right).

#### Which phonons carry it

| Frequency (THz) | Particle conductivity at 300 K (mW/(m K)) |
| --- | --- |
| 0.00 to 2.01 | 178.3 |
| 2.01 to 4.02 | 18.1 |
| 4.02 to 6.03 | 17.3 |
| 6.03 to 8.03 | 2.8 |
| 8.03 to 10.04 | 5.1 |
| 10.04 to 12.05 | 11.8 |
| 12.05 to 14.06 | 2.9 |
| 14.06 to 16.07 | 0.0 |
| 16.07 to 18.08 | 0.3 |
| 18.08 to 20.09 | 0.4 |
| 20.09 to 22.10 | 0.0 |
| 22.10 to 24.10 | 0.7 |
| 24.10 to 26.11 | 0.0 |
| 26.11 to 28.12 | 0.0 |
| 28.12 to 30.13 | 0.0 |
| 30.13 to 32.14 | 0.0 |
| 32.14 to 34.15 | 0.0 |
| 34.15 to 36.16 | 0.0 |
| 36.16 to 38.17 | 0.5 |
| 38.17 to 40.17 | 0.8 |

| Mean free path up to (nm) | Share of the particle conductivity |
| --- | --- |
| 0.060 | 0.2% |
| 0.12 | 1.5% |
| 0.24 | 7.9% |
| 0.48 | 22.8% |
| 0.96 | 35.0% |
| 1.9 | 43.0% |
| 3.9 | 51.9% |
| 7.7 | 62.6% |
| 15 | 68.0% |
| 31 | 73.2% |

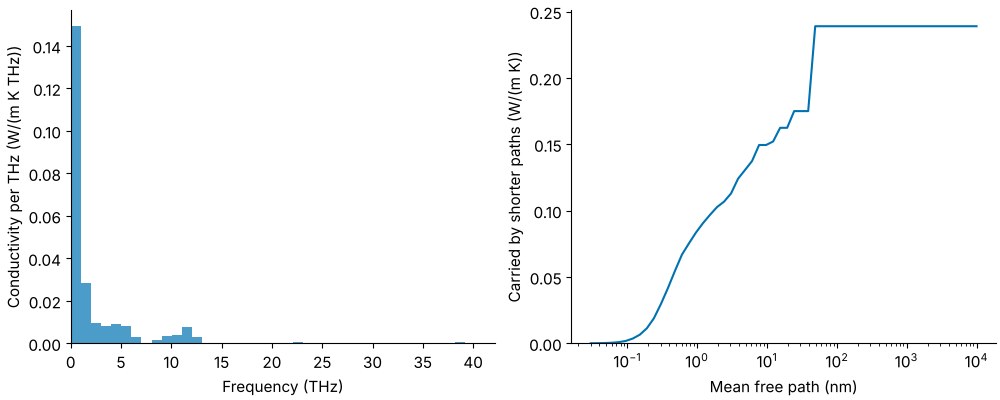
Which phonons of ordering F2-6 carry the particle part of the conductivity at 300 K, by frequency (left) and accumulated over mean free path (right). Half of it comes from under 0.7 THz, and half from paths shorter than 3.2 nm.

Walls a distance L apart add a rate of about v/L to each mode. This is the mean conductivity with them, taking the terms between branches as unchanged, beside that of an isotopically pure crystal.

| T (K) | Large crystal | L = 10 nm | L = 30 nm | L = 100 nm | L = 1,000 nm | No isotopes |
| --- | --- | --- | --- | --- | --- | --- |
| 100 | 0.886 | 0.510 | 0.610 | 0.719 | 0.855 | 0.887 |
| 300 | 0.713 | 0.625 | 0.657 | 0.687 | 0.709 | 0.719 |
| 600 | 0.744 | 0.710 | 0.725 | 0.736 | 0.743 | 0.751 |

#### Convergence

At 300 K, as means over directions in W/(m K):

| Run | Wave vectors | Range of the constants (Å) | As particles | Between branches | Total |
| --- | --- | --- | --- | --- | --- |
| Main | 135 | 5.43 | 0.239 | 0.474 | 0.713 |
| Coarser mesh | 48 | 5.43 | 0.157 | 0.481 | 0.637 |
| Coarser mesh and shorter range | 48 | 4.45 | 0.176 | 0.479 | 0.655 |

The bar below also uses the test against r²SCAN+rVV10 that was made for the thermal expansion, in which the potential's harmonic forces were 1.03 times DFT's, and its anharmonic ones 1.04 times.

The runs' differences give an error bar on the mean at 300 K. Where the finer mesh gives more, what a mesh misses is taken to go as its spacing. The particle part goes as the harmonic constants to the power 3.5, over the square of the cubic ones, and the coherence roughly as the root of the harmonic ones. Scaling each set to match DFT's forces gives the last two rows.

| Source | Arithmetic | Change (W/(m K)) |
| --- | --- | --- |
| Mesh, carried on to an endless one | (0.713 − 0.637)/(∛(135/48) − 1) | 0.185 |
| Range of the constants | 0.655 − 0.637 | 0.018 |
| The potential against DFT, in the particle part | 0.239 × (1.04²/1.03^3.5 − 1) | −0.006 |
| The potential against DFT, in the coherence | 0.474 × (1/√1.03 − 1) | −0.007 |

The root of the sum of their squares is 0.186 W/(m K).

A finite mesh misses the longest sound waves, and relaxation times treat collisions that keep the crystal momentum as if they resisted the flow. Both tend to make the value too low, and leaving out four-phonon scattering and defects makes it too high.

### Ordering F2-1

The structure (33 atoms in the primitive cell) is at rest in the potential, and its harmonic constants come from a supercell of 2574 atoms.

#### How anharmonic it is

Six supercells were drawn at each temperature from the harmonic phonons' own distribution of displacements, with zero-point motion and without modes under 0.3 THz. The measure is the rms of the force that the harmonic constants miss, over the rms of the whole force. The test's supercell is smaller than the phonons', and has harmonic constants of its own. Perturbation theory is taken here to be rough where that passes 0.4.

| T (K) | All atoms | B | O | Sn | Pb |
| --- | --- | --- | --- | --- | --- |
| 100 | 0.237 | 0.219 | 0.255 | 0.211 | 0.229 |
| 300 | 0.355 | 0.268 | 0.411 | 0.324 | 0.323 |
| 600 | 0.492 | 0.329 | 0.571 | 0.407 | 0.486 |

#### Third-order force constants

Each atom of the primitive cell was moved by ±0.03 Å along each axis, together with each atom within 5.33 Å of it, in a supercell of 165 atoms. That took 51,300 supercells. From the force F on a third atom, Φ = −[F(+,+) − F(+,−) − F(−,+) + F(−,−)]/(4h²), where h is the step. The constants were kept for the 29,805 ordered sets of three atoms, the first in the primitive cell, that all lie within that range of one another. They should not depend on the order of the three, and averaging over the orders changed them by 0.47%. They should also sum to zero over any one atom, since moving the whole crystal costs nothing. The cut-off breaks that rule slightly, and restoring it changed them by 0.59%.

#### Widths

A mode decays into two others, or merges with one, at a rate given by the golden rule, and its width is that rate over 2π. The sum runs over a mesh of 135 wave vectors, of which 68 are distinct, with tetrahedra for the conservation of energy. Natural isotopes add a width that doesn't depend on temperature. Widths here are full widths in THz, and a lifetime is τ = 1/(2π × width). These are the optical modes at Γ. The rule fails for a mode that is wider than its frequency, and overstates the isotopes' width in a flat branch. No separate long-range electric term is added to the phonons, so the splitting of longitudinal from transverse optical modes is missing at Γ and rough near it.

| Mode | THz | Width at 100 K | 300 K | 600 K | From isotopes | Lifetime at 300 K (ps) |
| --- | --- | --- | --- | --- | --- | --- |
| 4 | 0.96 | 0.0409 | 0.1328 | 0.2683 | 0.0000 | 1.20 |
| 5 | 1.01 | 0.0233 | 0.0767 | 0.1552 | 0.0000 | 2.07 |
| 6 | 1.17 | 0.0327 | 0.1078 | 0.2184 | 0.0001 | 1.48 |
| 7 | 1.21 | 0.0398 | 0.1306 | 0.2643 | 0.0001 | 1.22 |
| 8 | 1.50 | 0.1188 | 0.3800 | 0.7668 | 0.0001 | 0.419 |
| 9 | 1.59 | 0.0303 | 0.0991 | 0.2005 | 0.0001 | 1.60 |
| 10 | 1.61 | 0.0330 | 0.1072 | 0.2170 | 0.0001 | 1.48 |
| 11 | 1.65 | 0.0994 | 0.3224 | 0.6525 | 0.0001 | 0.494 |
| 12 | 1.77 | 0.0679 | 0.2165 | 0.4370 | 0.0001 | 0.735 |
| 13 | 1.83 | 0.0467 | 0.1523 | 0.3082 | 0.0001 | 1.04 |
| 14 | 1.88 | 0.0624 | 0.1998 | 0.4033 | 0.0001 | 0.796 |
| 15 | 1.93 | 0.0504 | 0.1599 | 0.3226 | 0.0004 | 0.992 |
| 16 | 2.00 | 0.0633 | 0.2020 | 0.4077 | 0.0004 | 0.786 |
| 17 | 2.19 | 0.0689 | 0.2220 | 0.4484 | 0.0005 | 0.715 |
| 18 | 2.24 | 0.0529 | 0.1700 | 0.3437 | 0.0003 | 0.934 |
| 19 | 2.29 | 0.0775 | 0.2479 | 0.5004 | 0.0002 | 0.641 |
| 20 | 2.39 | 0.0496 | 0.1629 | 0.3304 | 0.0004 | 0.975 |
| 21 | 2.41 | 0.0695 | 0.2248 | 0.4545 | 0.0004 | 0.707 |
| 22 | 2.47 | 0.0645 | 0.2111 | 0.4283 | 0.0005 | 0.752 |
| 23 | 2.58 | 0.0911 | 0.2862 | 0.5766 | 0.0006 | 0.555 |
| 24 | 2.75 | 0.0897 | 0.2886 | 0.5844 | 0.0002 | 0.551 |
| 25 | 2.83 | 0.0785 | 0.2489 | 0.5027 | 0.0008 | 0.637 |
| 26 | 2.92 | 0.1490 | 0.4595 | 0.9235 | 0.0006 | 0.346 |
| 27 | 3.01 | 0.0783 | 0.2508 | 0.5076 | 0.0002 | 0.634 |
| 28 | 3.15 | 0.0657 | 0.2091 | 0.4224 | 0.0006 | 0.759 |
| 29 | 3.30 | 0.1241 | 0.3966 | 0.8015 | 0.0003 | 0.401 |
| 30 | 3.42 | 0.0894 | 0.2777 | 0.5591 | 0.0003 | 0.572 |
| 31 | 3.52 | 0.0967 | 0.3011 | 0.6063 | 0.0002 | 0.528 |
| 32 | 3.64 | 0.1494 | 0.4661 | 0.9386 | 0.0007 | 0.341 |
| 33 | 3.69 | 0.0869 | 0.2726 | 0.5491 | 0.0002 | 0.583 |
| 34 | 4.04 | 0.1390 | 0.4329 | 0.8732 | 0.0002 | 0.368 |
| 35 | 4.17 | 0.1064 | 0.3287 | 0.6616 | 0.0001 | 0.484 |
| 36 | 4.21 | 0.1331 | 0.4120 | 0.8300 | 0.0001 | 0.386 |
| 37 | 4.33 | 0.1720 | 0.5391 | 1.0868 | 0.0002 | 0.295 |
| 38 | 4.76 | 0.1100 | 0.3476 | 0.7025 | 0.0003 | 0.457 |
| 39 | 4.90 | 0.1334 | 0.4205 | 0.8499 | 0.0002 | 0.378 |
| 40 | 5.08 | 0.1552 | 0.4727 | 0.9504 | 0.0001 | 0.337 |
| 41 | 5.48 | 0.1366 | 0.4278 | 0.8644 | 0.0007 | 0.371 |
| 42 | 5.65 | 0.1307 | 0.3893 | 0.7813 | 0.0002 | 0.409 |
| 43 | 6.00 | 0.1057 | 0.3349 | 0.6791 | 0.0017 | 0.473 |
| 44 | 6.38 | 0.1302 | 0.4170 | 0.8473 | 0.0015 | 0.380 |
| 45 | 6.51 | 0.1135 | 0.3684 | 0.7496 | 0.0002 | 0.432 |
| 46 | 7.98 | 0.2890 | 0.8403 | 1.6958 | 0.0078 | 0.188 |
| 47 | 8.42 | 0.1979 | 0.6809 | 1.4311 | 0.0000 | 0.234 |
| 48 | 8.53 | 0.2167 | 0.6748 | 1.3852 | 0.0040 | 0.234 |
| 49 | 8.74 | 0.2175 | 0.6795 | 1.4067 | 0.0034 | 0.233 |
| 50 | 9.16 | 0.1731 | 0.5743 | 1.1988 | 0.0022 | 0.276 |
| 51 | 9.32 | 0.1917 | 0.6663 | 1.4645 | 0.0008 | 0.239 |
| 52 | 9.51 | 0.1939 | 0.6228 | 1.2966 | 0.0012 | 0.255 |
| 53 | 9.81 | 0.1769 | 0.5337 | 1.0975 | 0.0014 | 0.297 |
| 54 | 10.09 | 0.1855 | 0.5531 | 1.1276 | 0.0021 | 0.287 |
| 55 | 10.21 | 0.2042 | 0.5514 | 1.0996 | 0.0021 | 0.288 |
| 56 | 10.41 | 0.1794 | 0.5448 | 1.1258 | 0.0035 | 0.290 |
| 57 | 10.56 | 0.1984 | 0.5633 | 1.1496 | 0.0013 | 0.282 |
| 58 | 10.74 | 0.1712 | 0.5105 | 1.1143 | 0.0002 | 0.312 |
| 59 | 11.11 | 0.2060 | 0.5232 | 1.0331 | 0.0018 | 0.303 |
| 60 | 11.38 | 0.2072 | 0.5119 | 1.0047 | 0.0020 | 0.310 |
| 61 | 11.99 | 0.1733 | 0.4368 | 0.8700 | 0.0026 | 0.362 |
| 62 | 12.03 | 0.1867 | 0.4670 | 0.9194 | 0.0056 | 0.337 |
| 63 | 12.79 | 0.2489 | 0.6080 | 1.1957 | 0.0002 | 0.262 |
| 64 | 17.02 | 0.0879 | 0.2249 | 0.4720 | 0.0164 | 0.660 |
| 65 | 17.14 | 0.0921 | 0.2204 | 0.4467 | 0.0651 | 0.558 |
| 66 | 17.26 | 0.2310 | 0.4681 | 0.9024 | 0.0110 | 0.332 |
| 67 | 17.93 | 0.1621 | 0.4265 | 0.8949 | 0.0489 | 0.335 |
| 68 | 17.99 | 0.1464 | 0.4202 | 0.9066 | 0.0292 | 0.354 |
| 69 | 18.07 | 0.1198 | 0.2902 | 0.5960 | 0.0158 | 0.520 |
| 70 | 18.64 | 0.2899 | 0.5601 | 1.0643 | 0.1155 | 0.236 |
| 71 | 18.99 | 0.2872 | 0.5637 | 1.0954 | 0.0318 | 0.267 |
| 72 | 19.05 | 0.3296 | 0.6242 | 1.1893 | 0.0188 | 0.248 |
| 73 | 19.13 | 0.2477 | 0.4609 | 0.8770 | 0.0123 | 0.336 |
| 74 | 19.26 | 0.2448 | 0.4713 | 0.9009 | 0.0143 | 0.328 |
| 75 | 19.31 | 0.3284 | 0.5974 | 1.1186 | 0.0151 | 0.260 |
| 76 | 21.96 | 0.0300 | 0.0570 | 0.1080 | the rule fails | none |
| 77 | 21.96 | 0.0303 | 0.0580 | 0.1093 | the rule fails | none |
| 78 | 22.06 | 0.0225 | 0.0408 | 0.0771 | the rule fails | none |
| 79 | 22.15 | 0.0276 | 0.0513 | 0.0959 | 1.3658 | 0.112 |
| 80 | 22.24 | 0.0276 | 0.0510 | 0.0942 | 1.3159 | 0.116 |
| 81 | 22.47 | 0.0292 | 0.0539 | 0.0989 | 0.2149 | 0.592 |
| 82 | 28.15 | 0.1571 | 0.2175 | 0.3714 | 0.0000 | 0.732 |
| 83 | 28.29 | 0.3425 | 0.4879 | 0.8429 | 0.0000 | 0.326 |
| 84 | 28.62 | 0.9838 | 1.3171 | 2.1913 | 0.0362 | 0.118 |
| 85 | 28.68 | 0.3477 | 0.4809 | 0.8223 | 0.2691 | 0.212 |
| 86 | 28.83 | 0.4728 | 0.6511 | 1.1045 | 0.0000 | 0.244 |
| 87 | 28.94 | 0.6439 | 0.8304 | 1.3573 | 0.2991 | 0.141 |
| 88 | 35.82 | 0.0965 | 0.4210 | 0.9153 | the rule fails | none |
| 89 | 35.98 | 0.1249 | 0.4927 | 1.0546 | 0.4449 | 0.170 |
| 90 | 36.35 | 0.0982 | 0.4030 | 0.8677 | 1.0725 | 0.108 |
| 91 | 36.43 | 0.1094 | 0.3893 | 0.8196 | 2.3716 | 0.0576 |
| 92 | 36.53 | 0.1063 | 0.4057 | 0.8604 | 0.6291 | 0.154 |
| 93 | 36.82 | 0.1656 | 0.4989 | 1.0190 | 0.3408 | 0.190 |
| 94 | 37.26 | 0.3072 | 0.6390 | 1.1900 | 0.1643 | 0.198 |
| 95 | 37.82 | 0.2668 | 0.5259 | 0.9584 | 0.2190 | 0.214 |
| 96 | 38.06 | 0.3986 | 0.9087 | 1.7296 | 1.3880 | 0.0693 |
| 97 | 38.26 | 0.3536 | 0.7691 | 1.4351 | 0.6308 | 0.114 |
| 98 | 39.40 | 0.4947 | 0.9784 | 1.7651 | 0.5345 | 0.105 |
| 99 | 39.79 | 0.4152 | 0.7889 | 1.4066 | 0.3012 | 0.146 |

Over the whole mesh at 300 K, with the branches numbered by frequency and the means weighted by heat capacity:

| Branch | Mean THz | Heat capacity (kJ/(m³ K)) | Mean speed (km/s) | Mean width (THz) | Particle conductivity (mW/(m K)) |
| --- | --- | --- | --- | --- | --- |
| 1 | 0.70 | 25.6 | 1.154 | 0.0777 | 148.2 |
| 2 | 0.85 | 25.9 | 1.012 | 0.0936 | 54.9 |
| 3 | 0.97 | 25.9 | 0.797 | 0.1044 | 41.3 |
| 4 | 1.08 | 26.1 | 0.635 | 0.1023 | 9.3 |
| 5 | 1.17 | 26.1 | 0.687 | 0.1033 | 12.1 |
| 6 | 1.30 | 26.1 | 0.582 | 0.1034 | 6.8 |
| 7 | 1.39 | 26.1 | 0.442 | 0.1157 | 3.0 |
| 8 | 1.49 | 26.1 | 0.519 | 0.1333 | 3.8 |
| 9 | 1.59 | 26.0 | 0.488 | 0.1504 | 2.7 |
| 10 | 1.70 | 26.0 | 0.475 | 0.1462 | 2.7 |
| 11 | 1.78 | 26.0 | 0.386 | 0.1590 | 1.7 |
| 12 | 1.86 | 26.0 | 0.365 | 0.1596 | 1.5 |
| 13 | 1.94 | 26.0 | 0.342 | 0.1507 | 1.3 |
| 14 | 2.02 | 25.9 | 0.360 | 0.1507 | 1.5 |
| 15 | 2.10 | 25.9 | 0.406 | 0.1631 | 1.7 |
| 16 | 2.19 | 25.9 | 0.393 | 0.2017 | 1.3 |
| 17 | 2.28 | 25.9 | 0.347 | 0.1874 | 1.1 |
| 18 | 2.35 | 25.9 | 0.302 | 0.1771 | 0.9 |
| 19 | 2.41 | 25.9 | 0.312 | 0.1835 | 1.0 |
| 20 | 2.48 | 25.8 | 0.278 | 0.1882 | 0.8 |
| 21 | 2.54 | 25.8 | 0.332 | 0.1928 | 1.0 |
| 22 | 2.62 | 25.8 | 0.275 | 0.1933 | 0.7 |
| 23 | 2.70 | 25.8 | 0.303 | 0.2061 | 0.8 |
| 24 | 2.82 | 25.7 | 0.237 | 0.2243 | 0.4 |
| 25 | 2.93 | 25.7 | 0.339 | 0.2352 | 0.8 |
| 26 | 3.05 | 25.7 | 0.329 | 0.2655 | 0.7 |
| 27 | 3.13 | 25.6 | 0.336 | 0.2569 | 0.7 |
| 28 | 3.26 | 25.6 | 0.431 | 0.3249 | 0.9 |
| 29 | 3.40 | 25.5 | 0.487 | 0.3372 | 1.2 |
| 30 | 3.52 | 25.5 | 0.357 | 0.3291 | 0.7 |
| 31 | 3.64 | 25.4 | 0.465 | 0.3536 | 1.1 |
| 32 | 3.73 | 25.4 | 0.506 | 0.3455 | 1.3 |
| 33 | 3.84 | 25.4 | 0.549 | 0.3390 | 1.6 |
| 34 | 4.01 | 25.3 | 0.756 | 0.3796 | 2.5 |
| 35 | 4.22 | 25.2 | 0.815 | 0.4026 | 2.8 |
| 36 | 4.45 | 25.1 | 0.645 | 0.4125 | 1.8 |
| 37 | 4.64 | 25.0 | 0.541 | 0.4616 | 1.0 |
| 38 | 4.87 | 24.9 | 0.494 | 0.4292 | 0.9 |
| 39 | 5.14 | 24.7 | 0.904 | 0.4266 | 3.4 |
| 40 | 5.40 | 24.6 | 0.620 | 0.3908 | 1.5 |
| 41 | 5.58 | 24.5 | 0.562 | 0.4041 | 1.3 |
| 42 | 5.86 | 24.3 | 0.480 | 0.3871 | 1.0 |
| 43 | 6.11 | 24.2 | 0.432 | 0.3720 | 0.8 |
| 44 | 6.36 | 24.0 | 0.482 | 0.3975 | 1.0 |
| 45 | 6.61 | 23.9 | 0.409 | 0.3920 | 0.6 |
| 46 | 8.01 | 22.9 | 0.280 | 0.7791 | 0.2 |
| 47 | 8.52 | 22.5 | 0.256 | 0.6885 | 0.2 |
| 48 | 8.69 | 22.3 | 0.418 | 0.7021 | 0.4 |
| 49 | 8.90 | 22.2 | 0.545 | 0.7506 | 0.6 |
| 50 | 9.10 | 22.0 | 0.582 | 0.6572 | 0.7 |
| 51 | 9.33 | 21.8 | 0.625 | 0.6528 | 0.8 |
| 52 | 9.56 | 21.6 | 0.774 | 0.6214 | 1.3 |
| 53 | 9.80 | 21.4 | 0.641 | 0.6235 | 0.9 |
| 54 | 10.03 | 21.2 | 0.599 | 0.6136 | 0.8 |
| 55 | 10.23 | 21.0 | 0.694 | 0.5626 | 1.2 |
| 56 | 10.46 | 20.8 | 0.619 | 0.5824 | 0.9 |
| 57 | 10.65 | 20.7 | 0.535 | 0.5318 | 0.7 |
| 58 | 10.91 | 20.4 | 0.587 | 0.5224 | 0.9 |
| 59 | 11.16 | 20.2 | 0.970 | 0.5165 | 2.5 |
| 60 | 11.46 | 19.9 | 1.095 | 0.4596 | 3.6 |
| 61 | 11.64 | 19.8 | 1.141 | 0.4600 | 3.9 |
| 62 | 11.92 | 19.5 | 1.061 | 0.5244 | 2.9 |
| 63 | 12.30 | 19.1 | 0.864 | 0.5183 | 1.7 |
| 64 | 16.96 | 14.7 | 0.114 | 0.3319 | 0.0 |
| 65 | 17.16 | 14.5 | 0.097 | 0.3065 | 0.0 |
| 66 | 17.32 | 14.3 | 0.123 | 0.5044 | 0.0 |
| 67 | 17.87 | 13.8 | 0.229 | 0.4155 | 0.1 |
| 68 | 17.93 | 13.8 | 0.200 | 0.4092 | 0.1 |
| 69 | 18.12 | 13.6 | 0.141 | 0.5488 | 0.0 |
| 70 | 18.64 | 13.1 | 0.116 | 0.6278 | 0.0 |
| 71 | 18.99 | 12.8 | 0.147 | 0.6352 | 0.0 |
| 72 | 19.08 | 12.7 | 0.205 | 0.5923 | 0.1 |
| 73 | 19.27 | 12.5 | 0.321 | 0.5800 | 0.1 |
| 74 | 19.38 | 12.4 | 0.343 | 0.5837 | 0.2 |
| 75 | 19.49 | 12.3 | 0.290 | 0.7466 | 0.1 |
| 76 | 21.97 | 10.2 | 0.069 | the rule fails | 0.0 |
| 77 | 22.02 | 10.2 | 0.184 | the rule fails | 0.0 |
| 78 | 22.07 | 10.1 | 0.157 | the rule fails | 0.0 |
| 79 | 22.13 | 10.1 | 0.266 | 2.2021 | 0.1 |
| 80 | 22.23 | 10.0 | 0.281 | 2.5088 | 0.1 |
| 81 | 22.31 | 9.9 | 0.402 | 1.2461 | 0.4 |
| 82 | 28.17 | 6.0 | 0.054 | 0.4564 | 0.0 |
| 83 | 28.32 | 5.9 | 0.062 | 0.6981 | 0.0 |
| 84 | 28.62 | 5.8 | 0.066 | 1.2145 | 0.0 |
| 85 | 28.68 | 5.7 | 0.077 | 0.8724 | 0.0 |
| 86 | 28.85 | 5.6 | 0.052 | 0.8265 | 0.0 |
| 87 | 28.93 | 5.6 | 0.063 | 0.8611 | 0.0 |
| 88 | 35.91 | 2.8 | 0.380 | the rule fails | 0.0 |
| 89 | 36.25 | 2.7 | 0.511 | 2.4173 | 0.0 |
| 90 | 36.43 | 2.6 | 0.294 | 3.9765 | 0.0 |
| 91 | 36.70 | 2.6 | 0.689 | 1.3190 | 0.1 |
| 92 | 36.99 | 2.5 | 0.866 | 1.2022 | 0.1 |
| 93 | 37.26 | 2.4 | 0.808 | 1.3238 | 0.1 |
| 94 | 37.66 | 2.3 | 1.071 | 1.2049 | 0.2 |
| 95 | 38.12 | 2.2 | 0.738 | 1.4224 | 0.1 |
| 96 | 38.42 | 2.1 | 0.827 | 1.4997 | 0.1 |
| 97 | 38.87 | 2.0 | 1.356 | 1.6280 | 0.3 |
| 98 | 39.29 | 1.9 | 1.046 | 1.6089 | 0.1 |
| 99 | 39.76 | 1.8 | 1.486 | 1.9230 | 0.3 |

The heat capacity comes to 1.81 MJ/(m³ K), and the last column to 0.355 W/(m K). The mean mode moves at 0.49 km/s and has a width of 0.48 THz, against a mean spacing between branches of 40.58/99 = 0.41 THz. Weighted by the particle conductivity, the median speed is 2.06 km/s, the median lifetime 4.8 ps and the median mean free path 13 nm.

#### The conductivity

Conductivities are in W/(m K). x, y and z are the Cartesian axes in which the conventional cell's unit vectors are a = (1.000, 0.000, 0.000), b = (0.282, 0.959, 0.000), c = (0.184, 0.173, 0.968).

| T (K) | xx | yy | zz | yz | xz | xy | Mean as particles | Mean between branches | Mean in total | Width ÷ frequency, capped at 100%, mean by heat capacity |
| --- | --- | --- | --- | --- | --- | --- | --- | --- | --- | --- |
| 50 | 4.594 | 0.871 | 1.417 | 0.072 | −0.204 | 0.226 | 2.215 | 0.078 | 2.294 | 1.2% |
| 100 | 2.307 | 0.468 | 0.906 | 0.065 | −0.100 | 0.106 | 1.030 | 0.196 | 1.227 | 2.6% |
| 150 | 1.718 | 0.393 | 0.816 | 0.068 | −0.069 | 0.072 | 0.690 | 0.285 | 0.976 | 3.9% |
| 200 | 1.455 | 0.371 | 0.792 | 0.070 | −0.054 | 0.056 | 0.523 | 0.349 | 0.873 | 5.0% |
| 300 | 1.218 | 0.363 | 0.786 | 0.072 | −0.038 | 0.041 | 0.355 | 0.434 | 0.789 | 7.0% |
| 400 | 1.119 | 0.368 | 0.798 | 0.074 | −0.030 | 0.034 | 0.270 | 0.491 | 0.762 | 8.8% |
| 500 | 1.071 | 0.376 | 0.813 | 0.075 | −0.025 | 0.029 | 0.219 | 0.534 | 0.753 | 10.5% |
| 600 | 1.047 | 0.384 | 0.828 | 0.076 | −0.022 | 0.026 | 0.185 | 0.568 | 0.753 | 12.3% |
| 750 | 1.030 | 0.396 | 0.850 | 0.078 | −0.019 | 0.022 | 0.150 | 0.609 | 0.759 | 15.0% |
| 900 | 1.026 | 0.405 | 0.870 | 0.079 | −0.016 | 0.019 | 0.126 | 0.641 | 0.767 | 17.7% |

At 300 K the principal values are 0.348, 0.796 and 1.22, and the terms between branches give 55% of the mean. From 300 to 600 K the mean goes as T to the power −0.07, where particles with a classical heat capacity would give −1. The value at 50 K hangs on few modes, and is the least sure.

With the heat capacity C, the mean conductivity gives the diffusivity κ/C, which sets how fast a change of temperature spreads, and the effusivity √(κC), which sets how much heat a surface takes up.

| T (K) | κ (W/(m K)) | C (MJ/(m³ K)) | Diffusivity (mm²/s) | Effusivity (W √s/(m² K)) |
| --- | --- | --- | --- | --- |
| 100 | 1.23 | 1.06 | 1.16 | 1140 |
| 300 | 0.789 | 1.81 | 0.436 | 1200 |
| 600 | 0.753 | 2.26 | 0.333 | 1300 |

#### Which phonons carry it

| Frequency (THz) | Particle conductivity at 300 K (mW/(m K)) |
| --- | --- |
| 0.00 to 2.02 | 290.0 |
| 2.02 to 4.05 | 21.4 |
| 4.05 to 6.07 | 14.6 |
| 6.07 to 8.09 | 2.2 |
| 8.09 to 10.11 | 5.7 |
| 10.11 to 12.14 | 15.7 |
| 12.14 to 14.16 | 2.6 |
| 14.16 to 16.18 | 0.0 |
| 16.18 to 18.21 | 0.4 |
| 18.21 to 20.23 | 0.5 |
| 20.23 to 22.25 | 0.1 |
| 22.25 to 24.28 | 0.5 |
| 24.28 to 26.30 | 0.0 |
| 26.30 to 28.32 | 0.0 |
| 28.32 to 30.34 | 0.0 |
| 30.34 to 32.37 | 0.0 |
| 32.37 to 34.39 | 0.0 |
| 34.39 to 36.41 | 0.1 |
| 36.41 to 38.44 | 0.6 |
| 38.44 to 40.46 | 0.7 |

| Mean free path up to (nm) | Share of the particle conductivity |
| --- | --- |
| 0.12 | 0.8% |
| 0.24 | 4.4% |
| 0.48 | 14.6% |
| 0.96 | 23.5% |
| 1.9 | 28.8% |
| 3.9 | 34.3% |
| 7.7 | 45.0% |
| 15 | 53.2% |
| 31 | 71.7% |
| 62 | 79.1% |

Walls a distance L apart add a rate of about v/L to each mode. This is the mean conductivity with them, taking the terms between branches as unchanged, beside that of an isotopically pure crystal.

| T (K) | Large crystal | L = 10 nm | L = 30 nm | L = 100 nm | L = 1,000 nm | No isotopes |
| --- | --- | --- | --- | --- | --- | --- |
| 100 | 1.23 | 0.518 | 0.673 | 0.869 | 1.15 | 1.23 |
| 300 | 0.789 | 0.618 | 0.674 | 0.730 | 0.780 | 0.796 |
| 600 | 0.753 | 0.686 | 0.713 | 0.736 | 0.751 | 0.761 |

#### Convergence

At 300 K, as means over directions in W/(m K):

| Run | Wave vectors | Range of the constants (Å) | As particles | Between branches | Total |
| --- | --- | --- | --- | --- | --- |
| Main | 135 | 5.33 | 0.355 | 0.434 | 0.789 |
| Coarser mesh | 48 | 5.33 | 0.247 | 0.439 | 0.686 |
| Coarser mesh and shorter range | 48 | 4.37 | 0.233 | 0.439 | 0.673 |

The bar below also uses the test against r²SCAN+rVV10 that was made for the thermal expansion, in which the potential's harmonic forces were 1.03 times DFT's, and its anharmonic ones 1.04 times.

The runs' differences give an error bar on the mean at 300 K. Where the finer mesh gives more, what a mesh misses is taken to go as its spacing. The particle part goes as the harmonic constants to the power 3.5, over the square of the cubic ones, and the coherence roughly as the root of the harmonic ones. Scaling each set to match DFT's forces gives the last two rows.

| Source | Arithmetic | Change (W/(m K)) |
| --- | --- | --- |
| Mesh, carried on to an endless one | (0.789 − 0.686)/(∛(135/48) − 1) | 0.250 |
| Range of the constants | 0.673 − 0.686 | −0.013 |
| The potential against DFT, in the particle part | 0.355 × (1.04²/1.03^3.5 − 1) | −0.009 |
| The potential against DFT, in the coherence | 0.434 × (1/√1.03 − 1) | −0.006 |

The root of the sum of their squares is 0.251 W/(m K).

A finite mesh misses the longest sound waves, and relaxation times treat collisions that keep the crystal momentum as if they resisted the flow. Both tend to make the value too low, and leaving out four-phonon scattering and defects makes it too high.

### Ordering F2-13

The structure (33 atoms in the primitive cell) is at rest in the potential, and its harmonic constants come from a supercell of 2376 atoms.

#### How anharmonic it is

Six supercells were drawn at each temperature from the harmonic phonons' own distribution of displacements, with zero-point motion and without modes under 0.3 THz. The measure is the rms of the force that the harmonic constants miss, over the rms of the whole force. The test's supercell is smaller than the phonons', and has harmonic constants of its own. Perturbation theory is taken here to be rough where that passes 0.4.

| T (K) | All atoms | B | O | Sn | Pb |
| --- | --- | --- | --- | --- | --- |
| 100 | 0.227 | 0.215 | 0.239 | 0.218 | 0.198 |
| 300 | 0.346 | 0.266 | 0.401 | 0.295 | 0.320 |
| 600 | 0.530 | 0.374 | 0.609 | 0.426 | 0.468 |

#### Third-order force constants

Each atom of the primitive cell was moved by ±0.03 Å along each axis, together with each atom within 5.54 Å of it, in a supercell of 165 atoms. That took 54,756 supercells. From the force F on a third atom, Φ = −[F(+,+) − F(+,−) − F(−,+) + F(−,−)]/(4h²), where h is the step. The constants were kept for the 34,083 ordered sets of three atoms, the first in the primitive cell, that all lie within that range of one another. They should not depend on the order of the three, and averaging over the orders changed them by 0.70%. They should also sum to zero over any one atom, since moving the whole crystal costs nothing. The cut-off breaks that rule slightly, and restoring it changed them by 0.59%.

#### Widths

A mode decays into two others, or merges with one, at a rate given by the golden rule, and its width is that rate over 2π. The sum runs over a mesh of 135 wave vectors, of which 68 are distinct, with tetrahedra for the conservation of energy. Natural isotopes add a width that doesn't depend on temperature. Widths here are full widths in THz, and a lifetime is τ = 1/(2π × width). These are the optical modes at Γ. The rule fails for a mode that is wider than its frequency, and overstates the isotopes' width in a flat branch. No separate long-range electric term is added to the phonons, so the splitting of longitudinal from transverse optical modes is missing at Γ and rough near it.

| Mode | THz | Width at 100 K | 300 K | 600 K | From isotopes | Lifetime at 300 K (ps) |
| --- | --- | --- | --- | --- | --- | --- |
| 4 | 0.56 | overdamped | overdamped | overdamped | 0.0000 | overdamped |
| 5 | 1.09 | 0.0307 | 0.0989 | 0.1999 | 0.0000 | 1.61 |
| 6 | 1.14 | 0.0361 | 0.1145 | 0.2305 | 0.0000 | 1.39 |
| 7 | 1.30 | 0.0788 | 0.2569 | 0.5215 | 0.0000 | 0.620 |
| 8 | 1.43 | 0.0834 | 0.2745 | 0.5588 | 0.0001 | 0.580 |
| 9 | 1.49 | 0.0317 | 0.1034 | 0.2095 | 0.0001 | 1.54 |
| 10 | 1.58 | 0.0522 | 0.1639 | 0.3300 | 0.0001 | 0.971 |
| 11 | 1.67 | 0.0465 | 0.1501 | 0.3032 | 0.0001 | 1.06 |
| 12 | 1.79 | 0.1125 | 0.3499 | 0.7034 | 0.0002 | 0.455 |
| 13 | 1.89 | 0.0363 | 0.1164 | 0.2350 | 0.0002 | 1.37 |
| 14 | 1.95 | 0.0652 | 0.2080 | 0.4197 | 0.0002 | 0.765 |
| 15 | 2.00 | 0.1927 | 0.5978 | 1.2017 | 0.0002 | 0.266 |
| 16 | 2.05 | 0.0736 | 0.2358 | 0.4763 | 0.0005 | 0.674 |
| 17 | 2.16 | 0.0612 | 0.1963 | 0.3963 | 0.0003 | 0.809 |
| 18 | 2.27 | 0.0956 | 0.3025 | 0.6095 | 0.0006 | 0.525 |
| 19 | 2.32 | 0.0536 | 0.1716 | 0.3466 | 0.0004 | 0.925 |
| 20 | 2.44 | 0.0503 | 0.1649 | 0.3343 | 0.0004 | 0.963 |
| 21 | 2.56 | 0.0541 | 0.1746 | 0.3529 | 0.0007 | 0.908 |
| 22 | 2.57 | 0.0608 | 0.1999 | 0.4051 | 0.0008 | 0.793 |
| 23 | 2.68 | 0.0809 | 0.2614 | 0.5290 | 0.0005 | 0.608 |
| 24 | 2.79 | 0.1099 | 0.3468 | 0.6985 | 0.0004 | 0.458 |
| 25 | 2.85 | 0.0749 | 0.2343 | 0.4717 | 0.0014 | 0.675 |
| 26 | 2.88 | 0.1471 | 0.4663 | 0.9410 | 0.0004 | 0.341 |
| 27 | 2.98 | 0.0732 | 0.2292 | 0.4613 | 0.0003 | 0.693 |
| 28 | 3.16 | 0.1379 | 0.4307 | 0.8677 | 0.0005 | 0.369 |
| 29 | 3.29 | 0.1045 | 0.3255 | 0.6548 | 0.0006 | 0.488 |
| 30 | 3.41 | 0.1436 | 0.4495 | 0.9057 | 0.0004 | 0.354 |
| 31 | 3.49 | 0.0779 | 0.2443 | 0.4919 | 0.0002 | 0.651 |
| 32 | 3.58 | 0.1009 | 0.3188 | 0.6433 | 0.0003 | 0.499 |
| 33 | 3.77 | 0.1370 | 0.4251 | 0.8554 | 0.0004 | 0.374 |
| 34 | 3.99 | 0.1846 | 0.5758 | 1.1590 | 0.0004 | 0.276 |
| 35 | 4.12 | 0.1458 | 0.4556 | 0.9178 | 0.0003 | 0.349 |
| 36 | 4.38 | 0.2166 | 0.6693 | 1.3457 | 0.0004 | 0.238 |
| 37 | 4.46 | 0.1522 | 0.4893 | 0.9899 | 0.0002 | 0.325 |
| 38 | 4.64 | 0.1648 | 0.5042 | 1.0139 | 0.0002 | 0.316 |
| 39 | 4.72 | 0.1661 | 0.5184 | 1.0451 | 0.0004 | 0.307 |
| 40 | 4.89 | 0.1744 | 0.5433 | 1.0946 | 0.0003 | 0.293 |
| 41 | 5.51 | 0.1563 | 0.4799 | 0.9659 | 0.0001 | 0.332 |
| 42 | 5.74 | 0.1256 | 0.3831 | 0.7716 | 0.0013 | 0.414 |
| 43 | 5.91 | 0.1524 | 0.4749 | 0.9598 | 0.0006 | 0.335 |
| 44 | 6.31 | 0.1203 | 0.3772 | 0.7638 | 0.0011 | 0.421 |
| 45 | 6.51 | 0.1330 | 0.4188 | 0.8499 | 0.0018 | 0.378 |
| 46 | 7.67 | 0.2660 | 0.7966 | 1.6216 | 0.0000 | 0.200 |
| 47 | 8.44 | 0.3402 | 1.0082 | 2.0416 | 0.0037 | 0.157 |
| 48 | 8.52 | 0.2294 | 0.7459 | 1.5473 | 0.0027 | 0.213 |
| 49 | 8.69 | 0.2494 | 0.8002 | 1.6498 | 0.0008 | 0.199 |
| 50 | 9.23 | 0.2891 | 0.8761 | 1.7856 | 0.0025 | 0.181 |
| 51 | 9.39 | 0.2476 | 0.8144 | 1.7176 | 0.0024 | 0.195 |
| 52 | 9.45 | 0.2385 | 0.7458 | 1.5465 | 0.0024 | 0.213 |
| 53 | 9.80 | 0.2221 | 0.6754 | 1.3968 | 0.0019 | 0.235 |
| 54 | 10.05 | 0.2079 | 0.6231 | 1.2831 | 0.0012 | 0.255 |
| 55 | 10.24 | 0.1717 | 0.5093 | 1.0417 | 0.0011 | 0.312 |
| 56 | 10.41 | 0.2018 | 0.5828 | 1.2006 | 0.0015 | 0.272 |
| 57 | 10.68 | 0.2192 | 0.6792 | 1.4478 | 0.0017 | 0.234 |
| 58 | 10.95 | 0.2031 | 0.5456 | 1.0942 | 0.0022 | 0.291 |
| 59 | 11.13 | 0.2075 | 0.5522 | 1.1213 | 0.0017 | 0.287 |
| 60 | 11.23 | 0.2288 | 0.6069 | 1.2080 | 0.0020 | 0.261 |
| 61 | 11.48 | 0.1805 | 0.4786 | 0.9530 | 0.0026 | 0.331 |
| 62 | 11.83 | 0.1956 | 0.5176 | 1.0676 | 0.0013 | 0.307 |
| 63 | 12.69 | 0.2485 | 0.6109 | 1.2037 | 0.0003 | 0.260 |
| 64 | 17.21 | 0.1296 | 0.3129 | 0.6326 | 0.0942 | 0.391 |
| 65 | 17.36 | 0.1949 | 0.4110 | 0.8003 | 0.0391 | 0.354 |
| 66 | 17.49 | 0.1824 | 0.5051 | 1.0412 | 0.0155 | 0.306 |
| 67 | 17.55 | 0.1124 | 0.3010 | 0.6173 | 0.0148 | 0.504 |
| 68 | 17.73 | 0.1610 | 0.4290 | 0.8820 | 0.1082 | 0.296 |
| 69 | 18.16 | 0.1169 | 0.2937 | 0.6064 | 0.0018 | 0.539 |
| 70 | 18.63 | 0.2302 | 0.4630 | 0.9053 | 0.0496 | 0.311 |
| 71 | 18.82 | 0.2311 | 0.4327 | 0.8228 | 0.0756 | 0.313 |
| 72 | 18.89 | 0.3058 | 0.5754 | 1.0849 | 0.0258 | 0.265 |
| 73 | 19.00 | 0.3843 | 0.7446 | 1.4189 | 0.0181 | 0.209 |
| 74 | 19.15 | 0.2817 | 0.5700 | 1.1157 | 0.0633 | 0.251 |
| 75 | 19.32 | 0.3057 | 0.5567 | 1.0530 | 0.0268 | 0.273 |
| 76 | 21.98 | 0.0403 | 0.0766 | 0.1425 | the rule fails | none |
| 77 | 22.01 | 0.0206 | 0.0404 | 0.0777 | the rule fails | none |
| 78 | 22.05 | 0.0261 | 0.0501 | 0.0937 | the rule fails | none |
| 79 | 22.19 | 0.0283 | 0.0532 | 0.0980 | the rule fails | none |
| 80 | 22.20 | 0.0355 | 0.0627 | 0.1151 | 1.0784 | 0.139 |
| 81 | 22.49 | 0.0322 | 0.0618 | 0.1175 | 0.1874 | 0.639 |
| 82 | 28.05 | 0.2193 | 0.3124 | 0.5410 | 0.0000 | 0.509 |
| 83 | 28.24 | 0.2846 | 0.3973 | 0.6772 | 0.0000 | 0.401 |
| 84 | 28.45 | 0.2520 | 0.3558 | 0.6158 | 0.1109 | 0.341 |
| 85 | 28.47 | 0.2462 | 0.3547 | 0.6232 | the rule fails | none |
| 86 | 29.06 | 0.3261 | 0.4542 | 0.7819 | 0.1432 | 0.266 |
| 87 | 29.18 | 0.4689 | 0.6484 | 1.1173 | 0.2409 | 0.179 |
| 88 | 35.74 | 0.1152 | 0.4528 | 0.9665 | 0.0000 | 0.351 |
| 89 | 35.81 | 0.1920 | 0.6546 | 1.3680 | 0.8534 | 0.106 |
| 90 | 36.29 | 0.1282 | 0.4511 | 0.9420 | 1.6769 | 0.0748 |
| 91 | 36.40 | 0.1307 | 0.4745 | 0.9975 | 0.8646 | 0.119 |
| 92 | 36.67 | 0.1721 | 0.5773 | 1.1930 | 0.2285 | 0.198 |
| 93 | 36.88 | 0.2328 | 0.5778 | 1.1303 | 0.9110 | 0.107 |
| 94 | 37.21 | 0.2214 | 0.5858 | 1.1568 | 0.5585 | 0.139 |
| 95 | 37.67 | 0.2741 | 0.6601 | 1.2684 | 0.3760 | 0.154 |
| 96 | 38.21 | 0.3946 | 0.8565 | 1.6032 | 0.4319 | 0.124 |
| 97 | 38.24 | 0.5050 | 1.1231 | 2.1231 | 0.7204 | 0.0863 |
| 98 | 39.28 | 0.5395 | 1.0056 | 1.7860 | 0.4143 | 0.112 |
| 99 | 39.68 | 0.5522 | 1.0081 | 1.7768 | 0.2493 | 0.127 |

Over the whole mesh at 300 K, with the branches numbered by frequency and the means weighted by heat capacity:

| Branch | Mean THz | Heat capacity (kJ/(m³ K)) | Mean speed (km/s) | Mean width (THz) | Particle conductivity (mW/(m K)) |
| --- | --- | --- | --- | --- | --- |
| 1 | 0.64 | 26.1 | 0.967 | 0.2307 | 29.1 |
| 2 | 0.83 | 26.1 | 0.808 | 0.2548 | 17.6 |
| 3 | 0.96 | 26.1 | 0.851 | 0.1982 | 10.5 |
| 4 | 1.07 | 26.3 | 0.796 | 0.2248 | 8.9 |
| 5 | 1.19 | 26.3 | 0.683 | 0.1625 | 8.6 |
| 6 | 1.30 | 26.2 | 0.655 | 0.1566 | 5.9 |
| 7 | 1.42 | 26.2 | 0.557 | 0.1668 | 4.3 |
| 8 | 1.52 | 26.2 | 0.486 | 0.1813 | 2.5 |
| 9 | 1.63 | 26.2 | 0.490 | 0.1867 | 2.5 |
| 10 | 1.72 | 26.2 | 0.482 | 0.1771 | 2.2 |
| 11 | 1.79 | 26.2 | 0.387 | 0.1737 | 1.5 |
| 12 | 1.88 | 26.1 | 0.398 | 0.1894 | 1.7 |
| 13 | 1.96 | 26.1 | 0.343 | 0.1816 | 1.2 |
| 14 | 2.04 | 26.1 | 0.360 | 0.1830 | 1.3 |
| 15 | 2.12 | 26.1 | 0.382 | 0.2002 | 1.4 |
| 16 | 2.22 | 26.1 | 0.331 | 0.1790 | 1.0 |
| 17 | 2.31 | 26.0 | 0.326 | 0.1994 | 0.9 |
| 18 | 2.39 | 26.0 | 0.356 | 0.1946 | 1.1 |
| 19 | 2.47 | 26.0 | 0.315 | 0.1907 | 0.9 |
| 20 | 2.54 | 26.0 | 0.274 | 0.2042 | 0.7 |
| 21 | 2.61 | 26.0 | 0.356 | 0.1973 | 1.1 |
| 22 | 2.70 | 25.9 | 0.293 | 0.2030 | 0.7 |
| 23 | 2.77 | 25.9 | 0.284 | 0.2281 | 0.6 |
| 24 | 2.85 | 25.9 | 0.264 | 0.2460 | 0.5 |
| 25 | 2.92 | 25.9 | 0.340 | 0.2473 | 0.9 |
| 26 | 3.02 | 25.8 | 0.359 | 0.2625 | 0.8 |
| 27 | 3.10 | 25.8 | 0.389 | 0.2840 | 0.9 |
| 28 | 3.27 | 25.7 | 0.405 | 0.3266 | 0.8 |
| 29 | 3.40 | 25.7 | 0.567 | 0.3825 | 1.4 |
| 30 | 3.51 | 25.7 | 0.412 | 0.4255 | 0.7 |
| 31 | 3.66 | 25.6 | 0.587 | 0.4664 | 1.4 |
| 32 | 3.76 | 25.6 | 0.446 | 0.4467 | 0.7 |
| 33 | 3.87 | 25.5 | 0.641 | 0.4689 | 1.6 |
| 34 | 4.00 | 25.5 | 0.545 | 0.4690 | 1.0 |
| 35 | 4.24 | 25.4 | 0.742 | 0.4826 | 1.9 |
| 36 | 4.47 | 25.2 | 0.832 | 0.4917 | 2.5 |
| 37 | 4.65 | 25.2 | 0.726 | 0.5402 | 1.6 |
| 38 | 4.84 | 25.1 | 0.594 | 0.5537 | 1.1 |
| 39 | 5.08 | 24.9 | 0.918 | 0.5143 | 2.5 |
| 40 | 5.34 | 24.8 | 0.781 | 0.4839 | 2.0 |
| 41 | 5.65 | 24.6 | 0.462 | 0.4501 | 0.8 |
| 42 | 5.88 | 24.5 | 0.543 | 0.3813 | 1.4 |
| 43 | 6.15 | 24.3 | 0.635 | 0.4233 | 1.4 |
| 44 | 6.40 | 24.2 | 0.388 | 0.4347 | 0.6 |
| 45 | 6.57 | 24.0 | 0.397 | 0.4475 | 0.5 |
| 46 | 7.85 | 23.1 | 0.383 | 0.7971 | 0.3 |
| 47 | 8.38 | 22.7 | 0.538 | 0.8926 | 0.4 |
| 48 | 8.61 | 22.5 | 0.434 | 0.8403 | 0.3 |
| 49 | 8.88 | 22.3 | 0.542 | 0.7762 | 0.6 |
| 50 | 9.14 | 22.1 | 0.515 | 0.7781 | 0.5 |
| 51 | 9.36 | 21.9 | 0.564 | 0.7911 | 0.6 |
| 52 | 9.59 | 21.7 | 0.687 | 0.7263 | 1.0 |
| 53 | 9.79 | 21.6 | 0.765 | 0.6655 | 1.2 |
| 54 | 10.04 | 21.3 | 0.617 | 0.6566 | 0.9 |
| 55 | 10.23 | 21.2 | 0.575 | 0.6193 | 0.8 |
| 56 | 10.41 | 21.0 | 0.600 | 0.6054 | 0.8 |
| 57 | 10.61 | 20.8 | 0.688 | 0.5745 | 1.2 |
| 58 | 10.83 | 20.6 | 0.638 | 0.5880 | 0.9 |
| 59 | 11.04 | 20.4 | 0.727 | 0.6098 | 1.2 |
| 60 | 11.32 | 20.2 | 1.022 | 0.5367 | 2.6 |
| 61 | 11.60 | 19.9 | 0.976 | 0.5410 | 2.9 |
| 62 | 11.87 | 19.7 | 1.129 | 0.5455 | 3.1 |
| 63 | 12.25 | 19.3 | 0.927 | 0.5589 | 1.8 |
| 64 | 17.18 | 14.5 | 0.090 | 0.4290 | 0.0 |
| 65 | 17.32 | 14.4 | 0.169 | 0.4535 | 0.1 |
| 66 | 17.44 | 14.3 | 0.191 | 0.4257 | 0.1 |
| 67 | 17.57 | 14.2 | 0.175 | 0.4660 | 0.1 |
| 68 | 17.75 | 14.0 | 0.159 | 0.5700 | 0.0 |
| 69 | 18.32 | 13.5 | 0.288 | 0.4711 | 0.2 |
| 70 | 18.62 | 13.2 | 0.197 | 0.5643 | 0.1 |
| 71 | 18.82 | 13.0 | 0.183 | 0.6647 | 0.0 |
| 72 | 18.99 | 12.9 | 0.248 | 0.6311 | 0.1 |
| 73 | 19.09 | 12.8 | 0.261 | 0.6209 | 0.1 |
| 74 | 19.24 | 12.6 | 0.264 | 0.6648 | 0.1 |
| 75 | 19.42 | 12.5 | 0.191 | 0.7191 | 0.0 |
| 76 | 21.98 | 10.3 | 0.101 | the rule fails | 0.0 |
| 77 | 22.03 | 10.2 | 0.160 | the rule fails | 0.0 |
| 78 | 22.09 | 10.2 | 0.159 | the rule fails | 0.0 |
| 79 | 22.14 | 10.2 | 0.241 | the rule fails | 0.1 |
| 80 | 22.21 | 10.1 | 0.325 | 2.1319 | 0.2 |
| 81 | 22.33 | 10.0 | 0.382 | 1.0949 | 0.3 |
| 82 | 28.12 | 6.1 | 0.146 | 0.4548 | 0.0 |
| 83 | 28.27 | 6.0 | 0.064 | 0.6572 | 0.0 |
| 84 | 28.42 | 5.9 | 0.080 | 0.5109 | 0.0 |
| 85 | 28.47 | 5.9 | 0.045 | the rule fails | 0.0 |
| 86 | 29.03 | 5.6 | 0.095 | 1.0261 | 0.0 |
| 87 | 29.14 | 5.5 | 0.096 | 0.7911 | 0.0 |
| 88 | 35.97 | 2.8 | 0.367 | 2.5368 | 0.0 |
| 89 | 36.16 | 2.7 | 0.576 | 1.9312 | 0.0 |
| 90 | 36.44 | 2.6 | 0.512 | 2.2859 | 0.0 |
| 91 | 36.71 | 2.6 | 0.715 | 1.4681 | 0.1 |
| 92 | 36.96 | 2.5 | 0.583 | 1.6107 | 0.0 |
| 93 | 37.23 | 2.4 | 0.598 | 1.4829 | 0.0 |
| 94 | 37.63 | 2.3 | 0.991 | 1.1563 | 0.2 |
| 95 | 38.00 | 2.2 | 0.745 | 1.7259 | 0.1 |
| 96 | 38.38 | 2.1 | 0.741 | 1.7599 | 0.0 |
| 97 | 38.76 | 2.1 | 1.267 | 1.6479 | 0.2 |
| 98 | 39.14 | 2.0 | 1.033 | 1.7623 | 0.1 |
| 99 | 39.80 | 1.8 | 1.582 | 1.9397 | 0.3 |

The heat capacity comes to 1.82 MJ/(m³ K), and the last column to 0.157 W/(m K). The mean mode moves at 0.51 km/s and has a width of 0.52 THz, against a mean spacing between branches of 40.55/99 = 0.41 THz. Weighted by the particle conductivity, the median speed is 1.17 km/s, the median lifetime 1.0 ps and the median mean free path 0.85 nm.

#### The conductivity

Conductivities are in W/(m K). x, y and z are the Cartesian axes in which the conventional cell's unit vectors are a = (−1.000, 0.002, 0.000), b = (−0.297, −0.955, −0.001), c = (−0.188, −0.171, 0.967).

| T (K) | xx | yy | zz | yz | xz | xy | Mean as particles | Mean between branches | Mean in total | Width ÷ frequency, capped at 100%, mean by heat capacity |
| --- | --- | --- | --- | --- | --- | --- | --- | --- | --- | --- |
| 50 | 1.214 | 0.352 | 0.937 | −0.113 | 0.205 | −0.032 | 0.736 | 0.098 | 0.834 | 2.0% |
| 100 | 0.898 | 0.266 | 0.717 | −0.086 | 0.097 | −0.013 | 0.402 | 0.225 | 0.627 | 3.7% |
| 150 | 0.833 | 0.276 | 0.701 | −0.080 | 0.063 | −0.008 | 0.286 | 0.317 | 0.603 | 5.2% |
| 200 | 0.815 | 0.294 | 0.711 | −0.078 | 0.046 | −0.006 | 0.224 | 0.383 | 0.607 | 6.5% |
| 300 | 0.815 | 0.325 | 0.740 | −0.076 | 0.029 | −0.004 | 0.157 | 0.470 | 0.627 | 8.9% |
| 400 | 0.831 | 0.350 | 0.771 | −0.076 | 0.020 | −0.004 | 0.122 | 0.529 | 0.651 | 11.1% |
| 500 | 0.853 | 0.369 | 0.800 | −0.078 | 0.015 | −0.004 | 0.100 | 0.574 | 0.674 | 13.2% |
| 600 | 0.874 | 0.385 | 0.825 | −0.079 | 0.012 | −0.004 | 0.085 | 0.609 | 0.695 | 15.3% |
| 750 | 0.904 | 0.403 | 0.858 | −0.081 | 0.009 | −0.004 | 0.070 | 0.652 | 0.722 | 18.4% |
| 900 | 0.932 | 0.418 | 0.887 | −0.084 | 0.007 | −0.003 | 0.059 | 0.686 | 0.746 | 21.6% |

At 300 K the principal values are 0.312, 0.742 and 0.826, and the terms between branches give 75% of the mean. From 300 to 600 K the mean goes as T to the power 0.15, where particles with a classical heat capacity would give −1. The value at 50 K hangs on few modes, and is the least sure.

With the heat capacity C, the mean conductivity gives the diffusivity κ/C, which sets how fast a change of temperature spreads, and the effusivity √(κC), which sets how much heat a surface takes up.

| T (K) | κ (W/(m K)) | C (MJ/(m³ K)) | Diffusivity (mm²/s) | Effusivity (W √s/(m² K)) |
| --- | --- | --- | --- | --- |
| 100 | 0.627 | 1.07 | 0.588 | 820 |
| 300 | 0.627 | 1.82 | 0.344 | 1070 |
| 600 | 0.695 | 2.27 | 0.305 | 1260 |

#### Which phonons carry it

| Frequency (THz) | Particle conductivity at 300 K (mW/(m K)) |
| --- | --- |
| 0.00 to 2.02 | 96.6 |
| 2.02 to 4.04 | 20.2 |
| 4.04 to 6.06 | 14.1 |
| 6.06 to 8.09 | 2.7 |
| 8.09 to 10.11 | 5.2 |
| 10.11 to 12.13 | 13.4 |
| 12.13 to 14.15 | 2.1 |
| 14.15 to 16.17 | 0.0 |
| 16.17 to 18.19 | 0.3 |
| 18.19 to 20.21 | 0.6 |
| 20.21 to 22.24 | 0.1 |
| 22.24 to 24.26 | 0.5 |
| 24.26 to 26.28 | 0.0 |
| 26.28 to 28.30 | 0.0 |
| 28.30 to 30.32 | 0.0 |
| 30.32 to 32.34 | 0.0 |
| 32.34 to 34.36 | 0.0 |
| 34.36 to 36.39 | 0.1 |
| 36.39 to 38.41 | 0.4 |
| 38.41 to 40.43 | 0.6 |

| Mean free path up to (nm) | Share of the particle conductivity |
| --- | --- |
| 0.060 | 0.3% |
| 0.12 | 2.4% |
| 0.24 | 12.6% |
| 0.48 | 35.5% |
| 0.96 | 52.6% |
| 1.9 | 65.0% |
| 3.9 | 75.1% |
| 7.7 | 81.2% |
| 15 | 87.0% |

Walls a distance L apart add a rate of about v/L to each mode. This is the mean conductivity with them, taking the terms between branches as unchanged, beside that of an isotopically pure crystal.

| T (K) | Large crystal | L = 10 nm | L = 30 nm | L = 100 nm | L = 1,000 nm | No isotopes |
| --- | --- | --- | --- | --- | --- | --- |
| 100 | 0.627 | 0.468 | 0.529 | 0.580 | 0.620 | 0.628 |
| 300 | 0.627 | 0.596 | 0.611 | 0.621 | 0.626 | 0.633 |
| 600 | 0.695 | 0.684 | 0.690 | 0.693 | 0.695 | 0.702 |

#### Convergence

At 300 K, as means over directions in W/(m K):

| Run | Wave vectors | Range of the constants (Å) | As particles | Between branches | Total |
| --- | --- | --- | --- | --- | --- |
| Main | 135 | 5.54 | 0.157 | 0.470 | 0.627 |
| Coarser mesh | 48 | 5.54 | 0.123 | 0.471 | 0.594 |
| Coarser mesh and shorter range | 48 | 4.54 | 0.141 | 0.458 | 0.600 |

The bar below also uses the test against r²SCAN+rVV10 that was made for the thermal expansion, in which the potential's harmonic forces were 1.03 times DFT's, and its anharmonic ones 1.04 times.

The runs' differences give an error bar on the mean at 300 K. Where the finer mesh gives more, what a mesh misses is taken to go as its spacing. The particle part goes as the harmonic constants to the power 3.5, over the square of the cubic ones, and the coherence roughly as the root of the harmonic ones. Scaling each set to match DFT's forces gives the last two rows.

| Source | Arithmetic | Change (W/(m K)) |
| --- | --- | --- |
| Mesh, carried on to an endless one | (0.627 − 0.594)/(∛(135/48) − 1) | 0.080 |
| Range of the constants | 0.600 − 0.594 | 0.006 |
| The potential against DFT, in the particle part | 0.157 × (1.04²/1.03^3.5 − 1) | −0.004 |
| The potential against DFT, in the coherence | 0.470 × (1/√1.03 − 1) | −0.007 |

The root of the sum of their squares is 0.081 W/(m K).

A finite mesh misses the longest sound waves, and relaxation times treat collisions that keep the crystal momentum as if they resisted the flow. Both tend to make the value too low, and leaving out four-phonon scattering and defects makes it too high.

### The polymorph's values

| T (K) | Mean over directions (W/(m K)) | Share from coherence between branches | Spread among orderings |
| --- | --- | --- | --- |
| 100 | 0.917 | 24% | 0.23 |
| 200 | 0.741 | 51% | 0.099 |
| 300 | 0.712 | 65% | 0.060 |
| 600 | 0.733 | 82% | 0.024 |
| 900 | 0.769 | 88% | 0.016 |

At 300 K the mean is 0.71 ± 0.18 W/(m K). That bar is the mean's alone, and covers the mesh and the range of the third-order constants, and the potential's difference from DFT. It doesn't cover the harmonic supercell's size, four-phonon scattering, the shift of frequencies with temperature or defects, which may matter more.

At 300 K ordering F2-6 conducts 1.06, 0.430 and 0.739 W/(m K) along its conventional axes a, b and c. Half of its particle part comes from mean free paths under 3.2 nm, and grains of 30 nm would bring the average over the orderings down to 0.650 W/(m K).

The error bar is the weighted mean of the orderings' own, which are 0.186 for ordering F2-6, 0.251 for ordering F2-1 and 0.081 for ordering F2-13. The formula for the coherence counts beating within one layer, chain or molecular unit as flow, even where no force joins that unit to the next. So it can overstate the conductivity across weak bonds, and with it the mean, which the bar doesn't cover. In ordering F2-6 a coarser mesh changes the value at 300 K by −11%, so it isn't converged to better than that. In ordering F2-6 the modes' widths at 300 K average 9% of their frequencies, counting none as over 100%, and modes wider than their frequency hold 0.0% of the heat capacity. The theory takes the widths to be small, so the value is far rougher than its bar. In ordering F2-6 a single mode and its images carry 27% of the particle part, which a finer mesh may change. In ordering F2-1 a coarser mesh changes the value at 300 K by −13%, so it isn't converged to better than that. In ordering F2-1 a single mode and its images carry 21% of the particle part, which a finer mesh may change. In ordering F2-13 the modes' widths at 300 K average 9% of their frequencies, counting none as over 100%, and modes wider than their frequency hold 0.2% of the heat capacity. The theory takes the widths to be small, so the value is far rougher than its bar. With the force constants interpolated between the supercell's own wave vectors, ordering F2-6 has imaginary modes down to 0.66i THz, which are left out of any sum that meets them. At q = (−1/18, 1/6, 1/9) in the conventional cell's reciprocal axes, interpolation gives 0.66i THz, and a supercell that holds that wave vector gives 0.33 THz. So that mode is an artefact of the interpolation. False softness tends to overstate the atoms' thermal motion, and makes other values that hang on the lowest modes less sure. With the force constants interpolated between the supercell's own wave vectors, ordering F2-1 has imaginary modes down to 0.50i THz, which are left out of any sum that meets them. At q = (−1/18, 1/18, 1/9) in the conventional cell's reciprocal axes, interpolation gives 0.50i THz, and a supercell that holds that wave vector gives 0.24 THz. So that mode is an artefact of the interpolation. False softness tends to overstate the atoms' thermal motion, and makes other values that hang on the lowest modes less sure. With the force constants interpolated between the supercell's own wave vectors, ordering F2-13 has imaginary modes down to 0.34i THz, which are left out of any sum that meets them. At q = (1/20, 0, −1/10) in the conventional cell's reciprocal axes, interpolation gives 0.34i THz, and a supercell that holds that wave vector gives 0.20 THz. So that mode is an artefact of the interpolation. False softness tends to overstate the atoms' thermal motion, and makes other values that hang on the lowest modes less sure. In ordering F2-6 57% of the rms force at 600 K isn't harmonic, so its values at that temperature and above are rough. For O in ordering F2-6 41% of the rms force isn't harmonic at 300 K, so that element's motion is rough from there. In ordering F2-1 49% of the rms force at 600 K isn't harmonic, so its values at that temperature and above are rough. For O in ordering F2-1 41% of the rms force isn't harmonic at 300 K, so that element's motion is rough from there. In ordering F2-13 53% of the rms force at 600 K isn't harmonic, so its values at that temperature and above are rough. For O in ordering F2-13 40% of the rms force isn't harmonic at 300 K, so that element's motion is rough from there. No separate long-range electric term is added to the phonons, so the splitting of longitudinal from transverse optical modes is missing at Γ and rough near it. The values are for a perfect crystal, and assume that the phase survives at each temperature.





Further known sources of error: the mesh of k-points or wave vectors; the Lorentzian lines, which overstate the terms between branches.

## Powder patterns and thermal motion of polymorph F2

DFT here is VASP in r²SCAN+rVV10.

The phonons here are calculated in the learned interatomic potential that was used for the structure search.

A powder pattern is how a laboratory would recognise the phase. The lines' places follow from the cell by Bragg's law, λ = 2d sin θ, and their strengths from the structure factor F = Σ f·exp(−2π² g·U·g)·exp(2πi g·r), summed over the atoms. Here g is the reciprocal vector of length 1/d, r an atom's place, U its tensor of mean square displacements, and f its scattering strength. For X-rays f starts at the atomic number and falls with sin θ/λ, and for neutrons it's a fixed length, which doesn't grow with the atomic number. Both come from standard tables for neutral, natural atoms. The wavelength is set to λ = 1.5406 Å (copper Kα₁) throughout.

Polymorph F2 is an ensemble of orderings. Patterns were simulated for ordering F2-6 (P1, 33 atoms), ordering F2-1 (P1, 33 atoms) and ordering F2-13 (P1, 33 atoms), which stand for 44%, 29% and 26% of its weight at 300 K, each for itself and for any uncalculated orderings that are assigned to it. The drawn pattern is their sum with those weights. Each is a periodic ordering, so disorder within a crystal isn't included.

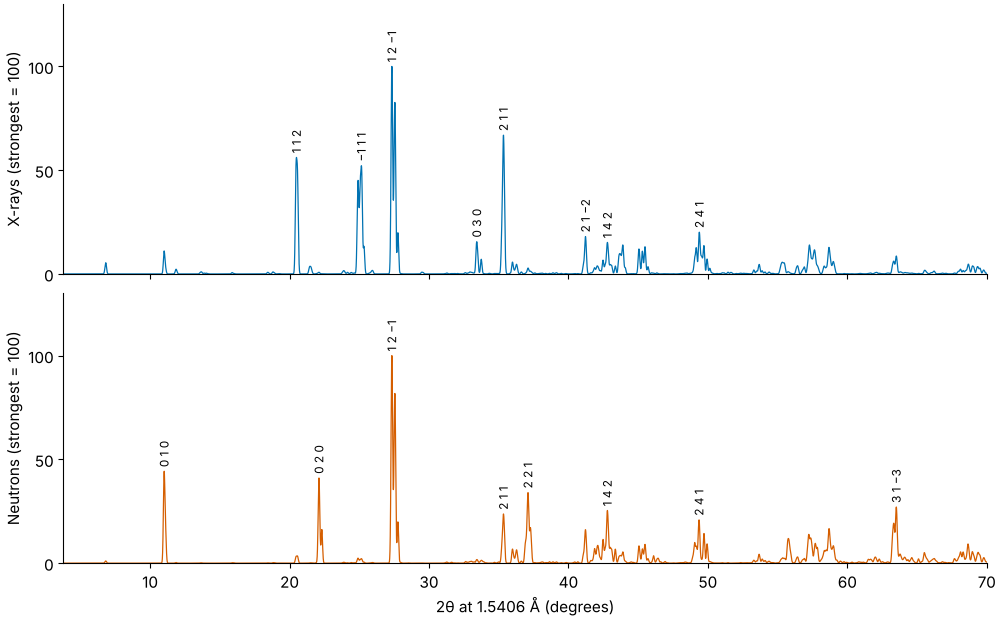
The calculated powder pattern of ordering F2-6, ordering F2-1 and ordering F2-13, added by their weights as separate crystallites, for X-rays (top) and neutrons (bottom). Lines are given a full width of 0.12°, and some strong peaks are labelled, in the conventional cell of ordering F2-6, by the reflection that adds the most at their top.

### Ordering F2-6

DFT's static cell, in P1, has a = 5.057, b = 8.444 and c = 13.315 Å, with α = 77.3°, β = 79.5° and γ = 73.4°. The thermal strain comes from the learned potential's phonons in twelve strained cells. To first order it is the elastic compliance times Σ E·γ/V, where E is a mode's energy with its zero-point part, γ its Grüneisen tensor and V the volume. At 300 K that gives 0.41%, 1.20% and 1.10% along a, b and c. The cell then has a = 5.078, b = 8.546 and c = 13.461 Å, with α = 77.6°, β = 78.8° and γ = 72.6°, which is 2.3% larger in volume. The fractional coordinates are left as DFT's.

#### Thermal motion

An atom of mass m has U = Σ E·e·e*/(m·ω²), averaged over the mesh's wave vectors and summed over the branches, where E is a mode's energy with its zero-point part and e the atom's part of its eigenvector. These come from the learned potential's harmonic phonons, on a mesh of 14×8×4. A finite mesh misses a little of the longest waves' motion. At 300 K the distinct sites have the following, in Å², with B = 8π²U for the mean.

| Element and Wyckoff letter | x | y | z | Least U | Middle | Greatest | Mean U | B |
| --- | --- | --- | --- | --- | --- | --- | --- | --- |
| B a | 0.4298 | 0.7863 | 0.4528 | 0.0091 | 0.0108 | 0.0309 | 0.0169 | 1.34 |
| B a | 0.6837 | 0.2078 | 0.5225 | 0.0093 | 0.0111 | 0.0253 | 0.0152 | 1.20 |
| B a | 0.1019 | 0.7967 | 0.1227 | 0.0088 | 0.0115 | 0.0291 | 0.0164 | 1.30 |
| B a | 0.3643 | 0.1847 | 0.1905 | 0.0098 | 0.0116 | 0.0238 | 0.0151 | 1.19 |
| B a | 0.7608 | 0.7847 | 0.7895 | 0.0093 | 0.0112 | 0.0291 | 0.0165 | 1.31 |
| B a | 0.0583 | 0.1921 | 0.8532 | 0.0094 | 0.0103 | 0.0257 | 0.0151 | 1.19 |
| O a | 0.3907 | 0.7520 | 0.3618 | 0.0117 | 0.0187 | 0.0602 | 0.0302 | 2.38 |
| O a | 0.7707 | 0.1974 | 0.6169 | 0.0106 | 0.0153 | 0.0443 | 0.0234 | 1.85 |
| O a | 0.8939 | 0.8020 | 0.2062 | 0.0103 | 0.0147 | 0.0619 | 0.0290 | 2.29 |
| O a | 0.3509 | 0.8244 | 0.1339 | 0.0091 | 0.0178 | 0.0435 | 0.0235 | 1.85 |
| O a | 0.7897 | 0.2159 | 0.8350 | 0.0106 | 0.0180 | 0.0544 | 0.0277 | 2.19 |
| O a | 0.2755 | 0.1878 | 0.7738 | 0.0092 | 0.0198 | 0.0557 | 0.0282 | 2.23 |
| O a | 0.0523 | 0.7673 | 0.0319 | 0.0115 | 0.0185 | 0.0682 | 0.0327 | 2.58 |
| O a | 0.4438 | 0.1578 | 0.2882 | 0.0106 | 0.0173 | 0.0438 | 0.0239 | 1.89 |
| O a | 0.0136 | 0.7954 | 0.8079 | 0.0093 | 0.0207 | 0.0597 | 0.0299 | 2.36 |
| O a | 0.5510 | 0.7785 | 0.8711 | 0.0096 | 0.0168 | 0.0657 | 0.0307 | 2.42 |
| O a | 0.4156 | 0.2016 | 0.5205 | 0.0102 | 0.0183 | 0.0537 | 0.0274 | 2.16 |
| O a | 0.8585 | 0.2224 | 0.4317 | 0.0095 | 0.0181 | 0.0543 | 0.0273 | 2.15 |
| O a | 0.7146 | 0.7918 | 0.6898 | 0.0106 | 0.0191 | 0.0550 | 0.0282 | 2.23 |
| O a | 0.1092 | 0.1631 | 0.9547 | 0.0099 | 0.0185 | 0.0506 | 0.0263 | 2.08 |
| O a | 0.6802 | 0.8025 | 0.4694 | 0.0089 | 0.0214 | 0.0707 | 0.0337 | 2.66 |
| O a | 0.2033 | 0.8131 | 0.5290 | 0.0103 | 0.0170 | 0.0515 | 0.0263 | 2.07 |
| O a | 0.0856 | 0.2114 | 0.1849 | 0.0119 | 0.0155 | 0.0538 | 0.0271 | 2.14 |
| O a | 0.5558 | 0.1846 | 0.1030 | 0.0094 | 0.0185 | 0.0580 | 0.0286 | 2.26 |
| Sn a | 0.5361 | 0.3503 | 0.7220 | 0.0128 | 0.0139 | 0.0198 | 0.0155 | 1.22 |
| Sn a | 0.6166 | 0.6532 | 0.2348 | 0.0129 | 0.0147 | 0.0210 | 0.0162 | 1.28 |
| Sn a | 0.2653 | 0.6362 | 0.9140 | 0.0137 | 0.0175 | 0.0208 | 0.0173 | 1.37 |
| Sn a | 0.9396 | 0.6529 | 0.5770 | 0.0132 | 0.0157 | 0.0225 | 0.0171 | 1.35 |
| Pb a | 0.5793 | 0.0009 | 0.9801 | 0.0116 | 0.0151 | 0.0203 | 0.0157 | 1.24 |
| Pb a | 0.1993 | 0.3540 | 0.3860 | 0.0139 | 0.0190 | 0.0222 | 0.0184 | 1.45 |
| Pb a | 0.2325 | 0.9971 | 0.6535 | 0.0129 | 0.0173 | 0.0198 | 0.0167 | 1.32 |
| Pb a | 0.8508 | 0.3508 | 0.0542 | 0.0126 | 0.0132 | 0.0196 | 0.0151 | 1.19 |
| Pb a | 0.9088 | 0.0018 | 0.3233 | 0.0120 | 0.0140 | 0.0207 | 0.0156 | 1.23 |

| T (K) | Mean U of B | Mean U of O | Mean U of Sn | Mean U of Pb |
| --- | --- | --- | --- | --- |
| 0 | 0.0034 | 0.0051 | 0.0018 | 0.0015 |
| 100 | 0.0067 | 0.0108 | 0.0058 | 0.0056 |
| 200 | 0.0112 | 0.0192 | 0.0111 | 0.0109 |
| 300 | 0.0159 | 0.0280 | 0.0165 | 0.0163 |
| 400 | 0.0207 | 0.0369 | 0.0220 | 0.0217 |
| 600 | 0.0304 | 0.0549 | 0.0329 | 0.0325 |
| 900 | 0.0451 | 0.0820 | 0.0493 | 0.0487 |

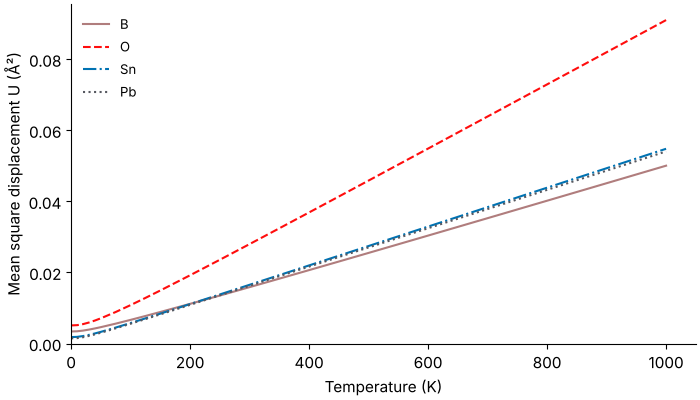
The harmonic mean square displacement along one direction in ordering F2-6, averaged over directions and over each element's atoms. What remains at 0 K is zero-point motion.

#### The strongest X-ray line, worked through

For 1 2 −1, d = 3.2573 Å, so 2θ = 27.36° and sin θ/λ = 0.1535 per Å. Each element's sum is over its atoms in the calculated cell of 33, and holds their phases and thermal factors.

| Element | f (electrons) | Sum, real part | Imaginary part |
| --- | --- | --- | --- |
| B | 3.27 | −5.334 | −2.192 |
| O | 6.41 | −4.017 | −0.670 |
| Sn | 43.09 | −2.496 | −2.503 |
| Pb | 73.34 | −4.404 | −1.636 |

Adding f times each sum gives |F| = 530.7 electrons. The line's strength is |F|² times the number of equivalent reflections, 2, times the Lorentz and polarisation factor (1 + cos²2θ)/(sin²θ·cos θ) = 32.9. Neutrons have the same form without the factor 1 + cos²2θ.

#### Lines

From 2θ = 3.1° to 70°, 157 distinct reflections reach 1% of the strongest for X-rays or for neutrons. These are the 150 strongest. Reflections that overlap are listed apart.

| h k l | d (Å) | 2θ (°) | Equivalents | X-ray F (electrons) | X-ray strength (strongest = 100) | Neutron F (fm) | Neutron strength (strongest = 100) |
| --- | --- | --- | --- | --- | --- | --- | --- |
| 0 0 1 | 13.0189 | 6.78 | 2 | 30.0 | 5.5 | 3.3 | 1.2 |
| 0 1 0 | 8.0414 | 10.99 | 2 | 91.6 | 19.5 | 42.3 | 76.5 |
| 0 1 1 | 7.4213 | 11.92 | 2 | 34.5 | 2.3 | 1.7 | 0.1 |
| 0 0 2 | 6.5094 | 13.59 | 2 | 34.2 | 1.8 | 3.3 | 0.3 |
| 0 1 −1 | 6.3794 | 13.87 | 2 | 29.7 | 1.3 | 2.1 | 0.1 |
| 0 0 3 | 4.3396 | 20.45 | 2 | 252.9 | 41.8 | 13.9 | 2.4 |
| 1 1 2 | 4.3323 | 20.48 | 2 | 260.7 | 44.2 | 13.2 | 2.2 |
| 1 0 −1 | 4.3136 | 20.57 | 2 | 244.7 | 38.6 | 16.9 | 3.5 |
| 1 0 2 | 4.1482 | 21.40 | 2 | 82.5 | 4.0 | 3.4 | 0.1 |
| 1 1 −1 | 4.1334 | 21.48 | 2 | 65.7 | 2.5 | 4.4 | 0.2 |
| 0 1 3 | 4.1190 | 21.56 | 2 | 65.7 | 2.5 | 1.6 | 0.0 |
| 0 2 0 | 4.0207 | 22.09 | 2 | 52.8 | 1.6 | 86.5 | 81.0 |
| 0 1 −3 | 3.5763 | 24.88 | 2 | 395.4 | 67.9 | 21.4 | 3.9 |
| 1 2 2 | 3.5494 | 25.07 | 2 | 384.3 | 63.1 | 15.2 | 2.0 |
| −1 1 1 | 3.5381 | 25.15 | 2 | 401.7 | 68.4 | 19.9 | 3.3 |
| 1 1 −2 | 3.4527 | 25.78 | 2 | 58.0 | 1.4 | 6.0 | 0.3 |
| 1 −1 2 | 3.2638 | 27.30 | 2 | 522.3 | 97.3 | 116.2 | 97.3 |
| 1 2 −1 | 3.2573 | 27.36 | 2 | 530.7 | 100.0 | 118.1 | 100.0 |
| 0 2 3 | 3.2323 | 27.57 | 2 | 525.9 | 96.6 | 117.3 | 97.2 |
| 0 2 −3 | 2.7297 | 32.78 | 2 | 63.6 | 1.0 | 15.7 | 1.3 |
| 1 3 2 | 2.7077 | 33.06 | 2 | 68.5 | 1.1 | 18.5 | 1.7 |
| 0 3 0 | 2.6805 | 33.40 | 2 | 391.8 | 35.5 | 27.2 | 3.7 |
| 1 1 5 | 2.5463 | 35.22 | 2 | 463.6 | 44.3 | 62.0 | 17.2 |
| 2 1 1 | 2.5391 | 35.32 | 2 | 460.4 | 43.4 | 57.2 | 14.5 |
| 1 0 −4 | 2.5353 | 35.38 | 2 | 461.9 | 43.5 | 59.1 | 15.5 |
| 1 −2 2 | 2.4956 | 35.96 | 2 | 181.3 | 6.5 | 41.8 | 7.5 |
| 1 3 −1 | 2.4930 | 36.00 | 2 | 171.9 | 5.8 | 37.8 | 6.1 |
| 0 3 3 | 2.4738 | 36.29 | 2 | 190.1 | 7.0 | 48.9 | 10.1 |
| 1 0 5 | 2.4348 | 36.89 | 2 | 38.7 | 0.3 | 62.1 | 15.8 |
| 1 1 −4 | 2.4255 | 37.03 | 2 | 75.6 | 1.1 | 61.0 | 15.2 |
| 2 2 1 | 2.4216 | 37.10 | 2 | 89.5 | 1.5 | 68.4 | 19.0 |
| 2 0 1 | 2.4210 | 37.11 | 2 | 97.0 | 1.7 | 62.5 | 15.9 |
| 1 2 5 | 2.4204 | 37.12 | 2 | 109.2 | 2.2 | 63.6 | 16.4 |
| −1 1 4 | 2.4106 | 37.27 | 2 | 60.1 | 0.7 | 62.8 | 15.9 |
| 2 1 4 | 2.1962 | 41.07 | 2 | 268.1 | 10.6 | 56.2 | 10.7 |
| 0 1 6 | 2.1894 | 41.20 | 2 | 279.1 | 11.4 | 56.7 | 10.8 |
| 2 1 −2 | 2.1870 | 41.25 | 2 | 293.6 | 12.5 | 55.8 | 10.4 |
| 0 0 6 | 2.1698 | 41.59 | 2 | 76.1 | 0.8 | 21.6 | 1.5 |
| 1 −1 5 | 2.1613 | 41.76 | 2 | 115.3 | 1.9 | 24.8 | 2.0 |
| 1 2 −4 | 2.1550 | 41.89 | 2 | 179.8 | 4.5 | 57.9 | 10.9 |
| 2 3 1 | 2.1473 | 42.04 | 2 | 118.7 | 2.0 | 13.3 | 0.6 |
| 2 −1 1 | 2.1464 | 42.06 | 2 | 153.8 | 3.3 | 53.7 | 9.4 |
| 1 3 5 | 2.1413 | 42.17 | 2 | 165.6 | 3.8 | 54.2 | 9.5 |
| −1 2 4 | 2.1343 | 42.31 | 2 | 99.4 | 1.4 | 19.1 | 1.2 |
| 0 3 −3 | 2.1265 | 42.48 | 2 | 359.0 | 17.5 | 98.0 | 30.6 |
| 1 4 2 | 2.1112 | 42.80 | 2 | 364.0 | 17.7 | 98.6 | 30.6 |
| −1 3 1 | 2.1084 | 42.86 | 2 | 349.9 | 16.3 | 93.4 | 27.4 |
| 2 0 4 | 2.0741 | 43.60 | 2 | 372.2 | 17.8 | 45.5 | 6.3 |
| 2 2 −2 | 2.0667 | 43.77 | 2 | 343.9 | 15.1 | 38.6 | 4.5 |
| 0 2 6 | 2.0595 | 43.93 | 2 | 354.6 | 15.9 | 43.2 | 5.6 |
| 0 1 −6 | 2.0117 | 45.03 | 2 | 394.5 | 18.6 | 61.8 | 11.0 |
| 0 4 0 | 2.0104 | 45.06 | 2 | 27.5 | 0.1 | 24.6 | 1.7 |
| 2 3 4 | 2.0006 | 45.29 | 2 | 400.4 | 18.9 | 61.1 | 10.6 |
| −2 1 2 | 1.9929 | 45.48 | 2 | 394.8 | 18.2 | 67.9 | 13.1 |
| 1 −3 2 | 1.9680 | 46.08 | 2 | 65.6 | 0.5 | 41.5 | 4.8 |
| 1 4 −1 | 1.9669 | 46.11 | 2 | 26.3 | 0.1 | 35.0 | 3.4 |
| 0 4 3 | 1.9535 | 46.45 | 2 | 27.3 | 0.1 | 34.5 | 3.2 |
| 2 −1 4 | 1.8617 | 48.88 | 2 | 95.6 | 0.9 | 37.5 | 3.5 |
| 2 3 −2 | 1.8566 | 49.02 | 2 | 93.8 | 0.9 | 37.2 | 3.4 |
| 1 −2 5 | 1.8557 | 49.05 | 2 | 439.0 | 19.0 | 96.2 | 23.0 |
| 1 3 −4 | 1.8519 | 49.16 | 2 | 384.4 | 14.5 | 35.5 | 3.1 |
| 0 3 6 | 1.8448 | 49.36 | 2 | 103.7 | 1.0 | 38.2 | 3.6 |
| 2 4 1 | 1.8438 | 49.39 | 2 | 431.5 | 18.0 | 100.0 | 24.6 |
| 2 −2 1 | 1.8430 | 49.41 | 2 | 400.4 | 15.5 | 43.4 | 4.6 |
| 1 4 5 | 1.8367 | 49.59 | 2 | 377.0 | 13.6 | 27.8 | 1.9 |
| −1 3 4 | 1.8321 | 49.72 | 2 | 440.6 | 18.5 | 99.4 | 24.0 |
| 0 2 −6 | 1.7881 | 51.03 | 2 | 126.9 | 1.4 | 13.7 | 0.4 |
| 2 4 4 | 1.7747 | 51.45 | 2 | 121.4 | 1.3 | 9.8 | 0.2 |
| −2 2 2 | 1.7691 | 51.62 | 2 | 137.9 | 1.7 | 0.9 | 0.0 |
| 0 4 −3 | 1.7175 | 53.30 | 2 | 245.1 | 4.9 | 38.7 | 3.2 |
| 1 5 2 | 1.7069 | 53.65 | 2 | 251.1 | 5.1 | 54.4 | 6.4 |
| −1 4 1 | 1.7053 | 53.71 | 2 | 256.1 | 5.2 | 44.5 | 4.2 |
| 1 1 8 | 1.6635 | 55.17 | 2 | 197.3 | 2.9 | 2.7 | 0.0 |
| 2 2 7 | 1.6622 | 55.21 | 2 | 237.0 | 4.2 | 34.2 | 2.4 |
| 3 2 3 | 1.6597 | 55.31 | 2 | 228.6 | 3.9 | 11.5 | 0.3 |
| 1 0 −7 | 1.6584 | 55.35 | 2 | 234.2 | 4.1 | 35.0 | 2.5 |
| 3 1 0 | 1.6565 | 55.42 | 2 | 210.2 | 3.3 | 32.5 | 2.2 |
| 2 0 −5 | 1.6540 | 55.51 | 2 | 191.4 | 2.7 | 8.4 | 0.1 |
| 2 1 7 | 1.6535 | 55.53 | 2 | 72.9 | 0.4 | 30.0 | 1.8 |
| 3 1 3 | 1.6487 | 55.71 | 2 | 109.1 | 0.9 | 66.7 | 9.0 |
| 1 2 8 | 1.6479 | 55.74 | 2 | 84.7 | 0.5 | 61.9 | 7.7 |
| 3 2 0 | 1.6459 | 55.81 | 2 | 9.5 | 0.0 | 36.4 | 2.7 |
| 2 1 −5 | 1.6456 | 55.82 | 2 | 83.8 | 0.5 | 62.6 | 7.9 |
| −1 1 7 | 1.6429 | 55.92 | 2 | 34.8 | 0.1 | 34.0 | 2.3 |
| 2 −2 4 | 1.6319 | 56.33 | 2 | 263.0 | 5.0 | 40.7 | 3.3 |
| 2 4 −2 | 1.6287 | 56.45 | 2 | 283.1 | 5.7 | 44.6 | 3.9 |
| 0 4 6 | 1.6162 | 56.93 | 2 | 271.7 | 5.2 | 45.1 | 4.0 |
| 1 0 8 | 1.6107 | 57.14 | 2 | 344.2 | 8.2 | 83.0 | 13.4 |
| 0 5 0 | 1.6083 | 57.23 | 2 | 225.0 | 3.5 | 107.9 | 22.6 |
| 1 −4 2 | 1.6080 | 57.25 | 2 | 363.0 | 9.1 | 39.0 | 2.9 |
| 1 5 −1 | 1.6075 | 57.26 | 2 | 360.4 | 9.0 | 36.1 | 2.5 |
| 1 1 −7 | 1.6062 | 57.32 | 2 | 285.7 | 5.6 | 16.5 | 0.5 |
| 2 3 7 | 1.6033 | 57.43 | 2 | 275.4 | 5.2 | 19.1 | 0.7 |
| 3 3 3 | 1.6032 | 57.43 | 2 | 326.1 | 7.3 | 84.8 | 13.8 |
| 3 0 0 | 1.6001 | 57.56 | 2 | 306.2 | 6.4 | 11.6 | 0.3 |
| 0 5 3 | 1.5980 | 57.64 | 2 | 354.9 | 8.6 | 30.7 | 1.8 |
| −2 1 5 | 1.5957 | 57.73 | 2 | 351.0 | 8.4 | 85.1 | 13.8 |
| 1 −3 5 | 1.5858 | 58.12 | 2 | 6.8 | 0.0 | 42.4 | 3.4 |
| 1 4 −4 | 1.5835 | 58.21 | 2 | 65.9 | 0.3 | 49.4 | 4.6 |
| 2 0 7 | 1.5801 | 58.35 | 2 | 353.8 | 8.3 | 79.9 | 12.0 |
| 2 5 1 | 1.5765 | 58.50 | 2 | 31.6 | 0.1 | 35.6 | 2.4 |
| 2 −3 1 | 1.5758 | 58.53 | 2 | 51.4 | 0.2 | 46.4 | 4.0 |
| 3 0 3 | 1.5739 | 58.61 | 2 | 334.9 | 7.4 | 52.6 | 5.2 |
| 2 2 −5 | 1.5734 | 58.62 | 2 | 352.1 | 8.1 | 60.0 | 6.7 |
| 3 3 0 | 1.5717 | 58.70 | 2 | 369.4 | 8.9 | 81.3 | 12.3 |
| 1 5 5 | 1.5700 | 58.76 | 2 | 83.0 | 0.4 | 50.5 | 4.7 |
| 1 3 8 | 1.5694 | 58.79 | 2 | 348.4 | 7.9 | 60.6 | 6.8 |
| −1 4 4 | 1.5671 | 58.89 | 2 | 39.0 | 0.1 | 36.9 | 2.5 |
| −1 2 7 | 1.5650 | 58.97 | 2 | 357.0 | 8.2 | 79.6 | 11.7 |
| −2 3 2 | 1.5463 | 59.75 | 2 | 19.7 | 0.0 | 30.5 | 1.7 |
| 1 −1 8 | 1.5068 | 61.49 | 2 | 64.6 | 0.2 | 44.2 | 3.4 |
| 1 2 −7 | 1.5031 | 61.66 | 2 | 81.6 | 0.4 | 36.4 | 2.3 |
| 3 4 3 | 1.4973 | 61.92 | 2 | 47.9 | 0.1 | 34.3 | 2.0 |
| 2 4 7 | 1.4956 | 62.00 | 2 | 96.7 | 0.5 | 40.3 | 2.8 |
| 3 −1 0 | 1.4945 | 62.05 | 2 | 78.1 | 0.4 | 38.5 | 2.5 |
| −2 2 5 | 1.4893 | 62.29 | 2 | 38.3 | 0.1 | 35.6 | 2.2 |
| 3 2 6 | 1.4695 | 63.23 | 2 | 395.6 | 8.7 | 126.6 | 26.7 |
| 0 1 9 | 1.4673 | 63.34 | 2 | 394.7 | 8.6 | 128.5 | 27.4 |
| 3 1 −3 | 1.4631 | 63.53 | 2 | 400.0 | 8.8 | 130.5 | 28.2 |
| 2 3 −5 | 1.4594 | 63.72 | 2 | 138.2 | 1.0 | 60.5 | 6.0 |
| 3 −1 3 | 1.4580 | 63.79 | 2 | 169.9 | 1.6 | 67.4 | 7.5 |
| 1 4 8 | 1.4514 | 64.11 | 2 | 150.9 | 1.2 | 60.8 | 6.0 |
| 3 1 6 | 1.4470 | 64.33 | 2 | 60.6 | 0.2 | 39.5 | 2.5 |
| 0 2 9 | 1.4403 | 64.66 | 2 | 85.4 | 0.4 | 33.6 | 1.8 |
| 0 5 −3 | 1.4318 | 65.10 | 2 | 74.5 | 0.3 | 53.9 | 4.6 |
| 1 6 2 | 1.4242 | 65.49 | 2 | 60.8 | 0.2 | 47.8 | 3.6 |
| 2 −3 4 | 1.4236 | 65.52 | 2 | 240.6 | 3.0 | 55.3 | 4.8 |
| −1 5 1 | 1.4232 | 65.54 | 2 | 61.6 | 0.2 | 40.3 | 2.6 |
| 2 5 −2 | 1.4216 | 65.62 | 2 | 213.3 | 2.3 | 45.6 | 3.3 |
| 0 5 6 | 1.4103 | 66.21 | 2 | 224.2 | 2.5 | 49.3 | 3.8 |
| 0 1 −9 | 1.3838 | 67.65 | 2 | 83.0 | 0.3 | 44.6 | 3.0 |
| 3 0 6 | 1.3827 | 67.71 | 2 | 85.4 | 0.3 | 31.6 | 1.5 |
| 1 −2 8 | 1.3783 | 67.96 | 2 | 241.3 | 2.8 | 43.8 | 2.9 |
| 3 3 −3 | 1.3778 | 67.98 | 2 | 92.2 | 0.4 | 31.0 | 1.4 |
| 3 4 6 | 1.3777 | 67.99 | 2 | 79.5 | 0.3 | 42.9 | 2.8 |
| 1 3 −7 | 1.3756 | 68.11 | 2 | 266.5 | 3.4 | 72.4 | 7.9 |
| 0 3 9 | 1.3730 | 68.26 | 2 | 68.3 | 0.2 | 36.1 | 2.0 |
| −3 1 3 | 1.3721 | 68.31 | 2 | 59.3 | 0.2 | 48.0 | 3.4 |
| 3 5 3 | 1.3685 | 68.51 | 2 | 256.0 | 3.1 | 44.1 | 2.9 |
| 3 −2 0 | 1.3662 | 68.64 | 2 | 250.1 | 2.9 | 68.6 | 7.0 |
| 1 −4 5 | 1.3661 | 68.64 | 2 | 154.4 | 1.1 | 31.5 | 1.5 |
| 2 5 7 | 1.3659 | 68.66 | 2 | 269.6 | 3.4 | 75.6 | 8.5 |
| 0 4 −6 | 1.3649 | 68.72 | 2 | 332.7 | 5.1 | 55.9 | 4.6 |
| 1 5 −4 | 1.3647 | 68.73 | 2 | 162.7 | 1.2 | 31.1 | 1.4 |
| −2 3 5 | 1.3610 | 68.94 | 2 | 240.3 | 2.7 | 46.2 | 3.2 |
| 2 −4 1 | 1.3584 | 69.09 | 2 | 145.7 | 1.0 | 29.7 | 1.3 |
| 2 6 4 | 1.3538 | 69.36 | 2 | 333.5 | 5.1 | 59.9 | 5.2 |
| 1 6 5 | 1.3535 | 69.38 | 2 | 159.5 | 1.2 | 36.1 | 1.9 |
| 1 −5 2 | 1.3531 | 69.40 | 2 | 72.9 | 0.2 | 32.8 | 1.6 |
| −2 4 2 | 1.3511 | 69.52 | 2 | 340.3 | 5.2 | 66.6 | 6.5 |

### Ordering F2-1

DFT's static cell, in P1, has a = 5.046, b = 8.455 and c = 13.284 Å, with α = 77.1°, β = 79.5° and γ = 73.4°. The thermal strain comes from the learned potential's phonons in twelve strained cells. To first order it is the elastic compliance times Σ E·γ/V, where E is a mode's energy with its zero-point part, γ its Grüneisen tensor and V the volume. At 300 K that gives 0.70%, 1.08% and 0.98% along a, b and c. The cell then has a = 5.081, b = 8.547 and c = 13.415 Å, with α = 76.6°, β = 79.2° and γ = 72.9°, which is 2.3% larger in volume. The fractional coordinates are left as DFT's.

#### Thermal motion

An atom of mass m has U = Σ E·e·e*/(m·ω²), averaged over the mesh's wave vectors and summed over the branches, where E is a mode's energy with its zero-point part and e the atom's part of its eigenvector. These come from the learned potential's harmonic phonons, on a mesh of 14×8×4. A finite mesh misses a little of the longest waves' motion. At 300 K the distinct sites have the following, in Å², with B = 8π²U for the mean.

| Element and Wyckoff letter | x | y | z | Least U | Middle | Greatest | Mean U | B |
| --- | --- | --- | --- | --- | --- | --- | --- | --- |
| B a | 0.7003 | 0.1948 | 0.5444 | 0.0082 | 0.0106 | 0.0228 | 0.0139 | 1.10 |
| B a | 0.3895 | 0.8072 | 0.4789 | 0.0090 | 0.0093 | 0.0271 | 0.0151 | 1.20 |
| B a | 0.0117 | 0.2116 | 0.8773 | 0.0091 | 0.0103 | 0.0231 | 0.0141 | 1.12 |
| B a | 0.7621 | 0.8083 | 0.8117 | 0.0092 | 0.0103 | 0.0300 | 0.0165 | 1.30 |
| B a | 0.3271 | 0.2120 | 0.2092 | 0.0082 | 0.0104 | 0.0244 | 0.0143 | 1.13 |
| B a | 0.0961 | 0.7831 | 0.1504 | 0.0089 | 0.0095 | 0.0267 | 0.0151 | 1.19 |
| O a | 0.4988 | 0.2388 | 0.6250 | 0.0106 | 0.0156 | 0.0415 | 0.0226 | 1.78 |
| O a | 0.5421 | 0.8202 | 0.3816 | 0.0092 | 0.0159 | 0.0512 | 0.0254 | 2.01 |
| O a | 0.9001 | 0.2167 | 0.7893 | 0.0098 | 0.0142 | 0.0488 | 0.0243 | 1.92 |
| O a | 0.2957 | 0.1857 | 0.8705 | 0.0090 | 0.0168 | 0.0413 | 0.0224 | 1.77 |
| O a | 0.8140 | 0.7940 | 0.1640 | 0.0092 | 0.0157 | 0.0442 | 0.0230 | 1.82 |
| O a | 0.2301 | 0.7519 | 0.2358 | 0.0094 | 0.0150 | 0.0735 | 0.0326 | 2.57 |
| O a | 0.8384 | 0.2283 | 0.9694 | 0.0101 | 0.0145 | 0.0467 | 0.0238 | 1.88 |
| O a | 0.8694 | 0.8414 | 0.7074 | 0.0091 | 0.0143 | 0.0450 | 0.0228 | 1.80 |
| O a | 0.6053 | 0.2092 | 0.1920 | 0.0080 | 0.0185 | 0.0575 | 0.0280 | 2.21 |
| O a | 0.2004 | 0.1982 | 0.1282 | 0.0095 | 0.0152 | 0.0470 | 0.0239 | 1.89 |
| O a | 0.1112 | 0.8090 | 0.4874 | 0.0088 | 0.0133 | 0.0430 | 0.0217 | 1.71 |
| O a | 0.5050 | 0.7954 | 0.5668 | 0.0092 | 0.0156 | 0.0547 | 0.0265 | 2.09 |
| O a | 0.1771 | 0.2169 | 0.3053 | 0.0099 | 0.0152 | 0.0494 | 0.0248 | 1.96 |
| O a | 0.2314 | 0.8115 | 0.0502 | 0.0101 | 0.0158 | 0.0397 | 0.0219 | 1.73 |
| O a | 0.9782 | 0.1791 | 0.5456 | 0.0081 | 0.0155 | 0.0395 | 0.0210 | 1.66 |
| O a | 0.6100 | 0.1709 | 0.4580 | 0.0099 | 0.0143 | 0.0445 | 0.0229 | 1.81 |
| O a | 0.5135 | 0.7667 | 0.8351 | 0.0100 | 0.0207 | 0.0738 | 0.0348 | 2.75 |
| O a | 0.9039 | 0.8272 | 0.8857 | 0.0092 | 0.0235 | 0.0478 | 0.0268 | 2.12 |
| Sn a | 0.6188 | 0.6458 | 0.2829 | 0.0129 | 0.0138 | 0.0203 | 0.0156 | 1.23 |
| Sn a | 0.8981 | 0.6749 | 0.6092 | 0.0128 | 0.0145 | 0.0198 | 0.0157 | 1.24 |
| Sn a | 0.8246 | 0.3618 | 0.0848 | 0.0117 | 0.0131 | 0.0204 | 0.0151 | 1.19 |
| Sn a | 0.2506 | 0.6550 | 0.9476 | 0.0113 | 0.0135 | 0.0199 | 0.0149 | 1.18 |
| Pb a | 0.4858 | 0.3758 | 0.7519 | 0.0127 | 0.0135 | 0.0191 | 0.0151 | 1.19 |
| Pb a | 0.5514 | 0.0106 | 0.0145 | 0.0116 | 0.0133 | 0.0205 | 0.0151 | 1.19 |
| Pb a | 0.8908 | 0.0077 | 0.3357 | 0.0112 | 0.0121 | 0.0207 | 0.0146 | 1.16 |
| Pb a | 0.1983 | 0.3524 | 0.4287 | 0.0118 | 0.0135 | 0.0195 | 0.0149 | 1.18 |
| Pb a | 0.2201 | 0.0143 | 0.6888 | 0.0099 | 0.0132 | 0.0210 | 0.0147 | 1.16 |

| T (K) | Mean U of B | Mean U of O | Mean U of Sn | Mean U of Pb |
| --- | --- | --- | --- | --- |
| 0 | 0.0034 | 0.0050 | 0.0018 | 0.0014 |
| 100 | 0.0063 | 0.0098 | 0.0054 | 0.0051 |
| 200 | 0.0105 | 0.0172 | 0.0103 | 0.0100 |
| 300 | 0.0148 | 0.0250 | 0.0153 | 0.0149 |
| 400 | 0.0193 | 0.0328 | 0.0204 | 0.0198 |
| 600 | 0.0283 | 0.0488 | 0.0305 | 0.0297 |
| 900 | 0.0420 | 0.0728 | 0.0457 | 0.0445 |

#### The strongest X-ray line, worked through

For 1 2 −1, d = 3.2369 Å, so 2θ = 27.53° and sin θ/λ = 0.1545 per Å. Each element's sum is over its atoms in the calculated cell of 33, and holds their phases and thermal factors.

| Element | f (electrons) | Sum, real part | Imaginary part |
| --- | --- | --- | --- |
| B | 3.25 | −5.577 | −1.488 |
| O | 6.40 | −3.803 | −0.963 |
| Sn | 43.03 | −2.983 | −1.852 |
| Pb | 73.26 | −4.607 | −0.875 |

Adding f times each sum gives |F| = 531.4 electrons. The line's strength is |F|² times the number of equivalent reflections, 2, times the Lorentz and polarisation factor (1 + cos²2θ)/(sin²θ·cos θ) = 32.5. Neutrons have the same form without the factor 1 + cos²2θ.

#### Lines

From 2θ = 3.1° to 70°, 185 distinct reflections reach 1% of the strongest for X-rays or for neutrons. These are the 150 strongest. Reflections that overlap are listed apart.

| h k l | d (Å) | 2θ (°) | Equivalents | X-ray F (electrons) | X-ray strength (strongest = 100) | Neutron F (fm) | Neutron strength (strongest = 100) |
| --- | --- | --- | --- | --- | --- | --- | --- |
| 0 0 1 | 12.9421 | 6.82 | 2 | 29.5 | 5.3 | 3.4 | 1.2 |
| 0 1 0 | 8.0231 | 11.02 | 2 | 90.5 | 19.1 | 41.8 | 74.6 |
| 0 1 1 | 7.4813 | 11.82 | 2 | 30.0 | 1.8 | 2.1 | 0.2 |
| 0 1 −1 | 6.3064 | 14.03 | 2 | 33.7 | 1.6 | 3.4 | 0.3 |
| 1 0 −1 | 4.3380 | 20.46 | 2 | 250.0 | 41.2 | 15.9 | 3.2 |
| 1 1 2 | 4.3233 | 20.53 | 2 | 256.3 | 43.1 | 12.8 | 2.1 |
| 0 0 3 | 4.3140 | 20.57 | 2 | 250.2 | 40.8 | 15.3 | 2.9 |
| 0 1 3 | 4.1398 | 21.45 | 2 | 82.5 | 4.1 | 3.4 | 0.1 |
| 1 1 −1 | 4.1255 | 21.52 | 2 | 63.8 | 2.4 | 4.9 | 0.3 |
| 1 0 2 | 4.1239 | 21.53 | 2 | 64.5 | 2.5 | 0.3 | 0.0 |
| 0 2 0 | 4.0115 | 22.14 | 2 | 52.9 | 1.6 | 86.3 | 80.6 |
| 1 −1 0 | 3.7222 | 23.89 | 2 | 75.4 | 2.7 | 9.9 | 0.9 |
| 0 2 −1 | 3.6421 | 24.42 | 2 | 60.1 | 1.6 | 9.6 | 0.8 |
| −1 1 1 | 3.5670 | 24.94 | 2 | 397.7 | 69.0 | 23.2 | 4.6 |
| 1 2 2 | 3.5517 | 25.05 | 2 | 389.3 | 65.5 | 17.9 | 2.7 |
| 0 1 −3 | 3.5315 | 25.20 | 2 | 388.3 | 64.4 | 16.3 | 2.2 |
| 1 0 3 | 3.4387 | 25.89 | 2 | 92.9 | 3.5 | 9.3 | 0.7 |
| 0 2 3 | 3.2609 | 27.33 | 2 | 525.5 | 99.4 | 117.7 | 100.0 |
| 1 −1 2 | 3.2415 | 27.49 | 2 | 516.0 | 94.6 | 115.0 | 94.3 |
| 1 2 −1 | 3.2369 | 27.53 | 2 | 531.4 | 100.0 | 118.3 | 99.5 |
| 0 2 −3 | 2.6948 | 33.22 | 2 | 64.0 | 1.0 | 19.1 | 1.8 |
| 0 3 0 | 2.6744 | 33.48 | 2 | 387.5 | 34.9 | 26.6 | 3.5 |
| 1 −2 1 | 2.6583 | 33.69 | 2 | 41.5 | 0.4 | 18.6 | 1.7 |
| −1 2 2 | 2.5834 | 34.70 | 2 | 18.9 | 0.1 | 17.8 | 1.5 |
| 2 1 1 | 2.5406 | 35.30 | 2 | 460.4 | 44.0 | 59.0 | 15.6 |
| 1 0 −4 | 2.5405 | 35.30 | 2 | 458.6 | 43.6 | 56.4 | 14.2 |
| 1 1 5 | 2.5342 | 35.39 | 2 | 457.3 | 43.1 | 61.9 | 17.0 |
| 0 3 3 | 2.4938 | 35.98 | 2 | 166.6 | 5.5 | 40.5 | 7.1 |
| 1 −2 2 | 2.4798 | 36.19 | 2 | 183.2 | 6.6 | 40.3 | 6.9 |
| 1 3 −1 | 2.4754 | 36.26 | 2 | 183.6 | 6.6 | 46.4 | 9.1 |
| −1 1 4 | 2.4291 | 36.98 | 2 | 79.1 | 1.2 | 61.6 | 15.6 |
| 2 0 1 | 2.4243 | 37.05 | 2 | 34.3 | 0.2 | 60.0 | 14.7 |
| 1 2 5 | 2.4213 | 37.10 | 2 | 61.9 | 0.7 | 67.3 | 18.5 |
| 2 2 1 | 2.4198 | 37.12 | 2 | 86.2 | 1.4 | 60.6 | 14.9 |
| 1 1 −4 | 2.4149 | 37.20 | 2 | 88.3 | 1.4 | 66.4 | 17.9 |
| 1 0 5 | 2.4117 | 37.25 | 2 | 107.4 | 2.1 | 64.2 | 16.7 |
| 2 1 −2 | 2.1913 | 41.16 | 2 | 290.5 | 12.5 | 58.2 | 11.5 |
| 0 1 6 | 2.1893 | 41.20 | 2 | 272.3 | 10.9 | 53.9 | 9.8 |
| 2 1 4 | 2.1870 | 41.25 | 2 | 267.5 | 10.5 | 52.6 | 9.3 |
| −1 2 4 | 2.1562 | 41.86 | 2 | 170.0 | 4.1 | 57.1 | 10.7 |
| 2 −1 1 | 2.1495 | 42.00 | 2 | 118.4 | 2.0 | 24.2 | 1.9 |
| 1 3 5 | 2.1492 | 42.01 | 2 | 107.3 | 1.6 | 20.4 | 1.4 |
| 2 3 1 | 2.1432 | 42.13 | 2 | 174.7 | 4.3 | 56.8 | 10.5 |
| 1 2 −4 | 2.1365 | 42.27 | 2 | 105.1 | 1.5 | 12.7 | 0.5 |
| 1 −1 5 | 2.1358 | 42.28 | 2 | 153.7 | 3.3 | 50.7 | 8.3 |
| −1 3 1 | 2.1190 | 42.63 | 2 | 347.6 | 16.5 | 91.5 | 26.6 |
| 1 4 2 | 2.1128 | 42.76 | 2 | 362.9 | 17.9 | 98.8 | 30.8 |
| 0 3 −3 | 2.1021 | 42.99 | 2 | 353.4 | 16.7 | 96.4 | 29.1 |
| 2 −1 2 | 2.0859 | 43.34 | 2 | 97.8 | 1.3 | 28.2 | 2.5 |
| 0 2 6 | 2.0699 | 43.70 | 2 | 351.6 | 16.0 | 40.4 | 5.0 |
| 2 2 −2 | 2.0627 | 43.86 | 2 | 354.4 | 16.1 | 42.8 | 5.5 |
| 2 0 4 | 2.0619 | 43.87 | 2 | 349.2 | 15.6 | 41.8 | 5.3 |
| −2 1 2 | 2.0083 | 45.11 | 2 | 386.7 | 18.0 | 59.1 | 10.1 |
| 0 4 0 | 2.0058 | 45.17 | 2 | 21.7 | 0.1 | 25.0 | 1.8 |
| 2 3 4 | 1.9999 | 45.31 | 2 | 400.8 | 19.1 | 65.7 | 12.3 |
| 0 1 −6 | 1.9909 | 45.53 | 2 | 388.4 | 17.8 | 63.6 | 11.5 |
| 0 4 3 | 1.9663 | 46.13 | 2 | 55.3 | 0.3 | 36.6 | 3.7 |
| 1 −3 2 | 1.9569 | 46.36 | 2 | 42.4 | 0.2 | 37.0 | 3.8 |
| 1 4 −1 | 1.9536 | 46.45 | 2 | 14.3 | 0.0 | 37.7 | 3.9 |
| 0 3 6 | 1.8594 | 48.95 | 2 | 108.8 | 1.2 | 38.6 | 3.7 |
| −1 3 4 | 1.8513 | 49.17 | 2 | 388.7 | 14.9 | 45.3 | 5.1 |
| 2 −1 4 | 1.8493 | 49.23 | 2 | 71.9 | 0.5 | 31.3 | 2.4 |
| 0 0 7 | 1.8489 | 49.24 | 2 | 113.1 | 1.3 | 26.8 | 1.8 |
| 2 3 −2 | 1.8479 | 49.27 | 2 | 101.7 | 1.0 | 38.1 | 3.6 |
| 1 4 5 | 1.8459 | 49.33 | 2 | 432.6 | 18.4 | 97.8 | 23.6 |
| 2 −2 1 | 1.8449 | 49.36 | 2 | 424.1 | 17.6 | 95.4 | 22.5 |
| 2 4 1 | 1.8390 | 49.53 | 2 | 386.5 | 14.5 | 32.1 | 2.5 |
| 1 −2 5 | 1.8332 | 49.69 | 2 | 366.8 | 13.0 | 29.1 | 2.1 |
| 1 3 −4 | 1.8326 | 49.71 | 2 | 431.3 | 17.9 | 98.3 | 23.6 |
| −2 2 2 | 1.7835 | 51.18 | 2 | 129.6 | 1.5 | 4.9 | 0.1 |
| −1 4 1 | 1.7115 | 53.50 | 2 | 242.5 | 4.8 | 43.7 | 4.1 |
| 1 5 2 | 1.7075 | 53.63 | 2 | 241.0 | 4.7 | 39.3 | 3.3 |
| 0 4 −3 | 1.7001 | 53.88 | 2 | 247.3 | 4.9 | 51.2 | 5.6 |
| 2 0 −5 | 1.6611 | 55.26 | 2 | 223.2 | 3.8 | 36.7 | 2.8 |
| 3 1 0 | 1.6606 | 55.27 | 2 | 201.0 | 3.1 | 6.5 | 0.1 |
| 3 2 3 | 1.6581 | 55.36 | 2 | 237.8 | 4.3 | 36.5 | 2.7 |
| 1 0 −7 | 1.6570 | 55.40 | 2 | 204.2 | 3.1 | 9.9 | 0.2 |
| 2 2 7 | 1.6559 | 55.44 | 2 | 199.5 | 3.0 | 7.0 | 0.1 |
| 1 1 8 | 1.6543 | 55.50 | 2 | 209.0 | 3.3 | 29.0 | 1.7 |
| 1 −2 6 | 1.6520 | 55.59 | 2 | 66.2 | 0.3 | 26.9 | 1.5 |
| −1 1 7 | 1.6488 | 55.70 | 2 | 118.1 | 1.0 | 68.6 | 9.5 |
| 3 2 0 | 1.6472 | 55.76 | 2 | 73.5 | 0.4 | 61.8 | 7.7 |
| 3 1 3 | 1.6469 | 55.78 | 2 | 15.8 | 0.0 | 34.1 | 2.4 |
| 2 1 −5 | 1.6461 | 55.80 | 2 | 35.2 | 0.1 | 32.8 | 2.2 |
| 1 2 8 | 1.6455 | 55.83 | 2 | 67.7 | 0.3 | 34.7 | 2.4 |
| 2 1 7 | 1.6425 | 55.94 | 2 | 78.2 | 0.5 | 58.9 | 7.0 |
| 0 4 6 | 1.6305 | 56.39 | 2 | 269.5 | 5.3 | 43.4 | 3.8 |
| 2 −2 4 | 1.6207 | 56.75 | 2 | 259.0 | 4.8 | 47.9 | 4.5 |
| 2 4 −2 | 1.6184 | 56.84 | 2 | 281.7 | 5.6 | 41.0 | 3.3 |
| −2 1 5 | 1.6077 | 57.26 | 2 | 296.4 | 6.1 | 15.2 | 0.4 |
| 0 5 3 | 1.6064 | 57.31 | 2 | 357.1 | 8.9 | 46.6 | 4.2 |
| 3 0 0 | 1.6059 | 57.33 | 2 | 344.7 | 8.3 | 83.5 | 13.5 |
| 0 5 0 | 1.6046 | 57.38 | 2 | 224.8 | 3.5 | 107.1 | 22.2 |
| 2 3 7 | 1.6017 | 57.49 | 2 | 323.6 | 7.3 | 79.8 | 12.3 |
| 3 3 3 | 1.6017 | 57.49 | 2 | 280.9 | 5.5 | 19.4 | 0.7 |
| 1 −4 2 | 1.5998 | 57.57 | 2 | 340.4 | 8.0 | 28.8 | 1.6 |
| 1 1 −7 | 1.5979 | 57.64 | 2 | 331.6 | 7.6 | 85.2 | 13.9 |
| 1 5 −1 | 1.5973 | 57.66 | 2 | 354.9 | 8.7 | 28.7 | 1.6 |
| 1 0 8 | 1.5961 | 57.71 | 2 | 270.2 | 5.0 | 11.9 | 0.3 |
| −1 4 4 | 1.5821 | 58.27 | 2 | 57.8 | 0.2 | 49.7 | 4.7 |
| 1 5 5 | 1.5781 | 58.43 | 2 | 8.4 | 0.0 | 43.8 | 3.6 |
| 2 −3 1 | 1.5768 | 58.49 | 2 | 29.3 | 0.1 | 41.1 | 3.2 |
| −1 2 7 | 1.5762 | 58.51 | 2 | 336.2 | 7.5 | 54.5 | 5.6 |
| 1 3 8 | 1.5726 | 58.66 | 2 | 352.5 | 8.2 | 80.5 | 12.1 |
| 2 5 1 | 1.5718 | 58.69 | 2 | 76.0 | 0.4 | 50.5 | 4.8 |
| 3 0 3 | 1.5718 | 58.69 | 2 | 343.4 | 7.8 | 77.8 | 11.3 |
| 3 3 0 | 1.5702 | 58.76 | 2 | 355.7 | 8.3 | 57.8 | 6.2 |
| 2 2 −5 | 1.5680 | 58.85 | 2 | 363.9 | 8.7 | 77.2 | 11.1 |
| 1 −3 5 | 1.5675 | 58.87 | 2 | 53.1 | 0.2 | 41.1 | 3.1 |
| 1 4 −4 | 1.5665 | 58.91 | 2 | 39.1 | 0.1 | 34.4 | 2.2 |
| 2 0 7 | 1.5661 | 58.93 | 2 | 328.0 | 7.1 | 61.7 | 7.1 |
| 2 5 4 | 1.5519 | 59.52 | 2 | 49.7 | 0.2 | 32.0 | 1.9 |
| −2 2 5 | 1.5034 | 61.64 | 2 | 87.3 | 0.5 | 36.5 | 2.3 |
| 3 −1 0 | 1.5008 | 61.76 | 2 | 28.1 | 0.0 | 36.3 | 2.3 |
| 2 4 7 | 1.4975 | 61.91 | 2 | 55.0 | 0.2 | 40.1 | 2.8 |
| 3 4 3 | 1.4958 | 61.99 | 2 | 79.7 | 0.4 | 41.5 | 3.0 |
| 1 2 −7 | 1.4904 | 62.24 | 2 | 67.9 | 0.3 | 36.3 | 2.3 |
| 1 −1 8 | 1.4895 | 62.28 | 2 | 80.2 | 0.4 | 34.6 | 2.0 |
| 3 1 −3 | 1.4680 | 63.30 | 2 | 399.6 | 8.9 | 127.3 | 27.0 |
| 3 2 6 | 1.4644 | 63.48 | 2 | 381.9 | 8.1 | 126.4 | 26.6 |
| 0 1 9 | 1.4643 | 63.48 | 2 | 385.8 | 8.3 | 128.1 | 27.3 |
| −1 3 7 | 1.4613 | 63.62 | 2 | 143.1 | 1.1 | 65.4 | 7.1 |
| 3 4 0 | 1.4530 | 64.03 | 2 | 142.2 | 1.1 | 60.7 | 6.1 |
| 2 −1 7 | 1.4497 | 64.20 | 2 | 153.0 | 1.3 | 61.3 | 6.1 |
| 0 2 9 | 1.4430 | 64.53 | 2 | 29.7 | 0.0 | 37.2 | 2.2 |
| 3 1 6 | 1.4400 | 64.68 | 2 | 70.6 | 0.3 | 35.8 | 2.1 |
| −1 5 1 | 1.4270 | 65.34 | 2 | 53.8 | 0.2 | 37.3 | 2.2 |
| 1 6 2 | 1.4241 | 65.49 | 2 | 68.2 | 0.2 | 50.4 | 4.0 |
| 0 5 6 | 1.4226 | 65.57 | 2 | 217.5 | 2.5 | 51.2 | 4.2 |
| 0 5 −3 | 1.4189 | 65.76 | 2 | 50.9 | 0.1 | 48.1 | 3.7 |
| 2 −3 4 | 1.4142 | 66.01 | 2 | 216.5 | 2.4 | 46.9 | 3.5 |
| 2 5 −2 | 1.4117 | 66.14 | 2 | 218.9 | 2.4 | 47.3 | 3.5 |
| −3 1 3 | 1.3820 | 67.75 | 2 | 79.8 | 0.3 | 42.4 | 2.7 |
| 0 3 9 | 1.3799 | 67.87 | 2 | 79.3 | 0.3 | 32.3 | 1.6 |
| 3 4 6 | 1.3765 | 68.06 | 2 | 76.2 | 0.3 | 43.9 | 2.9 |
| 3 3 −3 | 1.3752 | 68.13 | 2 | 81.3 | 0.3 | 32.6 | 1.6 |
| −2 3 5 | 1.3749 | 68.15 | 2 | 249.9 | 3.0 | 64.4 | 6.2 |
| 3 0 6 | 1.3746 | 68.16 | 2 | 76.5 | 0.3 | 35.2 | 1.9 |
| 3 −2 0 | 1.3720 | 68.31 | 2 | 236.3 | 2.7 | 45.7 | 3.1 |
| 0 1 −9 | 1.3712 | 68.36 | 2 | 55.8 | 0.1 | 46.8 | 3.3 |
| 2 5 7 | 1.3695 | 68.45 | 2 | 244.1 | 2.8 | 40.7 | 2.5 |
| 3 5 3 | 1.3669 | 68.60 | 2 | 275.7 | 3.6 | 76.5 | 8.7 |
| 1 3 −7 | 1.3611 | 68.93 | 2 | 240.8 | 2.7 | 42.9 | 2.7 |
| 1 −2 8 | 1.3608 | 68.95 | 2 | 245.8 | 2.8 | 73.1 | 7.9 |
| −2 4 2 | 1.3602 | 68.99 | 2 | 322.7 | 4.8 | 62.3 | 5.8 |
| 2 6 4 | 1.3553 | 69.27 | 2 | 335.9 | 5.2 | 57.9 | 4.9 |
| 2 6 1 | 1.3547 | 69.31 | 2 | 162.3 | 1.2 | 32.2 | 1.5 |
| 1 −4 5 | 1.3515 | 69.50 | 2 | 151.7 | 1.1 | 33.0 | 1.6 |
| 0 4 −6 | 1.3474 | 69.74 | 2 | 317.3 | 4.6 | 59.1 | 5.1 |
| 1 −1 9 | 1.3462 | 69.81 | 2 | 114.6 | 0.6 | 32.6 | 1.6 |

### Ordering F2-13

DFT's static cell, in P1, has a = 5.061, b = 8.379 and c = 13.326 Å, with α = 76.9°, β = 79.3° and γ = 72.5°. The thermal strain comes from the learned potential's phonons in twelve strained cells. To first order it is the elastic compliance times Σ E·γ/V, where E is a mode's energy with its zero-point part, γ its Grüneisen tensor and V the volume. At 300 K that gives 0.26%, 1.80% and 0.73% along a, b and c. The cell then has a = 5.074, b = 8.531 and c = 13.425 Å, with α = 76.0°, β = 78.9° and γ = 72.1°, which is 2.2% larger in volume. The fractional coordinates are left as DFT's.

#### Thermal motion

An atom of mass m has U = Σ E·e·e*/(m·ω²), averaged over the mesh's wave vectors and summed over the branches, where E is a mode's energy with its zero-point part and e the atom's part of its eigenvector. These come from the learned potential's harmonic phonons, on a mesh of 14×8×4. A finite mesh misses a little of the longest waves' motion. At 300 K the distinct sites have the following, in Å², with B = 8π²U for the mean.

| Element and Wyckoff letter | x | y | z | Least U | Middle | Greatest | Mean U | B |
| --- | --- | --- | --- | --- | --- | --- | --- | --- |
| B a | 0.6791 | 0.2069 | 0.5435 | 0.0091 | 0.0104 | 0.0284 | 0.0159 | 1.26 |
| B a | 0.4005 | 0.7895 | 0.4790 | 0.0104 | 0.0115 | 0.0263 | 0.0160 | 1.27 |
| B a | 0.0295 | 0.2042 | 0.8783 | 0.0095 | 0.0103 | 0.0278 | 0.0159 | 1.25 |
| B a | 0.7382 | 0.8201 | 0.8125 | 0.0101 | 0.0131 | 0.0269 | 0.0167 | 1.32 |
| B a | 0.3127 | 0.2173 | 0.2094 | 0.0096 | 0.0099 | 0.0233 | 0.0143 | 1.13 |
| B a | 0.1178 | 0.7946 | 0.1483 | 0.0094 | 0.0107 | 0.0250 | 0.0150 | 1.19 |
| O a | 0.4997 | 0.2457 | 0.6297 | 0.0118 | 0.0158 | 0.0577 | 0.0284 | 2.24 |
| O a | 0.5830 | 0.7920 | 0.3883 | 0.0109 | 0.0151 | 0.0424 | 0.0228 | 1.80 |
| O a | 0.9324 | 0.2139 | 0.7866 | 0.0100 | 0.0166 | 0.0735 | 0.0333 | 2.63 |
| O a | 0.3127 | 0.1740 | 0.8779 | 0.0099 | 0.0173 | 0.0380 | 0.0217 | 1.72 |
| O a | 0.8537 | 0.7761 | 0.1724 | 0.0106 | 0.0215 | 0.0674 | 0.0331 | 2.62 |
| O a | 0.2659 | 0.8023 | 0.2225 | 0.0095 | 0.0203 | 0.0539 | 0.0279 | 2.20 |
| O a | 0.8417 | 0.2276 | 0.9661 | 0.0110 | 0.0147 | 0.0413 | 0.0223 | 1.76 |
| O a | 0.8665 | 0.8480 | 0.7119 | 0.0106 | 0.0180 | 0.0507 | 0.0264 | 2.09 |
| O a | 0.5859 | 0.2206 | 0.1859 | 0.0095 | 0.0190 | 0.0481 | 0.0256 | 2.02 |
| O a | 0.1691 | 0.2104 | 0.1330 | 0.0093 | 0.0161 | 0.0463 | 0.0239 | 1.89 |
| O a | 0.1197 | 0.8126 | 0.4761 | 0.0113 | 0.0190 | 0.0485 | 0.0263 | 2.08 |
| O a | 0.4903 | 0.7624 | 0.5736 | 0.0108 | 0.0188 | 0.0771 | 0.0356 | 2.81 |
| O a | 0.1894 | 0.2038 | 0.3113 | 0.0095 | 0.0168 | 0.0475 | 0.0246 | 1.94 |
| O a | 0.2288 | 0.8219 | 0.0446 | 0.0095 | 0.0159 | 0.0421 | 0.0225 | 1.78 |
| O a | 0.9600 | 0.1957 | 0.5332 | 0.0089 | 0.0169 | 0.0760 | 0.0340 | 2.68 |
| O a | 0.5697 | 0.1743 | 0.4642 | 0.0097 | 0.0161 | 0.0412 | 0.0223 | 1.76 |
| O a | 0.4816 | 0.7871 | 0.8283 | 0.0117 | 0.0156 | 0.0695 | 0.0323 | 2.55 |
| O a | 0.8639 | 0.8299 | 0.8936 | 0.0108 | 0.0196 | 0.0537 | 0.0280 | 2.21 |
| Sn a | 0.6216 | 0.6362 | 0.2815 | 0.0127 | 0.0137 | 0.0194 | 0.0153 | 1.21 |
| Sn a | 0.8040 | 0.3728 | 0.0789 | 0.0120 | 0.0140 | 0.0186 | 0.0148 | 1.17 |
| Sn a | 0.2368 | 0.6644 | 0.9441 | 0.0124 | 0.0133 | 0.0189 | 0.0149 | 1.17 |
| Sn a | 0.1874 | 0.3411 | 0.4230 | 0.0122 | 0.0139 | 0.0233 | 0.0164 | 1.30 |
| Pb a | 0.5008 | 0.3655 | 0.7624 | 0.0133 | 0.0152 | 0.0279 | 0.0188 | 1.48 |
| Pb a | 0.5500 | 0.0060 | 0.0258 | 0.0111 | 0.0128 | 0.0206 | 0.0148 | 1.17 |
| Pb a | 0.9292 | 0.6529 | 0.6094 | 0.0152 | 0.0177 | 0.0243 | 0.0191 | 1.51 |
| Pb a | 0.8807 | 0.0027 | 0.3351 | 0.0120 | 0.0160 | 0.0196 | 0.0159 | 1.25 |
| Pb a | 0.2281 | 0.0067 | 0.6783 | 0.0118 | 0.0166 | 0.0226 | 0.0170 | 1.34 |

| T (K) | Mean U of B | Mean U of O | Mean U of Sn | Mean U of Pb |
| --- | --- | --- | --- | --- |
| 0 | 0.0034 | 0.0050 | 0.0017 | 0.0015 |
| 100 | 0.0066 | 0.0106 | 0.0054 | 0.0059 |
| 200 | 0.0110 | 0.0188 | 0.0103 | 0.0115 |
| 300 | 0.0157 | 0.0273 | 0.0153 | 0.0171 |
| 400 | 0.0204 | 0.0360 | 0.0204 | 0.0228 |
| 600 | 0.0299 | 0.0534 | 0.0305 | 0.0341 |
| 900 | 0.0444 | 0.0798 | 0.0457 | 0.0512 |

#### The strongest X-ray line, worked through

For 0 2 3, d = 3.2576 Å, so 2θ = 27.36° and sin θ/λ = 0.1535 per Å. Each element's sum is over its atoms in the calculated cell of 33, and holds their phases and thermal factors.

| Element | f (electrons) | Sum, real part | Imaginary part |
| --- | --- | --- | --- |
| B | 3.27 | 5.522 | 1.657 |
| O | 6.41 | 4.070 | 0.266 |
| Sn | 43.09 | 3.126 | 1.076 |
| Pb | 73.34 | 4.309 | 1.701 |

Adding f times each sum gives |F| = 526.0 electrons. The line's strength is |F|² times the number of equivalent reflections, 2, times the Lorentz and polarisation factor (1 + cos²2θ)/(sin²θ·cos θ) = 32.9. Neutrons have the same form without the factor 1 + cos²2θ.

#### Lines

From 2θ = 3.1° to 70°, 201 distinct reflections reach 1% of the strongest for X-rays or for neutrons. These are the 150 strongest. Reflections that overlap are listed apart.

| h k l | d (Å) | 2θ (°) | Equivalents | X-ray F (electrons) | X-ray strength (strongest = 100) | Neutron F (fm) | Neutron strength (strongest = 100) |
| --- | --- | --- | --- | --- | --- | --- | --- |
| 0 0 1 | 12.9213 | 6.84 | 2 | 47.6 | 13.9 | 4.6 | 2.3 |
| 0 1 0 | 7.9618 | 11.10 | 2 | 72.5 | 12.1 | 40.8 | 70.4 |
| 0 1 1 | 7.4600 | 11.85 | 2 | 61.2 | 7.6 | 6.0 | 1.3 |
| 0 0 2 | 6.4607 | 13.70 | 2 | 44.4 | 3.0 | 4.1 | 0.5 |
| 0 1 2 | 5.5779 | 15.88 | 2 | 49.6 | 2.8 | 6.1 | 0.8 |
| 1 1 2 | 4.3388 | 20.45 | 2 | 244.2 | 39.6 | 14.5 | 2.7 |
| 1 0 −1 | 4.3148 | 20.57 | 2 | 254.2 | 42.4 | 13.1 | 2.2 |
| 0 0 3 | 4.3071 | 20.60 | 2 | 238.9 | 37.4 | 15.3 | 2.9 |
| 0 1 3 | 4.1418 | 21.44 | 2 | 68.3 | 2.8 | 2.0 | 0.0 |
| 1 1 −1 | 4.1199 | 21.55 | 2 | 69.1 | 2.8 | 3.5 | 0.1 |
| 1 0 2 | 4.1063 | 21.62 | 2 | 57.9 | 2.0 | 3.3 | 0.1 |
| 0 2 0 | 3.9809 | 22.31 | 2 | 31.9 | 0.6 | 85.8 | 78.7 |
| 0 2 2 | 3.7300 | 23.84 | 2 | 81.8 | 3.2 | 9.5 | 0.9 |
| 1 −1 0 | 3.6825 | 24.15 | 2 | 87.7 | 3.6 | 9.7 | 0.9 |
| 0 2 −1 | 3.6112 | 24.63 | 2 | 69.4 | 2.2 | 10.2 | 0.9 |
| 1 2 2 | 3.5695 | 24.93 | 2 | 385.5 | 65.4 | 15.3 | 2.0 |
| −1 1 1 | 3.5342 | 25.18 | 2 | 378.2 | 61.6 | 16.2 | 2.2 |
| 0 1 −3 | 3.5122 | 25.34 | 2 | 384.7 | 62.9 | 16.8 | 2.4 |
| 1 0 3 | 3.4274 | 25.98 | 2 | 116.3 | 5.5 | 12.5 | 1.3 |
| 0 2 3 | 3.2576 | 27.36 | 2 | 526.0 | 100.0 | 117.6 | 100.0 |
| 1 2 −1 | 3.2331 | 27.57 | 2 | 525.5 | 98.2 | 115.7 | 95.4 |
| 1 −1 2 | 3.2101 | 27.77 | 2 | 520.4 | 94.8 | 116.8 | 95.9 |
| 1 1 4 | 3.0268 | 29.49 | 2 | 82.2 | 2.1 | 6.4 | 0.3 |
| 1 0 −3 | 3.0168 | 29.59 | 2 | 87.7 | 2.4 | 3.3 | 0.1 |
| 1 −2 0 | 2.7172 | 32.94 | 2 | 90.5 | 2.0 | 12.8 | 0.8 |
| 0 3 0 | 2.6539 | 33.75 | 2 | 380.3 | 33.3 | 23.4 | 2.7 |
| 1 3 0 | 2.6494 | 33.81 | 2 | 53.0 | 0.6 | 23.7 | 2.7 |
| −1 2 2 | 2.5610 | 35.01 | 2 | 46.5 | 0.5 | 21.4 | 2.1 |
| 1 1 5 | 2.5389 | 35.32 | 2 | 452.2 | 42.6 | 61.2 | 16.8 |
| 2 1 1 | 2.5369 | 35.35 | 2 | 458.3 | 43.7 | 57.8 | 14.9 |
| 1 0 −4 | 2.5324 | 35.42 | 2 | 456.1 | 43.1 | 58.2 | 15.1 |
| 0 3 3 | 2.4867 | 36.09 | 2 | 154.1 | 4.7 | 40.8 | 7.2 |
| 1 3 −1 | 2.4695 | 36.35 | 2 | 166.1 | 5.4 | 42.3 | 7.6 |
| 1 −2 2 | 2.4520 | 36.62 | 2 | 154.9 | 4.6 | 33.0 | 4.6 |
| 1 2 5 | 2.4317 | 36.94 | 2 | 54.4 | 0.6 | 65.3 | 17.6 |
| 2 2 1 | 2.4242 | 37.05 | 2 | 78.1 | 1.1 | 57.4 | 13.5 |
| −1 1 4 | 2.4190 | 37.14 | 2 | 73.1 | 1.0 | 59.9 | 14.7 |
| 2 0 1 | 2.4103 | 37.28 | 2 | 39.7 | 0.3 | 60.7 | 14.9 |
| 1 1 −4 | 2.4076 | 37.32 | 2 | 41.9 | 0.3 | 60.8 | 15.0 |
| 1 0 5 | 2.4063 | 37.34 | 2 | 76.4 | 1.1 | 59.5 | 14.3 |
| 0 1 −5 | 2.3282 | 38.64 | 2 | 90.5 | 1.4 | 29.3 | 3.3 |
| 0 2 −4 | 2.2984 | 39.16 | 2 | 109.8 | 2.0 | 23.4 | 2.0 |
| 2 0 3 | 2.2165 | 40.67 | 2 | 74.7 | 0.9 | 30.0 | 3.1 |
| 0 1 6 | 2.1894 | 41.20 | 2 | 270.0 | 10.8 | 54.4 | 10.0 |
| 2 1 4 | 2.1870 | 41.25 | 2 | 264.9 | 10.4 | 48.3 | 7.9 |
| 2 1 −2 | 2.1849 | 41.29 | 2 | 269.0 | 10.7 | 58.6 | 11.6 |
| 2 3 1 | 2.1491 | 42.01 | 2 | 156.0 | 3.5 | 53.3 | 9.3 |
| −1 2 4 | 2.1447 | 42.10 | 2 | 170.1 | 4.1 | 56.5 | 10.4 |
| 2 −1 1 | 2.1299 | 42.41 | 2 | 117.4 | 1.9 | 14.6 | 0.7 |
| 1 −1 5 | 2.1232 | 42.55 | 2 | 152.2 | 3.2 | 49.6 | 7.9 |
| 1 2 6 | 2.1163 | 42.69 | 2 | 114.1 | 1.8 | 15.0 | 0.7 |
| 1 4 2 | 2.1135 | 42.75 | 2 | 359.7 | 17.7 | 95.3 | 28.9 |
| −1 3 1 | 2.0970 | 43.10 | 2 | 358.5 | 17.2 | 95.1 | 28.3 |
| 0 3 −3 | 2.0849 | 43.36 | 2 | 353.0 | 16.5 | 95.9 | 28.5 |
| 0 2 6 | 2.0709 | 43.67 | 2 | 331.3 | 14.3 | 39.0 | 4.6 |
| 2 −1 2 | 2.0674 | 43.75 | 2 | 107.4 | 1.5 | 29.8 | 2.7 |
| 2 2 −2 | 2.0600 | 43.92 | 2 | 367.3 | 17.3 | 49.7 | 7.5 |
| 2 0 4 | 2.0531 | 44.07 | 2 | 330.9 | 14.0 | 34.8 | 3.6 |
| 2 3 4 | 2.0103 | 45.06 | 2 | 397.7 | 19.2 | 69.1 | 13.8 |
| 0 2 −5 | 1.9968 | 45.38 | 2 | 64.9 | 0.5 | 31.3 | 2.8 |
| 2 1 −3 | 1.9941 | 45.45 | 2 | 55.7 | 0.4 | 25.8 | 1.9 |
| −2 1 2 | 1.9929 | 45.48 | 2 | 389.3 | 18.0 | 55.8 | 8.9 |
| 0 4 0 | 1.9904 | 45.54 | 2 | 13.8 | 0.0 | 26.6 | 2.0 |
| 0 1 −6 | 1.9835 | 45.70 | 2 | 376.6 | 16.7 | 58.1 | 9.5 |
| 0 4 3 | 1.9583 | 46.33 | 2 | 15.8 | 0.0 | 33.8 | 3.2 |
| −1 3 3 | 1.9581 | 46.33 | 2 | 123.2 | 1.7 | 19.5 | 1.1 |
| 1 4 −1 | 1.9469 | 46.61 | 2 | 19.1 | 0.0 | 34.5 | 3.3 |
| 1 −3 2 | 1.9347 | 46.93 | 2 | 6.8 | 0.0 | 36.2 | 3.5 |
| 0 3 6 | 1.8593 | 48.95 | 2 | 108.6 | 1.2 | 38.7 | 3.8 |
| 1 4 5 | 1.8515 | 49.17 | 2 | 420.7 | 17.6 | 96.3 | 23.2 |
| 2 3 −2 | 1.8462 | 49.32 | 2 | 99.9 | 1.0 | 40.5 | 4.1 |
| 0 0 7 | 1.8459 | 49.33 | 2 | 125.1 | 1.5 | 32.2 | 2.6 |
| 2 4 1 | 1.8430 | 49.41 | 2 | 391.0 | 15.1 | 38.7 | 3.7 |
| −1 3 4 | 1.8397 | 49.51 | 2 | 362.9 | 12.9 | 31.9 | 2.5 |
| 2 −1 4 | 1.8352 | 49.64 | 2 | 76.0 | 0.6 | 30.5 | 2.3 |
| 2 −2 1 | 1.8248 | 49.94 | 2 | 409.9 | 16.1 | 93.5 | 21.2 |
| 1 3 −4 | 1.8247 | 49.94 | 2 | 426.1 | 17.4 | 92.9 | 21.0 |
| 1 −2 5 | 1.8182 | 50.13 | 2 | 360.8 | 12.4 | 30.8 | 2.3 |
| 1 5 2 | 1.7053 | 53.71 | 2 | 223.4 | 4.1 | 35.4 | 2.7 |
| −1 4 1 | 1.6942 | 54.09 | 2 | 220.0 | 3.9 | 41.4 | 3.7 |
| 0 4 −3 | 1.6858 | 54.38 | 2 | 226.2 | 4.1 | 40.3 | 3.4 |
| 2 2 7 | 1.6607 | 55.27 | 2 | 182.2 | 2.5 | 8.2 | 0.1 |
| 3 2 3 | 1.6591 | 55.33 | 2 | 215.5 | 3.5 | 34.7 | 2.5 |
| 1 1 8 | 1.6553 | 55.47 | 2 | 194.4 | 2.9 | 27.2 | 1.5 |
| 3 1 0 | 1.6551 | 55.47 | 2 | 216.6 | 3.6 | 11.8 | 0.3 |
| 2 0 −5 | 1.6543 | 55.50 | 2 | 230.8 | 4.0 | 36.5 | 2.7 |
| 1 0 −7 | 1.6530 | 55.55 | 2 | 175.6 | 2.3 | 4.7 | 0.0 |
| 1 2 8 | 1.6495 | 55.68 | 2 | 48.4 | 0.2 | 29.4 | 1.8 |
| 3 2 0 | 1.6456 | 55.82 | 2 | 82.8 | 0.5 | 58.5 | 6.9 |
| −1 1 7 | 1.6450 | 55.84 | 2 | 98.4 | 0.7 | 65.5 | 8.7 |
| 3 1 3 | 1.6430 | 55.92 | 2 | 5.7 | 0.0 | 36.8 | 2.7 |
| 2 1 7 | 1.6427 | 55.93 | 2 | 87.1 | 0.6 | 58.8 | 7.0 |
| 0 4 6 | 1.6288 | 56.45 | 2 | 270.4 | 5.3 | 44.0 | 3.9 |
| 2 4 −2 | 1.6165 | 56.92 | 2 | 269.1 | 5.2 | 34.6 | 2.4 |
| 2 3 7 | 1.6092 | 57.20 | 2 | 313.5 | 6.9 | 77.1 | 11.6 |
| 3 1 −1 | 1.6070 | 57.28 | 2 | 27.3 | 0.1 | 30.2 | 1.8 |
| 3 3 3 | 1.6061 | 57.32 | 2 | 280.7 | 5.5 | 5.4 | 0.1 |
| 2 −2 4 | 1.6050 | 57.36 | 2 | 267.9 | 5.0 | 49.9 | 4.8 |
| −2 1 5 | 1.5994 | 57.58 | 2 | 267.6 | 5.0 | 10.2 | 0.2 |
| 0 5 3 | 1.5985 | 57.62 | 2 | 345.3 | 8.3 | 34.6 | 2.3 |
| 3 0 0 | 1.5964 | 57.70 | 2 | 320.3 | 7.1 | 80.0 | 12.3 |
| 1 0 8 | 1.5933 | 57.82 | 2 | 263.7 | 4.8 | 5.0 | 0.0 |
| 1 1 −7 | 1.5933 | 57.82 | 2 | 329.1 | 7.5 | 81.0 | 12.6 |
| 0 5 0 | 1.5924 | 57.86 | 2 | 230.3 | 3.6 | 106.5 | 21.7 |
| 1 5 −1 | 1.5907 | 57.93 | 2 | 354.4 | 8.6 | 32.4 | 2.0 |
| 1 −4 2 | 1.5820 | 58.28 | 2 | 339.1 | 7.8 | 32.7 | 2.0 |
| 1 5 5 | 1.5804 | 58.34 | 2 | 27.4 | 0.1 | 41.5 | 3.3 |
| 1 3 8 | 1.5778 | 58.45 | 2 | 343.1 | 7.9 | 78.7 | 11.7 |
| 2 5 1 | 1.5736 | 58.62 | 2 | 61.5 | 0.3 | 45.4 | 3.9 |
| −1 2 7 | 1.5720 | 58.68 | 2 | 334.2 | 7.4 | 55.9 | 5.9 |
| 3 3 0 | 1.5713 | 58.71 | 2 | 344.7 | 7.9 | 54.5 | 5.6 |
| −1 4 4 | 1.5712 | 58.72 | 2 | 67.3 | 0.3 | 49.6 | 4.6 |
| 2 2 −5 | 1.5637 | 59.02 | 2 | 351.6 | 8.1 | 76.3 | 10.8 |
| 3 0 3 | 1.5633 | 59.04 | 2 | 345.9 | 7.9 | 75.5 | 10.6 |
| 2 0 7 | 1.5615 | 59.12 | 2 | 325.2 | 6.9 | 64.7 | 7.8 |
| 1 4 −4 | 1.5587 | 59.23 | 2 | 14.9 | 0.0 | 32.2 | 1.9 |
| 2 −3 1 | 1.5585 | 59.24 | 2 | 10.9 | 0.0 | 36.2 | 2.4 |
| 2 5 4 | 1.5579 | 59.26 | 2 | 18.2 | 0.0 | 31.7 | 1.9 |
| 1 −3 5 | 1.5528 | 59.48 | 2 | 45.9 | 0.1 | 38.1 | 2.7 |
| 2 4 7 | 1.5053 | 61.56 | 2 | 52.7 | 0.2 | 34.5 | 2.1 |
| 3 4 3 | 1.5014 | 61.73 | 2 | 83.3 | 0.4 | 42.7 | 3.2 |
| −2 2 5 | 1.4940 | 62.07 | 2 | 84.4 | 0.4 | 35.4 | 2.2 |
| 1 2 −7 | 1.4850 | 62.49 | 2 | 63.5 | 0.2 | 38.0 | 2.5 |
| 3 2 6 | 1.4663 | 63.38 | 2 | 375.1 | 7.9 | 122.1 | 25.0 |
| 0 1 9 | 1.4637 | 63.51 | 2 | 369.6 | 7.6 | 122.6 | 25.1 |
| 3 1 −3 | 1.4626 | 63.56 | 2 | 389.0 | 8.4 | 117.7 | 23.1 |
| −1 3 7 | 1.4566 | 63.85 | 2 | 117.2 | 0.8 | 60.2 | 6.0 |
| 3 4 0 | 1.4550 | 63.93 | 2 | 142.8 | 1.1 | 57.0 | 5.4 |
| 0 4 −5 | 1.4463 | 64.36 | 2 | 17.6 | 0.0 | 34.9 | 2.0 |
| 0 2 9 | 1.4435 | 64.50 | 2 | 41.0 | 0.1 | 32.2 | 1.7 |
| 2 −1 7 | 1.4416 | 64.60 | 2 | 131.1 | 0.9 | 59.8 | 5.8 |
| 1 6 2 | 1.4207 | 65.67 | 2 | 55.1 | 0.2 | 43.9 | 3.1 |
| 0 5 6 | 1.4197 | 65.72 | 2 | 189.3 | 1.9 | 46.6 | 3.5 |
| −1 5 1 | 1.4128 | 66.08 | 2 | 40.1 | 0.1 | 39.1 | 2.4 |
| 2 5 −2 | 1.4093 | 66.27 | 2 | 217.2 | 2.4 | 49.9 | 3.9 |
| −1 5 2 | 1.4085 | 66.31 | 2 | 23.9 | 0.0 | 33.5 | 1.8 |
| 0 5 −3 | 1.4069 | 66.39 | 2 | 48.5 | 0.1 | 45.6 | 3.3 |
| 2 −3 4 | 1.3989 | 66.82 | 2 | 195.9 | 1.9 | 44.0 | 3.0 |
| 3 4 6 | 1.3833 | 67.68 | 2 | 57.9 | 0.2 | 40.5 | 2.5 |
| 0 3 9 | 1.3806 | 67.83 | 2 | 61.3 | 0.2 | 33.5 | 1.7 |
| 2 5 7 | 1.3763 | 68.07 | 2 | 237.7 | 2.7 | 43.2 | 2.8 |
| −3 1 3 | 1.3724 | 68.29 | 2 | 86.3 | 0.4 | 33.5 | 1.7 |
| 3 5 3 | 1.3722 | 68.30 | 2 | 266.4 | 3.4 | 77.4 | 9.0 |
| 0 1 −9 | 1.3671 | 68.59 | 2 | 46.8 | 0.1 | 43.7 | 2.9 |
| −2 3 5 | 1.3651 | 68.71 | 2 | 258.2 | 3.2 | 66.5 | 6.6 |
| 2 6 4 | 1.3588 | 69.07 | 2 | 330.1 | 5.1 | 59.1 | 5.2 |
| 3 −2 0 | 1.3587 | 69.08 | 2 | 243.6 | 2.8 | 41.6 | 2.6 |
| 1 3 −7 | 1.3551 | 69.28 | 2 | 231.7 | 2.5 | 45.7 | 3.1 |
| 1 −2 8 | 1.3527 | 69.42 | 2 | 235.1 | 2.6 | 66.6 | 6.5 |
| −2 4 2 | 1.3461 | 69.81 | 2 | 311.8 | 4.4 | 57.4 | 4.8 |

### Limits

As a test, six supercells were drawn from the harmonic phonons' own distribution of displacements, with zero-point motion. This is the rms force that the harmonic constants miss in them, as a share of the whole, at the first of 100, 300 and 600 K where it passes 40%. The test's supercell is smaller than the phonons', and has harmonic constants of its own. A large share need not shift an element's mean frequency much.

| T (K) | All atoms of ordering F2-6 | B | O | Sn | Pb |
| --- | --- | --- | --- | --- | --- |
| 300 | 36% | 27% | 41% | 34% | 33% |
| 600 | 57% | 39% | 65% | 51% | 48% |

| T (K) | All atoms of ordering F2-1 | B | O | Sn | Pb |
| --- | --- | --- | --- | --- | --- |
| 300 | 35% | 27% | 41% | 32% | 32% |
| 600 | 49% | 33% | 57% | 41% | 49% |

| T (K) | All atoms of ordering F2-13 | B | O | Sn | Pb |
| --- | --- | --- | --- | --- | --- |
| 300 | 35% | 27% | 40% | 30% | 32% |
| 600 | 53% | 37% | 61% | 43% | 47% |

Texture, absorption, anomalous scattering and diffuse scattering are left out. Each ordering is periodic, so lines that come only from its order would be weaker, broader or absent in a disordered sample. Neutrons are strongly absorbed by natural B, and that absorption is left out. With the force constants interpolated between the supercell's own wave vectors, ordering F2-6 has imaginary modes down to 0.66i THz, which are left out of any sum that meets them. At q = (−1/18, 1/6, 1/9) in the conventional cell's reciprocal axes, interpolation gives 0.66i THz, and a supercell that holds that wave vector gives 0.33 THz. So that mode is an artefact of the interpolation. False softness tends to overstate the atoms' thermal motion, and makes other values that hang on the lowest modes less sure. With the force constants interpolated between the supercell's own wave vectors, ordering F2-1 has imaginary modes down to 0.50i THz, which are left out of any sum that meets them. At q = (−1/18, 1/18, 1/9) in the conventional cell's reciprocal axes, interpolation gives 0.50i THz, and a supercell that holds that wave vector gives 0.24 THz. So that mode is an artefact of the interpolation. False softness tends to overstate the atoms' thermal motion, and makes other values that hang on the lowest modes less sure. With the force constants interpolated between the supercell's own wave vectors, ordering F2-13 has imaginary modes down to 0.34i THz, which are left out of any sum that meets them. At q = (1/20, 0, −1/10) in the conventional cell's reciprocal axes, interpolation gives 0.34i THz, and a supercell that holds that wave vector gives 0.20 THz. So that mode is an artefact of the interpolation. False softness tends to overstate the atoms' thermal motion, and makes other values that hang on the lowest modes less sure. In ordering F2-6 57% of the rms force at 600 K isn't harmonic, so its values at that temperature and above are rough. For O in ordering F2-6 41% of the rms force isn't harmonic at 300 K, so that element's motion is rough from there. In ordering F2-1 49% of the rms force at 600 K isn't harmonic, so its values at that temperature and above are rough. For O in ordering F2-1 41% of the rms force isn't harmonic at 300 K, so that element's motion is rough from there. In ordering F2-13 53% of the rms force at 600 K isn't harmonic, so its values at that temperature and above are rough. For O in ordering F2-13 40% of the rms force isn't harmonic at 300 K, so that element's motion is rough from there. No separate long-range electric term is added to the phonons, so the splitting of longitudinal from transverse optical modes is missing at Γ and rough near it.

## Optical properties of Sn4B6Pb5O18 in polymorph F2

Values are weighted means over 3 orderings of this polymorph, ordering F2-6 (P1) (44%), ordering F2-1 (P1) (29%) and ordering F2-13 (P1) (26%), which together stand for 100% of its weight at 300 K. Each one's share includes the orderings that it stands for, which have no DFT of their own.

### Ordering F2-6 (P1)

#### Set-up

The cell has 33 atoms, and these vectors in Å, which fix the axes x, y and z and all fractional coordinates: a₁ = (5.0571, 0.0206, 0.0017); a₂ = (2.3790, 8.1023, 0.0308); a₃ = (2.4233, 2.2887, 12.8906). The ground state is that of r²SCAN+rVV10 in VASP, at 600 eV on a 4×2×2 mesh, with 262 valence electrons.

```
       N       E                     dE             d eps       ncg     rms          rms(c)
DAV:   1    -0.586434938189E+03   -0.58643E+03   -0.68761E+00  6936   0.315E+01    0.235E+00
DAV:   2    -0.586487176582E+03   -0.52238E-01   -0.78009E-01  7728   0.808E+00    0.128E+00
DAV:   3    -0.586503716496E+03   -0.16540E-01   -0.15127E-01  7728   0.512E+00    0.453E-01
DAV:   4    -0.586508454180E+03   -0.47377E-02   -0.32970E-02  7728   0.168E+00    0.349E-01
DAV:   5    -0.586509085980E+03   -0.63180E-03   -0.63198E-03  7728   0.767E-01    0.218E-01
DAV:   6    -0.586508821117E+03    0.26486E-03   -0.33753E-03  7424   0.739E-01    0.465E-02
DAV:   7    -0.586508841500E+03   -0.20382E-04   -0.66092E-04  6968   0.288E-01    0.212E-02
DAV:   8    -0.586508757738E+03    0.83761E-04   -0.20001E-04  5216   0.121E-01    0.138E-02
DAV:   9    -0.586508740960E+03    0.16779E-04   -0.55020E-05  4104   0.807E-02    0.282E-03
DAV:  10    -0.586508725571E+03    0.15389E-04   -0.19080E-05  3648   0.610E-02    0.148E-03
DAV:  11    -0.586508726350E+03   -0.77912E-06   -0.62926E-06  3128   0.485E-02
   1 F= -.58650873E+03 E0= -.58650873E+03  d E =-.783030E-33
```

Its density was then held while many empty bands were found on other meshes. ε₂ is the sum of the squared dipoles of all the vertical transitions at each energy, broadened by Gaussians of 0.1 eV, since tetrahedra need too much memory in so large a cell. This treats electrons and holes as independent, so it has no excitons, no local fields and no transitions that need a phonon. These are the optical run's main settings.

```
ENCUT = 600
NBANDS = 288
ISMEAR = 0
SIGMA = 0.1
METAGGA = R2SCAN
LUSE_VDW = True
BPARAM = 11.95
CPARAM = 0.0093
ICHARG = 11
LOPTICS = True
OMEGAMAX = 120
NEDOS = 12001
CSHIFT = 1e-06
```

#### Convergence

Both meshes are moved off Γ by half a step, along each axis that has more than one point. A point that lies right on a light band's edge gives that edge too much weight. Here the edge isn't at Γ, so the mesh whose least direct gap is nearer the true one may overshoot, and the other fall short.

On the 5×3×2 mesh VASP's real part begins with the static tensor:

```
  frequency dependent      REAL DIELECTRIC FUNCTION (independent particle, no local field effects) density-density
     E(ev)        X           Y           Z
    0.000000    4.576836    3.908769    4.582338
```

On the 7×4×3 mesh VASP's real part begins with the static tensor:

```
  frequency dependent      REAL DIELECTRIC FUNCTION (independent particle, no local field effects) density-density
     E(ev)        X           Y           Z
    0.000000    4.575864    3.908716    4.581264
```

| Mesh | Distinct points | Bands | Complete to (eV) | Least direct gap (eV) | ε₁(0) along x | Along y | Along z | Mean |
| --- | --- | --- | --- | --- | --- | --- | --- | --- |
| 5×3×2 | 15 | 288 | 23.87 | 2.645 | 4.576 | 3.908 | 4.582 | 4.355 |
| 7×4×3 | 42 | 288 | 23.88 | 2.556 | 4.575 | 3.908 | 4.581 | 4.355 |

A run is complete up to its top band's lowest level, measured from the valence top. VASP rounds the number of bands up to suit its processors, so two meshes can have unlike numbers. The finer mesh is the one used from here on. As a check, the static limit was also summed directly from the dipoles at the mesh's points, as ε = 1 + (8π e²/V) Σ w r²/ΔE, where r² is the squared dipole as a mean over x, y and z, with e² = 14.400 eV Å, V = 527.17 Å³ and w each point's weight with its spins. That gives 4.355, against 4.355 from VASP. Up to 21 eV, where both runs are complete, this sum is 4.205 on the coarser mesh and 4.204 on the finer. The table shows how this sum and the oscillator strengths build up with the transitions' energy.

| Up to (eV) | ε₁(0) so far | Electrons' worth of strength |
| --- | --- | --- |
| 3 | 1.016 | 0.05 |
| 4 | 1.527 | 2.55 |
| 5 | 1.978 | 6.05 |
| 6 | 2.496 | 12.04 |
| 7 | 2.851 | 17.77 |
| 8 | 3.173 | 24.69 |
| 9 | 3.405 | 31.06 |
| 10 | 3.576 | 36.93 |
| 12 | 3.766 | 45.63 |
| 14 | 3.919 | 55.52 |
| 16 | 4.026 | 64.66 |
| 18 | 4.108 | 73.76 |
| 20 | 4.177 | 83.24 |
| 22 | 4.231 | 92.34 |
| 24 | 4.268 | 99.73 |
| 26 | 4.290 | 104.92 |
| 28 | 4.303 | 108.53 |
| 30 | 4.312 | 111.40 |
| all | 4.355 | 133.34 |

A complete set of bands would give about the cell's 262 electrons, so 129 are missing, all in transitions above 23.88 eV. One electron's strength at the energy ΔE adds (4π e² ħ²/mV)/ΔE² = 2.62 eV²/ΔE² to the static permittivity. So the permittivity here is too low, by at most 129 × 2.62/23.88² = 0.59, and by less as far as those transitions lie higher.

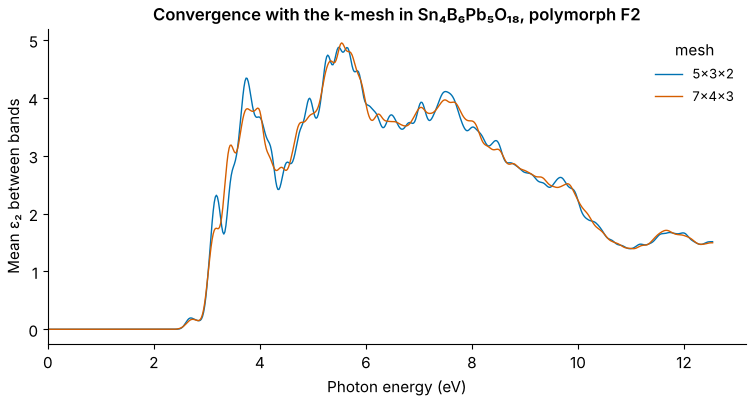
Ordering F2-6 (P1). The mean ε₂ of transitions between bands on each k-mesh, as calculated, with no shift and no further smoothing.

#### The gap

The band edges were sought on the finer mesh and in a further run at the held density, at Γ and at the band edges' own points. These are VASP's levels in eV round the gap, where the edges and the least direct gap lie.

```
 k-point    15 :       0.0714   -0.3750    0.1667
  band No.  band energies     occupation
    130       1.7275      2.00000
    131       2.3645      2.00000
    132       5.2506      0.00000
    133       5.5972      0.00000
 k-point    40 :      -0.3571    0.3750    0.5000
  band No.  band energies     occupation
    130       1.4869      2.00000
    131       1.7247      2.00000
    132       4.4406      0.00000
    133       5.3513      0.00000
 k-point     1 :      -0.2143    0.3750    0.5000
  band No.  band energies     occupation
    130       1.7899      2.00000
    131       2.0905      2.00000
    132       4.6461      0.00000
    133       5.5635      0.00000
```

So r²SCAN+rVV10 has the valence top at (0.071, -0.375, 0.167) and the conduction bottom at (-0.357, 0.375, 0.5), and its gap is 4.4406 − 2.3645 = 2.076 eV. The least direct gap is 2.556 eV, at (-0.214, 0.375, 0.5).

A semilocal functional tends to make gaps too narrow, so the levels were calculated again in the hybrid HSE06. A gap needs fewer k-points than a spectrum does. It was run at 500 eV on a 4×2×2 mesh, with the band edges' own points added at no weight where the mesh lacks them. r²SCAN was run first with the same settings and no rVV10, to give the starting orbitals and a gap to compare with.

```
 k-point     4 :       0.0000    0.5000    0.0000
  band No.  band energies     occupation
    130       1.7138      2.00000
    131       2.4347      2.00000
    132       5.4357      0.00000
    133       5.6247      0.00000
 k-point    14 :      -0.4000    0.3333    0.5000
  band No.  band energies     occupation
    130       1.4605      2.00000
    131       1.6535      2.00000
    132       4.5616      0.00000
    133       5.2857      0.00000
 k-point    11 :       0.2500    0.5000    0.5000
  band No.  band energies     occupation
    130       1.7502      2.00000
    131       1.9902      2.00000
    132       4.6012      0.00000
    133       5.5187      0.00000
```

Its gap is 4.5616 − 2.4347 = 2.127 eV, and its least direct gap among these few points 2.611 eV. The hybrid then took these settings and cycles.

```
ENCUT = 500
NBANDS = 144
GGA = PE
LHFCALC = True
HFSCREEN = 0.20787
PRECFOCK = Fast
```

```
       N       E                     dE             d eps       ncg     rms          rms(c)
DAV:   1    -0.271267074489E+03   -0.27127E+03   -0.14684E+01  6720   0.437E+01    0.302E+00
DAV:   2    -0.271343996692E+03   -0.76922E-01   -0.21357E+00  8064   0.166E+01    0.247E+00
DAV:   3    -0.271232572487E+03    0.11142E+00   -0.21475E-01  7000   0.588E+00    0.162E+00
DAV:   4    -0.271191770313E+03    0.40802E-01   -0.94106E-02  6672   0.370E+00    0.106E+00
DAV:   5    -0.271178616372E+03    0.13154E-01   -0.47738E-02  6680   0.203E+00    0.704E-01
DAV:   6    -0.271173330043E+03    0.52863E-02   -0.10504E-02  4488   0.131E+00    0.478E-01
DAV:   7    -0.271171379912E+03    0.19501E-02   -0.62966E-03  4624   0.787E-01    0.331E-01
DAV:   8    -0.271170662247E+03    0.71766E-03   -0.24388E-03  3552   0.592E-01    0.234E-01
DAV:   9    -0.271170326479E+03    0.33577E-03   -0.84434E-04  2584   0.475E-01    0.170E-01
DAV:  10    -0.271170186602E+03    0.13988E-03   -0.66296E-04  2352   0.463E-01
   1 F= -.27117019E+03 E0= -.27117019E+03  d E =-.244134E-44
```

These are its levels at every point that was run.

```
 k-point     1 :       0.0000    0.0000    0.0000
  band No.  band energies     occupation
    130       1.0491      2.00000
    131       1.6032      2.00000
    132       5.6234      0.00000
    133       5.6991      0.00000
 k-point     2 :       0.2500    0.0000    0.0000
  band No.  band energies     occupation
    130       1.1707      2.00000
    131       1.5705      2.00000
    132       4.9608      0.00000
    133       5.3323      0.00000
 k-point     3 :       0.5000    0.0000    0.0000
  band No.  band energies     occupation
    130       1.0367      2.00000
    131       1.0672      2.00000
    132       4.9736      0.00000
    133       5.0926      0.00000
 k-point     4 :       0.0000    0.5000    0.0000
  band No.  band energies     occupation
    130       1.3017      2.00000
    131       2.0874      2.00000
    132       5.6118      0.00000
    133       5.8076      0.00000
 k-point     5 :       0.2500    0.5000    0.0000
  band No.  band energies     occupation
    130       1.2196      2.00000
    131       1.6757      2.00000
    132       5.0580      0.00000
    133       5.1831      0.00000
 k-point     6 :       0.5000    0.5000    0.0000
  band No.  band energies     occupation
    130       0.9696      2.00000
    131       1.0734      2.00000
    132       5.1189      0.00000
    133       5.2345      0.00000
 k-point     7 :       0.0000    0.0000    0.5000
  band No.  band energies     occupation
    130       1.2401      2.00000
    131       1.6657      2.00000
    132       5.5759      0.00000
    133       5.8500      0.00000
 k-point     8 :       0.2500    0.0000    0.5000
  band No.  band energies     occupation
    130       1.1587      2.00000
    131       1.5801      2.00000
    132       4.7989      0.00000
    133       5.6239      0.00000
 k-point     9 :       0.5000    0.0000    0.5000
  band No.  band energies     occupation
    130       1.0565      2.00000
    131       1.2224      2.00000
    132       4.9426      0.00000
    133       5.0855      0.00000
 k-point    10 :       0.0000    0.5000    0.5000
  band No.  band energies     occupation
    130       1.6526      2.00000
    131       1.9804      2.00000
    132       5.6817      0.00000
    133       5.8571      0.00000
 k-point    11 :       0.2500    0.5000    0.5000
  band No.  band energies     occupation
    130       1.3217      2.00000
    131       1.6130      2.00000
    132       4.7636      0.00000
    133       5.6979      0.00000
 k-point    12 :       0.5000    0.5000    0.5000
  band No.  band energies     occupation
    130       0.9581      2.00000
    131       1.0670      2.00000
    132       4.9371      0.00000
    133       5.1061      0.00000
 k-point    13 :       0.0000    0.3333    0.0000
  band No.  band energies     occupation
    130       1.2621      2.00000
    131       1.9905      2.00000
    132       5.6094      0.00000
    133       5.7856      0.00000
 k-point    14 :      -0.4000    0.3333    0.5000
  band No.  band energies     occupation
    130       1.0011      2.00000
    131       1.2378      2.00000
    132       4.7254      0.00000
    133       5.4610      0.00000
```

The valence top lies at (0, 0.5, 0) and the conduction bottom at (-0.4, 0.333, 0.5), so the gap is 4.7254 − 2.0874 = 2.638 eV. Among these points the least direct gap is 3.151 eV, at (0.25, 0.5, 0.5). At the same settings the hybrid thus changes the gap by +0.511 eV. Those settings, with no rVV10, a lower cutoff and fewer points, take the gap from r²SCAN+rVV10's 2.076 to 2.127 eV, which no error bar here covers. Against the gap of the spectrum's own bands, HSE06's lies 2.6380 − 2.0761 = 0.5619 eV higher. Moving all their empty levels up by that puts their least direct gap at 2.556 + 0.562 = 3.12 eV.

For an error bar both were run again on a 3×2×1 mesh. First r²SCAN, then HSE06:

```
 k-point     3 :       0.0000    0.5000    0.0000
  band No.  band energies     occupation
    130       1.7131      2.00000
    131       2.4339      2.00000
    132       5.4351      0.00000
    133       5.6239      0.00000
 k-point     6 :      -0.4000    0.3333    0.5000
  band No.  band energies     occupation
    130       1.4601      2.00000
    131       1.6524      2.00000
    132       4.5610      0.00000
    133       5.2851      0.00000
```

```
 k-point     3 :       0.0000    0.5000    0.0000
  band No.  band energies     occupation
    130       1.3018      2.00000
    131       2.0869      2.00000
    132       5.6112      0.00000
    133       5.8071      0.00000
 k-point     6 :      -0.4000    0.3333    0.5000
  band No.  band energies     occupation
    130       1.0014      2.00000
    131       1.2380      2.00000
    132       4.7237      0.00000
    133       5.4590      0.00000
```

Here the gaps are 4.5610 − 2.4339 = 2.127 eV and 4.7237 − 2.0869 = 2.637 eV, so the hybrid's change is +0.510 eV. HSE06's gaps on the two meshes differ by |2.6380 − 2.6368| = 0.0012 eV.

Heavy atoms' orbitals make up part of the band edges, so r²SCAN was also run with spinors and spin–orbit coupling, self-consistently on a 3×2×1 mesh with the band edges' own points added. Without the coupling it gave edges that are already printed above. These are the edges with it, where each level holds one electron.

```
 k-point     4 :       0.0000    0.5000    0.0000
  band No.  band energies     occupation
    259       1.6943      1.00000
    260       1.6943      1.00000
    261       2.4165      1.00000
    262       2.4165      1.00000
    263       5.2074      0.00000
    264       5.2074      0.00000
    265       5.4766      0.00000
    266       5.4766      0.00000
 k-point     8 :      -0.4000    0.3333    0.5000
  band No.  band energies     occupation
    259       1.4398      1.00000
    260       1.4487      1.00000
    261       1.6271      1.00000
    262       1.6441      1.00000
    263       4.3993      0.00000
    264       4.5812      0.00000
    265       5.0672      0.00000
    266       5.2933      0.00000
```

The gap goes from 4.5610 − 2.4339 = 2.127 eV to 4.3993 − 2.4165 = 1.983 eV, a change of -0.144 eV. Added to HSE06's gap, that gives 2.49 eV. The spectrum below leaves the coupling out.

#### Which transitions are allowed

A transition's oscillator strength along an axis is f = ΔE |r|² / (ħ²/2m), with r the dipole between its two states, read from VASP's file WAVEDER. It is added up over degenerate levels, for one spin. ħ²/2m is 3.810 eV Å². Here and below, physical constants are CODATA's. V1 is the highest filled band and C1 the lowest empty one. Here a transition counts as allowed if f reaches 0.05 along some axis, as forbidden if it stays under 0.001, and as weak in between. These are the lowest at the points of the further run, among those from at most the 11 highest filled bands to at most the 7 lowest empty ones, with r²SCAN+rVV10's own energies.

At (-0.214, 0.375, 0.5):

| ΔE (eV) | From | To | r² along x, y, z (Å²) | f along x | f along y | f along z | Kind |
| --- | --- | --- | --- | --- | --- | --- | --- |
| 2.556 | V1 (O p 51%, Sn s 17%, Sn p 14% and Pb s 11%) | C1 (Sn p 28%, Pb p 24% and O p 23%) | 0.0458, 0.0089, 0.0440 | 0.0307 | 0.0060 | 0.0295 | weak |
| 2.856 | V2 (O p 57% and Pb s 17%) | C1 (Sn p 28%, Pb p 24% and O p 23%) | 0.0265, 0.0030, 0.0001 | 0.0198 | 0.0022 | 0.0001 | weak |
| 3.309 | V3 (O p 61%, Sn p 12% and Sn s 11%) | C1 (Sn p 28%, Pb p 24% and O p 23%) | 0.8059, 0.0633, 0.3881 | 0.6999 | 0.0550 | 0.3370 | allowed |
| 3.473 | V1 (O p 51%, Sn s 17%, Sn p 14% and Pb s 11%) | C2 (Sn p 26%, Pb p 25% and O p 21%) | 0.0589, 0.0210, 0.1148 | 0.0537 | 0.0192 | 0.1046 | allowed |
| 3.528 | V1 (O p 51%, Sn s 17%, Sn p 14% and Pb s 11%) | C3 (Sn p 30%, Pb p 25% and O p 20%) | 0.2769, 0.0713, 0.4146 | 0.2565 | 0.0661 | 0.3840 | allowed |
| 3.570 | V4 (O p 65% and Pb s 22%) | C1 (Sn p 28%, Pb p 24% and O p 23%) | 0.1355, 0.0605, 0.0402 | 0.1269 | 0.0567 | 0.0377 | allowed |
| 3.706 | V5 (O p 64% and Pb s 12%) | C1 (Sn p 28%, Pb p 24% and O p 23%) | 0.1266, 0.0641, 0.1491 | 0.1232 | 0.0623 | 0.1450 | allowed |
| 3.774 | V2 (O p 57% and Pb s 17%) | C2 (Sn p 26%, Pb p 25% and O p 21%) | 0.5856, 0.0028, 0.0201 | 0.5801 | 0.0028 | 0.0199 | allowed |
| 3.829 | V2 (O p 57% and Pb s 17%) | C3 (Sn p 30%, Pb p 25% and O p 20%) | 0.0762, 0.0195, 0.0676 | 0.0766 | 0.0196 | 0.0679 | allowed |
| 3.840 | V1 (O p 51%, Sn s 17%, Sn p 14% and Pb s 11%) | C4 (Sn p 26%, O p 25% and Pb p 24%) | 0.5904, 0.0080, 0.1952 | 0.5951 | 0.0081 | 0.1968 | allowed |
| 3.855 | V6 (O p 72% and Pb s 10%) | C1 (Sn p 28%, Pb p 24% and O p 23%) | 0.1196, 0.0721, 0.1963 | 0.1210 | 0.0730 | 0.1986 | allowed |
| 3.955 | V7 (O p 72% and Pb s 11%) | C1 (Sn p 28%, Pb p 24% and O p 23%) | 0.0043, 0.0016, 0.0215 | 0.0044 | 0.0017 | 0.0223 | weak |

At (0, 0.333, 0):

| ΔE (eV) | From | To | r² along x, y, z (Å²) | f along x | f along y | f along z | Kind |
| --- | --- | --- | --- | --- | --- | --- | --- |
| 3.040 | V1 (O p 46%, Sn s 20%, Pb s 14% and Sn p 13%) | C1 (Pb p 32%, O p 23% and Sn p 17%) | 0.0076, 0.0026, 0.0286 | 0.0060 | 0.0021 | 0.0228 | weak |
| 3.215 | V1 (O p 46%, Sn s 20%, Pb s 14% and Sn p 13%) | C2 (Sn p 25%, O p 24% and Pb p 21%) | 0.0418, 0.0003, 0.0230 | 0.0353 | 0.0003 | 0.0194 | weak |
| 3.524 | V1 (O p 46%, Sn s 20%, Pb s 14% and Sn p 13%) | C3 (Pb p 29%, Sn p 26% and O p 22%) | 0.1878, 0.0029, 0.0554 | 0.1737 | 0.0027 | 0.0513 | allowed |
| 3.632 | V1 (O p 46%, Sn s 20%, Pb s 14% and Sn p 13%) | C4 (Sn p 35%, Pb p 22% and O p 21%) | 0.2055, 0.0049, 0.0407 | 0.1959 | 0.0047 | 0.0388 | allowed |
| 3.708 | V2 (O p 56%, Pb s 15% and Sn s 11%) | C1 (Pb p 32%, O p 23% and Sn p 17%) | 0.0414, 0.0510, 0.1762 | 0.0403 | 0.0496 | 0.1715 | allowed |
| 3.799 | V3 (O p 61% and Pb s 16%) | C1 (Pb p 32%, O p 23% and Sn p 17%) | 0.2838, 0.0364, 0.0412 | 0.2830 | 0.0363 | 0.0411 | allowed |
| 3.836 | V1 (O p 46%, Sn s 20%, Pb s 14% and Sn p 13%) | C5 (Pb p 39%, O p 19% and Sn p 17%) | 0.0870, 0.0011, 0.0478 | 0.0876 | 0.0011 | 0.0481 | allowed |
| 3.884 | V2 (O p 56%, Pb s 15% and Sn s 11%) | C2 (Sn p 25%, O p 24% and Pb p 21%) | 0.0968, 0.0096, 0.0842 | 0.0987 | 0.0098 | 0.0858 | allowed |
| 3.963 | V1 (O p 46%, Sn s 20%, Pb s 14% and Sn p 13%) | C6 (Pb p 32%, Sn p 31% and O p 16%) | 0.3257, 0.0245, 0.5914 | 0.3388 | 0.0255 | 0.6152 | allowed |
| 3.974 | V3 (O p 61% and Pb s 16%) | C2 (Sn p 25%, O p 24% and Pb p 21%) | 0.0464, 0.0522, 0.2368 | 0.0484 | 0.0544 | 0.2470 | allowed |
| 4.083 | V1 (O p 46%, Sn s 20%, Pb s 14% and Sn p 13%) | C7 (Sn p 33%, Pb p 24% and O p 19%) | 0.2854, 0.0131, 0.2355 | 0.3058 | 0.0140 | 0.2524 | allowed |
| 4.192 | V2 (O p 56%, Pb s 15% and Sn s 11%) | C3 (Pb p 29%, Sn p 26% and O p 22%) | 0.1752, 0.0097, 0.0925 | 0.1928 | 0.0106 | 0.1017 | allowed |

At (-0.4, 0.333, 0.5):

| ΔE (eV) | From | To | r² along x, y, z (Å²) | f along x | f along y | f along z | Kind |
| --- | --- | --- | --- | --- | --- | --- | --- |
| 2.844 | V1 (O p 56%, Sn p 14% and Sn s 13%) | C1 (Sn p 27%, Pb p 26% and O p 22%) | 0.0168, 0.0207, 0.1905 | 0.0125 | 0.0154 | 0.1422 | allowed |
| 3.036 | V2 (O p 62% and Pb s 15%) | C1 (Sn p 27%, Pb p 26% and O p 22%) | 0.1722, 0.0705, 0.6919 | 0.1372 | 0.0562 | 0.5513 | allowed |
| 3.112 | V3 (O p 58%, Sn p 13% and Sn s 12%) | C1 (Sn p 27%, Pb p 26% and O p 22%) | 0.1241, 0.0424, 0.1747 | 0.1013 | 0.0346 | 0.1427 | allowed |
| 3.361 | V4 (O p 66% and Pb s 18%) | C1 (Sn p 27%, Pb p 26% and O p 22%) | 0.0489, 0.0028, 0.0392 | 0.0432 | 0.0025 | 0.0346 | weak |
| 3.428 | V5 (O p 63% and Pb s 17%) | C1 (Sn p 27%, Pb p 26% and O p 22%) | 0.1869, 0.0142, 0.1368 | 0.1681 | 0.0127 | 0.1231 | allowed |
| 3.528 | V6 (O p 64% and Pb s 15%) | C1 (Sn p 27%, Pb p 26% and O p 22%) | 0.0032, 0.0067, 0.0881 | 0.0029 | 0.0062 | 0.0816 | allowed |
| 3.576 | V1 (O p 56%, Sn p 14% and Sn s 13%) | C2 (Sn p 28%, O p 25% and Pb p 20%) | 0.0440, 0.0188, 0.8374 | 0.0413 | 0.0177 | 0.7861 | allowed |
| 3.641 | V7 (O p 72%) | C1 (Sn p 27%, Pb p 26% and O p 22%) | 0.2082, 0.0003, 0.0751 | 0.1989 | 0.0003 | 0.0717 | allowed |
| 3.769 | V2 (O p 62% and Pb s 15%) | C2 (Sn p 28%, O p 25% and Pb p 20%) | 0.0019, 0.0079, 0.0372 | 0.0019 | 0.0079 | 0.0368 | weak |
| 3.779 | V8 (O p 85%) | C1 (Sn p 27%, Pb p 26% and O p 22%) | 0.1206, 0.0061, 0.0001 | 0.1196 | 0.0061 | 0.0001 | allowed |
| 3.845 | V3 (O p 58%, Sn p 13% and Sn s 12%) | C2 (Sn p 28%, O p 25% and Pb p 20%) | 0.0384, 0.0199, 0.0112 | 0.0387 | 0.0201 | 0.0114 | weak |
| 3.871 | V1 (O p 56%, Sn p 14% and Sn s 13%) | C3 (O p 27%, Sn p 26% and Pb p 17%) | 0.0191, 0.0004, 0.0536 | 0.0194 | 0.0004 | 0.0545 | allowed |

At Γ:

| ΔE (eV) | From | To | r² along x, y, z (Å²) | f along x | f along y | f along z | Kind |
| --- | --- | --- | --- | --- | --- | --- | --- |
| 3.459 | V1 (O p 34%, Sn s 33% and Sn p 17%) | C1 (Pb p 29%, O p 25% and Sn p 17%) | 0.0045, 0.0272, 0.2624 | 0.0041 | 0.0247 | 0.2382 | allowed |
| 3.526 | V1 (O p 34%, Sn s 33% and Sn p 17%) | C2 (Pb p 24%, O p 23%, Sn p 21% and Sn s 10%) | 0.0102, 0.0020, 0.0896 | 0.0094 | 0.0019 | 0.0829 | allowed |
| 3.884 | V1 (O p 34%, Sn s 33% and Sn p 17%) | C3 (Pb p 33%, Sn p 24% and O p 21%) | 0.1690, 0.0072, 0.1250 | 0.1723 | 0.0073 | 0.1274 | allowed |
| 3.891 | V2 (O p 61% and Pb s 17%) | C1 (Pb p 29%, O p 25% and Sn p 17%) | 0.0684, 0.0053, 0.0061 | 0.0699 | 0.0054 | 0.0063 | allowed |
| 3.956 | V3 (O p 48%, Sn s 15%, Sn p 14% and Pb s 14%) | C1 (Pb p 29%, O p 25% and Sn p 17%) | 0.0374, 0.0487, 0.5449 | 0.0389 | 0.0506 | 0.5659 | allowed |
| 3.958 | V2 (O p 61% and Pb s 17%) | C2 (Pb p 24%, O p 23%, Sn p 21% and Sn s 10%) | 0.0010, 0.0008, 0.4806 | 0.0010 | 0.0009 | 0.4993 | allowed |
| 4.023 | V3 (O p 48%, Sn s 15%, Sn p 14% and Pb s 14%) | C2 (Pb p 24%, O p 23%, Sn p 21% and Sn s 10%) | 0.0011, 0.0165, 0.0080 | 0.0011 | 0.0175 | 0.0084 | weak |
| 4.069 | V1 (O p 34%, Sn s 33% and Sn p 17%) | C4 (Sn p 41%, O p 22% and Pb p 17%) | 0.2679, 0.0001, 0.0023 | 0.2862 | 0.0001 | 0.0024 | allowed |
| 4.088 | V4 (O p 66% and Pb s 20%) | C1 (Pb p 29%, O p 25% and Sn p 17%) | 0.0044, 0.0511, 0.0000 | 0.0048 | 0.0548 | 0.0000 | allowed |
| 4.155 | V4 (O p 66% and Pb s 20%) | C2 (Pb p 24%, O p 23%, Sn p 21% and Sn s 10%) | 0.0474, 0.1818, 0.0246 | 0.0517 | 0.1983 | 0.0268 | allowed |
| 4.195 | V5 (O p 65% and Pb s 19%) | C1 (Pb p 29%, O p 25% and Sn p 17%) | 0.0663, 0.0504, 0.0002 | 0.0730 | 0.0555 | 0.0003 | allowed |
| 4.261 | V5 (O p 65% and Pb s 19%) | C2 (Pb p 24%, O p 23%, Sn p 21% and Sn s 10%) | 0.0406, 0.0830, 0.2303 | 0.0454 | 0.0929 | 0.2576 | allowed |

The lowest transition, at (-0.214, 0.375, 0.5), goes from O p 51%, Sn s 17%, Sn p 14% and Pb s 11% to Sn p 28%, Pb p 24% and O p 23%. It is weak, with f = 0.031 along x. The lowest allowed one at the points listed lies 0.288 eV higher, at (-0.4, 0.333, 0.5).

#### The spectrum

These are rows of VASP's imaginary part, every 0.1 eV and then every 0.5, on the 7×4×3 mesh, from just under the gap, before any shift.

```
  frequency dependent IMAGINARY DIELECTRIC FUNCTION (independent particle, no local field effects) density-density
     E(ev)      X         Y         Z
    2.300000    0.000031    0.000004    0.000031
    2.400000    0.002258    0.000294    0.002240
    2.500000    0.027905    0.003238    0.029306
    2.600000    0.109424    0.009914    0.129794
    2.700000    0.200564    0.014597    0.276455
    2.800000    0.187570    0.012710    0.276404
    2.900000    0.263313    0.027109    0.352651
    3.000000    0.938645    0.106311    1.238517
    3.100000    1.921079    0.195261    2.490991
    3.200000    2.334822    0.248304    2.645213
    3.300000    2.864650    0.257228    3.078193
    3.400000    4.405953    0.377280    4.258114
    3.500000    4.839047    0.484821    4.051375
    3.600000    4.493956    0.540297    4.696510
    3.700000    5.590415    0.630642    4.951364
    3.800000    5.804684    0.771395    4.828162
    3.900000    5.322317    0.916867    5.138429
    4.000000    5.174674    0.895481    5.214498
    4.100000    4.209555    0.907843    4.487504
    4.200000    3.652931    1.051708    4.151071
    4.300000    3.432149    1.154528    3.655607
    4.400000    3.480492    1.468740    3.437384
    4.500000    3.092308    1.901166    3.236107
    4.600000    2.962131    2.829618    3.191538
    4.700000    3.318913    3.587444    3.406414
    4.800000    3.620596    3.869194    3.285706
    4.900000    3.457230    4.242218    3.286997
    5.000000    3.096149    4.530170    3.507247
    5.100000    2.984692    4.963761    3.533898
    5.200000    3.374880    5.979288    3.509082
    5.300000    3.665745    6.559942    3.654741
    5.400000    3.700683    6.344319    3.776009
    5.500000    3.833891    6.863987    3.864957
    5.600000    3.749199    6.999218    3.872656
    5.700000    3.933747    6.363123    4.117951
    5.800000    3.942939    5.433394    4.275362
    5.900000    3.895119    4.883303    4.131328
    6.000000    3.634186    4.225614    3.798916
    6.100000    3.430105    3.806818    3.633380
    6.200000    3.620211    3.805343    3.662591
    6.300000    3.608766    3.850346    3.579840
    6.400000    3.562627    3.773332    3.458763
    6.500000    3.693160    3.625407    3.425461
    6.600000    3.670156    3.685514    3.335936
    6.700000    3.553992    3.671290    3.340328
    6.800000    3.638569    3.595137    3.357431
    6.900000    3.747510    3.846027    3.440796
    7.000000    3.845652    4.062997    3.536310
    7.100000    3.876447    4.020082    3.458032
    7.200000    3.787177    4.016837    3.381591
    7.300000    3.594707    4.301458    3.402225
    7.400000    3.595373    4.616066    3.455441
    7.500000    3.595377    4.754490    3.579681
    7.600000    3.544087    4.673099    3.576203
    7.700000    3.689233    4.309059    3.720507
    7.800000    3.581964    3.954929    3.659587
    7.900000    3.560021    3.657152    3.617484
    8.000000    3.791423    3.369041    3.635739
    8.100000    3.749323    3.251583    3.468808
    8.200000    3.410274    2.988354    3.354996
    8.300000    3.307760    2.804695    3.374602
    8.400000    3.388990    2.554166    3.355423
    8.500000    3.432317    2.450272    3.449362
    8.600000    3.307601    2.285133    3.332717
    8.700000    3.237735    2.130539    3.186412
    8.800000    3.245486    2.158975    3.175879
    8.900000    3.081101    2.156441    3.125168
    9.000000    3.041698    2.128573    3.062909
    9.100000    2.933731    2.205998    2.957594
    9.200000    2.869353    2.219052    2.828139
    9.300000    2.852755    2.252912    2.786391
    9.400000    2.658031    2.287356    2.742905
    9.500000    2.482458    2.299352    2.665601
    9.600000    2.462754    2.309862    2.580079
    9.700000    2.488820    2.336977    2.604295
    9.800000    2.493604    2.377867    2.679317
    9.900000    2.433007    2.246543    2.580741
   10.000000    2.298052    2.030000    2.367362
   10.100000    2.184155    1.850665    2.212321
   10.200000    2.141936    1.691938    2.077157
   10.300000    2.013518    1.582240    1.870673
   10.400000    1.898152    1.526768    1.754714
   10.500000    1.796106    1.502553    1.626039
   10.600000    1.662867    1.437129    1.527037
   10.700000    1.550159    1.413831    1.533625
   10.800000    1.464651    1.426113    1.484175
   10.900000    1.391025    1.471799    1.364252
   11.000000    1.366148    1.516891    1.303461
   11.100000    1.361204    1.519270    1.336383
   11.200000    1.377779    1.538870    1.417293
   11.300000    1.399496    1.573448    1.409094
   11.400000    1.494729    1.660834    1.446174
   11.500000    1.589443    1.739377    1.557213
   11.600000    1.633633    1.836217    1.623656
   11.700000    1.651220    1.842519    1.623783
   11.800000    1.603547    1.817873    1.542168
   11.900000    1.577403    1.854072    1.473930
   12.000000    1.538135    1.847207    1.466836
   12.100000    1.479248    1.789825    1.482796
   12.200000    1.398602    1.753018    1.409847
   12.300000    1.342260    1.687005    1.385098
   12.400000    1.368922    1.626475    1.430042
   12.500000    1.389544    1.637353    1.462886
   13.000000    1.535662    1.724957    1.600044
   13.500000    1.560921    1.582503    1.580390
   14.000000    1.354420    1.797348    1.372545
   14.500000    1.212035    1.312402    1.229325
   15.000000    1.202153    1.222677    1.231734
   15.500000    1.242246    1.253573    1.236106
   16.000000    1.135313    1.036611    1.141470
   16.500000    1.165695    0.859979    1.102994
   17.000000    1.195241    0.743084    1.183482
   17.500000    1.406839    0.776745    1.282523
   18.000000    1.456400    0.761609    1.368596
   18.500000    1.291828    0.704286    1.271438
   19.000000    1.124141    0.672629    1.153466
   19.500000    1.138667    0.637644    1.119055
   20.000000    1.072893    0.660026    1.105115
   20.500000    0.956719    0.619118    0.969300
   21.000000    0.964259    0.671850    1.006390
   21.500000    1.054620    0.738364    1.069351
   22.000000    0.866714    0.708057    0.869294
   22.500000    0.773840    0.775831    0.760051
   23.000000    0.608526    0.589306    0.628528
   23.500000    0.599259    0.622894    0.607188
```

Every transition under 30 eV was moved up by the 0.562 eV that brings the gap to HSE06's, with its dipole kept, and ε₁ was found again. That takes the mean static permittivity from 4.35 to 4.08, with principal values from 3.68 to 4.33.

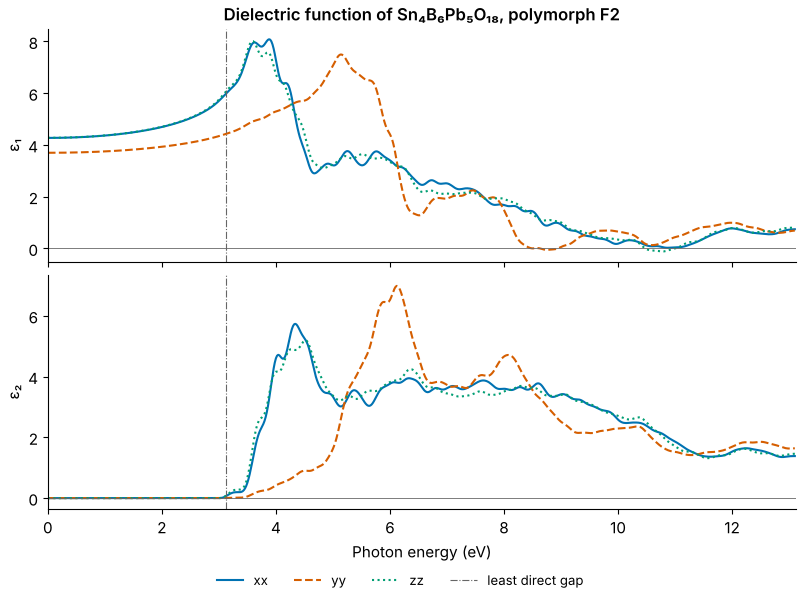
Ordering F2-6 (P1). The real (top) and imaginary (bottom) diagonal parts of the dielectric tensor from independent transitions in r²SCAN+rVV10, moved up by 0.56 eV to HSE06's gap, smoothed by 0.05 eV.

The table gives the tensor that results, in the axes above, each value as a mean over 0.02 eV. The complex index is n + ik = √ε, the absorption coefficient is α = 4πk/λ, and the reflectance face on is |(√ε − 1)/(√ε + 1)|². In the table n, k and α are those of the mean of the tensor's diagonal, and R is the mean over its three principal polarisations.

| Energy (eV) | ε₁ xx | ε₁ yy | ε₁ zz | ε₁ xy | ε₁ xz | ε₁ yz | ε₂ xx | ε₂ yy | ε₂ zz | ε₂ xy | ε₂ xz | ε₂ yz | n | k | α (1/µm) | R (%) |
| --- | --- | --- | --- | --- | --- | --- | --- | --- | --- | --- | --- | --- | --- | --- | --- | --- |
| 0.0 | 4.27 | 3.70 | 4.28 | 0.02 | -0.05 | 0.11 | 0.00 | 0.00 | 0.00 | 0.00 | 0.00 | 0.00 | 2.020 | 0.000 | 0.00 | 11.4 |
| 0.5 | 4.29 | 3.71 | 4.30 | 0.02 | -0.05 | 0.11 | 0.00 | 0.00 | 0.00 | 0.00 | 0.00 | 0.00 | 2.025 | 0.000 | 0.00 | 11.5 |
| 1.0 | 4.36 | 3.75 | 4.37 | 0.02 | -0.05 | 0.12 | 0.00 | 0.00 | 0.00 | 0.00 | 0.00 | 0.00 | 2.040 | 0.000 | 0.00 | 11.7 |
| 1.5 | 4.49 | 3.82 | 4.49 | 0.02 | -0.05 | 0.13 | 0.00 | 0.00 | 0.00 | 0.00 | 0.00 | 0.00 | 2.066 | 0.000 | 0.00 | 12.1 |
| 2.0 | 4.69 | 3.93 | 4.70 | 0.03 | -0.06 | 0.15 | 0.00 | 0.00 | 0.00 | 0.00 | 0.00 | 0.00 | 2.107 | 0.000 | 0.00 | 12.7 |
| 2.2 | 4.81 | 3.99 | 4.82 | 0.03 | -0.07 | 0.16 | 0.00 | 0.00 | 0.00 | 0.00 | 0.00 | 0.00 | 2.130 | 0.000 | 0.00 | 13.0 |
| 2.3 | 4.87 | 4.02 | 4.89 | 0.03 | -0.07 | 0.16 | 0.00 | 0.00 | 0.00 | 0.00 | 0.00 | 0.00 | 2.143 | 0.000 | 0.00 | 13.2 |
| 2.4 | 4.95 | 4.05 | 4.96 | 0.03 | -0.08 | 0.17 | 0.00 | 0.00 | 0.00 | 0.00 | 0.00 | 0.00 | 2.158 | 0.000 | 0.00 | 13.4 |
| 2.5 | 5.03 | 4.09 | 5.05 | 0.03 | -0.08 | 0.18 | 0.00 | 0.00 | 0.00 | 0.00 | 0.00 | 0.00 | 2.174 | 0.000 | 0.00 | 13.6 |
| 2.6 | 5.13 | 4.13 | 5.15 | 0.04 | -0.09 | 0.19 | 0.00 | 0.00 | 0.00 | 0.00 | 0.00 | 0.00 | 2.191 | 0.000 | 0.00 | 13.9 |
| 2.7 | 5.23 | 4.18 | 5.26 | 0.04 | -0.09 | 0.21 | 0.00 | 0.00 | 0.00 | 0.00 | 0.00 | 0.00 | 2.211 | 0.000 | 0.00 | 14.2 |
| 2.8 | 5.36 | 4.23 | 5.39 | 0.04 | -0.10 | 0.22 | 0.00 | 0.00 | 0.00 | 0.00 | 0.00 | 0.00 | 2.234 | 0.000 | 0.00 | 14.5 |
| 2.9 | 5.51 | 4.28 | 5.54 | 0.04 | -0.11 | 0.24 | 0.00 | 0.00 | 0.00 | 0.00 | 0.00 | 0.00 | 2.261 | 0.000 | 0.00 | 14.9 |
| 3.0 | 5.70 | 4.34 | 5.75 | 0.05 | -0.13 | 0.27 | 0.00 | 0.00 | 0.00 | 0.00 | 0.00 | 0.00 | 2.294 | 0.000 | 0.00 | 15.3 |
| 3.1 | 5.93 | 4.41 | 6.00 | 0.05 | -0.15 | 0.31 | 0.00 | 0.00 | 0.00 | 0.00 | 0.00 | 0.00 | 2.334 | 0.000 | 0.00 | 15.9 |
| 3.2 | 6.16 | 4.48 | 6.26 | 0.06 | -0.15 | 0.34 | 0.16 | 0.01 | 0.20 | 0.01 | -0.03 | 0.04 | 2.373 | 0.026 | 0.84 | 16.4 |
| 3.3 | 6.36 | 4.56 | 6.44 | 0.05 | -0.17 | 0.36 | 0.21 | 0.01 | 0.30 | 0.01 | 0.01 | 0.04 | 2.406 | 0.036 | 1.19 | 16.9 |
| 3.4 | 6.75 | 4.66 | 6.83 | 0.05 | -0.26 | 0.43 | 0.18 | 0.01 | 0.26 | 0.00 | -0.02 | 0.04 | 2.466 | 0.030 | 1.05 | 17.7 |
| 3.5 | 7.49 | 4.81 | 7.67 | 0.06 | -0.36 | 0.59 | 0.42 | 0.05 | 0.55 | -0.01 | -0.07 | 0.12 | 2.581 | 0.066 | 2.33 | 19.2 |
| 3.6 | 8.04 | 4.92 | 8.17 | 0.10 | -0.42 | 0.62 | 1.33 | 0.14 | 1.79 | -0.03 | -0.32 | 0.38 | 2.662 | 0.205 | 7.47 | 20.5 |
| 3.7 | 7.83 | 4.98 | 7.52 | 0.15 | -0.20 | 0.46 | 2.22 | 0.22 | 2.67 | 0.02 | -0.46 | 0.50 | 2.623 | 0.325 | 12.19 | 20.5 |
| 3.8 | 7.82 | 5.05 | 7.42 | 0.10 | -0.18 | 0.41 | 2.42 | 0.25 | 2.62 | 0.03 | -0.52 | 0.47 | 2.622 | 0.336 | 12.94 | 20.6 |
| 3.9 | 8.24 | 5.20 | 7.69 | 0.23 | 0.26 | 0.47 | 3.46 | 0.30 | 3.67 | -0.01 | -0.76 | 0.62 | 2.693 | 0.459 | 18.15 | 22.2 |
| 4.0 | 7.32 | 5.30 | 6.58 | 0.30 | 0.68 | 0.26 | 4.84 | 0.43 | 4.27 | 0.24 | -0.08 | 0.79 | 2.603 | 0.610 | 24.74 | 22.3 |
| 4.1 | 6.22 | 5.36 | 6.51 | 0.08 | 0.05 | 0.10 | 4.52 | 0.50 | 4.13 | 0.36 | 0.38 | 0.71 | 2.528 | 0.603 | 25.06 | 21.5 |
| 4.2 | 6.55 | 5.48 | 6.08 | -0.08 | -0.50 | 0.09 | 4.81 | 0.58 | 4.88 | 0.28 | -0.09 | 0.71 | 2.546 | 0.672 | 28.60 | 22.4 |
| 4.3 | 5.61 | 5.60 | 5.30 | -0.06 | -0.07 | 0.06 | 5.83 | 0.67 | 4.90 | 0.15 | -0.79 | 0.79 | 2.469 | 0.770 | 33.54 | 22.7 |
| 4.4 | 4.36 | 5.69 | 5.05 | -0.02 | 0.60 | -0.13 | 5.62 | 0.83 | 4.87 | 0.21 | -0.39 | 0.92 | 2.380 | 0.793 | 35.37 | 22.6 |
| 4.5 | 3.85 | 5.70 | 4.51 | -0.13 | 0.38 | -0.36 | 5.25 | 0.92 | 5.27 | 0.25 | -0.01 | 0.84 | 2.316 | 0.823 | 37.53 | 22.4 |
| 4.6 | 2.98 | 5.83 | 3.47 | -0.22 | 0.40 | -0.50 | 4.87 | 0.88 | 5.00 | 0.18 | 0.12 | 0.73 | 2.184 | 0.821 | 38.26 | 21.8 |
| 4.7 | 2.89 | 6.09 | 3.25 | -0.24 | 0.10 | -0.56 | 3.92 | 0.99 | 4.31 | 0.06 | 0.32 | 0.57 | 2.143 | 0.717 | 34.16 | 19.9 |
| 4.8 | 3.11 | 6.29 | 3.09 | -0.22 | -0.15 | -0.56 | 3.54 | 1.06 | 3.97 | 0.02 | 0.15 | 0.52 | 2.145 | 0.665 | 32.37 | 19.2 |
| 4.9 | 3.33 | 6.70 | 3.15 | -0.23 | -0.14 | -0.69 | 3.45 | 1.27 | 3.55 | -0.09 | -0.03 | 0.49 | 2.188 | 0.629 | 31.26 | 19.0 |
| 5.0 | 3.16 | 7.04 | 3.24 | -0.10 | -0.11 | -0.76 | 3.39 | 1.58 | 3.38 | -0.18 | -0.10 | 0.30 | 2.209 | 0.631 | 31.95 | 18.9 |
| 5.1 | 3.33 | 7.52 | 3.40 | 0.00 | -0.12 | -0.72 | 2.99 | 2.22 | 3.19 | -0.12 | -0.17 | 0.21 | 2.266 | 0.618 | 31.93 | 18.8 |
| 5.2 | 3.74 | 7.46 | 3.62 | 0.04 | -0.06 | -0.81 | 3.05 | 3.17 | 3.28 | -0.09 | -0.28 | 0.18 | 2.324 | 0.681 | 35.91 | 19.6 |
| 5.3 | 3.77 | 7.01 | 3.47 | 0.04 | 0.09 | -0.90 | 3.50 | 3.72 | 3.41 | -0.04 | -0.35 | -0.06 | 2.310 | 0.767 | 41.18 | 20.2 |
| 5.4 | 3.38 | 6.80 | 3.51 | 0.11 | 0.27 | -0.79 | 3.58 | 3.96 | 3.22 | -0.05 | -0.25 | -0.24 | 2.277 | 0.787 | 43.09 | 20.0 |
| 5.5 | 3.17 | 6.65 | 3.67 | 0.12 | 0.24 | -0.68 | 3.33 | 4.39 | 3.36 | 0.13 | -0.08 | -0.40 | 2.271 | 0.813 | 45.33 | 20.0 |
| 5.6 | 3.32 | 6.48 | 3.58 | -0.01 | 0.20 | -0.52 | 3.01 | 4.69 | 3.55 | 0.18 | -0.10 | -0.41 | 2.268 | 0.827 | 46.93 | 19.9 |
| 5.7 | 3.72 | 6.52 | 3.45 | -0.16 | 0.20 | -0.55 | 3.08 | 5.31 | 3.52 | 0.12 | -0.06 | -0.43 | 2.303 | 0.862 | 49.80 | 20.6 |
| 5.8 | 3.76 | 5.90 | 3.51 | -0.17 | 0.21 | -0.50 | 3.52 | 6.27 | 3.53 | -0.06 | -0.11 | -0.69 | 2.305 | 0.963 | 56.60 | 21.6 |
| 5.9 | 3.53 | 4.82 | 3.49 | 0.00 | 0.32 | -0.12 | 3.67 | 6.52 | 3.72 | -0.13 | -0.08 | -0.84 | 2.240 | 1.036 | 61.92 | 22.1 |
| 6.0 | 3.43 | 4.47 | 3.35 | 0.06 | 0.38 | 0.18 | 3.76 | 6.38 | 3.82 | -0.04 | 0.11 | -0.58 | 2.206 | 1.055 | 64.15 | 22.2 |
| 6.1 | 3.18 | 3.68 | 3.19 | 0.11 | 0.19 | 0.15 | 3.83 | 7.12 | 3.89 | 0.00 | 0.24 | -0.38 | 2.159 | 1.146 | 70.84 | 23.0 |
| 6.2 | 3.17 | 2.35 | 3.20 | 0.10 | 0.10 | 0.10 | 3.78 | 6.77 | 3.89 | 0.16 | 0.13 | -0.35 | 2.065 | 1.165 | 73.24 | 23.0 |
| 6.3 | 2.99 | 1.56 | 3.02 | -0.08 | 0.14 | 0.18 | 3.97 | 6.03 | 4.23 | 0.22 | 0.10 | -0.35 | 1.987 | 1.194 | 76.23 | 23.4 |
| 6.4 | 2.74 | 1.36 | 2.57 | -0.17 | 0.17 | 0.23 | 3.92 | 5.18 | 4.25 | 0.05 | 0.23 | -0.25 | 1.897 | 1.172 | 76.04 | 22.6 |
| 6.5 | 2.50 | 1.25 | 2.23 | -0.10 | -0.02 | 0.20 | 3.83 | 4.67 | 4.04 | 0.01 | 0.25 | -0.16 | 1.820 | 1.149 | 75.68 | 21.7 |
| 6.6 | 2.43 | 1.38 | 2.16 | -0.07 | -0.03 | 0.17 | 3.52 | 4.01 | 3.71 | 0.00 | 0.13 | -0.16 | 1.766 | 1.061 | 70.95 | 19.7 |
| 6.7 | 2.67 | 1.78 | 2.27 | -0.10 | -0.03 | 0.22 | 3.48 | 3.76 | 3.63 | 0.02 | 0.16 | -0.13 | 1.802 | 1.004 | 68.20 | 18.8 |
| 6.8 | 2.57 | 1.97 | 2.17 | -0.12 | -0.13 | 0.19 | 3.67 | 3.83 | 3.66 | -0.03 | 0.10 | -0.03 | 1.813 | 1.026 | 70.71 | 19.2 |
| 6.9 | 2.48 | 1.94 | 2.09 | -0.12 | -0.09 | 0.12 | 3.55 | 3.83 | 3.49 | -0.10 | -0.01 | -0.06 | 1.789 | 1.013 | 70.84 | 18.8 |
| 7.0 | 2.54 | 1.91 | 2.14 | 0.01 | -0.01 | 0.19 | 3.61 | 3.72 | 3.45 | -0.18 | -0.02 | -0.07 | 1.789 | 1.004 | 71.24 | 18.6 |
| 7.1 | 2.40 | 2.04 | 2.09 | 0.13 | 0.01 | 0.20 | 3.72 | 3.65 | 3.40 | -0.04 | 0.02 | 0.02 | 1.785 | 1.006 | 72.37 | 18.6 |
| 7.2 | 2.26 | 2.03 | 2.13 | 0.06 | -0.01 | 0.14 | 3.61 | 3.71 | 3.33 | 0.06 | 0.04 | 0.06 | 1.773 | 1.001 | 73.05 | 18.4 |
| 7.3 | 2.33 | 2.04 | 2.15 | 0.01 | -0.03 | 0.11 | 3.57 | 3.62 | 3.36 | 0.12 | 0.04 | 0.10 | 1.775 | 0.990 | 73.25 | 18.2 |
| 7.4 | 2.32 | 2.24 | 2.16 | -0.16 | -0.06 | 0.03 | 3.67 | 3.65 | 3.39 | 0.10 | 0.01 | 0.06 | 1.796 | 0.993 | 74.50 | 18.4 |
| 7.5 | 2.25 | 2.24 | 2.15 | -0.14 | -0.02 | 0.05 | 3.78 | 3.94 | 3.46 | -0.10 | -0.04 | 0.05 | 1.810 | 1.029 | 78.24 | 19.1 |
| 7.6 | 2.08 | 2.02 | 2.00 | 0.03 | 0.02 | 0.02 | 3.88 | 4.08 | 3.55 | -0.10 | 0.01 | 0.06 | 1.785 | 1.075 | 82.79 | 19.9 |
| 7.7 | 1.85 | 1.91 | 1.89 | 0.03 | -0.03 | -0.03 | 3.86 | 4.00 | 3.41 | 0.06 | 0.02 | 0.06 | 1.744 | 1.077 | 84.05 | 19.7 |
| 7.8 | 1.67 | 2.00 | 1.94 | -0.09 | -0.04 | -0.08 | 3.72 | 4.10 | 3.39 | 0.03 | -0.04 | 0.00 | 1.739 | 1.074 | 84.93 | 19.6 |
| 7.9 | 1.70 | 1.89 | 1.94 | -0.07 | 0.01 | -0.06 | 3.57 | 4.45 | 3.41 | -0.02 | -0.06 | -0.09 | 1.744 | 1.093 | 87.54 | 20.0 |
| 8.0 | 1.69 | 1.49 | 1.94 | -0.07 | 0.06 | -0.01 | 3.62 | 4.68 | 3.51 | -0.05 | -0.04 | -0.15 | 1.732 | 1.137 | 92.18 | 20.8 |
| 8.1 | 1.61 | 1.02 | 1.80 | -0.06 | 0.07 | 0.13 | 3.55 | 4.73 | 3.56 | -0.05 | 0.00 | -0.18 | 1.687 | 1.170 | 96.03 | 21.4 |
| 8.2 | 1.67 | 0.50 | 1.79 | -0.06 | 0.06 | 0.20 | 3.60 | 4.56 | 3.62 | -0.12 | 0.04 | -0.05 | 1.653 | 1.188 | 98.72 | 22.0 |
| 8.3 | 1.48 | 0.20 | 1.57 | 0.06 | 0.01 | 0.17 | 3.68 | 4.16 | 3.71 | -0.10 | 0.08 | -0.03 | 1.595 | 1.208 | 101.61 | 22.5 |
| 8.4 | 1.42 | 0.07 | 1.43 | 0.02 | -0.04 | 0.26 | 3.54 | 3.86 | 3.63 | -0.01 | 0.02 | 0.05 | 1.545 | 1.190 | 101.32 | 22.2 |
| 8.5 | 1.48 | -0.02 | 1.35 | -0.01 | 0.01 | 0.15 | 3.65 | 3.53 | 3.64 | -0.06 | -0.02 | 0.21 | 1.527 | 1.181 | 101.74 | 22.2 |
| 8.6 | 1.21 | 0.04 | 1.13 | 0.04 | 0.02 | -0.02 | 3.83 | 3.32 | 3.60 | -0.07 | 0.05 | 0.14 | 1.494 | 1.199 | 104.55 | 22.4 |
| 8.7 | 0.87 | -0.06 | 1.06 | 0.05 | -0.06 | 0.02 | 3.62 | 3.16 | 3.39 | -0.05 | 0.02 | 0.01 | 1.427 | 1.188 | 104.79 | 22.3 |
| 8.8 | 0.91 | -0.04 | 1.11 | 0.08 | -0.03 | 0.12 | 3.33 | 2.90 | 3.36 | -0.04 | -0.05 | 0.05 | 1.401 | 1.142 | 101.83 | 21.3 |
| 8.9 | 1.01 | -0.04 | 1.05 | 0.08 | 0.01 | 0.09 | 3.33 | 2.72 | 3.36 | 0.03 | -0.06 | 0.13 | 1.393 | 1.126 | 101.58 | 21.0 |
| 9.0 | 0.95 | 0.06 | 1.03 | 0.02 | 0.07 | 0.02 | 3.43 | 2.49 | 3.39 | 0.03 | -0.04 | 0.14 | 1.389 | 1.118 | 101.98 | 20.7 |
| 9.1 | 0.75 | 0.13 | 0.83 | 0.03 | 0.04 | -0.01 | 3.40 | 2.40 | 3.44 | 0.02 | 0.04 | 0.11 | 1.360 | 1.132 | 104.40 | 20.9 |
| 9.2 | 0.68 | 0.21 | 0.69 | 0.01 | -0.02 | -0.02 | 3.25 | 2.21 | 3.25 | 0.03 | 0.01 | 0.10 | 1.319 | 1.101 | 102.66 | 20.1 |
| 9.3 | 0.66 | 0.42 | 0.70 | -0.02 | 0.00 | -0.04 | 3.26 | 2.13 | 3.18 | 0.00 | -0.06 | 0.07 | 1.326 | 1.078 | 101.65 | 19.3 |
| 9.4 | 0.49 | 0.51 | 0.63 | 0.04 | 0.09 | -0.02 | 3.18 | 2.16 | 3.16 | -0.05 | -0.02 | 0.04 | 1.309 | 1.082 | 103.12 | 19.4 |
| 9.5 | 0.48 | 0.57 | 0.55 | 0.12 | 0.05 | 0.00 | 3.05 | 2.14 | 3.10 | 0.01 | 0.05 | 0.04 | 1.294 | 1.068 | 102.84 | 19.0 |
| 9.6 | 0.41 | 0.67 | 0.45 | 0.08 | 0.01 | 0.03 | 3.01 | 2.15 | 3.03 | 0.13 | 0.03 | 0.06 | 1.282 | 1.064 | 103.51 | 19.0 |
| 9.7 | 0.38 | 0.68 | 0.40 | -0.05 | 0.01 | 0.01 | 2.90 | 2.22 | 2.90 | 0.15 | 0.01 | 0.12 | 1.265 | 1.057 | 103.89 | 18.9 |
| 9.8 | 0.34 | 0.70 | 0.40 | -0.13 | 0.01 | -0.05 | 2.87 | 2.22 | 2.81 | 0.07 | -0.01 | 0.10 | 1.257 | 1.048 | 104.11 | 18.7 |
| 9.9 | 0.20 | 0.69 | 0.38 | -0.09 | 0.05 | -0.06 | 2.80 | 2.28 | 2.78 | -0.02 | 0.00 | 0.09 | 1.240 | 1.056 | 105.91 | 19.1 |
| 10.0 | 0.17 | 0.65 | 0.34 | -0.04 | 0.04 | -0.10 | 2.56 | 2.29 | 2.71 | -0.04 | 0.03 | 0.06 | 1.211 | 1.041 | 105.48 | 18.9 |
| 10.1 | 0.28 | 0.62 | 0.31 | -0.01 | 0.03 | -0.07 | 2.46 | 2.31 | 2.63 | -0.03 | 0.05 | 0.01 | 1.204 | 1.024 | 104.86 | 18.5 |
| 10.2 | 0.33 | 0.57 | 0.34 | -0.01 | -0.01 | -0.07 | 2.48 | 2.31 | 2.57 | 0.01 | 0.05 | 0.01 | 1.205 | 1.019 | 105.35 | 18.3 |
| 10.3 | 0.29 | 0.50 | 0.33 | -0.04 | -0.01 | -0.05 | 2.49 | 2.36 | 2.64 | -0.01 | 0.01 | -0.03 | 1.203 | 1.037 | 108.26 | 18.8 |
| 10.4 | 0.21 | 0.30 | 0.14 | 0.01 | 0.01 | 0.00 | 2.48 | 2.36 | 2.67 | -0.02 | 0.05 | 0.01 | 1.168 | 1.071 | 112.94 | 20.1 |
| 10.5 | 0.11 | 0.14 | -0.05 | -0.01 | -0.04 | -0.04 | 2.39 | 2.16 | 2.50 | 0.03 | 0.05 | 0.03 | 1.099 | 1.068 | 113.65 | 20.7 |
| 10.6 | 0.08 | 0.12 | -0.08 | -0.04 | -0.06 | -0.05 | 2.24 | 1.96 | 2.29 | 0.00 | 0.02 | -0.02 | 1.050 | 1.032 | 110.82 | 20.2 |
| 10.7 | 0.10 | 0.15 | -0.09 | -0.02 | -0.06 | -0.01 | 2.17 | 1.78 | 2.17 | -0.01 | -0.02 | -0.02 | 1.024 | 0.997 | 108.13 | 19.5 |
| 10.8 | 0.03 | 0.24 | -0.13 | -0.04 | -0.03 | -0.01 | 2.11 | 1.65 | 1.99 | 0.01 | -0.05 | 0.00 | 0.990 | 0.967 | 105.81 | 19.1 |
| 10.9 | 0.03 | 0.35 | -0.05 | -0.06 | -0.01 | -0.01 | 1.96 | 1.55 | 1.82 | -0.01 | -0.06 | 0.01 | 0.971 | 0.914 | 101.01 | 17.7 |
| 11.0 | 0.04 | 0.44 | 0.00 | -0.05 | 0.02 | -0.02 | 1.86 | 1.53 | 1.72 | -0.03 | -0.06 | 0.02 | 0.967 | 0.880 | 98.12 | 16.8 |
| 11.1 | 0.05 | 0.49 | 0.08 | -0.03 | 0.04 | -0.02 | 1.75 | 1.48 | 1.57 | -0.04 | -0.05 | 0.01 | 0.953 | 0.839 | 94.35 | 15.7 |
| 11.2 | 0.10 | 0.58 | 0.22 | -0.03 | 0.07 | -0.01 | 1.61 | 1.42 | 1.53 | -0.04 | -0.03 | 0.01 | 0.962 | 0.790 | 89.71 | 14.2 |
| 11.3 | 0.18 | 0.68 | 0.26 | -0.02 | 0.06 | -0.02 | 1.52 | 1.41 | 1.53 | -0.05 | 0.01 | 0.02 | 0.977 | 0.761 | 87.20 | 13.2 |
| 11.4 | 0.26 | 0.78 | 0.27 | 0.00 | 0.05 | -0.04 | 1.43 | 1.44 | 1.43 | -0.06 | 0.02 | 0.03 | 0.984 | 0.729 | 84.19 | 12.3 |
| 11.5 | 0.38 | 0.83 | 0.38 | 0.01 | 0.04 | -0.05 | 1.38 | 1.50 | 1.33 | -0.04 | 0.04 | 0.02 | 1.008 | 0.696 | 81.12 | 11.1 |
| 11.6 | 0.48 | 0.84 | 0.53 | 0.02 | -0.01 | -0.06 | 1.36 | 1.52 | 1.30 | -0.04 | 0.04 | -0.01 | 1.035 | 0.673 | 79.16 | 10.1 |
| 11.7 | 0.58 | 0.88 | 0.65 | 0.02 | 0.00 | -0.04 | 1.37 | 1.52 | 1.37 | -0.02 | -0.01 | -0.03 | 1.070 | 0.664 | 78.72 | 9.5 |
| 11.8 | 0.65 | 0.93 | 0.66 | 0.01 | 0.04 | -0.02 | 1.38 | 1.55 | 1.42 | -0.02 | 0.01 | -0.02 | 1.091 | 0.666 | 79.62 | 9.5 |
| 11.9 | 0.75 | 0.99 | 0.72 | 0.00 | 0.01 | -0.03 | 1.43 | 1.61 | 1.40 | -0.01 | 0.03 | -0.02 | 1.120 | 0.660 | 79.58 | 9.2 |
| 12.0 | 0.79 | 0.99 | 0.81 | -0.01 | 0.00 | -0.03 | 1.54 | 1.69 | 1.49 | -0.03 | 0.01 | -0.04 | 1.152 | 0.682 | 82.98 | 9.6 |
| 12.1 | 0.74 | 0.98 | 0.78 | 0.02 | 0.01 | 0.00 | 1.61 | 1.78 | 1.59 | -0.06 | 0.01 | -0.03 | 1.160 | 0.715 | 87.67 | 10.4 |
| 12.2 | 0.70 | 0.89 | 0.71 | 0.05 | 0.00 | -0.02 | 1.64 | 1.85 | 1.63 | -0.05 | 0.01 | -0.01 | 1.149 | 0.743 | 91.90 | 11.1 |
| 12.3 | 0.63 | 0.82 | 0.62 | 0.07 | 0.01 | -0.03 | 1.64 | 1.83 | 1.60 | 0.00 | -0.01 | -0.03 | 1.121 | 0.754 | 93.99 | 11.6 |
| 12.4 | 0.60 | 0.80 | 0.60 | 0.03 | 0.04 | -0.02 | 1.59 | 1.83 | 1.51 | 0.02 | 0.00 | -0.05 | 1.105 | 0.744 | 93.55 | 11.4 |
| 12.5 | 0.57 | 0.75 | 0.65 | 0.02 | 0.03 | 0.00 | 1.57 | 1.86 | 1.47 | 0.00 | 0.03 | -0.05 | 1.100 | 0.743 | 94.08 | 11.3 |
| 12.6 | 0.55 | 0.66 | 0.68 | 0.03 | 0.01 | 0.01 | 1.52 | 1.83 | 1.48 | 0.00 | 0.03 | -0.04 | 1.086 | 0.741 | 94.61 | 11.4 |
| 12.7 | 0.55 | 0.63 | 0.65 | 0.03 | 0.02 | 0.01 | 1.45 | 1.78 | 1.46 | 0.01 | 0.00 | -0.04 | 1.069 | 0.731 | 94.11 | 11.2 |
| 12.8 | 0.59 | 0.60 | 0.70 | 0.00 | 0.05 | 0.03 | 1.37 | 1.73 | 1.38 | 0.02 | 0.01 | -0.05 | 1.060 | 0.704 | 91.28 | 10.5 |
| 12.9 | 0.68 | 0.61 | 0.78 | 0.00 | 0.04 | 0.05 | 1.35 | 1.66 | 1.40 | -0.01 | 0.06 | -0.03 | 1.076 | 0.683 | 89.27 | 9.9 |
| 13.0 | 0.73 | 0.67 | 0.80 | 0.04 | 0.01 | 0.04 | 1.38 | 1.62 | 1.45 | 0.01 | 0.05 | 0.01 | 1.092 | 0.679 | 89.52 | 9.7 |
| 13.1 | 0.75 | 0.69 | 0.80 | 0.01 | 0.01 | 0.01 | 1.38 | 1.64 | 1.46 | 0.04 | 0.05 | 0.02 | 1.100 | 0.680 | 90.24 | 9.7 |
| 13.5 | 0.77 | 0.64 | 0.81 | -0.02 | -0.05 | 0.02 | 1.52 | 1.71 | 1.56 | -0.01 | 0.01 | -0.01 | 1.118 | 0.713 | 97.59 | 10.5 |
| 14.0 | 0.66 | 0.59 | 0.63 | 0.02 | 0.02 | -0.03 | 1.56 | 1.56 | 1.58 | 0.05 | 0.00 | 0.01 | 1.076 | 0.728 | 103.31 | 11.1 |
| 14.5 | 0.48 | 0.36 | 0.47 | -0.02 | -0.02 | 0.01 | 1.39 | 1.80 | 1.43 | 0.01 | 0.01 | -0.10 | 1.009 | 0.762 | 112.02 | 12.5 |
| 15.0 | 0.62 | 0.05 | 0.54 | -0.03 | -0.03 | 0.08 | 1.20 | 1.36 | 1.23 | -0.02 | -0.02 | -0.04 | 0.930 | 0.679 | 103.18 | 11.6 |
| 15.5 | 0.67 | 0.30 | 0.65 | -0.01 | 0.00 | 0.08 | 1.22 | 1.22 | 1.23 | -0.05 | 0.01 | -0.01 | 0.968 | 0.631 | 99.07 | 9.6 |
| 16.0 | 0.68 | 0.23 | 0.67 | 0.01 | -0.02 | 0.05 | 1.25 | 1.25 | 1.22 | 0.00 | 0.01 | -0.01 | 0.967 | 0.642 | 104.09 | 10.0 |
| 16.5 | 0.67 | 0.12 | 0.60 | 0.01 | -0.01 | 0.10 | 1.13 | 1.05 | 1.16 | 0.01 | -0.02 | 0.00 | 0.915 | 0.609 | 101.85 | 10.2 |
| 17.0 | 0.76 | 0.18 | 0.69 | 0.02 | 0.02 | 0.11 | 1.17 | 0.88 | 1.10 | -0.03 | 0.00 | 0.03 | 0.930 | 0.566 | 97.49 | 9.1 |
| 17.5 | 0.80 | 0.29 | 0.77 | 0.02 | 0.00 | 0.10 | 1.22 | 0.76 | 1.17 | 0.02 | 0.00 | 0.06 | 0.958 | 0.547 | 97.06 | 8.2 |
| 18.0 | 0.82 | 0.41 | 0.78 | 0.00 | 0.01 | 0.09 | 1.38 | 0.77 | 1.26 | 0.02 | 0.02 | 0.07 | 0.997 | 0.571 | 104.09 | 8.0 |
| 18.5 | 0.50 | 0.42 | 0.62 | -0.01 | -0.02 | 0.04 | 1.49 | 0.75 | 1.34 | 0.01 | -0.01 | 0.12 | 0.953 | 0.627 | 117.64 | 9.6 |
| 19.0 | 0.37 | 0.43 | 0.43 | 0.00 | 0.00 | 0.01 | 1.32 | 0.71 | 1.28 | 0.01 | 0.00 | 0.12 | 0.891 | 0.619 | 119.27 | 10.0 |
| 19.5 | 0.34 | 0.46 | 0.37 | -0.01 | 0.00 | -0.03 | 1.14 | 0.67 | 1.18 | -0.01 | 0.00 | 0.10 | 0.854 | 0.584 | 115.42 | 9.6 |
| 20.0 | 0.38 | 0.52 | 0.41 | 0.01 | 0.00 | -0.03 | 1.13 | 0.63 | 1.11 | 0.00 | -0.01 | 0.08 | 0.863 | 0.556 | 112.78 | 8.7 |
| 20.5 | 0.31 | 0.54 | 0.34 | 0.00 | 0.00 | -0.03 | 1.08 | 0.66 | 1.11 | 0.00 | 0.01 | 0.07 | 0.844 | 0.563 | 116.89 | 9.2 |
| 21.0 | 0.29 | 0.55 | 0.29 | -0.01 | -0.01 | -0.03 | 0.96 | 0.62 | 0.98 | 0.01 | -0.01 | 0.08 | 0.809 | 0.528 | 112.29 | 8.9 |
| 21.5 | 0.38 | 0.62 | 0.39 | -0.02 | -0.01 | -0.06 | 0.93 | 0.65 | 0.97 | 0.00 | 0.01 | 0.05 | 0.847 | 0.503 | 109.57 | 7.7 |
| 22.0 | 0.25 | 0.56 | 0.25 | 0.00 | 0.00 | -0.05 | 1.06 | 0.74 | 1.07 | 0.01 | -0.02 | 0.07 | 0.829 | 0.576 | 128.49 | 9.9 |
| 22.5 | 0.11 | 0.51 | 0.08 | -0.02 | -0.01 | -0.07 | 0.89 | 0.72 | 0.90 | -0.01 | -0.01 | 0.03 | 0.743 | 0.564 | 128.61 | 11.9 |
| 23.0 | 0.10 | 0.41 | 0.10 | -0.01 | 0.01 | -0.07 | 0.80 | 0.79 | 0.77 | -0.01 | -0.01 | 0.00 | 0.713 | 0.552 | 128.62 | 12.4 |
| 23.5 | 0.14 | 0.43 | 0.14 | 0.01 | 0.00 | -0.06 | 0.62 | 0.59 | 0.64 | -0.01 | 0.00 | 0.02 | 0.669 | 0.460 | 109.47 | 11.2 |
| 24.0 | 0.20 | 0.43 | 0.18 | 0.01 | 0.01 | -0.06 | 0.60 | 0.62 | 0.61 | 0.00 | -0.01 | 0.00 | 0.684 | 0.445 | 108.14 | 10.2 |

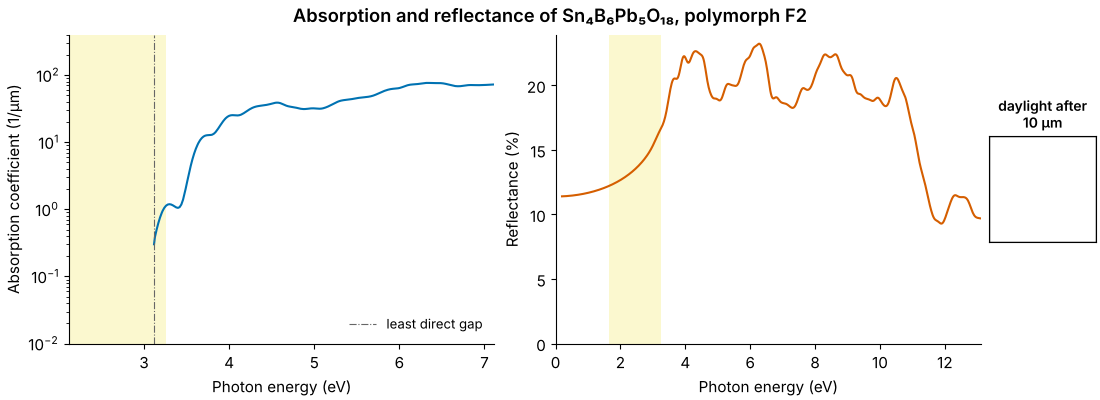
Ordering F2-6 (P1). The absorption coefficient of the mean permittivity (left), and the reflectance face on as a mean over polarisations, smoothed by 0.05 eV (middle), moved up by 0.56 eV to HSE06's gap. Yellow marks the visible range. The square is the colour of daylight after 10 µm of the crystal, with no loss to reflection.

Daylight that has passed 10 µm of the crystal has the CIELAB coordinates L* 100, a* 0, b* 0, which is colourless. With no shift it has L* 98, a* -26, b* 107, which is yellow. Daylight and the eye are the CIE's standards, D65 and the observer of 1931. Excitons, which are left out, absorb below the gap, and so could colour it.

These are the most prominent peaks of the mean ε₂ between bands below 13 eV, after smoothing by 0.1 eV. The shares are those of the transitions within 0.25 eV of each, by the shells on which they start and end.

| Energy (eV) | ε₂ | Largest shares |
| --- | --- | --- |
| 4.42 | 3.76 | O p → Sn p 15%, O p → Pb p 15% and O p → O p 13% |
| 6.14 | 4.82 | O p → Pb p 23%, O p → O p 16% and O p → Sn p 13% |

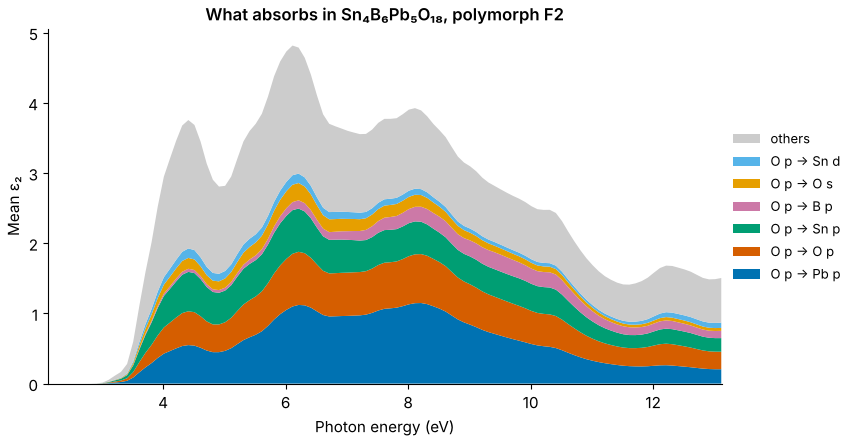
Ordering F2-6 (P1). The mean ε₂, moved up by 0.56 eV to HSE06's gap, smoothed by 0.1 eV and split by the shells on which its transitions start and end. The shares are those at the coarser mesh's points, by the states' weights in the atoms' spheres.

#### Energy loss and films

A fast electron loses energy in proportion to −Im(1/ε), which peaks at a plasmon, where ε₁ passes through zero. A peak at which ε₁ stays far from zero comes from transitions between bands, and the main plasmon can lie above the range shown. Local fields, which are left out, move such peaks, and transitions above 30 eV count here only by their static part. The curve is highest near the end of its range, and isn't reliable there, since local fields can damp such a rise strongly and the calculated bands are running out.

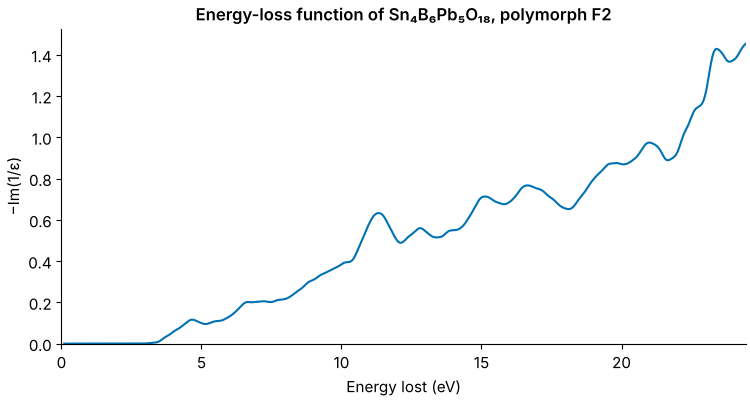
Ordering F2-6 (P1). The loss function of the mean permittivity, as fast electrons would see it at small angles, moved up by 0.56 eV to HSE06's gap, smoothed by 0.1 eV.

A free-standing film of thickness d passes the share |(1 − r²) e^(iδ) / (1 − r² e^(2iδ))|² of the light, with r = (√ε − 1)/(√ε + 1) and δ = 2π √ε d/λ. The table gives it in %, for the mean permittivity.

| Wavelength (nm) | 50 nm | 200 nm | 1000 nm |
| --- | --- | --- | --- |
| 193 | 1.9 | 0.0 | 0.0 |
| 248 | 16.0 | 0.1 | 0.0 |
| 355 | 54.6 | 52.7 | 7.4 |
| 405 | 54.2 | 64.4 | 53.6 |
| 486 | 58.0 | 79.0 | 99.7 |
| 589 | 64.3 | 60.5 | 81.7 |
| 656 | 68.2 | 72.1 | 63.1 |
| 1064 | 83.6 | 79.0 | 88.6 |
| 1550 | 91.3 | 62.9 | 66.2 |
| 2500 | 96.4 | 70.2 | 66.4 |

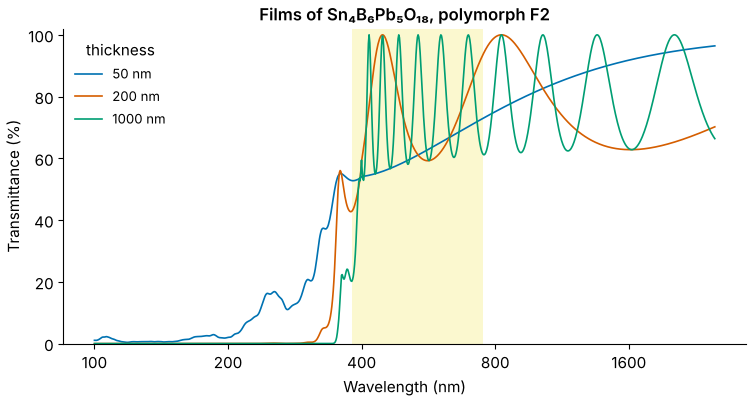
Ordering F2-6 (P1). The transmittance of free-standing films of fine grains, with their interference fringes, moved up by 0.56 eV to HSE06's gap. Yellow marks the visible range.

#### Refractive index

Under the gap the principal indices are the roots of the tensor's eigenvalues, and the birefringence is the greatest less the least. The lattice's part, which lowers the index in the infrared, is left out.

| Wavelength (nm) | Least | Middle | Greatest | Mean | Birefringence |
| --- | --- | --- | --- | --- | --- |
| 486 | 2.019 | 2.242 | 2.278 | 2.179 | 0.259 |
| 589 | 1.982 | 2.170 | 2.198 | 2.117 | 0.216 |
| 656 | 1.968 | 2.145 | 2.171 | 2.095 | 0.203 |
| 1064 | 1.936 | 2.089 | 2.111 | 2.045 | 0.176 |
| 1550 | 1.926 | 2.073 | 2.094 | 2.031 | 0.168 |
| 2500 | 1.921 | 2.065 | 2.085 | 2.024 | 0.165 |
| 5000 | 1.918 | 2.061 | 2.081 | 2.020 | 0.163 |

The Abbe number is (n₅₈₉ − 1)/(n₄₈₆ − n₆₅₆) = 1.1167/0.08461 = 13. Infrared phonons and excitons, which are missing, would both lower it.

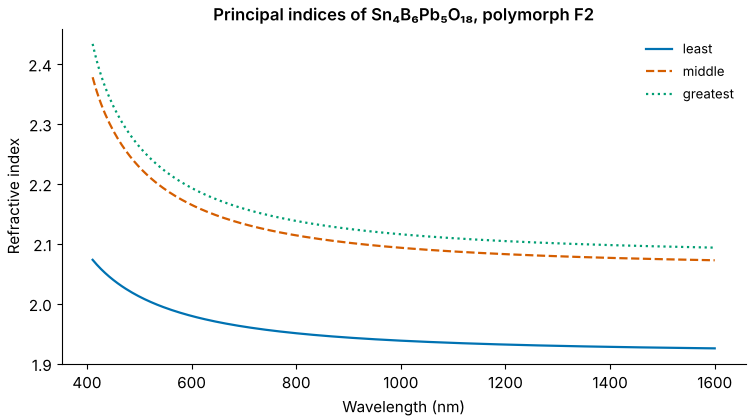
Ordering F2-6 (P1). The three principal refractive indices where the crystal doesn't absorb by direct transitions, moved up by 0.56 eV to HSE06's gap. The lattice's part is left out.

Up to 2.34 eV the mean permittivity fits Sellmeier's form n² = 2.3888 + 1.6935 λ²/(λ² − 0.06732), with λ in µm, and misses by 2.4e-04 as a root mean square. From it come the group index, n − λ dn/dλ, and the dispersion of the group velocity, λ³/(2πc²) d²n/dλ². The lattice's part, which turns the dispersion negative in the infrared, is left out.

| Wavelength (nm) | Index | Group index | Dispersion (fs²/mm) |
| --- | --- | --- | --- |
| 589 | 2.119 | 2.358 | 959 |
| 656 | 2.097 | 2.274 | 754 |
| 1064 | 2.047 | 2.102 | 338 |
| 1550 | 2.033 | 2.057 | 211 |
| 2500 | 2.025 | 2.034 | 124 |

#### Excitons

The gap is indirect, so this is the exciton between the two band edges, and not the one that light makes directly. The band structure's run gave the edges' curvatures along x, y and z, as inverse masses in units of the free electron's: 0.808, 1.186, 0.525 for holes and 1.543, 0.273, 2.016 for electrons. Their means are 0.840 and 1.277, so the reduced mass is μ = 1/(0.840 + 1.277) = 0.472. With the electronic permittivity ε = 4.08, the hydrogen model binds an exciton by 13.606 eV × μ/ε² = 386 meV, at a radius of 0.529 Å × ε/μ = 4.6 Å. That radius is under 8 Å, the least at which the model is trusted here, so the number only says that the exciton is tightly bound.

#### As a solar absorber

A film of thickness d with a mirror behind it absorbs the share 1 − exp(−2αd) of each energy in the standard spectrum AM1.5G (ASTM G173, 1000 W/m²), which gives its short-circuit current J. Its dark current is taken as the emission of a perfect absorber with its gap of 2.6380 eV, without spin–orbit coupling, at 300 K: J₀ = 2πq (kT)³ (x² + 2x + 2) exp(−x)/(h³c²) = 1.40e-38 mA/cm², with q the electron's charge and x the gap over kT. So a weak edge lowers the current, and isn't allowed to raise the open-circuit voltage, V = kT ln(J/J₀ + 1)/q. The efficiency is the greatest power on the diode's curve, J × V × the fill factor, over the sunlight's. All the sunlight above the gap would give 4.6 mA/cm² and 10.0%, which is Shockley and Queisser's limit. Defects, reflection and transport are left out.

| Thickness (nm) | J (mA/cm²) | Share of the light above the gap (%) | V (V) | Fill factor | Efficiency (%) |
| --- | --- | --- | --- | --- | --- |
| 50 | 0.34 | 7 | 2.226 | 0.937 | 0.7 |
| 100 | 0.50 | 11 | 2.236 | 0.937 | 1.1 |
| 200 | 0.68 | 15 | 2.243 | 0.938 | 1.4 |
| 500 | 0.95 | 21 | 2.252 | 0.938 | 2.0 |
| 1000 | 1.14 | 25 | 2.257 | 0.938 | 2.4 |
| 2000 | 1.25 | 27 | 2.259 | 0.938 | 2.6 |
| 5000 | 1.28 | 28 | 2.260 | 0.938 | 2.7 |

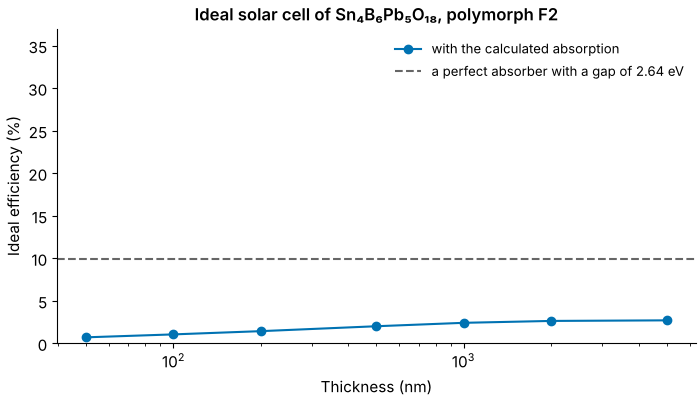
Ordering F2-6 (P1). An ideal solar cell's efficiency against the film's thickness, with two passes of the light and a perfect absorber's dark current.

#### Error bars

Each value was found again from the coarser mesh's spectrum, and with the gap raised by its own error bar. Its error bar is the root of the sum of the two changes' squares. That covers the sampling of the Brillouin zone alone. The last column has each value with r²SCAN+rVV10's own gap, and so shows how much it hangs on the functional. Neither covers excitons, local fields or the lattice's motion.

|  | Finer mesh | Coarser mesh | Gap raised by its error bar | ± | With no shift |
| --- | --- | --- | --- | --- | --- |
| Mean electronic permittivity after the shift | 4.082 | 4.082 | 4.081 | 0.001 | 4.355 |
| Least principal permittivity | 3.677 | 3.676 | 3.676 | 0.000 | 3.884 |
| Greatest principal permittivity | 4.327 | 4.327 | 4.326 | 0.001 | 4.640 |
| Mean index at 589 nm | 2.1167 | 2.1169 | 2.1165 | 0.0003 | 2.2320 |
| Birefringence at 589 nm without local fields | 0.2163 | 0.2166 | 0.2162 | 0.0004 | 0.2804 |
| Abbe number | 13.2 | 13.2 | 13.2 | 0.0 | – |
| Energy at which absorption first reaches 1 per µm (eV) | 3.228 | 3.189 | 3.229 | 0.039 | 2.880 |
| Absorption 0.5 eV above the least direct gap (1/µm) | 8.52 | 9.10 | 8.53 | 0.58 | 7.14 |
| Absorption 1 eV above the least direct gap (1/µm) | 25.24 | 23.76 | 25.25 | 1.47 | 21.63 |
| Ideal solar efficiency of a 500 nm film (%) | 2.02 | 2.07 | 2.01 | 0.06 | 6.43 |
| Ideal solar efficiency of a 2 µm film (%) | 2.64 | 2.66 | 2.64 | 0.02 | 8.58 |
| Solar limit of a perfect absorber with the same gap (%) | 9.95 | 9.95 | 9.93 | 0.02 | 21.19 |
| Reflectance at 589 nm (%) | 12.83 | 12.84 | 12.83 | 0.00 | 14.52 |

The error bar of HSE06's gaps is the 0.0012 eV between its two meshes, and covers the mesh alone.

### Ordering F2-1 (P1)

#### Set-up

The cell has 33 atoms, and these vectors in Å, which fix the axes x, y and z and all fractional coordinates: a₁ = (5.0458, -0.0072, -0.0024); a₂ = (2.4203, 8.1010, 0.0398); a₃ = (2.4403, 2.3139, 12.8517). The ground state is that of r²SCAN+rVV10 in VASP, at 600 eV on a 4×2×2 mesh, with 262 valence electrons.

```
       N       E                     dE             d eps       ncg     rms          rms(c)
DAV:   1    -0.586431378130E+03   -0.58643E+03   -0.67878E+00  6760   0.306E+01    0.237E+00
DAV:   2    -0.586494913640E+03   -0.63536E-01   -0.92560E-01  7728   0.817E+00    0.136E+00
DAV:   3    -0.586513030205E+03   -0.18117E-01   -0.17616E-01  7679   0.528E+00    0.479E-01
DAV:   4    -0.586517205595E+03   -0.41754E-02   -0.35533E-02  7728   0.186E+00    0.369E-01
DAV:   5    -0.586517712113E+03   -0.50652E-03   -0.72415E-03  7727   0.823E-01    0.212E-01
DAV:   6    -0.586517390636E+03    0.32148E-03   -0.36596E-03  7384   0.686E-01    0.498E-02
DAV:   7    -0.586517396319E+03   -0.56831E-05   -0.70250E-04  7423   0.307E-01    0.197E-02
DAV:   8    -0.586517328412E+03    0.67906E-04   -0.16065E-04  4728   0.114E-01    0.116E-02
DAV:   9    -0.586517291393E+03    0.37019E-04   -0.55249E-05  4199   0.839E-02    0.244E-03
DAV:  10    -0.586517281428E+03    0.99651E-05   -0.15487E-05  3440   0.653E-02    0.166E-03
DAV:  11    -0.586517281407E+03    0.21009E-07   -0.65610E-06  3136   0.488E-02
   1 F= -.58651728E+03 E0= -.58651728E+03  d E =-.154784E-44
```

Its density was then held while many empty bands were found on other meshes. ε₂ is the sum of the squared dipoles of all the vertical transitions at each energy, integrated by tetrahedra, and ε₁ follows from it by the Kramers–Kronig relation. This treats electrons and holes as independent, so it has no excitons, no local fields and no transitions that need a phonon. These are the optical run's main settings.

```
ENCUT = 600
NBANDS = 288
ISMEAR = -5
SIGMA = 0.03
METAGGA = R2SCAN
LUSE_VDW = True
BPARAM = 11.95
CPARAM = 0.0093
ICHARG = 11
LOPTICS = True
OMEGAMAX = 120
NEDOS = 12001
CSHIFT = 1e-06
```

#### Convergence

On the 4×3×1 mesh VASP's real part begins with the static tensor:

```
  frequency dependent      REAL DIELECTRIC FUNCTION (independent particle, no local field effects) density-density
     E(ev)        X           Y           Z          XY          YZ          ZX
    0.000000    4.622068    3.915805    4.552791    0.005611    0.115677   -0.011681
```

On the 6×4×2 mesh VASP's real part begins with the static tensor:

```
  frequency dependent      REAL DIELECTRIC FUNCTION (independent particle, no local field effects) density-density
     E(ev)        X           Y           Z          XY          YZ          ZX
    0.000000    4.607090    3.909336    4.546689    0.002023    0.112467   -0.005465
```

| Mesh | Distinct points | Bands | Complete to (eV) | Least direct gap (eV) | ε₁(0) along x | Along y | Along z | Mean |
| --- | --- | --- | --- | --- | --- | --- | --- | --- |
| 4×3×1 | 7 | 288 | 24.05 | 2.663 | 4.622 | 3.916 | 4.553 | 4.364 |
| 6×4×2 | 28 | 288 | 23.9 | 2.574 | 4.607 | 3.909 | 4.547 | 4.354 |

A run is complete up to its top band's lowest level, measured from the valence top. VASP rounds the number of bands up to suit its processors, so two meshes can have unlike numbers. The finer mesh is the one used from here on. As a check, the static limit was also summed directly from the dipoles at the mesh's points, as ε = 1 + (8π e²/V) Σ w r²/ΔE, where r² is the squared dipole as a mean over x, y and z, with e² = 14.400 eV Å, V = 525.12 Å³ and w each point's weight with its spins. That gives 4.361, against 4.354 from VASP. Up to 21 eV, where both runs are complete, this sum is 4.211 on the coarser mesh and 4.209 on the finer. The table shows how this sum and the oscillator strengths build up with the transitions' energy.

| Up to (eV) | ε₁(0) so far | Electrons' worth of strength |
| --- | --- | --- |
| 3 | 1.032 | 0.10 |
| 4 | 1.517 | 2.48 |
| 5 | 1.974 | 6.02 |
| 6 | 2.483 | 11.87 |
| 7 | 2.844 | 17.64 |
| 8 | 3.172 | 24.66 |
| 9 | 3.406 | 31.07 |
| 10 | 3.578 | 36.96 |
| 12 | 3.770 | 45.71 |
| 14 | 3.923 | 55.56 |
| 16 | 4.030 | 64.67 |
| 18 | 4.112 | 73.68 |
| 20 | 4.181 | 83.22 |
| 22 | 4.236 | 92.34 |
| 24 | 4.273 | 99.74 |
| 26 | 4.295 | 104.98 |
| 28 | 4.308 | 108.62 |
| 30 | 4.317 | 111.53 |
| all | 4.361 | 133.60 |

A complete set of bands would give about the cell's 262 electrons, so 128 are missing, all in transitions above 23.9 eV. One electron's strength at the energy ΔE adds (4π e² ħ²/mV)/ΔE² = 2.63 eV²/ΔE² to the static permittivity. So the permittivity here is too low, by at most 128 × 2.63/23.9² = 0.59, and by less as far as those transitions lie higher.

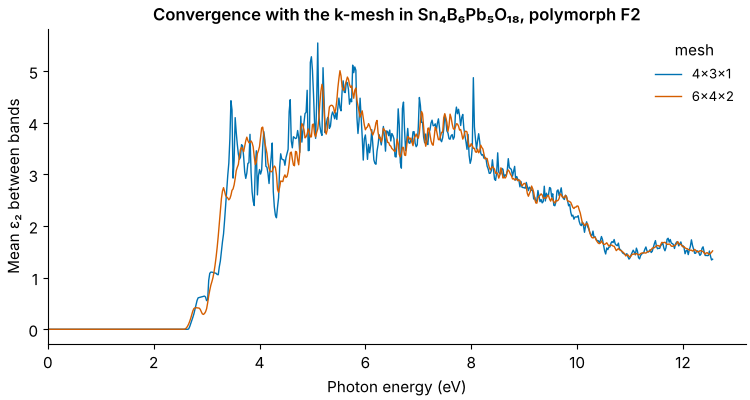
Ordering F2-1 (P1). The mean ε₂ of transitions between bands on each k-mesh, as calculated, with no shift and no further smoothing.

#### The gap

The band edges were sought on the finer mesh and in a further run at the held density, at Γ and at the band edges' own points. These are VASP's levels in eV round the gap, where the edges and the least direct gap lie.

```
 k-point    11 :       0.0000    0.5000    0.0000
  band No.  band energies     occupation
    130       1.7631      2.00000
    131       2.4522      2.00000
    132       5.3651      0.00000
    133       5.5725      0.00000
 k-point    21 :       0.3333    0.2500    0.5000
  band No.  band energies     occupation
    130       1.4875      2.00000
    131       1.7231      2.00000
    132       4.4865      0.00000
    133       5.3544      0.00000
 k-point     1 :      -0.1667    0.2500    0.5000
  band No.  band energies     occupation
    130       1.8706      2.00000
    131       2.1929      2.00000
    132       4.7671      0.00000
    133       5.4970      0.00000
```

So r²SCAN+rVV10 has the valence top at (0, 0.5, 0) and the conduction bottom at (0.333, 0.25, 0.5), and its gap is 4.4865 − 2.4522 = 2.034 eV. The least direct gap is 2.574 eV, at (-0.167, 0.25, 0.5).

A semilocal functional tends to make gaps too narrow, so the levels were calculated again in the hybrid HSE06. A gap needs fewer k-points than a spectrum does. It was run at 500 eV on a 4×2×2 mesh, with the band edges' own points added at no weight where the mesh lacks them. r²SCAN was run first with the same settings and no rVV10, to give the starting orbitals and a gap to compare with.

```
 k-point     4 :       0.0000    0.5000    0.0000
  band No.  band energies     occupation
    130       1.7808      2.00000
    131       2.4643      2.00000
    132       5.4341      0.00000
    133       5.6378      0.00000
 k-point     8 :       0.2500    0.0000    0.5000
  band No.  band energies     occupation
    130       1.6242      2.00000
    131       1.9464      2.00000
    132       4.5938      0.00000
    133       5.4727      0.00000
```

Its gap is 4.5938 − 2.4643 = 2.129 eV, and its least direct gap among these few points 2.647 eV. The hybrid then took these settings and cycles.

```
ENCUT = 500
NBANDS = 144
GGA = PE
LHFCALC = True
HFSCREEN = 0.20787
PRECFOCK = Fast
```

```
       N       E                     dE             d eps       ncg     rms          rms(c)
DAV:   1    -0.271247941812E+03   -0.27125E+03   -0.14682E+01  6776   0.438E+01    0.300E+00
DAV:   2    -0.271324339402E+03   -0.76398E-01   -0.21147E+00  8064   0.162E+01    0.247E+00
DAV:   3    -0.271212970490E+03    0.11137E+00   -0.21909E-01  7008   0.596E+00    0.162E+00
DAV:   4    -0.271172026288E+03    0.40944E-01   -0.91559E-02  6648   0.370E+00    0.107E+00
DAV:   5    -0.271158970712E+03    0.13056E-01   -0.49678E-02  6800   0.202E+00    0.705E-01
DAV:   6    -0.271153609685E+03    0.53610E-02   -0.92410E-03  4328   0.132E+00    0.481E-01
DAV:   7    -0.271151624814E+03    0.19849E-02   -0.64086E-03  4536   0.799E-01    0.331E-01
DAV:   8    -0.271150916055E+03    0.70876E-03   -0.25939E-03  3808   0.598E-01    0.235E-01
DAV:   9    -0.271150577462E+03    0.33859E-03   -0.84065E-04  2592   0.495E-01    0.171E-01
DAV:  10    -0.271150436722E+03    0.14074E-03   -0.65740E-04  2376   0.457E-01
   1 F= -.27115044E+03 E0= -.27115044E+03  d E =-.108109E-37
```

These are its levels at every point that was run.

```
 k-point     1 :       0.0000    0.0000    0.0000
  band No.  band energies     occupation
    130       1.1634      2.00000
    131       1.6915      2.00000
    132       5.5853      0.00000
    133       5.6991      0.00000
 k-point     2 :       0.2500    0.0000    0.0000
  band No.  band energies     occupation
    130       1.2334      2.00000
    131       1.5774      2.00000
    132       4.9347      0.00000
    133       5.2060      0.00000
 k-point     3 :       0.5000    0.0000    0.0000
  band No.  band energies     occupation
    130       0.8648      2.00000
    131       1.0407      2.00000
    132       5.0269      0.00000
    133       5.3146      0.00000
 k-point     4 :       0.0000    0.5000    0.0000
  band No.  band energies     occupation
    130       1.3755      2.00000
    131       2.1217      2.00000
    132       5.6179      0.00000
    133       5.8202      0.00000
 k-point     5 :       0.2500    0.5000    0.0000
  band No.  band energies     occupation
    130       1.1852      2.00000
    131       1.7102      2.00000
    132       5.0580      0.00000
    133       5.3511      0.00000
 k-point     6 :       0.5000    0.5000    0.0000
  band No.  band energies     occupation
    130       0.9100      2.00000
    131       1.1081      2.00000
    132       5.0230      0.00000
    133       5.2999      0.00000
 k-point     7 :       0.0000    0.0000    0.5000
  band No.  band energies     occupation
    130       1.2790      2.00000
    131       1.7457      2.00000
    132       5.4973      0.00000
    133       5.9314      0.00000
 k-point     8 :       0.2500    0.0000    0.5000
  band No.  band energies     occupation
    130       1.2046      2.00000
    131       1.5821      2.00000
    132       4.7551      0.00000
    133       5.6557      0.00000
 k-point     9 :       0.5000    0.0000    0.5000
  band No.  band energies     occupation
    130       0.9353      2.00000
    131       1.0903      2.00000
    132       5.1390      0.00000
    133       5.2892      0.00000
 k-point    10 :       0.0000    0.5000    0.5000
  band No.  band energies     occupation
    130       1.6400      2.00000
    131       2.0438      2.00000
    132       5.7001      0.00000
    133       5.8707      0.00000
 k-point    11 :       0.2500    0.5000    0.5000
  band No.  band energies     occupation
    130       1.3030      2.00000
    131       1.6310      2.00000
    132       4.8398      0.00000
    133       5.7842      0.00000
 k-point    12 :       0.5000    0.5000    0.5000
  band No.  band energies     occupation
    130       0.9629      2.00000
    131       1.0030      2.00000
    132       4.9818      0.00000
    133       5.1444      0.00000
 k-point    13 :       0.0000    0.3333    0.0000
  band No.  band energies     occupation
    130       1.3461      2.00000
    131       2.0322      2.00000
    132       5.6032      0.00000
    133       5.8057      0.00000
 k-point    14 :       0.4000    0.3333    0.5000
  band No.  band energies     occupation
    130       1.0020      2.00000
    131       1.1946      2.00000
    132       4.8057      0.00000
    133       5.4435      0.00000
```

The valence top lies at (0, 0.5, 0) and the conduction bottom at (0.25, 0, 0.5), so the gap is 4.7551 − 2.1217 = 2.633 eV. Among these points the least direct gap is 3.173 eV, at (0.25, 0, 0.5). At the same settings the hybrid thus changes the gap by +0.504 eV. Those settings, with no rVV10, a lower cutoff and fewer points, take the gap from r²SCAN+rVV10's 2.034 to 2.130 eV, which no error bar here covers. Against the gap of the spectrum's own bands, HSE06's lies 2.6334 − 2.0343 = 0.5991 eV higher. Moving all their empty levels up by that puts their least direct gap at 2.574 + 0.599 = 3.17 eV.

For an error bar both were run again on a 3×2×1 mesh. First r²SCAN, then HSE06:

```
 k-point     3 :       0.0000    0.5000    0.0000
  band No.  band energies     occupation
    130       1.7800      2.00000
    131       2.4637      2.00000
    132       5.4335      0.00000
    133       5.6374      0.00000
 k-point     6 :       0.4000    0.3333    0.5000
  band No.  band energies     occupation
    130       1.4610      2.00000
    131       1.6028      2.00000
    132       4.6427      0.00000
    133       5.2616      0.00000
```

```
 k-point     3 :       0.0000    0.5000    0.0000
  band No.  band energies     occupation
    130       1.3753      2.00000
    131       2.1212      2.00000
    132       5.6175      0.00000
    133       5.8197      0.00000
 k-point     6 :       0.4000    0.3333    0.5000
  band No.  band energies     occupation
    130       1.0015      2.00000
    131       1.1945      2.00000
    132       4.8046      0.00000
    133       5.4425      0.00000
```

Here the gaps are 4.6427 − 2.4637 = 2.179 eV and 4.8046 − 2.1212 = 2.683 eV, so the hybrid's change is +0.504 eV. HSE06's gaps on the two meshes differ by |2.6334 − 2.6834| = 0.0500 eV.

Heavy atoms' orbitals make up part of the band edges, so r²SCAN was also run with spinors and spin–orbit coupling, self-consistently on a 3×2×1 mesh with the band edges' own points added. These are the edges without the coupling, and then with it, where each level holds one electron.

```
 k-point     3 :       0.0000    0.5000    0.0000
  band No.  band energies     occupation
    130       1.7800      2.00000
    131       2.4638      2.00000
    132       5.4335      0.00000
    133       5.6374      0.00000
 k-point     6 :       0.4000    0.3333    0.5000
  band No.  band energies     occupation
    130       1.4610      2.00000
    131       1.6028      2.00000
    132       4.6427      0.00000
    133       5.2616      0.00000
```

```
 k-point     4 :       0.0000    0.5000    0.0000
  band No.  band energies     occupation
    259       1.7595      1.00000
    260       1.7595      1.00000
    261       2.4467      1.00000
    262       2.4467      1.00000
    263       5.2554      0.00000
    264       5.2555      0.00000
    265       5.5132      0.00000
    266       5.5132      0.00000
 k-point     8 :       0.4000    0.3333    0.5000
  band No.  band energies     occupation
    259       1.4448      1.00000
    260       1.4515      1.00000
    261       1.5839      1.00000
    262       1.5900      1.00000
    263       4.4871      0.00000
    264       4.6455      0.00000
    265       5.0880      0.00000
    266       5.1531      0.00000
```

The gap goes from 4.6427 − 2.4638 = 2.179 eV to 4.4871 − 2.4467 = 2.040 eV, a change of -0.139 eV. Added to HSE06's gap, that gives 2.49 eV. The spectrum below leaves the coupling out.

#### Which transitions are allowed

A transition's oscillator strength along an axis is f = ΔE |r|² / (ħ²/2m), with r the dipole between its two states, read from VASP's file WAVEDER. It is added up over degenerate levels, for one spin. ħ²/2m is 3.810 eV Å². Here and below, physical constants are CODATA's. V1 is the highest filled band and C1 the lowest empty one. Here a transition counts as allowed if f reaches 0.05 along some axis, as forbidden if it stays under 0.001, and as weak in between. These are the lowest at the points of the further run, among those from at most the 11 highest filled bands to at most the 7 lowest empty ones, with r²SCAN+rVV10's own energies.

At (-0.167, 0.25, 0.5):

| ΔE (eV) | From | To | r² along x, y, z (Å²) | f along x | f along y | f along z | Kind |
| --- | --- | --- | --- | --- | --- | --- | --- |
| 2.574 | V1 (O p 48%, Sn s 20%, Sn p 14% and Pb s 10%) | C1 (Sn p 30%, O p 24% and Pb p 21%) | 0.1127, 0.0040, 0.0256 | 0.0762 | 0.0027 | 0.0173 | allowed |
| 2.897 | V2 (O p 55% and Pb s 18%) | C1 (Sn p 30%, O p 24% and Pb p 21%) | 0.0026, 0.0025, 0.0053 | 0.0019 | 0.0019 | 0.0040 | weak |
| 3.304 | V1 (O p 48%, Sn s 20%, Sn p 14% and Pb s 10%) | C2 (Pb p 32%, Sn p 27% and O p 17%) | 0.4296, 0.0021, 0.2086 | 0.3725 | 0.0018 | 0.1809 | allowed |
| 3.336 | V3 (O p 59%, Sn p 15% and Sn s 13%) | C1 (Sn p 30%, O p 24% and Pb p 21%) | 1.0683, 0.0480, 0.2305 | 0.9353 | 0.0420 | 0.2018 | allowed |
| 3.458 | V1 (O p 48%, Sn s 20%, Sn p 14% and Pb s 10%) | C3 (Pb p 32%, Sn p 28% and O p 16%) | 0.4243, 0.0020, 0.0503 | 0.3851 | 0.0018 | 0.0457 | allowed |
| 3.626 | V2 (O p 55% and Pb s 18%) | C2 (Pb p 32%, Sn p 27% and O p 17%) | 0.3180, 0.0712, 0.1940 | 0.3027 | 0.0678 | 0.1846 | allowed |
| 3.645 | V1 (O p 48%, Sn s 20%, Sn p 14% and Pb s 10%) | C4 (Sn p 24%, Pb p 24% and O p 22%) | 0.2928, 0.0096, 0.0326 | 0.2801 | 0.0091 | 0.0312 | allowed |
| 3.669 | V4 (O p 66% and Pb s 21%) | C1 (Sn p 30%, O p 24% and Pb p 21%) | 0.0037, 0.0528, 0.1253 | 0.0035 | 0.0508 | 0.1206 | allowed |
| 3.772 | V5 (O p 64% and Pb s 18%) | C1 (Sn p 30%, O p 24% and Pb p 21%) | 0.0087, 0.0092, 0.0228 | 0.0087 | 0.0091 | 0.0226 | weak |
| 3.780 | V2 (O p 55% and Pb s 18%) | C3 (Pb p 32%, Sn p 28% and O p 16%) | 0.6909, 0.0021, 0.0362 | 0.6855 | 0.0021 | 0.0359 | allowed |
| 3.827 | V1 (O p 48%, Sn s 20%, Sn p 14% and Pb s 10%) | C5 (Sn p 28%, Pb p 24% and O p 21%) | 0.1797, 0.0000, 0.4359 | 0.1805 | 0.0000 | 0.4378 | allowed |
| 3.968 | V2 (O p 55% and Pb s 18%) | C4 (Sn p 24%, Pb p 24% and O p 22%) | 0.2144, 0.0362, 0.1098 | 0.2233 | 0.0377 | 0.1143 | allowed |

At (0, 0.333, 0):

| ΔE (eV) | From | To | r² along x, y, z (Å²) | f along x | f along y | f along z | Kind |
| --- | --- | --- | --- | --- | --- | --- | --- |
| 2.985 | V1 (O p 45%, Sn s 21%, Sn p 13% and Pb s 13%) | C1 (Sn p 28%, O p 25% and Pb p 17%) | 0.1221, 0.0024, 0.1356 | 0.0957 | 0.0019 | 0.1063 | allowed |
| 3.195 | V1 (O p 45%, Sn s 21%, Sn p 13% and Pb s 13%) | C2 (O p 25%, Sn p 25% and Pb p 19%) | 0.0128, 0.0016, 0.0062 | 0.0107 | 0.0014 | 0.0052 | weak |
| 3.482 | V1 (O p 45%, Sn s 21%, Sn p 13% and Pb s 13%) | C3 (Pb p 30%, Sn p 29% and O p 21%) | 0.0612, 0.0024, 0.0091 | 0.0559 | 0.0022 | 0.0083 | allowed |
| 3.570 | V1 (O p 45%, Sn s 21%, Sn p 13% and Pb s 13%) | C4 (Pb p 28%, Sn p 26% and O p 24%) | 0.0938, 0.0077, 0.0330 | 0.0879 | 0.0072 | 0.0310 | allowed |
| 3.613 | V2 (O p 55%, Pb s 13%, Sn s 12% and Sn p 12%) | C1 (Sn p 28%, O p 25% and Pb p 17%) | 0.1979, 0.0199, 0.3166 | 0.1877 | 0.0189 | 0.3002 | allowed |
| 3.739 | V3 (O p 57%, Pb s 15%, Sn p 11% and Sn s 10%) | C1 (Sn p 28%, O p 25% and Pb p 17%) | 0.0023, 0.0200, 0.0309 | 0.0023 | 0.0197 | 0.0303 | weak |
| 3.816 | V1 (O p 45%, Sn s 21%, Sn p 13% and Pb s 13%) | C5 (Pb p 41%, Sn p 22% and O p 16%) | 0.4456, 0.0242, 0.1395 | 0.4464 | 0.0243 | 0.1398 | allowed |
| 3.822 | V2 (O p 55%, Pb s 13%, Sn s 12% and Sn p 12%) | C2 (O p 25%, Sn p 25% and Pb p 19%) | 0.0197, 0.0223, 0.1626 | 0.0197 | 0.0224 | 0.1631 | allowed |
| 3.948 | V3 (O p 57%, Pb s 15%, Sn p 11% and Sn s 10%) | C2 (O p 25%, Sn p 25% and Pb p 19%) | 0.1564, 0.0026, 0.1912 | 0.1621 | 0.0027 | 0.1982 | allowed |
| 3.965 | V1 (O p 45%, Sn s 21%, Sn p 13% and Pb s 13%) | C6 (Sn p 36%, Pb p 25% and O p 16%) | 0.3533, 0.0006, 0.4071 | 0.3677 | 0.0007 | 0.4237 | allowed |
| 4.073 | V1 (O p 45%, Sn s 21%, Sn p 13% and Pb s 13%) | C7 (Pb p 33%, Sn p 25% and O p 17%) | 0.3702, 0.0056, 0.2181 | 0.3957 | 0.0060 | 0.2331 | allowed |
| 4.109 | V2 (O p 55%, Pb s 13%, Sn s 12% and Sn p 12%) | C3 (Pb p 30%, Sn p 29% and O p 21%) | 0.4706, 0.0274, 0.0178 | 0.5075 | 0.0295 | 0.0192 | allowed |

At (0.4, 0.333, 0.5):

| ΔE (eV) | From | To | r² along x, y, z (Å²) | f along x | f along y | f along z | Kind |
| --- | --- | --- | --- | --- | --- | --- | --- |
| 2.978 | V1 (O p 55%, Sn s 16% and Sn p 15%) | C1 (Sn p 27%, Pb p 26% and O p 22%) | 0.2197, 0.0005, 0.0124 | 0.1717 | 0.0004 | 0.0097 | allowed |
| 3.119 | V2 (O p 61%, Pb s 13%, Sn p 11% and Sn s 10%) | C1 (Sn p 27%, Pb p 26% and O p 22%) | 0.1570, 0.0078, 0.5296 | 0.1285 | 0.0063 | 0.4335 | allowed |
| 3.188 | V3 (O p 63% and Pb s 17%) | C1 (Sn p 27%, Pb p 26% and O p 22%) | 0.1008, 0.0040, 0.1521 | 0.0843 | 0.0034 | 0.1273 | allowed |
| 3.283 | V4 (O p 65% and Pb s 14%) | C1 (Sn p 27%, Pb p 26% and O p 22%) | 0.0031, 0.0005, 0.0030 | 0.0027 | 0.0005 | 0.0026 | weak |
| 3.462 | V5 (O p 66% and Pb s 18%) | C1 (Sn p 27%, Pb p 26% and O p 22%) | 0.0407, 0.0024, 0.1948 | 0.0370 | 0.0022 | 0.1770 | allowed |
| 3.565 | V6 (O p 64% and Pb s 20%) | C1 (Sn p 27%, Pb p 26% and O p 22%) | 0.0436, 0.0235, 0.4773 | 0.0408 | 0.0220 | 0.4466 | allowed |
| 3.603 | V1 (O p 55%, Sn s 16% and Sn p 15%) | C2 (Pb p 28%, Sn p 25% and O p 24%) | 0.0457, 0.0487, 0.6415 | 0.0432 | 0.0461 | 0.6066 | allowed |
| 3.709 | V7 (O p 72%) | C1 (Sn p 27%, Pb p 26% and O p 22%) | 0.2963, 0.0020, 0.1911 | 0.2884 | 0.0020 | 0.1860 | allowed |
| 3.744 | V2 (O p 61%, Pb s 13%, Sn p 11% and Sn s 10%) | C2 (Pb p 28%, Sn p 25% and O p 24%) | 0.0261, 0.0073, 0.0223 | 0.0256 | 0.0072 | 0.0220 | weak |
| 3.813 | V3 (O p 63% and Pb s 17%) | C2 (Pb p 28%, Sn p 25% and O p 24%) | 0.0469, 0.0069, 0.1543 | 0.0469 | 0.0069 | 0.1544 | allowed |
| 3.832 | V8 (O p 88%) | C1 (Sn p 27%, Pb p 26% and O p 22%) | 0.0475, 0.0043, 0.0004 | 0.0478 | 0.0043 | 0.0004 | weak |
| 3.908 | V4 (O p 65% and Pb s 14%) | C2 (Pb p 28%, Sn p 25% and O p 24%) | 0.0135, 0.0582, 0.0624 | 0.0138 | 0.0597 | 0.0640 | allowed |

At Γ:

| ΔE (eV) | From | To | r² along x, y, z (Å²) | f along x | f along y | f along z | Kind |
| --- | --- | --- | --- | --- | --- | --- | --- |
| 3.322 | V1 (O p 35%, Sn s 33% and Sn p 17%) | C1 (O p 26%, Sn p 24%, Pb p 19% and Pb s 11%) | 0.0771, 0.0376, 0.4791 | 0.0672 | 0.0328 | 0.4177 | allowed |
| 3.436 | V1 (O p 35%, Sn s 33% and Sn p 17%) | C2 (Sn p 26%, O p 23% and Pb p 19%) | 0.0014, 0.0054, 0.1674 | 0.0012 | 0.0048 | 0.1510 | allowed |
| 3.755 | V2 (O p 55%, Pb s 14%, Sn p 13% and Sn s 12%) | C1 (O p 26%, Sn p 24%, Pb p 19% and Pb s 11%) | 0.0910, 0.0237, 0.0014 | 0.0897 | 0.0233 | 0.0013 | allowed |
| 3.797 | V1 (O p 35%, Sn s 33% and Sn p 17%) | C3 (Pb p 41%, O p 19% and Sn p 19%) | 0.0837, 0.0004, 0.0283 | 0.0834 | 0.0003 | 0.0282 | allowed |
| 3.864 | V3 (O p 48%, Sn p 15%, Pb s 15% and Sn s 13%) | C1 (O p 26%, Sn p 24%, Pb p 19% and Pb s 11%) | 0.0170, 0.0283, 0.2786 | 0.0173 | 0.0287 | 0.2825 | allowed |
| 3.869 | V2 (O p 55%, Pb s 14%, Sn p 13% and Sn s 12%) | C2 (Sn p 26%, O p 23% and Pb p 19%) | 0.0006, 0.0077, 0.6255 | 0.0006 | 0.0079 | 0.6351 | allowed |
| 3.914 | V1 (O p 35%, Sn s 33% and Sn p 17%) | C4 (Sn p 40%, O p 24%, Pb p 16% and Sn d 10%) | 0.4012, 0.0000, 0.0054 | 0.4121 | 0.0000 | 0.0055 | allowed |
| 3.978 | V3 (O p 48%, Sn p 15%, Pb s 15% and Sn s 13%) | C2 (Sn p 26%, O p 23% and Pb p 19%) | 0.0146, 0.0151, 0.0031 | 0.0152 | 0.0157 | 0.0032 | weak |
| 4.040 | V4 (O p 68% and Pb s 21%) | C1 (O p 26%, Sn p 24%, Pb p 19% and Pb s 11%) | 0.0006, 0.0064, 0.0530 | 0.0007 | 0.0068 | 0.0562 | allowed |
| 4.125 | V5 (O p 69% and Pb s 20%) | C1 (O p 26%, Sn p 24%, Pb p 19% and Pb s 11%) | 0.0036, 0.1192, 0.0006 | 0.0039 | 0.1291 | 0.0006 | allowed |
| 4.154 | V4 (O p 68% and Pb s 21%) | C2 (Sn p 26%, O p 23% and Pb p 19%) | 0.0453, 0.1924, 0.0001 | 0.0494 | 0.2098 | 0.0001 | allowed |
| 4.230 | V2 (O p 55%, Pb s 14%, Sn p 13% and Sn s 12%) | C3 (Pb p 41%, O p 19% and Sn p 19%) | 0.3739, 0.0128, 0.0013 | 0.4151 | 0.0142 | 0.0014 | allowed |

The lowest transition, at (-0.167, 0.25, 0.5), goes from O p 48%, Sn s 20%, Sn p 14% and Pb s 10% to Sn p 30%, O p 24% and Pb p 21%. It is allowed, with f = 0.076 along x.

#### The spectrum

These are rows of VASP's imaginary part, every 0.1 eV and then every 0.5, on the 6×4×2 mesh, from just under the gap, before any shift.

```
  frequency dependent IMAGINARY DIELECTRIC FUNCTION (independent particle, no local field effects) density-density
     E(ev)      X         Y         Z        XY        YZ        ZX
    2.300000    0.000000    0.000000    0.000000    0.000000    0.000000    0.000000
    2.400000    0.000000    0.000000    0.000000    0.000000    0.000000    0.000000
    2.500000    0.000000    0.000000    0.000000    0.000000    0.000000    0.000000
    2.600000    0.017261    0.000490    0.008683   -0.000989    0.000660    0.007708
    2.700000    0.404645    0.011493    0.218925   -0.005908    0.020648    0.197857
    2.800000    0.704623    0.023819    0.526753    0.014548    0.052112    0.364432
    2.900000    0.454879    0.021285    0.542700    0.019734    0.050190    0.267623
    3.000000    0.469474    0.031203    0.677474    0.015697    0.071577    0.184656
    3.100000    1.221184    0.063239    1.476547    0.035266    0.131108    0.169805
    3.200000    2.294533    0.137537    2.331316    0.094745    0.248751    0.443414
    3.300000    4.225585    0.281241    3.540643    0.282434    0.494815    0.975235
    3.400000    3.782954    0.337242    3.531698    0.474290    0.594544    0.963582
    3.500000    4.219548    0.435652    3.495935    0.315045    0.781519    0.578151
    3.600000    4.908906    0.522079    4.112025   -0.083877    0.766920   -0.689786
    3.700000    5.133702    0.616712    4.470046   -0.229715    0.767498   -1.099282
    3.800000    4.630799    0.743156    5.464666   -0.236999    0.784730   -1.186662
    3.900000    4.108265    0.734626    5.200700   -0.168681    0.663220   -1.012141
    4.000000    5.271675    0.861800    4.465865   -0.132821    0.600470   -0.764724
    4.100000    5.187393    1.055580    4.589923   -0.137552    0.710457   -0.362892
    4.200000    4.047001    1.129405    4.000600   -0.113663    0.594948    0.175123
    4.300000    4.723461    1.290734    3.425120   -0.087778    0.518981    0.275442
    4.400000    3.687539    1.695318    3.277595   -0.169450    0.513595    0.045000
    4.500000    3.592199    1.792400    3.428805   -0.095067    0.329152   -0.048422
    4.600000    3.956996    2.531582    3.809386    0.099171   -0.121358   -0.032480
    4.700000    3.657344    3.036616    3.509032    0.062310    0.108917   -0.161879
    4.800000    3.816797    4.302717    3.860319    0.282639   -0.001169    0.133672
    4.900000    3.597148    4.437311    3.275098    0.051054    0.102039   -0.092144
    5.000000    3.681177    5.040214    3.237706   -0.317210   -0.066056    0.130526
    5.100000    3.312818    5.346298    2.966741   -0.378862   -0.287569    0.028445
    5.200000    3.744285    6.870263    3.384463   -0.249665   -0.362385   -0.289794
    5.300000    3.425335    5.843488    3.096422    0.057808   -0.271794   -0.198252
    5.400000    3.497430    5.876554    3.572574    0.293695   -0.350209   -0.172394
    5.500000    3.877739    6.886922    3.810196    0.321230   -0.375102   -0.114556
    5.600000    3.570314    6.463472    3.838772   -0.071308   -0.684758    0.083331
    5.700000    3.621065    6.477287    4.121081    0.129754   -0.412896   -0.098942
    5.800000    3.609819    5.818564    4.486084   -0.054854   -0.762221    0.091091
    5.900000    3.549074    4.675735    4.045359    0.072335   -0.303721    0.165854
    6.000000    3.587060    4.274619    3.690266    0.025935   -0.258415   -0.072589
    6.100000    3.611374    4.343031    3.679971   -0.105483   -0.233660   -0.027964
    6.200000    3.959800    4.170589    3.930532    0.143060   -0.169509   -0.019690
    6.300000    3.564098    3.776492    3.490607   -0.084113    0.056690    0.052678
    6.400000    3.707183    3.650539    3.740943   -0.045140    0.003791    0.077754
    6.500000    3.575096    3.377930    3.474338   -0.023379    0.001144    0.052244
    6.600000    3.541404    3.814347    3.796498   -0.101413   -0.077837    0.016843
    6.700000    3.312953    3.853217    3.423202    0.063211   -0.041744    0.030695
    6.800000    3.767536    3.779121    3.673691    0.117522   -0.011178    0.004085
    6.900000    3.432837    3.490056    3.651818   -0.080963   -0.109953    0.082568
    7.000000    3.531649    3.913918    3.688066   -0.004327   -0.185871    0.022221
    7.100000    3.930451    4.239846    3.596713    0.042534   -0.381928   -0.226979
    7.200000    3.465213    4.431201    3.825375   -0.095575   -0.405741   -0.039406
    7.300000    3.304684    4.238607    3.643533   -0.077517   -0.078817   -0.022875
    7.400000    3.398694    4.013912    3.592781   -0.053221   -0.089773   -0.002060
    7.500000    3.781708    4.927042    3.905082    0.006581   -0.217254   -0.056466
    7.600000    3.924514    4.685511    3.935332    0.052212   -0.110444    0.102622
    7.700000    3.647092    4.252798    3.841662    0.012084    0.018155    0.071801
    7.800000    3.867667    4.121271    3.573496   -0.174673   -0.144925   -0.065529
    7.900000    3.821795    3.927749    3.730350   -0.015362   -0.064903   -0.066999
    8.000000    3.593521    3.645310    3.500722   -0.070673   -0.018599   -0.015818
    8.100000    3.487014    3.105195    3.644502    0.060047    0.001532    0.051214
    8.200000    3.601122    3.245115    3.703674    0.008430    0.131392   -0.011746
    8.300000    3.386245    2.940631    3.558025   -0.048340    0.103434    0.063197
    8.400000    3.322194    2.724662    3.408403   -0.116194    0.198283    0.025052
    8.500000    3.357291    2.519019    3.167849   -0.083609    0.148645    0.080700
    8.600000    3.347403    2.334905    3.069531    0.089064    0.219796    0.058455
    8.700000    3.325080    2.385952    3.497201    0.111380    0.244819   -0.051248
    8.800000    3.286022    2.237453    3.299467    0.057300    0.273382   -0.106323
    8.900000    3.229004    2.363818    3.103058    0.107223    0.146517   -0.046631
    9.000000    3.157718    2.258500    3.076760    0.061424    0.196148   -0.213222
    9.100000    2.880025    2.155773    2.882064    0.050057    0.252474   -0.122821
    9.200000    2.828502    2.183171    2.552844    0.033652    0.129801   -0.059024
    9.300000    2.929492    2.237210    2.608904    0.043518    0.162640    0.032765
    9.400000    2.715781    2.305748    2.643122    0.103067    0.015881    0.102781
    9.500000    2.566915    2.225426    2.608558    0.024367    0.089862    0.072440
    9.600000    2.748424    2.305793    2.481866   -0.012857    0.007606    0.063238
    9.700000    2.713978    2.497725    2.630797   -0.028796   -0.069848    0.118495
    9.800000    2.635141    2.359951    2.717211   -0.007877   -0.022183    0.203306
    9.900000    2.409440    2.117520    2.687164   -0.039540    0.030481    0.120560
   10.000000    2.452460    2.173110    2.523981   -0.068885   -0.037228    0.025202
   10.100000    2.148278    1.825557    2.177370   -0.071414    0.028337   -0.039561
   10.200000    2.169678    1.873960    2.106229   -0.071266    0.059004   -0.073184
   10.300000    1.963744    1.539008    1.791907   -0.026994    0.036407   -0.032523
   10.400000    1.707250    1.586869    1.704877   -0.055587    0.026401   -0.012740
   10.500000    1.713534    1.572132    1.673240   -0.071748    0.042287    0.029324
   10.600000    1.709994    1.500948    1.595999   -0.077356    0.055014    0.010182
   10.700000    1.711291    1.478914    1.655865   -0.058530    0.048313    0.016722
   10.800000    1.571785    1.500696    1.540096   -0.058927   -0.008346    0.008519
   10.900000    1.439927    1.468053    1.485942   -0.042510   -0.015484    0.033444
   11.000000    1.305107    1.478962    1.407086   -0.041031   -0.005969   -0.001720
   11.100000    1.317888    1.576030    1.457381   -0.023809   -0.011439    0.029235
   11.200000    1.351555    1.589436    1.461061    0.003549   -0.032204   -0.009267
   11.300000    1.383138    1.593315    1.454220   -0.001099   -0.011609    0.015662
   11.400000    1.430871    1.667158    1.534827   -0.013961   -0.024427    0.025202
   11.500000    1.516125    1.692263    1.661931   -0.001589   -0.032991   -0.024619
   11.600000    1.580809    1.777098    1.703461   -0.041155   -0.032976    0.006952
   11.700000    1.527116    1.790230    1.621120   -0.052749    0.037725   -0.027355
   11.800000    1.491524    1.750541    1.579779   -0.007612   -0.037808    0.000580
   11.900000    1.605943    1.824810    1.703536   -0.007593   -0.019295   -0.069655
   12.000000    1.467219    1.789584    1.519783    0.004788   -0.043690   -0.020774
   12.100000    1.416882    1.743285    1.469429   -0.010445   -0.085205   -0.008740
   12.200000    1.423768    1.683656    1.468002   -0.017385   -0.114476    0.013530
   12.300000    1.349681    1.746651    1.409165    0.026366   -0.046145    0.006654
   12.400000    1.364246    1.673555    1.406664    0.021878   -0.050940    0.034906
   12.500000    1.330978    1.595616    1.429254   -0.024899    0.029275   -0.016439
   13.000000    1.554082    1.674701    1.533529   -0.031868   -0.030030    0.009014
   13.500000    1.609481    1.606879    1.496966    0.027355   -0.036700   -0.011775
   14.000000    1.409574    1.825809    1.451487   -0.024407   -0.026285   -0.019237
   14.500000    1.297671    1.356355    1.293457   -0.029070   -0.004258   -0.032441
   15.000000    1.201555    1.177812    1.214569   -0.005003   -0.011411   -0.008434
   15.500000    1.218646    1.318832    1.258176    0.040108    0.014893    0.042733
   16.000000    1.178719    1.068540    1.138720   -0.004805   -0.002723    0.008502
   16.500000    1.174526    0.847994    1.070042   -0.048188    0.039837    0.017958
   17.000000    1.226375    0.770974    1.173065    0.012618    0.060329    0.003091
   17.500000    1.368427    0.807225    1.328354    0.023052    0.094131   -0.028383
   18.000000    1.339538    0.756954    1.364791    0.004683    0.116439    0.020659
   18.500000    1.296807    0.672696    1.300972   -0.010383    0.117843    0.008663
   19.000000    1.177517    0.678108    1.160345    0.017386    0.120955   -0.002278
   19.500000    1.138063    0.668358    1.161616   -0.001616    0.111823    0.019279
   20.000000    1.067758    0.709153    1.143933    0.011941    0.065406   -0.001506
   20.500000    1.059315    0.647746    1.031474    0.006585    0.052154    0.035888
   21.000000    0.962620    0.699350    0.979805   -0.004347    0.001767    0.003649
   21.500000    0.983787    0.692584    0.975264   -0.013665    0.041882   -0.008165
   22.000000    0.860442    0.795342    0.867520   -0.021678    0.026391    0.016085
   22.500000    0.809068    0.741803    0.753012    0.003682   -0.015165   -0.018383
   23.000000    0.616756    0.583649    0.626573   -0.011676    0.008714    0.007584
   23.500000    0.608025    0.634298    0.608561   -0.001195   -0.016279    0.027936
```

Every transition under 30 eV was moved up by the 0.599 eV that brings the gap to HSE06's, with its dipole kept, and ε₁ was found again. That takes the mean static permittivity from 4.35 to 4.07, with principal values from 3.67 to 4.28.

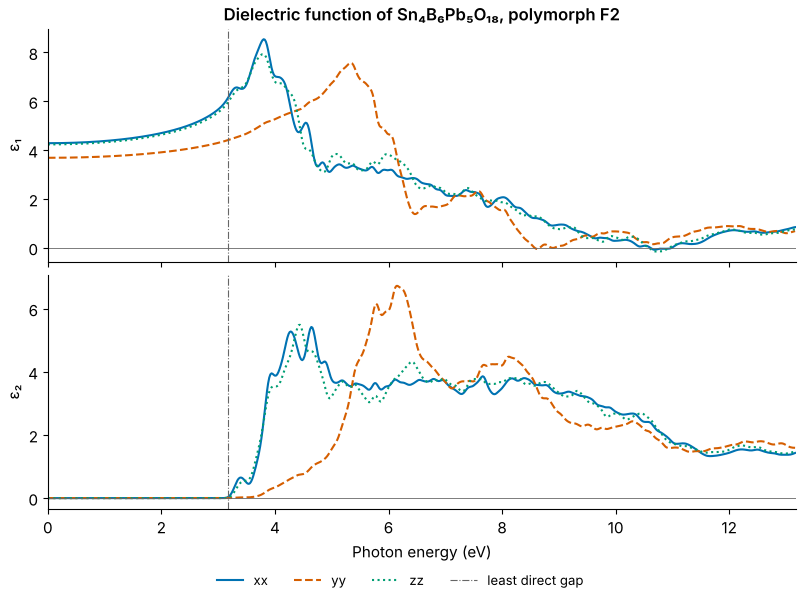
Ordering F2-1 (P1). The real (top) and imaginary (bottom) diagonal parts of the dielectric tensor from independent transitions in r²SCAN+rVV10, moved up by 0.60 eV to HSE06's gap, smoothed by 0.05 eV.

The table gives the tensor that results, in the axes above, each value as a mean over 0.02 eV. The complex index is n + ik = √ε, the absorption coefficient is α = 4πk/λ, and the reflectance face on is |(√ε − 1)/(√ε + 1)|². In the table n, k and α are those of the mean of the tensor's diagonal, and R is the mean over its three principal polarisations.

| Energy (eV) | ε₁ xx | ε₁ yy | ε₁ zz | ε₁ xy | ε₁ xz | ε₁ yz | ε₂ xx | ε₂ yy | ε₂ zz | ε₂ xy | ε₂ xz | ε₂ yz | n | k | α (1/µm) | R (%) |
| --- | --- | --- | --- | --- | --- | --- | --- | --- | --- | --- | --- | --- | --- | --- | --- | --- |
| 0.0 | 4.28 | 3.69 | 4.23 | 0.00 | -0.01 | 0.10 | 0.00 | 0.00 | 0.00 | 0.00 | 0.00 | 0.00 | 2.017 | 0.000 | 0.00 | 11.3 |
| 0.5 | 4.30 | 3.70 | 4.25 | 0.00 | -0.01 | 0.10 | 0.00 | 0.00 | 0.00 | 0.00 | 0.00 | 0.00 | 2.021 | 0.000 | 0.00 | 11.4 |
| 1.0 | 4.37 | 3.74 | 4.32 | 0.00 | -0.01 | 0.10 | 0.00 | 0.00 | 0.00 | 0.00 | 0.00 | 0.00 | 2.035 | 0.000 | 0.00 | 11.6 |
| 1.5 | 4.50 | 3.80 | 4.44 | 0.00 | 0.00 | 0.11 | 0.00 | 0.00 | 0.00 | 0.00 | 0.00 | 0.00 | 2.060 | 0.000 | 0.00 | 12.0 |
| 2.0 | 4.70 | 3.91 | 4.63 | 0.00 | 0.00 | 0.13 | 0.00 | 0.00 | 0.00 | 0.00 | 0.00 | 0.00 | 2.100 | 0.000 | 0.00 | 12.6 |
| 2.2 | 4.81 | 3.96 | 4.74 | 0.00 | 0.00 | 0.14 | 0.00 | 0.00 | 0.00 | 0.00 | 0.00 | 0.00 | 2.122 | 0.000 | 0.00 | 12.9 |
| 2.3 | 4.87 | 3.99 | 4.80 | 0.01 | 0.01 | 0.14 | 0.00 | 0.00 | 0.00 | 0.00 | 0.00 | 0.00 | 2.135 | 0.000 | 0.00 | 13.1 |
| 2.4 | 4.95 | 4.03 | 4.87 | 0.01 | 0.01 | 0.15 | 0.00 | 0.00 | 0.00 | 0.00 | 0.00 | 0.00 | 2.148 | 0.000 | 0.00 | 13.3 |
| 2.5 | 5.03 | 4.06 | 4.95 | 0.01 | 0.01 | 0.15 | 0.00 | 0.00 | 0.00 | 0.00 | 0.00 | 0.00 | 2.163 | 0.000 | 0.00 | 13.5 |
| 2.6 | 5.12 | 4.10 | 5.03 | 0.01 | 0.02 | 0.16 | 0.00 | 0.00 | 0.00 | 0.00 | 0.00 | 0.00 | 2.180 | 0.000 | 0.00 | 13.7 |
| 2.7 | 5.23 | 4.14 | 5.13 | 0.01 | 0.02 | 0.17 | 0.00 | 0.00 | 0.00 | 0.00 | 0.00 | 0.00 | 2.199 | 0.000 | 0.00 | 14.0 |
| 2.8 | 5.35 | 4.19 | 5.25 | 0.01 | 0.03 | 0.18 | 0.00 | 0.00 | 0.00 | 0.00 | 0.00 | 0.00 | 2.220 | 0.000 | 0.00 | 14.3 |
| 2.9 | 5.49 | 4.24 | 5.38 | 0.01 | 0.04 | 0.19 | 0.00 | 0.00 | 0.00 | 0.00 | 0.00 | 0.00 | 2.244 | 0.000 | 0.00 | 14.6 |
| 3.0 | 5.66 | 4.30 | 5.54 | 0.01 | 0.06 | 0.21 | 0.00 | 0.00 | 0.00 | 0.00 | 0.00 | 0.00 | 2.273 | 0.000 | 0.00 | 15.0 |
| 3.1 | 5.88 | 4.36 | 5.74 | 0.02 | 0.09 | 0.23 | 0.00 | 0.00 | 0.00 | 0.00 | 0.00 | 0.00 | 2.308 | 0.000 | 0.00 | 15.5 |
| 3.2 | 6.24 | 4.43 | 6.04 | 0.02 | 0.18 | 0.26 | 0.02 | 0.00 | 0.01 | 0.00 | 0.01 | 0.00 | 2.360 | 0.002 | 0.07 | 16.2 |
| 3.3 | 6.64 | 4.51 | 6.43 | 0.04 | 0.28 | 0.31 | 0.41 | 0.01 | 0.22 | -0.01 | 0.20 | 0.02 | 2.421 | 0.045 | 1.49 | 17.1 |
| 3.4 | 6.46 | 4.58 | 6.53 | 0.04 | 0.06 | 0.31 | 0.70 | 0.02 | 0.53 | 0.01 | 0.36 | 0.05 | 2.422 | 0.086 | 2.97 | 17.2 |
| 3.5 | 6.57 | 4.67 | 6.68 | 0.04 | -0.12 | 0.34 | 0.45 | 0.02 | 0.54 | 0.02 | 0.26 | 0.05 | 2.445 | 0.069 | 2.45 | 17.5 |
| 3.6 | 7.49 | 4.79 | 7.40 | 0.06 | -0.07 | 0.42 | 0.48 | 0.03 | 0.69 | 0.02 | 0.18 | 0.07 | 2.562 | 0.078 | 2.86 | 19.0 |
| 3.7 | 8.03 | 4.93 | 7.73 | 0.10 | 0.11 | 0.49 | 1.23 | 0.06 | 1.48 | 0.04 | 0.17 | 0.13 | 2.632 | 0.176 | 6.59 | 20.1 |
| 3.8 | 8.72 | 5.09 | 8.05 | 0.14 | 0.18 | 0.60 | 2.31 | 0.14 | 2.34 | 0.10 | 0.45 | 0.25 | 2.715 | 0.295 | 11.34 | 21.5 |
| 3.9 | 7.90 | 5.18 | 7.41 | 0.17 | -0.12 | 0.57 | 4.22 | 0.28 | 3.54 | 0.29 | 0.97 | 0.50 | 2.662 | 0.504 | 19.92 | 22.1 |
| 4.0 | 6.92 | 5.26 | 6.68 | -0.10 | -0.74 | 0.47 | 3.77 | 0.34 | 3.52 | 0.47 | 0.96 | 0.59 | 2.557 | 0.497 | 20.16 | 21.2 |
| 4.1 | 6.97 | 5.38 | 6.75 | -0.41 | -1.47 | 0.39 | 4.22 | 0.44 | 3.51 | 0.31 | 0.56 | 0.78 | 2.578 | 0.528 | 21.95 | 21.7 |
| 4.2 | 6.81 | 5.49 | 6.42 | -0.51 | -1.75 | 0.13 | 4.94 | 0.53 | 4.14 | -0.09 | -0.71 | 0.77 | 2.574 | 0.622 | 26.46 | 22.0 |
| 4.3 | 5.40 | 5.55 | 6.29 | -0.25 | -0.70 | 0.05 | 5.20 | 0.62 | 4.53 | -0.23 | -1.12 | 0.77 | 2.495 | 0.691 | 30.12 | 22.0 |
| 4.4 | 4.57 | 5.63 | 5.57 | -0.08 | -0.20 | -0.12 | 4.62 | 0.74 | 5.48 | -0.23 | -1.19 | 0.78 | 2.412 | 0.749 | 33.42 | 21.9 |
| 4.5 | 4.93 | 5.72 | 3.81 | -0.01 | 0.24 | -0.31 | 4.12 | 0.73 | 5.17 | -0.17 | -1.01 | 0.66 | 2.311 | 0.723 | 32.96 | 21.2 |
| 4.6 | 5.12 | 5.98 | 4.18 | -0.01 | 0.43 | -0.18 | 5.29 | 0.87 | 4.49 | -0.13 | -0.77 | 0.61 | 2.377 | 0.747 | 34.81 | 21.9 |
| 4.7 | 3.23 | 6.06 | 3.54 | -0.02 | 0.81 | -0.33 | 5.18 | 1.06 | 4.59 | -0.14 | -0.36 | 0.71 | 2.222 | 0.812 | 38.70 | 22.0 |
| 4.8 | 3.46 | 6.20 | 3.20 | 0.07 | 0.60 | -0.46 | 4.05 | 1.13 | 4.00 | -0.11 | 0.17 | 0.60 | 2.185 | 0.701 | 34.09 | 19.9 |
| 4.9 | 3.29 | 6.43 | 2.94 | 0.00 | 0.14 | -0.52 | 4.72 | 1.29 | 3.39 | -0.09 | 0.28 | 0.53 | 2.176 | 0.719 | 35.73 | 20.0 |
| 5.0 | 3.22 | 6.74 | 3.88 | 0.01 | 0.01 | -0.67 | 3.67 | 1.67 | 3.27 | -0.17 | 0.04 | 0.50 | 2.242 | 0.641 | 32.47 | 19.3 |
| 5.1 | 3.33 | 6.99 | 3.83 | 0.27 | 0.05 | -0.80 | 3.59 | 1.79 | 3.44 | -0.09 | -0.05 | 0.33 | 2.267 | 0.649 | 33.55 | 19.6 |
| 5.2 | 3.22 | 7.26 | 3.48 | 0.18 | -0.11 | -0.68 | 3.94 | 2.53 | 3.82 | 0.09 | -0.02 | -0.13 | 2.284 | 0.751 | 39.56 | 20.6 |
| 5.3 | 3.13 | 7.46 | 3.36 | 0.31 | 0.21 | -0.41 | 3.71 | 3.08 | 3.50 | 0.01 | -0.18 | 0.10 | 2.283 | 0.751 | 40.34 | 20.4 |
| 5.4 | 3.36 | 7.41 | 3.45 | 0.05 | 0.23 | -0.36 | 3.82 | 4.29 | 3.85 | 0.29 | 0.13 | 0.00 | 2.338 | 0.852 | 46.65 | 21.5 |
| 5.5 | 3.31 | 6.90 | 3.23 | -0.34 | 0.00 | -0.57 | 3.62 | 4.46 | 3.29 | 0.05 | -0.09 | 0.09 | 2.275 | 0.833 | 46.44 | 20.4 |
| 5.6 | 3.18 | 6.99 | 3.12 | -0.22 | 0.10 | -0.54 | 3.66 | 5.05 | 3.20 | -0.31 | 0.14 | -0.06 | 2.278 | 0.871 | 49.45 | 20.7 |
| 5.7 | 3.48 | 6.56 | 3.61 | 0.09 | -0.18 | -0.57 | 3.34 | 5.37 | 2.97 | -0.38 | 0.03 | -0.28 | 2.296 | 0.848 | 48.97 | 20.2 |
| 5.8 | 2.86 | 4.88 | 3.13 | 0.30 | -0.09 | -0.37 | 3.72 | 6.76 | 3.35 | -0.24 | -0.29 | -0.34 | 2.178 | 1.058 | 62.19 | 21.7 |
| 5.9 | 3.36 | 5.24 | 3.88 | 0.32 | 0.02 | -0.56 | 3.43 | 5.85 | 3.10 | 0.07 | -0.20 | -0.28 | 2.239 | 0.922 | 55.14 | 20.6 |
| 6.0 | 3.07 | 4.41 | 3.81 | 0.14 | 0.17 | -0.38 | 3.48 | 5.84 | 3.56 | 0.28 | -0.17 | -0.35 | 2.176 | 0.986 | 59.96 | 21.0 |
| 6.1 | 3.16 | 4.59 | 3.72 | -0.06 | 0.20 | -0.51 | 3.88 | 6.91 | 3.82 | 0.31 | -0.12 | -0.40 | 2.237 | 1.088 | 67.27 | 22.8 |
| 6.2 | 2.93 | 3.27 | 3.60 | -0.08 | 0.10 | -0.10 | 3.58 | 6.49 | 3.85 | -0.07 | 0.08 | -0.67 | 2.115 | 1.098 | 68.97 | 22.1 |
| 6.3 | 2.80 | 2.13 | 3.33 | -0.04 | 0.15 | -0.07 | 3.63 | 6.47 | 4.13 | 0.13 | -0.10 | -0.42 | 2.029 | 1.168 | 74.59 | 22.9 |
| 6.4 | 2.98 | 1.56 | 3.15 | -0.02 | 0.17 | 0.08 | 3.61 | 5.81 | 4.48 | -0.05 | 0.10 | -0.74 | 1.982 | 1.169 | 75.85 | 22.9 |
| 6.5 | 2.93 | 1.37 | 2.53 | -0.01 | -0.01 | 0.26 | 3.61 | 4.69 | 4.05 | 0.06 | 0.15 | -0.30 | 1.869 | 1.101 | 72.56 | 21.2 |
| 6.6 | 2.60 | 1.72 | 2.38 | -0.09 | 0.01 | 0.17 | 3.60 | 4.30 | 3.71 | 0.03 | -0.07 | -0.26 | 1.831 | 1.056 | 70.65 | 19.9 |
| 6.7 | 2.54 | 1.64 | 2.45 | 0.00 | 0.12 | 0.25 | 3.62 | 4.33 | 3.67 | -0.10 | -0.02 | -0.24 | 1.826 | 1.060 | 72.00 | 20.0 |
| 6.8 | 2.48 | 1.76 | 2.65 | -0.04 | 0.06 | 0.23 | 3.95 | 4.16 | 3.92 | 0.13 | -0.03 | -0.16 | 1.860 | 1.077 | 74.25 | 20.5 |
| 6.9 | 2.44 | 1.65 | 2.54 | -0.07 | 0.06 | 0.11 | 3.59 | 3.79 | 3.52 | -0.08 | 0.06 | 0.06 | 1.797 | 1.011 | 70.71 | 18.9 |
| 7.0 | 2.03 | 1.72 | 2.18 | 0.00 | 0.06 | 0.13 | 3.72 | 3.67 | 3.75 | -0.04 | 0.08 | 0.01 | 1.758 | 1.056 | 74.93 | 19.4 |
| 7.1 | 2.12 | 1.89 | 2.19 | -0.04 | -0.05 | -0.09 | 3.59 | 3.40 | 3.52 | -0.02 | 0.05 | 0.00 | 1.752 | 1.000 | 71.96 | 18.3 |
| 7.2 | 2.14 | 2.25 | 2.13 | 0.10 | 0.01 | 0.02 | 3.51 | 3.79 | 3.74 | -0.08 | 0.02 | -0.09 | 1.796 | 1.025 | 74.81 | 19.0 |
| 7.3 | 2.31 | 2.18 | 2.30 | 0.04 | -0.04 | 0.02 | 3.31 | 3.85 | 3.42 | 0.07 | 0.02 | -0.04 | 1.796 | 0.982 | 72.63 | 18.2 |
| 7.4 | 2.36 | 2.19 | 2.58 | -0.21 | -0.03 | -0.02 | 3.76 | 3.77 | 3.67 | 0.12 | 0.00 | -0.02 | 1.845 | 1.012 | 75.91 | 19.1 |
| 7.5 | 2.39 | 2.13 | 2.22 | -0.07 | -0.03 | -0.05 | 3.48 | 3.51 | 3.70 | -0.08 | 0.09 | -0.11 | 1.798 | 0.991 | 75.36 | 18.4 |
| 7.6 | 2.26 | 2.39 | 2.09 | 0.01 | -0.15 | -0.10 | 3.54 | 3.90 | 3.68 | 0.00 | 0.01 | -0.19 | 1.814 | 1.022 | 78.71 | 19.0 |
| 7.7 | 1.51 | 1.68 | 1.67 | 0.00 | 0.09 | 0.01 | 3.91 | 4.25 | 3.59 | 0.05 | -0.22 | -0.38 | 1.712 | 1.144 | 89.29 | 20.9 |
| 7.8 | 1.69 | 1.81 | 1.88 | -0.02 | 0.11 | 0.18 | 3.45 | 4.43 | 3.81 | -0.10 | -0.04 | -0.40 | 1.744 | 1.117 | 88.30 | 20.4 |
| 7.9 | 2.10 | 1.84 | 2.08 | -0.04 | 0.13 | 0.24 | 3.31 | 4.25 | 3.64 | -0.08 | -0.02 | -0.08 | 1.767 | 1.056 | 84.58 | 19.4 |
| 8.0 | 2.11 | 1.57 | 1.82 | 0.01 | -0.01 | 0.13 | 3.41 | 4.02 | 3.60 | -0.05 | -0.01 | -0.09 | 1.724 | 1.066 | 86.47 | 19.5 |
| 8.1 | 2.01 | 1.30 | 1.79 | 0.05 | 0.05 | 0.16 | 3.77 | 4.85 | 3.91 | 0.01 | -0.06 | -0.22 | 1.762 | 1.185 | 97.30 | 22.0 |
| 8.2 | 1.73 | 1.12 | 1.69 | -0.01 | 0.09 | 0.35 | 3.91 | 4.67 | 3.92 | 0.06 | 0.09 | -0.10 | 1.724 | 1.208 | 100.41 | 22.4 |
| 8.3 | 1.72 | 0.70 | 1.52 | -0.02 | 0.00 | 0.17 | 3.66 | 4.26 | 3.85 | 0.01 | 0.08 | 0.02 | 1.650 | 1.188 | 99.97 | 21.9 |
| 8.4 | 1.46 | 0.31 | 1.29 | -0.03 | -0.04 | 0.15 | 3.88 | 4.15 | 3.58 | -0.18 | -0.06 | -0.14 | 1.584 | 1.221 | 103.96 | 22.6 |
| 8.5 | 1.24 | 0.19 | 1.34 | -0.04 | -0.01 | 0.26 | 3.83 | 3.94 | 3.75 | -0.02 | -0.07 | -0.06 | 1.561 | 1.230 | 105.93 | 23.0 |
| 8.6 | 1.25 | -0.11 | 1.41 | 0.02 | 0.10 | 0.23 | 3.61 | 3.66 | 3.52 | -0.08 | 0.00 | -0.02 | 1.507 | 1.193 | 103.96 | 22.5 |
| 8.7 | 1.13 | 0.14 | 1.23 | 0.02 | -0.03 | 0.38 | 3.51 | 3.12 | 3.67 | 0.06 | 0.05 | 0.01 | 1.477 | 1.162 | 102.46 | 21.7 |
| 8.8 | 0.96 | 0.11 | 0.96 | -0.04 | 0.11 | 0.29 | 3.62 | 3.24 | 3.70 | 0.01 | -0.01 | 0.13 | 1.460 | 1.206 | 107.59 | 22.6 |
| 8.9 | 0.90 | -0.05 | 0.78 | -0.02 | -0.04 | 0.18 | 3.39 | 2.96 | 3.57 | -0.05 | 0.06 | 0.10 | 1.396 | 1.184 | 106.83 | 22.3 |
| 9.0 | 0.94 | 0.12 | 0.79 | 0.02 | -0.02 | 0.15 | 3.32 | 2.73 | 3.40 | -0.12 | 0.02 | 0.20 | 1.384 | 1.138 | 103.82 | 21.1 |
| 9.1 | 0.91 | 0.05 | 0.81 | 0.20 | 0.01 | 0.20 | 3.34 | 2.50 | 3.17 | -0.07 | 0.07 | 0.15 | 1.352 | 1.112 | 102.55 | 20.6 |
| 9.2 | 0.77 | 0.24 | 0.75 | 0.09 | -0.12 | 0.13 | 3.36 | 2.35 | 3.09 | 0.09 | 0.05 | 0.22 | 1.337 | 1.097 | 102.26 | 20.0 |
| 9.3 | 0.69 | 0.34 | 0.82 | 0.04 | -0.04 | 0.05 | 3.35 | 2.40 | 3.51 | 0.11 | -0.05 | 0.24 | 1.372 | 1.125 | 106.01 | 20.5 |
| 9.4 | 0.67 | 0.44 | 0.46 | 0.00 | -0.06 | -0.01 | 3.25 | 2.23 | 3.29 | 0.05 | -0.10 | 0.27 | 1.321 | 1.106 | 105.34 | 20.0 |
| 9.5 | 0.56 | 0.54 | 0.35 | -0.01 | -0.08 | 0.02 | 3.22 | 2.37 | 3.10 | 0.10 | -0.05 | 0.15 | 1.307 | 1.107 | 106.60 | 20.1 |
| 9.6 | 0.43 | 0.43 | 0.46 | -0.06 | -0.03 | 0.04 | 3.16 | 2.25 | 3.07 | 0.06 | -0.21 | 0.20 | 1.285 | 1.100 | 107.03 | 20.0 |
| 9.7 | 0.48 | 0.66 | 0.38 | -0.02 | 0.16 | -0.03 | 2.88 | 2.16 | 2.87 | 0.05 | -0.12 | 0.25 | 1.263 | 1.043 | 102.59 | 18.5 |
| 9.8 | 0.32 | 0.50 | 0.14 | -0.04 | 0.19 | -0.18 | 2.83 | 2.19 | 2.55 | 0.04 | -0.05 | 0.13 | 1.196 | 1.054 | 104.68 | 19.4 |
| 9.9 | 0.34 | 0.69 | 0.54 | 0.00 | 0.16 | -0.10 | 2.93 | 2.24 | 2.62 | 0.04 | 0.03 | 0.16 | 1.259 | 1.031 | 103.47 | 18.3 |
| 10.0 | 0.30 | 0.69 | 0.44 | -0.06 | 0.05 | -0.13 | 2.71 | 2.29 | 2.64 | 0.10 | 0.10 | 0.02 | 1.239 | 1.029 | 104.30 | 18.4 |
| 10.1 | 0.32 | 0.70 | 0.28 | -0.08 | 0.08 | -0.12 | 2.59 | 2.25 | 2.62 | 0.03 | 0.07 | 0.09 | 1.216 | 1.023 | 104.67 | 18.4 |
| 10.2 | 0.34 | 0.63 | 0.43 | -0.11 | 0.09 | -0.23 | 2.72 | 2.30 | 2.47 | -0.01 | 0.06 | 0.00 | 1.225 | 1.018 | 105.22 | 18.2 |
| 10.3 | 0.21 | 0.47 | 0.42 | -0.13 | 0.07 | -0.07 | 2.70 | 2.49 | 2.62 | -0.02 | 0.12 | -0.07 | 1.225 | 1.064 | 111.09 | 19.5 |
| 10.4 | -0.03 | 0.31 | 0.35 | -0.07 | -0.07 | 0.00 | 2.62 | 2.35 | 2.71 | -0.01 | 0.20 | -0.01 | 1.178 | 1.086 | 114.49 | 20.4 |
| 10.5 | 0.09 | 0.17 | 0.09 | -0.09 | -0.08 | -0.05 | 2.41 | 2.12 | 2.69 | -0.04 | 0.12 | 0.03 | 1.124 | 1.071 | 113.99 | 20.5 |
| 10.6 | 0.04 | 0.20 | 0.04 | -0.06 | -0.16 | -0.03 | 2.46 | 2.18 | 2.54 | -0.07 | 0.02 | -0.04 | 1.114 | 1.073 | 115.28 | 20.7 |
| 10.7 | -0.13 | 0.17 | -0.20 | -0.04 | -0.07 | 0.05 | 2.15 | 1.84 | 2.18 | -0.07 | -0.04 | 0.03 | 1.002 | 1.028 | 111.46 | 20.8 |
| 10.8 | -0.04 | 0.16 | -0.18 | -0.02 | -0.03 | 0.00 | 2.15 | 1.86 | 2.10 | -0.06 | -0.07 | 0.07 | 1.004 | 1.014 | 111.03 | 20.4 |
| 10.9 | -0.01 | 0.32 | -0.04 | -0.03 | 0.01 | -0.06 | 1.97 | 1.55 | 1.80 | -0.03 | -0.03 | 0.04 | 0.965 | 0.917 | 101.30 | 17.9 |
| 11.0 | -0.01 | 0.44 | 0.07 | -0.05 | 0.05 | -0.03 | 1.71 | 1.59 | 1.71 | -0.06 | -0.01 | 0.02 | 0.961 | 0.869 | 96.88 | 16.6 |
| 11.1 | 0.16 | 0.46 | 0.14 | -0.02 | 0.00 | -0.01 | 1.71 | 1.57 | 1.67 | -0.07 | 0.03 | 0.04 | 0.980 | 0.841 | 94.65 | 15.4 |
| 11.2 | 0.20 | 0.45 | 0.27 | -0.01 | 0.00 | -0.05 | 1.73 | 1.51 | 1.60 | -0.08 | 0.01 | 0.05 | 0.987 | 0.818 | 92.84 | 14.5 |
| 11.3 | 0.15 | 0.57 | 0.22 | 0.01 | 0.01 | -0.09 | 1.70 | 1.47 | 1.65 | -0.06 | 0.01 | 0.05 | 0.988 | 0.814 | 93.22 | 14.5 |
| 11.4 | 0.14 | 0.67 | 0.32 | 0.02 | 0.01 | -0.07 | 1.57 | 1.50 | 1.55 | -0.06 | 0.01 | -0.01 | 0.991 | 0.778 | 89.86 | 13.5 |
| 11.5 | 0.21 | 0.70 | 0.34 | 0.02 | 0.01 | -0.07 | 1.43 | 1.46 | 1.48 | -0.04 | 0.03 | -0.01 | 0.983 | 0.742 | 86.46 | 12.6 |
| 11.6 | 0.34 | 0.82 | 0.49 | 0.03 | 0.00 | -0.05 | 1.31 | 1.48 | 1.41 | -0.04 | 0.00 | -0.01 | 1.014 | 0.690 | 81.10 | 10.8 |
| 11.7 | 0.48 | 0.83 | 0.53 | 0.05 | -0.02 | -0.07 | 1.32 | 1.59 | 1.46 | -0.02 | 0.03 | -0.01 | 1.049 | 0.695 | 82.37 | 10.5 |
| 11.8 | 0.57 | 0.86 | 0.63 | 0.03 | 0.00 | -0.03 | 1.35 | 1.59 | 1.46 | 0.00 | -0.01 | -0.03 | 1.075 | 0.683 | 81.68 | 10.0 |
| 11.9 | 0.65 | 0.89 | 0.66 | 0.00 | 0.00 | -0.04 | 1.38 | 1.60 | 1.45 | 0.00 | 0.02 | -0.01 | 1.091 | 0.677 | 81.65 | 9.7 |
| 12.0 | 0.71 | 0.90 | 0.76 | 0.01 | -0.02 | -0.03 | 1.43 | 1.67 | 1.54 | -0.01 | 0.02 | -0.03 | 1.124 | 0.687 | 83.58 | 9.8 |
| 12.1 | 0.74 | 0.86 | 0.74 | -0.01 | -0.04 | -0.03 | 1.52 | 1.69 | 1.66 | 0.00 | -0.02 | -0.03 | 1.135 | 0.715 | 87.65 | 10.5 |
| 12.2 | 0.69 | 0.91 | 0.70 | -0.02 | -0.01 | 0.01 | 1.57 | 1.78 | 1.70 | -0.04 | 0.00 | -0.03 | 1.144 | 0.736 | 90.98 | 11.0 |
| 12.3 | 0.65 | 0.79 | 0.61 | 0.05 | -0.03 | -0.05 | 1.53 | 1.79 | 1.62 | -0.05 | -0.03 | 0.03 | 1.109 | 0.742 | 92.49 | 11.3 |
| 12.4 | 0.68 | 0.76 | 0.61 | 0.05 | 0.00 | -0.05 | 1.49 | 1.75 | 1.58 | -0.01 | 0.00 | -0.04 | 1.103 | 0.729 | 91.63 | 11.0 |
| 12.5 | 0.66 | 0.77 | 0.58 | 0.03 | -0.01 | -0.05 | 1.59 | 1.81 | 1.69 | 0.00 | -0.06 | -0.02 | 1.116 | 0.761 | 96.36 | 11.7 |
| 12.6 | 0.62 | 0.69 | 0.51 | 0.00 | 0.03 | -0.02 | 1.47 | 1.79 | 1.52 | 0.01 | -0.02 | -0.04 | 1.076 | 0.742 | 94.76 | 11.5 |
| 12.7 | 0.63 | 0.63 | 0.58 | 0.01 | 0.04 | -0.04 | 1.42 | 1.75 | 1.47 | -0.01 | -0.01 | -0.08 | 1.068 | 0.724 | 93.20 | 11.0 |
| 12.8 | 0.67 | 0.70 | 0.61 | 0.03 | 0.04 | 0.02 | 1.43 | 1.69 | 1.47 | -0.02 | 0.01 | -0.11 | 1.079 | 0.708 | 91.88 | 10.5 |
| 12.9 | 0.71 | 0.68 | 0.63 | 0.03 | 0.01 | 0.04 | 1.35 | 1.75 | 1.41 | 0.03 | 0.01 | -0.05 | 1.078 | 0.698 | 91.22 | 10.2 |
| 13.0 | 0.73 | 0.56 | 0.68 | -0.05 | -0.01 | 0.08 | 1.36 | 1.67 | 1.40 | 0.02 | 0.03 | -0.05 | 1.066 | 0.693 | 91.27 | 10.2 |
| 13.1 | 0.81 | 0.65 | 0.74 | -0.01 | -0.03 | 0.06 | 1.34 | 1.60 | 1.43 | -0.03 | -0.02 | 0.03 | 1.086 | 0.669 | 88.86 | 9.5 |
| 13.5 | 0.83 | 0.60 | 0.72 | -0.01 | 0.00 | 0.01 | 1.52 | 1.65 | 1.46 | 0.00 | 0.02 | -0.02 | 1.099 | 0.701 | 95.97 | 10.3 |
| 14.0 | 0.71 | 0.63 | 0.66 | 0.01 | 0.04 | 0.02 | 1.59 | 1.61 | 1.57 | 0.01 | -0.01 | -0.02 | 1.093 | 0.727 | 103.21 | 11.0 |
| 14.5 | 0.45 | 0.32 | 0.52 | -0.05 | -0.05 | 0.04 | 1.44 | 1.81 | 1.50 | 0.00 | -0.02 | -0.02 | 1.017 | 0.778 | 114.28 | 12.9 |
| 15.0 | 0.58 | 0.03 | 0.53 | -0.03 | -0.01 | 0.09 | 1.27 | 1.46 | 1.28 | -0.05 | 0.01 | -0.05 | 0.941 | 0.710 | 108.02 | 12.2 |
| 15.5 | 0.63 | 0.20 | 0.59 | 0.00 | 0.00 | 0.04 | 1.26 | 1.22 | 1.26 | 0.01 | -0.02 | 0.05 | 0.950 | 0.657 | 103.19 | 10.6 |
| 16.0 | 0.71 | 0.31 | 0.66 | 0.00 | 0.03 | 0.07 | 1.17 | 1.32 | 1.25 | 0.02 | -0.01 | 0.02 | 0.981 | 0.636 | 103.10 | 9.6 |
| 16.5 | 0.65 | 0.14 | 0.63 | -0.01 | -0.02 | 0.08 | 1.18 | 1.03 | 1.13 | 0.00 | 0.01 | -0.03 | 0.917 | 0.606 | 101.41 | 10.0 |
| 17.0 | 0.75 | 0.18 | 0.64 | -0.02 | -0.02 | 0.09 | 1.13 | 0.91 | 1.11 | -0.04 | 0.01 | 0.03 | 0.921 | 0.570 | 98.19 | 9.2 |
| 17.5 | 0.77 | 0.28 | 0.78 | 0.05 | 0.01 | 0.07 | 1.22 | 0.80 | 1.14 | -0.02 | -0.03 | 0.06 | 0.957 | 0.550 | 97.54 | 8.2 |
| 18.0 | 0.75 | 0.39 | 0.77 | 0.02 | -0.03 | 0.07 | 1.30 | 0.80 | 1.27 | 0.02 | 0.02 | 0.09 | 0.982 | 0.573 | 104.50 | 8.2 |
| 18.5 | 0.64 | 0.43 | 0.64 | -0.01 | 0.00 | 0.05 | 1.35 | 0.72 | 1.39 | 0.02 | 0.02 | 0.11 | 0.963 | 0.598 | 112.20 | 8.8 |
| 19.0 | 0.48 | 0.41 | 0.49 | -0.02 | -0.01 | 0.01 | 1.33 | 0.74 | 1.35 | -0.01 | -0.02 | 0.12 | 0.919 | 0.619 | 119.30 | 9.7 |
| 19.5 | 0.33 | 0.50 | 0.40 | 0.01 | 0.01 | 0.01 | 1.25 | 0.71 | 1.21 | 0.00 | -0.05 | 0.11 | 0.879 | 0.600 | 118.62 | 9.6 |
| 20.0 | 0.36 | 0.51 | 0.40 | 0.01 | 0.02 | -0.02 | 1.15 | 0.68 | 1.17 | -0.01 | -0.01 | 0.12 | 0.870 | 0.575 | 116.61 | 9.1 |
| 20.5 | 0.32 | 0.52 | 0.35 | 0.02 | 0.04 | -0.07 | 1.06 | 0.67 | 1.05 | 0.01 | -0.02 | 0.08 | 0.838 | 0.553 | 114.92 | 9.0 |
| 21.0 | 0.33 | 0.54 | 0.36 | 0.00 | 0.02 | -0.06 | 0.96 | 0.65 | 0.98 | 0.00 | 0.02 | 0.05 | 0.827 | 0.523 | 111.40 | 8.5 |
| 21.5 | 0.37 | 0.60 | 0.39 | 0.00 | -0.01 | -0.05 | 0.95 | 0.63 | 0.95 | -0.01 | -0.01 | 0.05 | 0.839 | 0.502 | 109.38 | 7.7 |
| 22.0 | 0.33 | 0.55 | 0.32 | 0.01 | -0.01 | -0.06 | 1.11 | 0.76 | 1.10 | -0.02 | -0.01 | 0.07 | 0.856 | 0.578 | 128.78 | 9.4 |
| 22.5 | 0.11 | 0.50 | 0.17 | -0.01 | 0.02 | -0.06 | 1.01 | 0.72 | 0.91 | -0.03 | 0.02 | 0.05 | 0.769 | 0.573 | 130.75 | 11.3 |
| 23.0 | 0.15 | 0.47 | 0.11 | -0.01 | -0.02 | -0.06 | 0.82 | 0.88 | 0.79 | 0.00 | 0.00 | -0.02 | 0.745 | 0.557 | 129.93 | 11.8 |
| 23.5 | 0.12 | 0.41 | 0.15 | 0.01 | 0.01 | -0.05 | 0.64 | 0.57 | 0.64 | -0.01 | 0.00 | 0.02 | 0.666 | 0.463 | 110.34 | 11.3 |
| 24.0 | 0.19 | 0.45 | 0.21 | 0.00 | 0.01 | -0.05 | 0.61 | 0.60 | 0.61 | 0.00 | 0.02 | -0.01 | 0.691 | 0.440 | 107.03 | 9.9 |

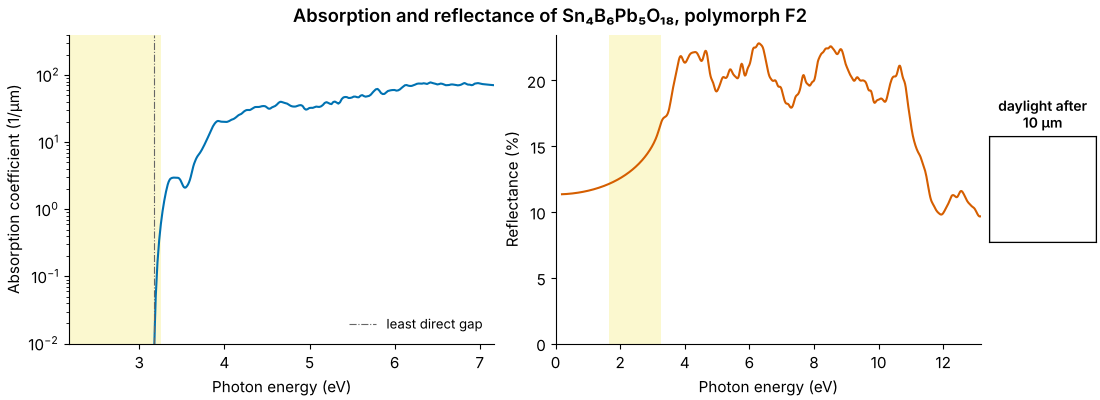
Ordering F2-1 (P1). The absorption coefficient of the mean permittivity (left), and the reflectance face on as a mean over polarisations, smoothed by 0.05 eV (middle), moved up by 0.60 eV to HSE06's gap. Yellow marks the visible range. The square is the colour of daylight after 10 µm of the crystal, with no loss to reflection.

Daylight that has passed 10 µm of the crystal has the CIELAB coordinates L* 100, a* 0, b* 0, which is colourless. With no shift it has L* 99, a* -27, b* 87, which is yellow. Daylight and the eye are the CIE's standards, D65 and the observer of 1931. Excitons, which are left out, absorb below the gap, and so could colour it.

These are the most prominent peaks of the mean ε₂ between bands below 13 eV, after smoothing by 0.1 eV. The shares are those of the transitions within 0.25 eV of each, by the shells on which they start and end.

| Energy (eV) | ε₂ | Largest shares |
| --- | --- | --- |
| 4.40 | 3.54 | O p → Sn p 15%, O p → Pb p 15% and O p → O p 12% |
| 6.22 | 4.72 | O p → Pb p 23%, O p → O p 16% and O p → Sn p 13% |
| 8.20 | 3.97 | O p → Pb p 29%, O p → O p 18% and O p → Sn p 12% |

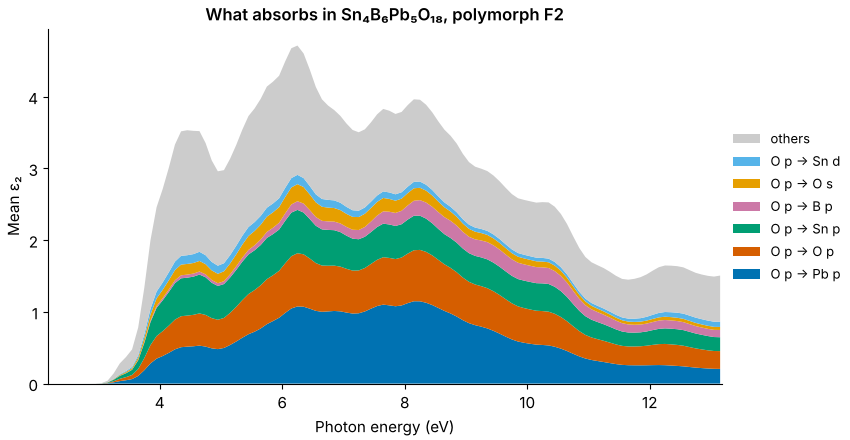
Ordering F2-1 (P1). The mean ε₂, moved up by 0.60 eV to HSE06's gap, smoothed by 0.1 eV and split by the shells on which its transitions start and end. The shares are those at the coarser mesh's points, by the states' weights in the atoms' spheres.

#### Energy loss and films

A fast electron loses energy in proportion to −Im(1/ε), which peaks at a plasmon, where ε₁ passes through zero. A peak at which ε₁ stays far from zero comes from transitions between bands, and the main plasmon can lie above the range shown. Local fields, which are left out, move such peaks, and transitions above 30 eV count here only by their static part. The curve is highest near the end of its range, and isn't reliable there, since local fields can damp such a rise strongly and the calculated bands are running out.

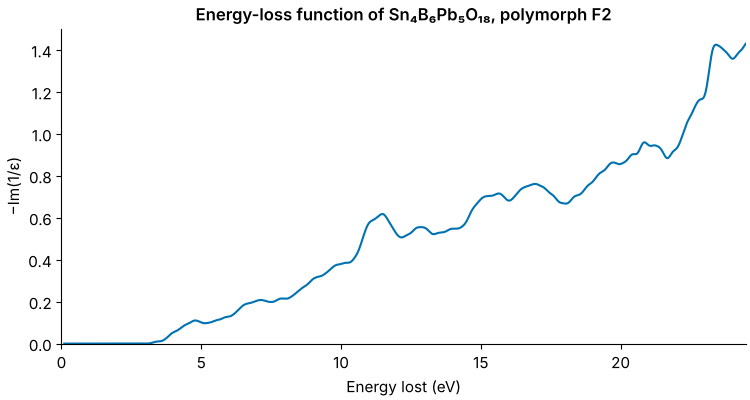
Ordering F2-1 (P1). The loss function of the mean permittivity, as fast electrons would see it at small angles, moved up by 0.60 eV to HSE06's gap, smoothed by 0.1 eV.

A free-standing film of thickness d passes the share |(1 − r²) e^(iδ) / (1 − r² e^(2iδ))|² of the light, with r = (√ε − 1)/(√ε + 1) and δ = 2π √ε d/λ. The table gives it in %, for the mean permittivity.

| Wavelength (nm) | 50 nm | 200 nm | 1000 nm |
| --- | --- | --- | --- |
| 193 | 1.7 | 0.0 | 0.0 |
| 248 | 15.5 | 0.1 | 0.0 |
| 355 | 53.1 | 40.7 | 5.2 |
| 405 | 54.8 | 68.0 | 61.5 |
| 486 | 58.4 | 78.1 | 97.2 |
| 589 | 64.7 | 60.9 | 85.3 |
| 656 | 68.5 | 72.8 | 64.5 |
| 1064 | 83.8 | 78.9 | 87.6 |
| 1550 | 91.4 | 63.0 | 66.1 |
| 2500 | 96.5 | 70.4 | 66.3 |

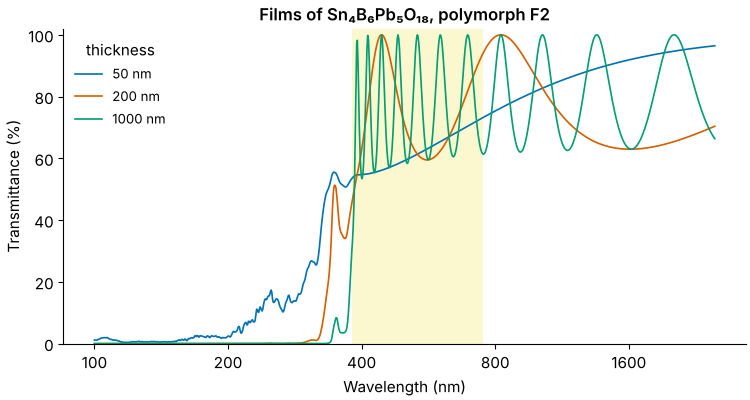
Ordering F2-1 (P1). The transmittance of free-standing films of fine grains, with their interference fringes, moved up by 0.60 eV to HSE06's gap. Yellow marks the visible range.

#### Refractive index

Under the gap the principal indices are the roots of the tensor's eigenvalues, and the birefringence is the greatest less the least. The lattice's part, which lowers the index in the infrared, is left out.

| Wavelength (nm) | Least | Middle | Greatest | Mean | Birefringence |
| --- | --- | --- | --- | --- | --- |
| 405 | 2.073 | 2.377 | 2.415 | 2.288 | 0.342 |
| 486 | 2.014 | 2.239 | 2.254 | 2.169 | 0.239 |
| 589 | 1.979 | 2.169 | 2.180 | 2.109 | 0.202 |
| 656 | 1.965 | 2.145 | 2.155 | 2.088 | 0.190 |
| 1064 | 1.933 | 2.090 | 2.099 | 2.041 | 0.166 |
| 1550 | 1.924 | 2.074 | 2.083 | 2.027 | 0.160 |
| 2500 | 1.918 | 2.066 | 2.075 | 2.020 | 0.156 |
| 5000 | 1.916 | 2.062 | 2.071 | 2.016 | 0.155 |

The Abbe number is (n₅₈₉ − 1)/(n₄₈₆ − n₆₅₆) = 1.1094/0.08055 = 14. Infrared phonons and excitons, which are missing, would both lower it.

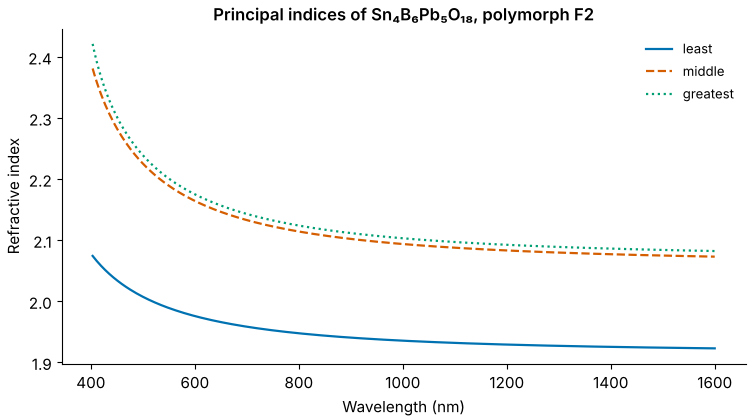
Ordering F2-1 (P1). The three principal refractive indices where the crystal doesn't absorb by direct transitions, moved up by 0.60 eV to HSE06's gap. The lattice's part is left out.

Up to 2.38 eV the mean permittivity fits Sellmeier's form n² = 2.3756 + 1.6911 λ²/(λ² − 0.06523), with λ in µm, and misses by 2.5e-04 as a root mean square. From it come the group index, n − λ dn/dλ, and the dispersion of the group velocity, λ³/(2πc²) d²n/dλ². The lattice's part, which turns the dispersion negative in the infrared, is left out.

| Wavelength (nm) | Index | Group index | Dispersion (fs²/mm) |
| --- | --- | --- | --- |
| 589 | 2.111 | 2.340 | 910 |
| 656 | 2.090 | 2.261 | 719 |
| 1064 | 2.042 | 2.096 | 326 |
| 1550 | 2.028 | 2.052 | 204 |
| 2500 | 2.021 | 2.030 | 120 |

#### Excitons

The gap is indirect, so this is the exciton between the two band edges, and not the one that light makes directly. The band structure's run gave the edges' curvatures along x, y and z, as inverse masses in units of the free electron's: 0.861, 1.071, 0.388 for holes and 1.370, 0.346, 1.785 for electrons. Their means are 0.773 and 1.167, so the reduced mass is μ = 1/(0.773 + 1.167) = 0.515. With the electronic permittivity ε = 4.07, the hydrogen model binds an exciton by 13.606 eV × μ/ε² = 424 meV, at a radius of 0.529 Å × ε/μ = 4.2 Å. That radius is under 8 Å, the least at which the model is trusted here, so the number only says that the exciton is tightly bound.

#### As a solar absorber

A film of thickness d with a mirror behind it absorbs the share 1 − exp(−2αd) of each energy in the standard spectrum AM1.5G (ASTM G173, 1000 W/m²), which gives its short-circuit current J. Its dark current is taken as the emission of a perfect absorber with its gap of 2.6334 eV, without spin–orbit coupling, at 300 K: J₀ = 2πq (kT)³ (x² + 2x + 2) exp(−x)/(h³c²) = 1.67e-38 mA/cm², with q the electron's charge and x the gap over kT. So a weak edge lowers the current, and isn't allowed to raise the open-circuit voltage, V = kT ln(J/J₀ + 1)/q. The efficiency is the greatest power on the diode's curve, J × V × the fill factor, over the sunlight's. All the sunlight above the gap would give 4.7 mA/cm² and 10.0%, which is Shockley and Queisser's limit. Defects, reflection and transport are left out.

| Thickness (nm) | J (mA/cm²) | Share of the light above the gap (%) | V (V) | Fill factor | Efficiency (%) |
| --- | --- | --- | --- | --- | --- |
| 50 | 0.30 | 6 | 2.218 | 0.937 | 0.6 |
| 100 | 0.47 | 10 | 2.229 | 0.937 | 1.0 |
| 200 | 0.66 | 14 | 2.238 | 0.938 | 1.4 |
| 500 | 0.88 | 19 | 2.245 | 0.938 | 1.9 |
| 1000 | 0.97 | 21 | 2.248 | 0.938 | 2.0 |
| 2000 | 1.02 | 22 | 2.249 | 0.938 | 2.1 |
| 5000 | 1.06 | 23 | 2.250 | 0.938 | 2.2 |

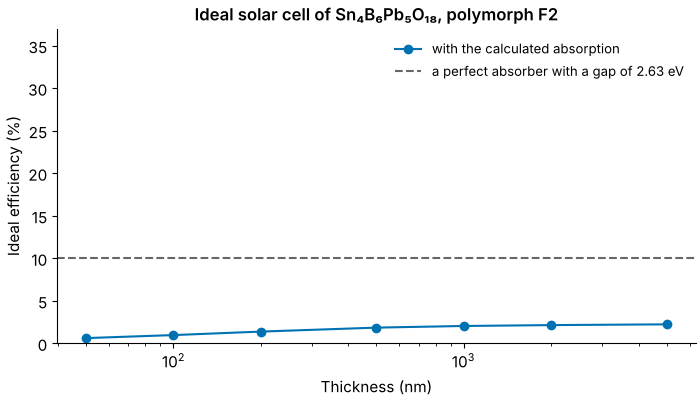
Ordering F2-1 (P1). An ideal solar cell's efficiency against the film's thickness, with two passes of the light and a perfect absorber's dark current.

#### Error bars

Each value was found again from the coarser mesh's spectrum, and with the gap raised by its own error bar. Its error bar is the root of the sum of the two changes' squares. That covers the sampling of the Brillouin zone alone. The last column has each value with r²SCAN+rVV10's own gap, and so shows how much it hangs on the functional. Neither covers excitons, local fields or the lattice's motion.

|  | Finer mesh | Coarser mesh | Gap raised by its error bar | ± | With no shift |
| --- | --- | --- | --- | --- | --- |
| Mean electronic permittivity after the shift | 4.066 | 4.074 | 4.045 | 0.023 | 4.354 |
| Least principal permittivity | 3.668 | 3.673 | 3.652 | 0.017 | 3.890 |
| Greatest principal permittivity | 4.284 | 4.299 | 4.260 | 0.028 | 4.608 |
| Mean index at 589 nm | 2.1094 | 2.1114 | 2.1012 | 0.0084 | 2.2291 |
| Birefringence at 589 nm without local fields | 0.2017 | 0.2034 | 0.1982 | 0.0039 | 0.2643 |
| Abbe number | 13.8 | 13.8 | 14.2 | 0.5 | – |
| Energy at which absorption first reaches 1 per µm (eV) | 3.277 | 3.311 | 3.325 | 0.060 | 2.689 |
| Absorption 0.5 eV above the least direct gap (1/µm) | 5.86 | 8.01 | 5.93 | 2.15 | 4.87 |
| Absorption 1 eV above the least direct gap (1/µm) | 25.58 | 31.59 | 25.89 | 6.03 | 21.75 |
| Ideal solar efficiency of a 500 nm film (%) | 1.85 | 1.70 | 1.66 | 0.25 | 6.38 |
| Ideal solar efficiency of a 2 µm film (%) | 2.15 | 1.89 | 1.95 | 0.33 | 7.51 |
| Solar limit of a perfect absorber with the same gap (%) | 10.04 | 10.04 | 9.13 | 0.91 | 22.09 |
| Reflectance at 589 nm (%) | 12.73 | 12.76 | 12.61 | 0.12 | 14.48 |

The error bar of HSE06's gaps is the 0.0500 eV between its two meshes, and covers the mesh alone.

### Ordering F2-13 (P1)

#### Set-up

The cell has 33 atoms, and these vectors in Å, which fix the axes x, y and z and all fractional coordinates: a₁ = (5.0608, -0.0136, 0.0031); a₂ = (-2.5200, 7.9975, -0.0487); a₃ = (-2.4927, -2.3088, 12.8859). The ground state is that of r²SCAN+rVV10 in VASP, at 600 eV on a 4×2×2 mesh, with 262 valence electrons.

```
       N       E                     dE             d eps       ncg     rms          rms(c)
DAV:   1    -0.586417700713E+03   -0.58642E+03   -0.69134E+00  6992   0.324E+01    0.236E+00
DAV:   2    -0.586473953833E+03   -0.56253E-01   -0.77636E-01  7728   0.804E+00    0.127E+00
DAV:   3    -0.586489930682E+03   -0.15977E-01   -0.13990E-01  7712   0.531E+00    0.472E-01
DAV:   4    -0.586495599957E+03   -0.56693E-02   -0.35984E-02  7728   0.163E+00    0.326E-01
DAV:   5    -0.586496147044E+03   -0.54709E-03   -0.59631E-03  7728   0.842E-01    0.225E-01
DAV:   6    -0.586495860619E+03    0.28643E-03   -0.32089E-03  7416   0.648E-01    0.461E-02
DAV:   7    -0.586495902846E+03   -0.42227E-04   -0.68203E-04  7424   0.284E-01    0.223E-02
DAV:   8    -0.586495831250E+03    0.71595E-04   -0.16519E-04  4792   0.123E-01    0.115E-02
DAV:   9    -0.586495794554E+03    0.36697E-04   -0.51840E-05  4064   0.803E-02    0.255E-03
DAV:  10    -0.586495781596E+03    0.12958E-04   -0.14857E-05  3432   0.670E-02    0.191E-03
DAV:  11    -0.586495780044E+03    0.15516E-05   -0.63041E-06  3096   0.473E-02
   1 F= -.58649578E+03 E0= -.58649578E+03  d E =-.476194E-45
```

Its density was then held while many empty bands were found on other meshes. ε₂ is the sum of the squared dipoles of all the vertical transitions at each energy, integrated by tetrahedra, and ε₁ follows from it by the Kramers–Kronig relation. This treats electrons and holes as independent, so it has no excitons, no local fields and no transitions that need a phonon. These are the optical run's main settings.

```
ENCUT = 600
NBANDS = 286
ISMEAR = -5
SIGMA = 0.03
METAGGA = R2SCAN
LUSE_VDW = True
BPARAM = 11.95
CPARAM = 0.0093
ICHARG = 11
LOPTICS = True
OMEGAMAX = 120
NEDOS = 12001
CSHIFT = 1e-06
```

#### Convergence

On the 4×3×1 mesh VASP's real part begins with the static tensor:

```
  frequency dependent      REAL DIELECTRIC FUNCTION (independent particle, no local field effects) density-density
     E(ev)        X           Y           Z          XY          YZ          ZX
    0.000000    4.726646    3.941927    4.660111   -0.031489   -0.137523   -0.028856
```

On the 6×4×2 mesh VASP's real part begins with the static tensor:

```
  frequency dependent      REAL DIELECTRIC FUNCTION (independent particle, no local field effects) density-density
     E(ev)        X           Y           Z          XY          YZ          ZX
    0.000000    4.709004    3.930937    4.642132   -0.030454   -0.135198   -0.037268
```

| Mesh | Distinct points | Bands | Complete to (eV) | Least direct gap (eV) | ε₁(0) along x | Along y | Along z | Mean |
| --- | --- | --- | --- | --- | --- | --- | --- | --- |
| 4×3×1 | 7 | 288 | 23.94 | 2.585 | 4.727 | 3.942 | 4.660 | 4.443 |
| 6×4×2 | 28 | 288 | 23.8 | 2.542 | 4.709 | 3.931 | 4.642 | 4.427 |

A run is complete up to its top band's lowest level, measured from the valence top. VASP rounds the number of bands up to suit its processors, so two meshes can have unlike numbers. The finer mesh is the one used from here on. As a check, the static limit was also summed directly from the dipoles at the mesh's points, as ε = 1 + (8π e²/V) Σ w r²/ΔE, where r² is the squared dipole as a mean over x, y and z, with e² = 14.400 eV Å, V = 520.61 Å³ and w each point's weight with its spins. That gives 4.435, against 4.427 from VASP. Up to 21 eV, where both runs are complete, this sum is 4.286 on the coarser mesh and 4.280 on the finer. The table shows how this sum and the oscillator strengths build up with the transitions' energy.

| Up to (eV) | ε₁(0) so far | Electrons' worth of strength |
| --- | --- | --- |
| 3 | 1.042 | 0.13 |
| 4 | 1.600 | 2.83 |
| 5 | 2.009 | 5.99 |
| 6 | 2.536 | 12.01 |
| 7 | 2.913 | 18.00 |
| 8 | 3.241 | 24.95 |
| 9 | 3.478 | 31.37 |
| 10 | 3.646 | 37.08 |
| 12 | 3.838 | 45.77 |
| 14 | 3.992 | 55.59 |
| 16 | 4.100 | 64.70 |
| 18 | 4.183 | 73.78 |
| 20 | 4.253 | 83.26 |
| 22 | 4.307 | 92.31 |
| 24 | 4.345 | 99.81 |
| 26 | 4.367 | 105.03 |
| 28 | 4.381 | 108.67 |
| 30 | 4.390 | 111.64 |
| all | 4.435 | 134.16 |

A complete set of bands would give about the cell's 262 electrons, so 128 are missing, all in transitions above 23.8 eV. One electron's strength at the energy ΔE adds (4π e² ħ²/mV)/ΔE² = 2.65 eV²/ΔE² to the static permittivity. So the permittivity here is too low, by at most 128 × 2.65/23.8² = 0.60, and by less as far as those transitions lie higher.

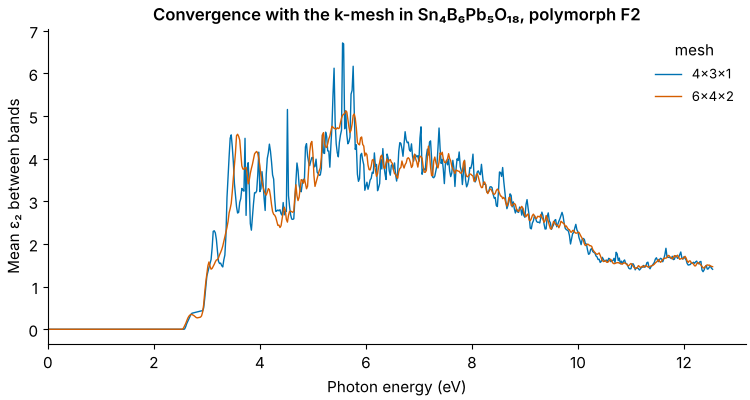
Ordering F2-13 (P1). The mean ε₂ of transitions between bands on each k-mesh, as calculated, with no shift and no further smoothing.

#### The gap

The band edges were sought on the finer mesh and in a further run at the held density, at Γ and at the band edges' own points. These are VASP's levels in eV round the gap, where the edges and the least direct gap lie.

```
 k-point    11 :       0.0000    0.5000    0.0000
  band No.  band energies     occupation
    130       1.9403      2.00000
    131       2.6115      2.00000
    132       5.4644      0.00000
    133       5.6961      0.00000
 k-point    17 :       0.3333    0.0000    0.5000
  band No.  band energies     occupation
    130       1.6742      2.00000
    131       1.9186      2.00000
    132       4.5510      0.00000
    133       5.4439      0.00000
 k-point     1 :       0.1667    0.5000    0.5000
  band No.  band energies     occupation
    130       2.0134      2.00000
    131       2.3572      2.00000
    132       4.8989      0.00000
    133       5.5323      0.00000
```

So r²SCAN+rVV10 has the valence top at (0, 0.5, 0) and the conduction bottom at (0.333, 0, 0.5), and its gap is 4.5510 − 2.6115 = 1.940 eV. The least direct gap is 2.542 eV, at (0.167, 0.5, 0.5).

A semilocal functional tends to make gaps too narrow, so the levels were calculated again in the hybrid HSE06. A gap needs fewer k-points than a spectrum does. It was run at 500 eV on a 4×2×2 mesh, with the band edges' own points added at no weight where the mesh lacks them. r²SCAN was run first with the same settings and no rVV10, to give the starting orbitals and a gap to compare with.

```
 k-point     4 :       0.0000    0.5000    0.0000
  band No.  band energies     occupation
    130       1.9590      2.00000
    131       2.6230      2.00000
    132       5.5302      0.00000
    133       5.7575      0.00000
 k-point    14 :       0.4000    0.0000    0.5000
  band No.  band energies     occupation
    130       1.5860      2.00000
    131       1.7741      2.00000
    132       4.6824      0.00000
    133       5.3155      0.00000
 k-point    11 :       0.2500    0.5000    0.5000
  band No.  band energies     occupation
    130       1.8521      2.00000
    131       2.1755      2.00000
    132       4.7354      0.00000
    133       5.5096      0.00000
```

Its gap is 4.6824 − 2.6230 = 2.059 eV, and its least direct gap among these few points 2.560 eV. The hybrid then took these settings and cycles.

```
ENCUT = 500
NBANDS = 144
GGA = PE
LHFCALC = True
HFSCREEN = 0.20787
PRECFOCK = Fast
```

```
       N       E                     dE             d eps       ncg     rms          rms(c)
DAV:   1    -0.271144829580E+03   -0.27114E+03   -0.14653E+01  6688   0.438E+01    0.301E+00
DAV:   2    -0.271226703813E+03   -0.81874E-01   -0.21652E+00  8064   0.162E+01    0.247E+00
DAV:   3    -0.271115670171E+03    0.11103E+00   -0.21672E-01  6984   0.608E+00    0.162E+00
DAV:   4    -0.271075111251E+03    0.40559E-01   -0.95219E-02  6688   0.369E+00    0.106E+00
DAV:   5    -0.271062172111E+03    0.12939E-01   -0.49441E-02  6752   0.205E+00    0.703E-01
DAV:   6    -0.271056872931E+03    0.52992E-02   -0.98921E-03  4456   0.133E+00    0.478E-01
DAV:   7    -0.271054890922E+03    0.19820E-02   -0.60660E-03  4600   0.809E-01    0.329E-01
DAV:   8    -0.271054172246E+03    0.71868E-03   -0.25673E-03  3688   0.604E-01    0.234E-01
DAV:   9    -0.271053832108E+03    0.34014E-03   -0.88059E-04  2632   0.513E-01    0.170E-01
DAV:  10    -0.271053698573E+03    0.13353E-03   -0.75731E-04  2440   0.471E-01
   1 F= -.27105370E+03 E0= -.27105370E+03  d E =-.241095E-16
```

These are its levels at every point that was run.

```
 k-point     1 :       0.0000    0.0000    0.0000
  band No.  band energies     occupation
    130       1.4191      2.00000
    131       1.8936      2.00000
    132       5.6897      0.00000
    133       5.8792      0.00000
 k-point     2 :       0.2500    0.0000    0.0000
  band No.  band energies     occupation
    130       1.3519      2.00000
    131       1.8011      2.00000
    132       5.0901      0.00000
    133       5.3246      0.00000
 k-point     3 :       0.5000    0.0000    0.0000
  band No.  band energies     occupation
    130       1.1225      2.00000
    131       1.2327      2.00000
    132       5.0709      0.00000
    133       5.2573      0.00000
 k-point     4 :       0.0000    0.5000    0.0000
  band No.  band energies     occupation
    130       1.5829      2.00000
    131       2.2899      2.00000
    132       5.7103      0.00000
    133       5.9422      0.00000
 k-point     5 :       0.2500    0.5000    0.0000
  band No.  band energies     occupation
    130       1.3963      2.00000
    131       1.8330      2.00000
    132       4.9865      0.00000
    133       5.4207      0.00000
 k-point     6 :       0.5000    0.5000    0.0000
  band No.  band energies     occupation
    130       1.0053      2.00000
    131       1.1285      2.00000
    132       5.0427      0.00000
    133       5.2882      0.00000
 k-point     7 :       0.0000    0.0000    0.5000
  band No.  band energies     occupation
    130       1.4070      2.00000
    131       1.9650      2.00000
    132       5.6549      0.00000
    133       5.9932      0.00000
 k-point     8 :       0.2500    0.0000    0.5000
  band No.  band energies     occupation
    130       1.3721      2.00000
    131       1.7543      2.00000
    132       4.8563      0.00000
    133       5.7841      0.00000
 k-point     9 :       0.5000    0.0000    0.5000
  band No.  band energies     occupation
    130       1.0614      2.00000
    131       1.1433      2.00000
    132       4.9854      0.00000
    133       5.2249      0.00000
 k-point    10 :       0.0000    0.5000    0.5000
  band No.  band energies     occupation
    130       1.7664      2.00000
    131       2.2130      2.00000
    132       5.7613      0.00000
    133       6.0021      0.00000
 k-point    11 :       0.2500    0.5000    0.5000
  band No.  band energies     occupation
    130       1.4421      2.00000
    131       1.8119      2.00000
    132       4.8940      0.00000
    133       5.6889      0.00000
 k-point    12 :       0.5000    0.5000    0.5000
  band No.  band energies     occupation
    130       1.0929      2.00000
    131       1.1355      2.00000
    132       5.1224      0.00000
    133       5.3671      0.00000
 k-point    13 :       0.0000    0.3333    0.0000
  band No.  band energies     occupation
    130       1.5481      2.00000
    131       2.2081      2.00000
    132       5.7018      0.00000
    133       5.9431      0.00000
 k-point    14 :       0.4000    0.0000    0.5000
  band No.  band energies     occupation
    130       1.1293      2.00000
    131       1.3738      2.00000
    132       4.8413      0.00000
    133       5.4939      0.00000
```

The valence top lies at (0, 0.5, 0) and the conduction bottom at (0.4, 0, 0.5), so the gap is 4.8413 − 2.2899 = 2.551 eV. Among these points the least direct gap is 3.082 eV, at (0.25, 0.5, 0.5). At the same settings the hybrid thus changes the gap by +0.492 eV. Those settings, with no rVV10, a lower cutoff and fewer points, take the gap from r²SCAN+rVV10's 1.940 to 2.059 eV, which no error bar here covers. Against the gap of the spectrum's own bands, HSE06's lies 2.5514 − 1.9395 = 0.6119 eV higher. Moving all their empty levels up by that puts their least direct gap at 2.542 + 0.612 = 3.15 eV.

For an error bar both were run again on a 3×2×1 mesh. First r²SCAN, then HSE06:

```
 k-point     3 :       0.0000    0.5000    0.0000
  band No.  band energies     occupation
    130       1.9583      2.00000
    131       2.6224      2.00000
    132       5.5297      0.00000
    133       5.7571      0.00000
 k-point     6 :       0.4000    0.0000    0.5000
  band No.  band energies     occupation
    130       1.5857      2.00000
    131       1.7734      2.00000
    132       4.6820      0.00000
    133       5.3152      0.00000
```

```
 k-point     3 :       0.0000    0.5000    0.0000
  band No.  band energies     occupation
    130       1.5829      2.00000
    131       2.2890      2.00000
    132       5.7098      0.00000
    133       5.9414      0.00000
 k-point     6 :       0.4000    0.0000    0.5000
  band No.  band energies     occupation
    130       1.1281      2.00000
    131       1.3736      2.00000
    132       4.8402      0.00000
    133       5.4928      0.00000
```

Here the gaps are 4.6820 − 2.6224 = 2.060 eV and 4.8402 − 2.2890 = 2.551 eV, so the hybrid's change is +0.492 eV. HSE06's gaps on the two meshes differ by |2.5514 − 2.5512| = 0.0002 eV.

Heavy atoms' orbitals make up part of the band edges, so r²SCAN was also run with spinors and spin–orbit coupling, self-consistently on a 3×2×1 mesh with the band edges' own points added. Without the coupling it gave edges that are already printed above. These are the edges with it, where each level holds one electron.

```
 k-point     4 :       0.0000    0.5000    0.0000
  band No.  band energies     occupation
    259       1.9377      1.00000
    260       1.9377      1.00000
    261       2.6036      1.00000
    262       2.6036      1.00000
    263       5.3162      0.00000
    264       5.3162      0.00000
    265       5.5642      0.00000
    266       5.5642      0.00000
 k-point     8 :       0.4000    0.0000    0.5000
  band No.  band energies     occupation
    259       1.5607      1.00000
    260       1.5706      1.00000
    261       1.7513      1.00000
    262       1.7566      1.00000
    263       4.5824      0.00000
    264       4.6215      0.00000
    265       5.1636      0.00000
    266       5.2107      0.00000
```

The gap goes from 4.6820 − 2.6224 = 2.060 eV to 4.5824 − 2.6036 = 1.979 eV, a change of -0.081 eV. Added to HSE06's gap, that gives 2.47 eV. The spectrum below leaves the coupling out.

#### Which transitions are allowed

A transition's oscillator strength along an axis is f = ΔE |r|² / (ħ²/2m), with r the dipole between its two states, read from VASP's file WAVEDER. It is added up over degenerate levels, for one spin. ħ²/2m is 3.810 eV Å². Here and below, physical constants are CODATA's. V1 is the highest filled band and C1 the lowest empty one. Here a transition counts as allowed if f reaches 0.05 along some axis, as forbidden if it stays under 0.001, and as weak in between. These are the lowest at the points of the further run, among those from at most the 11 highest filled bands to at most the 7 lowest empty ones, with r²SCAN+rVV10's own energies.

At (0.167, 0.5, 0.5):

| ΔE (eV) | From | To | r² along x, y, z (Å²) | f along x | f along y | f along z | Kind |
| --- | --- | --- | --- | --- | --- | --- | --- |
| 2.542 | V1 (O p 46%, Sn s 25% and Sn p 16%) | C1 (Sn p 30%, O p 25% and Pb p 20%) | 0.0575, 0.0001, 0.0148 | 0.0384 | 0.0001 | 0.0098 | weak |
| 2.886 | V2 (O p 54%, Pb s 15%, Sn s 12% and Sn p 11%) | C1 (Sn p 30%, O p 25% and Pb p 20%) | 0.3916, 0.0075, 0.0096 | 0.2966 | 0.0057 | 0.0073 | allowed |
| 3.175 | V1 (O p 46%, Sn s 25% and Sn p 16%) | C2 (Sn p 32%, Pb p 26% and O p 17%) | 0.3282, 0.0201, 0.3372 | 0.2735 | 0.0168 | 0.2810 | allowed |
| 3.398 | V1 (O p 46%, Sn s 25% and Sn p 16%) | C3 (Pb p 40%, O p 18% and Sn p 18%) | 0.3022, 0.0018, 0.0174 | 0.2696 | 0.0016 | 0.0155 | allowed |
| 3.519 | V2 (O p 54%, Pb s 15%, Sn s 12% and Sn p 11%) | C2 (Sn p 32%, Pb p 26% and O p 17%) | 0.3849, 0.0426, 0.1735 | 0.3555 | 0.0393 | 0.1602 | allowed |
| 3.548 | V1 (O p 46%, Sn s 25% and Sn p 16%) | C4 (O p 24%, Sn p 24% and Pb p 22%) | 0.6455, 0.0022, 0.0541 | 0.6011 | 0.0021 | 0.0503 | allowed |
| 3.548 | V3 (O p 64% and Pb s 17%) | C1 (Sn p 30%, O p 25% and Pb p 20%) | 0.6870, 0.0295, 0.0023 | 0.6398 | 0.0275 | 0.0022 | allowed |
| 3.742 | V2 (O p 54%, Pb s 15%, Sn s 12% and Sn p 11%) | C3 (Pb p 40%, O p 18% and Sn p 18%) | 0.5798, 0.0029, 0.0990 | 0.5695 | 0.0029 | 0.0972 | allowed |
| 3.763 | V4 (O p 64% and Pb s 20%) | C1 (Sn p 30%, O p 25% and Pb p 20%) | 0.0568, 0.0200, 0.1796 | 0.0561 | 0.0198 | 0.1774 | allowed |
| 3.780 | V1 (O p 46%, Sn s 25% and Sn p 16%) | C5 (Pb p 29%, Sn p 25% and O p 20%) | 0.2282, 0.0051, 0.4157 | 0.2264 | 0.0051 | 0.4124 | allowed |
| 3.892 | V2 (O p 54%, Pb s 15%, Sn s 12% and Sn p 11%) | C4 (O p 24%, Sn p 24% and Pb p 22%) | 0.0318, 0.0472, 0.0260 | 0.0325 | 0.0482 | 0.0266 | weak |
| 3.903 | V5 (O p 68%) | C1 (Sn p 30%, O p 25% and Pb p 20%) | 0.0429, 0.1175, 0.2142 | 0.0439 | 0.1203 | 0.2195 | allowed |

At (0, 0.333, 0):

| ΔE (eV) | From | To | r² along x, y, z (Å²) | f along x | f along y | f along z | Kind |
| --- | --- | --- | --- | --- | --- | --- | --- |
| 2.925 | V1 (O p 43%, Sn s 26% and Sn p 14%) | C1 (Pb p 25%, O p 24% and Sn p 21%) | 0.1107, 0.0022, 0.0370 | 0.0850 | 0.0017 | 0.0284 | allowed |
| 3.171 | V1 (O p 43%, Sn s 26% and Sn p 14%) | C2 (Sn p 27%, O p 23% and Pb p 19%) | 0.0936, 0.0012, 0.0768 | 0.0779 | 0.0010 | 0.0639 | allowed |
| 3.363 | V1 (O p 43%, Sn s 26% and Sn p 14%) | C3 (Sn p 33%, Pb p 24% and O p 22%) | 0.2027, 0.0015, 0.0201 | 0.1789 | 0.0013 | 0.0178 | allowed |
| 3.490 | V1 (O p 43%, Sn s 26% and Sn p 14%) | C4 (Pb p 28%, Sn p 27% and O p 24%) | 0.1144, 0.0022, 0.0223 | 0.1048 | 0.0021 | 0.0204 | allowed |
| 3.549 | V2 (O p 50%, Sn s 19% and Sn p 15%) | C1 (Pb p 25%, O p 24% and Sn p 21%) | 0.1709, 0.0206, 0.3506 | 0.1592 | 0.0192 | 0.3266 | allowed |
| 3.667 | V1 (O p 43%, Sn s 26% and Sn p 14%) | C5 (Pb p 26%, O p 23% and Sn p 22%) | 0.0875, 0.0021, 0.0366 | 0.0842 | 0.0020 | 0.0352 | allowed |
| 3.795 | V2 (O p 50%, Sn s 19% and Sn p 15%) | C2 (Sn p 27%, O p 23% and Pb p 19%) | 0.1290, 0.0050, 0.0246 | 0.1285 | 0.0050 | 0.0245 | allowed |
| 3.842 | V1 (O p 43%, Sn s 26% and Sn p 14%) | C6 (Sn p 37%, Pb p 31% and O p 13%) | 0.1760, 0.0351, 0.9997 | 0.1775 | 0.0354 | 1.0082 | allowed |
| 3.893 | V1 (O p 43%, Sn s 26% and Sn p 14%) | C7 (Sn p 37%, Pb p 27% and O p 16%) | 0.9669, 0.0113, 0.2198 | 0.9880 | 0.0116 | 0.2246 | allowed |
| 3.955 | V3 (O p 66% and Pb s 21%) | C1 (Pb p 25%, O p 24% and Sn p 21%) | 0.0549, 0.0472, 0.0059 | 0.0570 | 0.0490 | 0.0061 | allowed |
| 3.987 | V2 (O p 50%, Sn s 19% and Sn p 15%) | C3 (Sn p 33%, Pb p 24% and O p 22%) | 0.5170, 0.0191, 0.0320 | 0.5411 | 0.0200 | 0.0335 | allowed |
| 4.114 | V2 (O p 50%, Sn s 19% and Sn p 15%) | C4 (Pb p 28%, Sn p 27% and O p 24%) | 0.2540, 0.1015, 0.0717 | 0.2742 | 0.1096 | 0.0774 | allowed |

At (0.4, 0, 0.5):

| ΔE (eV) | From | To | r² along x, y, z (Å²) | f along x | f along y | f along z | Kind |
| --- | --- | --- | --- | --- | --- | --- | --- |
| 2.847 | V1 (O p 53%, Sn s 18% and Sn p 16%) | C1 (Pb p 27%, Sn p 26% and O p 23%) | 0.0411, 0.0035, 0.0372 | 0.0307 | 0.0026 | 0.0278 | weak |
| 3.034 | V2 (O p 63% and Pb s 15%) | C1 (Pb p 27%, Sn p 26% and O p 23%) | 0.2075, 0.0024, 0.0038 | 0.1653 | 0.0019 | 0.0031 | allowed |
| 3.257 | V3 (O p 66% and Pb s 17%) | C1 (Pb p 27%, Sn p 26% and O p 23%) | 0.2438, 0.0086, 0.1346 | 0.2084 | 0.0074 | 0.1151 | allowed |
| 3.310 | V4 (O p 62% and Pb s 14%) | C1 (Pb p 27%, Sn p 26% and O p 23%) | 0.0085, 0.0095, 0.8246 | 0.0074 | 0.0083 | 0.7165 | allowed |
| 3.454 | V5 (O p 66% and Pb s 18%) | C1 (Pb p 27%, Sn p 26% and O p 23%) | 0.0253, 0.0178, 0.1395 | 0.0229 | 0.0162 | 0.1265 | allowed |
| 3.487 | V1 (O p 53%, Sn s 18% and Sn p 16%) | C2 (Pb p 28%, Sn p 25% and O p 23%) | 0.0583, 0.0430, 0.7714 | 0.0533 | 0.0394 | 0.7059 | allowed |
| 3.529 | V6 (O p 68% and Pb s 17%) | C1 (Pb p 27%, Sn p 26% and O p 23%) | 0.0324, 0.0042, 0.0682 | 0.0300 | 0.0039 | 0.0631 | allowed |
| 3.674 | V2 (O p 63% and Pb s 15%) | C2 (Pb p 28%, Sn p 25% and O p 23%) | 0.0196, 0.0333, 0.0340 | 0.0189 | 0.0321 | 0.0328 | weak |
| 3.705 | V7 (O p 76% and Pb s 11%) | C1 (Pb p 27%, Sn p 26% and O p 23%) | 0.3866, 0.0088, 0.2035 | 0.3759 | 0.0086 | 0.1979 | allowed |
| 3.784 | V1 (O p 53%, Sn s 18% and Sn p 16%) | C3 (Pb p 29%, O p 27% and Sn p 16%) | 0.0031, 0.0062, 0.0231 | 0.0030 | 0.0062 | 0.0229 | weak |
| 3.837 | V8 (O p 78%) | C1 (Pb p 27%, Sn p 26% and O p 23%) | 0.0031, 0.0005, 0.0441 | 0.0031 | 0.0005 | 0.0444 | weak |
| 3.897 | V3 (O p 66% and Pb s 17%) | C2 (Pb p 28%, Sn p 25% and O p 23%) | 0.0190, 0.0276, 0.0047 | 0.0194 | 0.0282 | 0.0048 | weak |

At Γ:

| ΔE (eV) | From | To | r² along x, y, z (Å²) | f along x | f along y | f along z | Kind |
| --- | --- | --- | --- | --- | --- | --- | --- |
| 3.242 | V1 (Sn s 38%, O p 31% and Sn p 16%) | C1 (O p 26%, Pb p 26% and Sn p 18%) | 0.0685, 0.0002, 0.0606 | 0.0583 | 0.0002 | 0.0516 | allowed |
| 3.425 | V1 (Sn s 38%, O p 31% and Sn p 16%) | C2 (Sn p 25%, O p 23%, Pb p 20% and Sn s 12%) | 0.0027, 0.0269, 0.3577 | 0.0024 | 0.0242 | 0.3216 | allowed |
| 3.672 | V2 (O p 44%, Sn s 25% and Sn p 19%) | C1 (O p 26%, Pb p 26% and Sn p 18%) | 0.0583, 0.0837, 0.7541 | 0.0562 | 0.0806 | 0.7267 | allowed |
| 3.697 | V1 (Sn s 38%, O p 31% and Sn p 16%) | C3 (Pb p 31%, Sn p 26% and O p 22%) | 0.5493, 0.0003, 0.0236 | 0.5329 | 0.0003 | 0.0229 | allowed |
| 3.816 | V1 (Sn s 38%, O p 31% and Sn p 16%) | C4 (Sn p 47%, O p 24% and Sn d 12%) | 0.0027, 0.0006, 0.0019 | 0.0027 | 0.0006 | 0.0019 | weak |
| 3.855 | V2 (O p 44%, Sn s 25% and Sn p 19%) | C2 (Sn p 25%, O p 23%, Pb p 20% and Sn s 12%) | 0.0219, 0.0033, 0.0120 | 0.0222 | 0.0033 | 0.0121 | weak |
| 4.058 | V3 (O p 68% and Pb s 23%) | C1 (O p 26%, Pb p 26% and Sn p 18%) | 0.0009, 0.0370, 0.0053 | 0.0010 | 0.0394 | 0.0056 | weak |
| 4.117 | V4 (O p 70% and Pb s 21%) | C1 (O p 26%, Pb p 26% and Sn p 18%) | 0.0400, 0.1008, 0.0016 | 0.0432 | 0.1089 | 0.0018 | allowed |
| 4.123 | V1 (Sn s 38%, O p 31% and Sn p 16%) | C5 (Pb p 41%, O p 21% and Pb s 13%) | 0.1033, 0.0190, 0.0748 | 0.1118 | 0.0206 | 0.0810 | allowed |
| 4.126 | V2 (O p 44%, Sn s 25% and Sn p 19%) | C3 (Pb p 31%, Sn p 26% and O p 22%) | 0.0497, 0.0059, 0.0941 | 0.0538 | 0.0064 | 0.1019 | allowed |
| 4.240 | V3 (O p 68% and Pb s 23%) | C2 (Sn p 25%, O p 23%, Pb p 20% and Sn s 12%) | 0.0274, 0.1192, 0.0995 | 0.0305 | 0.1326 | 0.1107 | allowed |
| 4.245 | V2 (O p 44%, Sn s 25% and Sn p 19%) | C4 (Sn p 47%, O p 24% and Sn d 12%) | 0.9343, 0.0005, 0.0023 | 1.0411 | 0.0006 | 0.0025 | allowed |

The lowest transition, at (0.167, 0.5, 0.5), goes from O p 46%, Sn s 25% and Sn p 16% to Sn p 30%, O p 25% and Pb p 20%. It is weak, with f = 0.038 along x. The lowest allowed one at the points listed lies 0.344 eV higher, at (0.167, 0.5, 0.5).

#### The spectrum

These are rows of VASP's imaginary part, every 0.1 eV and then every 0.5, on the 6×4×2 mesh, from just under the gap, before any shift.

```
  frequency dependent IMAGINARY DIELECTRIC FUNCTION (independent particle, no local field effects) density-density
     E(ev)      X         Y         Z        XY        YZ        ZX
    2.300000    0.000000    0.000000    0.000000    0.000000    0.000000    0.000000
    2.400000    0.000000    0.000000    0.000000    0.000000    0.000000    0.000000
    2.500000    0.000000    0.000000    0.000000    0.000000    0.000000    0.000000
    2.600000    0.266716    0.009547    0.114490    0.020289   -0.018002   -0.110936
    2.700000    0.534905    0.029613    0.482445    0.053383   -0.081360   -0.272692
    2.800000    0.274943    0.028614    0.517049    0.032814   -0.097743   -0.171018
    2.900000    0.296200    0.035122    0.599822    0.034203   -0.116888   -0.172021
    3.000000    2.589169    0.119100    1.156550    0.037039   -0.225160   -0.639263
    3.100000    2.397571    0.148994    1.734143    0.175331   -0.363000   -0.785669
    3.200000    2.527006    0.196809    2.162947    0.168721   -0.462603   -0.976623
    3.300000    2.983208    0.246624    2.604993    0.079647   -0.548086   -1.061274
    3.400000    3.711694    0.347183    3.471636    0.099865   -0.641966   -1.165401
    3.500000    5.212209    0.474916    4.955611   -0.283538   -0.815852    0.605859
    3.600000    7.056696    0.524555    5.995626   -0.497787   -1.026040    1.326902
    3.700000    5.010253    0.595527    5.613957   -0.439069   -0.924154    0.606487
    3.800000    4.560649    0.643994    5.284115   -0.389458   -0.706562    0.333456
    3.900000    5.837640    0.884891    5.648722   -0.408715   -0.877751    0.272586
    4.000000    5.339276    1.056799    5.152608   -0.469176   -0.865026    0.097101
    4.100000    4.154096    0.983907    4.412820   -0.341546   -0.716453    0.148437
    4.200000    3.760463    1.146125    4.505002   -0.060051   -0.808416    0.058614
    4.300000    3.279580    1.266944    3.319231   -0.103602   -0.499576    0.062246
    4.400000    2.949927    1.365213    2.949815   -0.285629   -0.361191    0.015683
    4.500000    2.923238    1.884072    2.936819   -0.182924   -0.151499    0.017790
    4.600000    3.097514    2.310648    2.880786   -0.082115    0.135104   -0.064936
    4.700000    3.468236    2.929336    2.890846   -0.231145   -0.068907   -0.398360
    4.800000    3.766959    3.641952    3.076080    0.053244    0.184819   -0.205252
    4.900000    3.347772    3.783643    2.835656   -0.192691    0.058447    0.001672
    5.000000    3.861396    4.970123    3.604249   -0.432351    0.247946    0.152763
    5.100000    3.194845    4.377974    3.312585   -0.142159    0.476366    0.300385
    5.200000    3.663373    6.365704    3.625223    0.130505    0.318125    0.048325
    5.300000    3.451541    6.304601    3.649314    0.303260    0.514323    0.073083
    5.400000    4.011147    6.164395    3.955906    0.230271    0.599127    0.099090
    5.500000    3.670083    6.425864    4.046992   -0.194388    0.704266    0.072203
    5.600000    3.787983    7.283727    4.082121   -0.062439    0.332194    0.146050
    5.700000    3.837735    5.806160    4.151832    0.051980    0.372959   -0.130673
    5.800000    4.552168    5.894553    4.400358    0.464505    0.149191   -0.166066
    5.900000    3.952536    5.195649    4.281105   -0.001918    0.333229   -0.015642
    6.000000    3.868137    4.518310    4.044098   -0.084287    0.376570    0.128400
    6.100000    3.514267    4.566939    3.463911    0.045114    0.170647    0.044598
    6.200000    3.364737    4.009935    3.312440   -0.224023    0.177576    0.082204
    6.300000    3.810034    4.345736    4.131842    0.045329   -0.086518    0.202223
    6.400000    4.105195    4.214457    3.715865    0.127567   -0.047616    0.299113
    6.500000    3.878720    4.219644    3.634259   -0.033844    0.101693    0.386165
    6.600000    3.665680    3.477128    3.390343   -0.149030    0.063509    0.053299
    6.700000    3.909999    3.954558    3.644837    0.134608    0.074252   -0.037258
    6.800000    4.298637    3.940216    3.802408    0.030149    0.066444   -0.150088
    6.900000    3.988891    3.963147    4.181390    0.159142    0.006414   -0.148821
    7.000000    4.148035    3.964461    3.744672    0.032474    0.021552   -0.026290
    7.100000    3.643293    4.021180    3.355311    0.130586    0.061951    0.239404
    7.200000    3.994391    4.128003    4.219616    0.053560    0.090180    0.198515
    7.300000    3.682020    4.520540    3.946525    0.188028    0.207490    0.198026
    7.400000    3.755376    4.551513    4.321294    0.012674    0.118799   -0.040136
    7.500000    3.314790    4.491882    3.829164    0.117568    0.027934   -0.100043
    7.600000    3.983091    4.352521    3.566220    0.162436   -0.152464   -0.084363
    7.700000    3.574179    3.970673    3.685766    0.185274   -0.091134   -0.108268
    7.800000    3.352092    4.010070    3.568083    0.188658    0.033456    0.096457
    7.900000    3.457720    3.805395    3.458516    0.163486    0.040118    0.224867
    8.000000    3.723289    3.501688    3.608048    0.064135    0.027597    0.098225
    8.100000    3.835507    3.441868    3.698050    0.217567    0.119752    0.039723
    8.200000    3.311433    3.185273    3.455061    0.078973   -0.008081    0.038052
    8.300000    3.432184    2.725395    3.367747   -0.077009   -0.075962   -0.174486
    8.400000    3.384684    2.667631    3.494642   -0.127169   -0.122079    0.036787
    8.500000    3.456723    2.668915    3.649060    0.076351   -0.215591   -0.030426
    8.600000    3.374824    2.485440    3.427238    0.006769   -0.140733   -0.093173
    8.700000    3.482132    2.469038    3.363295   -0.046960   -0.088101    0.143972
    8.800000    3.397109    2.295711    3.150365    0.049876   -0.048965    0.164358
    8.900000    3.245750    2.175823    3.035099   -0.019756   -0.195165    0.084308
    9.000000    3.066620    2.039235    2.874097    0.020344   -0.169074    0.067262
    9.100000    2.920882    2.020104    2.727664    0.044653   -0.102386    0.028751
    9.200000    2.782075    2.060921    2.941901    0.048257   -0.111314    0.013523
    9.300000    2.874059    2.496962    2.763511    0.051221   -0.121330   -0.073811
    9.400000    2.739101    2.471910    2.934042    0.127916   -0.051530   -0.086416
    9.500000    2.522260    2.154006    2.357471    0.051476   -0.012538    0.015055
    9.600000    2.541115    2.466660    2.300041    0.007385    0.042373    0.018882
    9.700000    2.566437    2.398389    2.577767    0.016816    0.089314    0.064656
    9.800000    2.356448    2.264908    2.512239   -0.042912    0.013512    0.024082
    9.900000    2.408095    2.129744    2.432705    0.007544   -0.040127    0.056887
   10.000000    2.463922    2.063647    2.298625    0.016923   -0.070479   -0.017119
   10.100000    2.253325    1.843241    2.187801    0.009105   -0.048544    0.052318
   10.200000    2.141734    1.854060    1.967457   -0.003471   -0.067683    0.049190
   10.300000    1.899276    1.699559    1.900073   -0.023403   -0.066582   -0.017119
   10.400000    1.897185    1.667094    1.828969    0.009485   -0.060821   -0.058652
   10.500000    1.715341    1.428279    1.654173    0.030959    0.023598   -0.072839
   10.600000    1.693993    1.417300    1.782920    0.001809    0.050526   -0.082724
   10.700000    1.586434    1.383967    1.654010   -0.004614   -0.021063   -0.057125
   10.800000    1.624138    1.465921    1.548486    0.027792    0.022228   -0.010360
   10.900000    1.532826    1.600201    1.483825   -0.019270    0.018885   -0.022568
   11.000000    1.490997    1.600630    1.534147   -0.036613    0.018110   -0.002476
   11.100000    1.391531    1.527920    1.404192   -0.004937    0.027130    0.020668
   11.200000    1.346129    1.596712    1.417945    0.034667    0.059605   -0.006616
   11.300000    1.344901    1.608666    1.476114    0.001641    0.055930   -0.042494
   11.400000    1.363166    1.633971    1.498064    0.004915    0.050337   -0.070612
   11.500000    1.477487    1.739916    1.569237   -0.002804    0.077150    0.003198
   11.600000    1.487839    1.821050    1.585452   -0.008938    0.110427    0.002958
   11.700000    1.596820    1.869706    1.749339   -0.028574    0.072593   -0.043166
   11.800000    1.588493    1.806132    1.633850    0.024127    0.055281    0.015212
   11.900000    1.567427    1.845528    1.650798   -0.006335    0.018397    0.099563
   12.000000    1.596784    1.822526    1.615583   -0.036298    0.005924    0.063637
   12.100000    1.420692    1.783056    1.618595   -0.017443    0.098362    0.019170
   12.200000    1.321721    1.662048    1.464990   -0.002141    0.075987   -0.011957
   12.300000    1.400536    1.754297    1.451800   -0.012925    0.117929   -0.027208
   12.400000    1.320445    1.690260    1.389303   -0.070304    0.038878    0.008460
   12.500000    1.381001    1.658084    1.414132   -0.083519    0.031629    0.046128
   13.000000    1.457519    1.779259    1.480449    0.024386   -0.013392    0.012692
   13.500000    1.623444    1.687313    1.453881   -0.024350   -0.024576    0.050732
   14.000000    1.423354    1.794731    1.429393   -0.012169    0.045410    0.017501
   14.500000    1.266384    1.366807    1.309590   -0.026542    0.041392   -0.057023
   15.000000    1.192600    1.251308    1.195707    0.025315   -0.014762   -0.005770
   15.500000    1.259187    1.235596    1.315014    0.009659   -0.017269   -0.027835
   16.000000    1.226025    1.040897    1.142138    0.014972    0.001988   -0.015913
   16.500000    1.239887    0.861244    1.159782   -0.019035   -0.015282   -0.034427
   17.000000    1.238241    0.768012    1.211538   -0.020151   -0.063607   -0.035705
   17.500000    1.443941    0.756873    1.284706   -0.006089   -0.106643   -0.007614
   18.000000    1.435408    0.734721    1.402219    0.031487   -0.149846    0.001676
   18.500000    1.317356    0.721795    1.312533    0.008480   -0.104590    0.021828
   19.000000    1.226813    0.657895    1.194845   -0.010309   -0.093804    0.007212
   19.500000    1.091669    0.626251    1.103179    0.008199   -0.083683    0.010520
   20.000000    1.054943    0.706562    1.048931    0.006679   -0.088047    0.018572
   20.500000    0.949897    0.651799    0.956695    0.002057   -0.038980   -0.011586
   21.000000    1.026206    0.671163    1.035100   -0.007955   -0.041051    0.000546
   21.500000    1.093098    0.750674    1.118945   -0.040721   -0.041587   -0.000481
   22.000000    0.939639    0.773250    0.907602    0.006093   -0.022764   -0.009613
   22.500000    0.775140    0.736449    0.763043    0.031801   -0.006131   -0.011363
   23.000000    0.633301    0.587594    0.670684    0.018951   -0.022163   -0.002186
   23.500000    0.612971    0.604366    0.601082    0.003567    0.007706   -0.008179
```

Every transition under 30 eV was moved up by the 0.612 eV that brings the gap to HSE06's, with its dipole kept, and ε₁ was found again. That takes the mean static permittivity from 4.43 to 4.12, with principal values from 3.68 to 4.38.

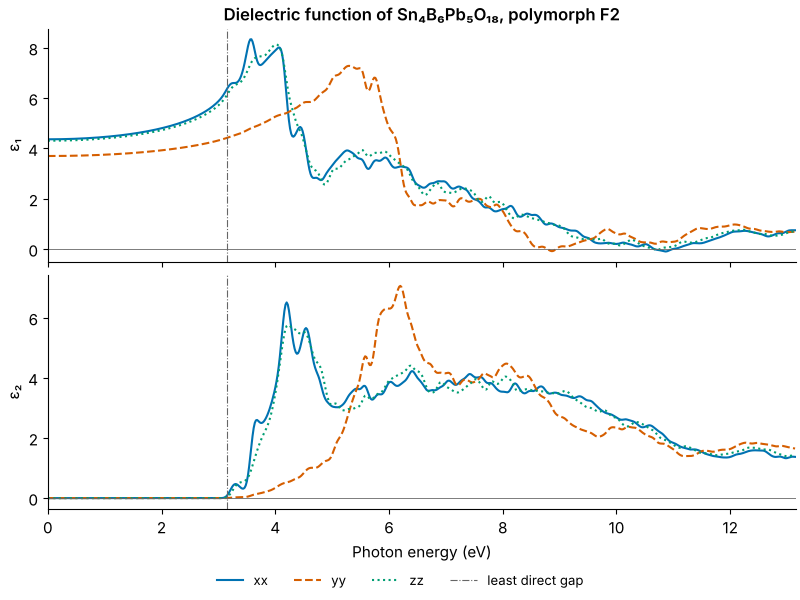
Ordering F2-13 (P1). The real (top) and imaginary (bottom) diagonal parts of the dielectric tensor from independent transitions in r²SCAN+rVV10, moved up by 0.61 eV to HSE06's gap, smoothed by 0.05 eV.

The table gives the tensor that results, in the axes above, each value as a mean over 0.02 eV. The complex index is n + ik = √ε, the absorption coefficient is α = 4πk/λ, and the reflectance face on is |(√ε − 1)/(√ε + 1)|². In the table n, k and α are those of the mean of the tensor's diagonal, and R is the mean over its three principal polarisations.

| Energy (eV) | ε₁ xx | ε₁ yy | ε₁ zz | ε₁ xy | ε₁ xz | ε₁ yz | ε₂ xx | ε₂ yy | ε₂ zz | ε₂ xy | ε₂ xz | ε₂ yz | n | k | α (1/µm) | R (%) |
| --- | --- | --- | --- | --- | --- | --- | --- | --- | --- | --- | --- | --- | --- | --- | --- | --- |
| 0.0 | 4.36 | 3.70 | 4.31 | -0.03 | -0.03 | -0.11 | 0.00 | 0.00 | 0.00 | 0.00 | 0.00 | 0.00 | 2.031 | 0.000 | 0.00 | 11.5 |
| 0.5 | 4.39 | 3.71 | 4.33 | -0.03 | -0.03 | -0.12 | 0.00 | 0.00 | 0.00 | 0.00 | 0.00 | 0.00 | 2.035 | 0.000 | 0.00 | 11.6 |
| 1.0 | 4.46 | 3.75 | 4.40 | -0.03 | -0.03 | -0.12 | 0.00 | 0.00 | 0.00 | 0.00 | 0.00 | 0.00 | 2.050 | 0.000 | 0.00 | 11.8 |
| 1.5 | 4.59 | 3.82 | 4.52 | -0.03 | -0.04 | -0.13 | 0.00 | 0.00 | 0.00 | 0.00 | 0.00 | 0.00 | 2.076 | 0.000 | 0.00 | 12.2 |
| 2.0 | 4.80 | 3.93 | 4.73 | -0.03 | -0.05 | -0.15 | 0.00 | 0.00 | 0.00 | 0.00 | 0.00 | 0.00 | 2.118 | 0.000 | 0.00 | 12.8 |
| 2.2 | 4.92 | 3.98 | 4.84 | -0.03 | -0.06 | -0.16 | 0.00 | 0.00 | 0.00 | 0.00 | 0.00 | 0.00 | 2.140 | 0.000 | 0.00 | 13.1 |
| 2.3 | 4.99 | 4.01 | 4.91 | -0.04 | -0.06 | -0.17 | 0.00 | 0.00 | 0.00 | 0.00 | 0.00 | 0.00 | 2.153 | 0.000 | 0.00 | 13.3 |
| 2.4 | 5.07 | 4.04 | 4.98 | -0.04 | -0.07 | -0.18 | 0.00 | 0.00 | 0.00 | 0.00 | 0.00 | 0.00 | 2.168 | 0.000 | 0.00 | 13.5 |
| 2.5 | 5.16 | 4.08 | 5.06 | -0.04 | -0.08 | -0.19 | 0.00 | 0.00 | 0.00 | 0.00 | 0.00 | 0.00 | 2.184 | 0.000 | 0.00 | 13.8 |
| 2.6 | 5.26 | 4.12 | 5.16 | -0.04 | -0.09 | -0.20 | 0.00 | 0.00 | 0.00 | 0.00 | 0.00 | 0.00 | 2.201 | 0.000 | 0.00 | 14.0 |
| 2.7 | 5.38 | 4.16 | 5.26 | -0.04 | -0.10 | -0.21 | 0.00 | 0.00 | 0.00 | 0.00 | 0.00 | 0.00 | 2.221 | 0.000 | 0.00 | 14.3 |
| 2.8 | 5.51 | 4.21 | 5.38 | -0.04 | -0.11 | -0.23 | 0.00 | 0.00 | 0.00 | 0.00 | 0.00 | 0.00 | 2.244 | 0.000 | 0.00 | 14.6 |
| 2.9 | 5.67 | 4.26 | 5.53 | -0.04 | -0.13 | -0.25 | 0.00 | 0.00 | 0.00 | 0.00 | 0.00 | 0.00 | 2.270 | 0.000 | 0.00 | 15.0 |
| 3.0 | 5.87 | 4.32 | 5.71 | -0.04 | -0.16 | -0.27 | 0.00 | 0.00 | 0.00 | 0.00 | 0.00 | 0.00 | 2.302 | 0.000 | 0.00 | 15.4 |
| 3.1 | 6.14 | 4.38 | 5.94 | -0.03 | -0.22 | -0.30 | 0.00 | 0.00 | 0.00 | 0.00 | 0.00 | 0.00 | 2.342 | 0.000 | 0.00 | 16.0 |
| 3.2 | 6.61 | 4.46 | 6.32 | -0.01 | -0.35 | -0.36 | 0.21 | 0.01 | 0.09 | 0.01 | -0.09 | -0.01 | 2.408 | 0.021 | 0.68 | 16.9 |
| 3.3 | 6.55 | 4.53 | 6.56 | -0.05 | -0.26 | -0.40 | 0.55 | 0.03 | 0.44 | 0.05 | -0.27 | -0.07 | 2.426 | 0.070 | 2.34 | 17.2 |
| 3.4 | 6.80 | 4.61 | 6.61 | -0.07 | -0.19 | -0.41 | 0.31 | 0.03 | 0.53 | 0.03 | -0.19 | -0.10 | 2.451 | 0.059 | 2.02 | 17.5 |
| 3.5 | 7.78 | 4.72 | 7.00 | -0.06 | -0.35 | -0.46 | 0.27 | 0.03 | 0.59 | 0.03 | -0.17 | -0.11 | 2.550 | 0.058 | 2.06 | 18.8 |
| 3.6 | 8.60 | 4.84 | 7.58 | -0.03 | -0.57 | -0.55 | 2.36 | 0.11 | 1.06 | 0.02 | -0.57 | -0.21 | 2.657 | 0.222 | 8.09 | 20.4 |
| 3.7 | 7.15 | 4.91 | 7.64 | -0.07 | -0.13 | -0.57 | 2.43 | 0.15 | 1.67 | 0.17 | -0.78 | -0.35 | 2.578 | 0.275 | 10.31 | 19.8 |
| 3.8 | 7.40 | 5.02 | 7.61 | -0.22 | 0.05 | -0.51 | 2.50 | 0.19 | 2.19 | 0.18 | -0.95 | -0.47 | 2.603 | 0.313 | 12.05 | 20.4 |
| 3.9 | 7.67 | 5.13 | 7.90 | -0.30 | 0.44 | -0.49 | 2.92 | 0.24 | 2.54 | 0.09 | -1.05 | -0.54 | 2.652 | 0.359 | 14.17 | 21.3 |
| 4.0 | 7.90 | 5.28 | 8.17 | -0.44 | 1.30 | -0.47 | 3.62 | 0.33 | 3.38 | 0.11 | -1.19 | -0.63 | 2.705 | 0.452 | 18.33 | 22.6 |
| 4.1 | 8.35 | 5.35 | 8.04 | -0.63 | 1.96 | -0.40 | 4.85 | 0.47 | 4.76 | -0.22 | 0.38 | -0.80 | 2.759 | 0.608 | 25.28 | 23.6 |
| 4.2 | 5.92 | 5.39 | 6.55 | -0.29 | 0.60 | -0.18 | 7.12 | 0.53 | 6.01 | -0.51 | 1.37 | -1.03 | 2.593 | 0.878 | 37.37 | 24.6 |
| 4.3 | 4.30 | 5.56 | 5.70 | -0.16 | -0.13 | 0.06 | 5.14 | 0.58 | 5.55 | -0.44 | 0.67 | -0.93 | 2.407 | 0.780 | 34.00 | 22.4 |
| 4.4 | 4.84 | 5.63 | 4.82 | -0.07 | -0.04 | 0.19 | 4.51 | 0.64 | 5.20 | -0.39 | 0.33 | -0.72 | 2.371 | 0.727 | 32.40 | 21.5 |
| 4.5 | 4.74 | 5.86 | 4.35 | -0.05 | -0.16 | 0.15 | 5.68 | 0.83 | 5.60 | -0.39 | 0.29 | -0.87 | 2.388 | 0.846 | 38.58 | 23.2 |
| 4.6 | 2.87 | 5.84 | 3.35 | 0.06 | 0.05 | 0.40 | 5.51 | 1.04 | 5.26 | -0.46 | 0.04 | -0.88 | 2.196 | 0.896 | 41.76 | 22.9 |
| 4.7 | 2.89 | 5.91 | 3.10 | 0.32 | -0.02 | 0.50 | 4.20 | 0.99 | 4.49 | -0.38 | 0.16 | -0.73 | 2.130 | 0.756 | 36.04 | 20.5 |
| 4.8 | 2.53 | 6.21 | 2.75 | 0.22 | -0.11 | 0.58 | 3.95 | 1.10 | 4.59 | -0.07 | 0.09 | -0.79 | 2.101 | 0.765 | 37.21 | 20.6 |
| 4.9 | 3.13 | 6.28 | 2.52 | 0.06 | -0.03 | 0.84 | 3.26 | 1.28 | 3.42 | -0.10 | 0.05 | -0.54 | 2.093 | 0.634 | 31.50 | 18.2 |
| 5.0 | 3.34 | 6.81 | 3.20 | 0.10 | -0.11 | 0.88 | 2.96 | 1.31 | 2.94 | -0.29 | 0.04 | -0.40 | 2.180 | 0.551 | 27.94 | 17.7 |
| 5.1 | 3.50 | 6.78 | 2.95 | 0.20 | -0.04 | 0.94 | 2.99 | 1.98 | 3.14 | -0.19 | 0.00 | -0.19 | 2.190 | 0.617 | 31.92 | 18.1 |
| 5.2 | 3.76 | 7.14 | 3.38 | 0.14 | -0.18 | 0.75 | 3.12 | 2.26 | 2.92 | -0.08 | -0.03 | 0.12 | 2.265 | 0.611 | 32.18 | 18.4 |
| 5.3 | 3.81 | 7.25 | 3.41 | 0.23 | 0.07 | 0.64 | 3.66 | 3.04 | 3.15 | -0.28 | -0.50 | -0.13 | 2.308 | 0.712 | 38.24 | 19.9 |
| 5.4 | 3.78 | 7.17 | 3.74 | 0.17 | 0.32 | 0.74 | 3.77 | 3.61 | 3.13 | 0.05 | -0.24 | 0.14 | 2.336 | 0.750 | 41.03 | 20.3 |
| 5.5 | 3.58 | 7.32 | 3.94 | -0.11 | 0.30 | 0.59 | 3.39 | 3.72 | 2.84 | -0.13 | 0.00 | 0.07 | 2.335 | 0.711 | 39.63 | 19.7 |
| 5.6 | 3.05 | 5.95 | 3.60 | 0.28 | 0.24 | 0.66 | 3.99 | 5.21 | 3.68 | -0.44 | 0.15 | 0.20 | 2.259 | 0.951 | 53.96 | 21.6 |
| 5.7 | 3.42 | 6.72 | 3.83 | 0.34 | 0.16 | 0.69 | 3.19 | 4.27 | 3.27 | -0.14 | 0.29 | 0.43 | 2.295 | 0.780 | 45.06 | 19.8 |
| 5.8 | 3.54 | 6.74 | 3.84 | 0.59 | -0.04 | 0.36 | 3.69 | 6.46 | 3.58 | -0.07 | 0.07 | 0.38 | 2.374 | 0.964 | 56.65 | 22.4 |
| 5.9 | 3.68 | 5.54 | 3.98 | 0.29 | 0.08 | 0.35 | 3.38 | 6.28 | 3.53 | 0.28 | 0.07 | 0.53 | 2.304 | 0.954 | 57.04 | 21.6 |
| 6.0 | 3.53 | 4.69 | 3.72 | 0.08 | 0.03 | 0.25 | 3.97 | 6.27 | 3.94 | 0.23 | 0.12 | 0.61 | 2.254 | 1.049 | 63.78 | 22.5 |
| 6.1 | 3.16 | 4.58 | 3.57 | -0.21 | -0.01 | 0.15 | 3.72 | 6.38 | 4.04 | -0.09 | 0.09 | 0.66 | 2.215 | 1.064 | 65.78 | 22.3 |
| 6.2 | 3.33 | 3.44 | 3.39 | 0.27 | 0.04 | -0.25 | 3.77 | 7.29 | 4.09 | -0.09 | 0.13 | 0.39 | 2.176 | 1.160 | 72.91 | 23.5 |
| 6.3 | 3.21 | 1.98 | 3.24 | 0.28 | -0.17 | -0.12 | 3.87 | 6.07 | 4.14 | 0.03 | -0.09 | 0.41 | 2.035 | 1.153 | 73.62 | 22.9 |
| 6.4 | 3.02 | 1.79 | 2.62 | 0.26 | 0.10 | -0.09 | 4.50 | 6.01 | 4.51 | 0.39 | -0.18 | 0.16 | 2.008 | 1.246 | 80.86 | 24.3 |
| 6.5 | 2.64 | 2.00 | 2.60 | -0.30 | 0.15 | -0.09 | 3.88 | 5.07 | 4.23 | 0.13 | 0.02 | 0.32 | 1.926 | 1.140 | 75.09 | 21.9 |
| 6.6 | 2.46 | 1.77 | 2.13 | -0.04 | 0.15 | -0.02 | 3.74 | 4.49 | 4.05 | -0.05 | 0.11 | 0.32 | 1.834 | 1.116 | 74.63 | 20.9 |
| 6.7 | 2.71 | 2.01 | 2.35 | 0.05 | 0.06 | -0.24 | 3.43 | 4.48 | 3.41 | 0.00 | 0.08 | 0.24 | 1.844 | 1.023 | 69.47 | 19.3 |
| 6.8 | 2.53 | 1.69 | 2.50 | 0.04 | 0.20 | -0.25 | 3.48 | 4.13 | 3.40 | -0.22 | 0.05 | 0.19 | 1.808 | 1.015 | 69.94 | 19.1 |
| 6.9 | 2.65 | 2.00 | 2.54 | 0.30 | 0.07 | -0.20 | 3.81 | 4.33 | 4.07 | -0.01 | 0.21 | -0.06 | 1.887 | 1.078 | 75.39 | 20.6 |
| 7.0 | 2.83 | 2.00 | 2.26 | 0.08 | 0.09 | -0.14 | 3.95 | 4.16 | 3.72 | 0.15 | 0.22 | -0.01 | 1.865 | 1.057 | 75.02 | 20.1 |
| 7.1 | 2.36 | 1.66 | 2.19 | -0.03 | 0.03 | 0.07 | 3.88 | 4.20 | 3.63 | -0.02 | 0.31 | 0.03 | 1.801 | 1.084 | 78.01 | 20.2 |
| 7.2 | 2.53 | 1.84 | 2.31 | 0.12 | -0.38 | -0.12 | 3.66 | 3.55 | 3.47 | -0.15 | 0.11 | 0.08 | 1.792 | 0.993 | 72.49 | 18.6 |
| 7.3 | 2.33 | 1.98 | 2.44 | 0.26 | -0.14 | -0.04 | 4.03 | 4.05 | 3.64 | 0.09 | -0.05 | 0.08 | 1.838 | 1.062 | 78.61 | 20.0 |
| 7.4 | 2.35 | 1.84 | 2.38 | 0.12 | -0.07 | -0.09 | 4.28 | 3.96 | 3.79 | 0.07 | -0.15 | 0.09 | 1.839 | 1.091 | 81.81 | 20.5 |
| 7.5 | 2.04 | 2.07 | 2.39 | 0.14 | 0.04 | -0.09 | 3.92 | 3.85 | 3.97 | 0.17 | -0.13 | 0.02 | 1.823 | 1.074 | 81.66 | 20.1 |
| 7.6 | 1.98 | 2.11 | 1.84 | -0.07 | 0.25 | -0.10 | 4.01 | 3.84 | 3.74 | 0.10 | -0.06 | 0.05 | 1.777 | 1.087 | 83.72 | 20.1 |
| 7.7 | 1.54 | 1.58 | 1.91 | 0.16 | 0.15 | -0.07 | 3.73 | 4.14 | 3.43 | 0.08 | 0.23 | 0.05 | 1.702 | 1.106 | 86.32 | 20.1 |
| 7.8 | 1.58 | 1.51 | 1.96 | 0.09 | -0.10 | 0.05 | 4.04 | 4.29 | 4.33 | 0.06 | 0.26 | 0.05 | 1.764 | 1.196 | 94.56 | 22.2 |
| 7.9 | 1.53 | 2.01 | 1.96 | 0.04 | -0.13 | -0.03 | 3.69 | 4.38 | 3.89 | 0.21 | 0.23 | 0.23 | 1.763 | 1.130 | 90.50 | 20.8 |
| 8.0 | 1.69 | 1.60 | 2.02 | 0.00 | -0.19 | -0.09 | 3.57 | 4.40 | 4.06 | 0.07 | -0.03 | 0.10 | 1.754 | 1.143 | 92.64 | 21.1 |
| 8.1 | 1.65 | 1.04 | 1.45 | 0.06 | -0.18 | -0.18 | 3.38 | 4.52 | 3.84 | 0.13 | -0.07 | 0.05 | 1.663 | 1.177 | 96.61 | 21.5 |
| 8.2 | 1.62 | 0.73 | 1.01 | 0.20 | 0.04 | -0.19 | 3.98 | 4.31 | 3.66 | 0.13 | -0.15 | -0.08 | 1.622 | 1.228 | 102.08 | 22.7 |
| 8.3 | 1.26 | 0.76 | 1.45 | 0.04 | 0.10 | -0.06 | 3.53 | 3.94 | 3.59 | 0.20 | -0.12 | -0.08 | 1.584 | 1.163 | 97.86 | 21.1 |
| 8.4 | 1.41 | 0.61 | 1.37 | 0.00 | 0.13 | -0.08 | 3.37 | 4.06 | 3.57 | 0.22 | 0.10 | 0.05 | 1.575 | 1.163 | 99.04 | 21.2 |
| 8.5 | 1.21 | 0.10 | 1.15 | -0.21 | 0.11 | -0.07 | 3.51 | 3.89 | 3.51 | 0.20 | 0.20 | 0.06 | 1.508 | 1.206 | 103.88 | 22.4 |
| 8.6 | 1.41 | 0.00 | 1.17 | -0.04 | -0.18 | -0.06 | 3.68 | 3.58 | 3.61 | 0.04 | 0.14 | 0.02 | 1.514 | 1.198 | 104.40 | 22.5 |
| 8.7 | 1.11 | 0.18 | 1.19 | -0.08 | -0.02 | -0.10 | 3.83 | 3.42 | 3.64 | 0.20 | 0.03 | 0.10 | 1.508 | 1.204 | 106.15 | 22.3 |
| 8.8 | 1.01 | 0.01 | 1.10 | -0.23 | -0.18 | -0.18 | 3.33 | 3.20 | 3.44 | 0.11 | 0.06 | -0.03 | 1.433 | 1.160 | 103.45 | 21.6 |
| 8.9 | 0.96 | -0.12 | 0.92 | -0.21 | -0.06 | -0.20 | 3.45 | 2.78 | 3.40 | -0.05 | -0.17 | -0.07 | 1.388 | 1.156 | 104.28 | 21.9 |
| 9.0 | 0.79 | 0.09 | 0.90 | -0.03 | 0.08 | -0.16 | 3.43 | 2.69 | 3.51 | -0.13 | 0.01 | -0.12 | 1.389 | 1.156 | 105.43 | 21.5 |
| 9.1 | 0.82 | 0.08 | 0.77 | 0.03 | -0.01 | -0.07 | 3.47 | 2.69 | 3.66 | 0.06 | -0.04 | -0.24 | 1.392 | 1.176 | 108.49 | 22.0 |
| 9.2 | 0.75 | 0.16 | 0.51 | -0.03 | 0.09 | -0.01 | 3.34 | 2.47 | 3.41 | 0.01 | -0.09 | -0.15 | 1.339 | 1.148 | 107.08 | 21.3 |
| 9.3 | 0.85 | 0.30 | 0.54 | -0.02 | 0.16 | -0.01 | 3.36 | 2.39 | 3.29 | -0.04 | 0.13 | -0.09 | 1.348 | 1.118 | 105.40 | 20.4 |
| 9.4 | 0.55 | 0.38 | 0.42 | -0.02 | -0.05 | -0.03 | 3.39 | 2.27 | 3.17 | 0.07 | 0.20 | -0.05 | 1.308 | 1.125 | 107.14 | 20.5 |
| 9.5 | 0.52 | 0.38 | 0.47 | -0.04 | -0.10 | -0.06 | 3.17 | 2.17 | 3.00 | -0.01 | 0.10 | -0.19 | 1.280 | 1.086 | 104.59 | 19.7 |
| 9.6 | 0.21 | 0.35 | 0.35 | 0.03 | -0.08 | 0.01 | 3.13 | 2.11 | 2.92 | 0.00 | 0.06 | -0.16 | 1.234 | 1.103 | 107.29 | 20.3 |
| 9.7 | 0.19 | 0.62 | 0.37 | 0.00 | -0.07 | 0.04 | 2.93 | 2.00 | 2.74 | 0.04 | 0.03 | -0.09 | 1.220 | 1.047 | 102.92 | 18.8 |
| 9.8 | 0.22 | 0.76 | 0.25 | -0.03 | -0.07 | 0.09 | 2.81 | 2.08 | 3.01 | 0.06 | 0.02 | -0.13 | 1.240 | 1.062 | 105.53 | 19.2 |
| 9.9 | 0.26 | 0.75 | 0.22 | 0.02 | -0.08 | 0.10 | 2.80 | 2.44 | 2.73 | 0.02 | -0.05 | -0.10 | 1.245 | 1.067 | 107.07 | 19.5 |
| 10.0 | 0.23 | 0.69 | 0.30 | 0.00 | -0.04 | 0.05 | 2.68 | 2.37 | 2.74 | 0.10 | -0.05 | -0.01 | 1.231 | 1.054 | 106.86 | 19.2 |
| 10.1 | 0.30 | 0.59 | 0.15 | -0.08 | 0.02 | 0.12 | 2.51 | 2.17 | 2.39 | 0.06 | 0.00 | -0.03 | 1.167 | 1.009 | 103.32 | 18.4 |
| 10.2 | 0.16 | 0.54 | 0.29 | -0.07 | -0.01 | 0.08 | 2.58 | 2.46 | 2.31 | 0.02 | 0.02 | 0.03 | 1.183 | 1.034 | 106.92 | 19.0 |
| 10.3 | 0.15 | 0.49 | 0.39 | -0.08 | 0.02 | 0.09 | 2.60 | 2.38 | 2.59 | 0.03 | 0.04 | 0.06 | 1.202 | 1.050 | 109.60 | 19.2 |
| 10.4 | 0.09 | 0.29 | 0.22 | -0.07 | -0.05 | -0.04 | 2.39 | 2.30 | 2.52 | -0.02 | 0.04 | 0.02 | 1.143 | 1.052 | 110.92 | 19.8 |
| 10.5 | 0.26 | 0.29 | 0.11 | -0.04 | -0.02 | -0.04 | 2.35 | 2.12 | 2.41 | 0.01 | 0.04 | -0.03 | 1.123 | 1.021 | 108.66 | 19.0 |
| 10.6 | 0.10 | 0.32 | 0.06 | -0.03 | -0.05 | 0.02 | 2.46 | 2.03 | 2.30 | 0.01 | -0.01 | -0.07 | 1.102 | 1.027 | 110.31 | 19.4 |
| 10.7 | -0.03 | 0.15 | -0.05 | -0.02 | 0.01 | 0.01 | 2.27 | 1.88 | 2.20 | 0.00 | 0.04 | -0.06 | 1.034 | 1.023 | 110.96 | 20.2 |
| 10.8 | -0.07 | 0.33 | 0.08 | -0.01 | -0.13 | 0.02 | 2.18 | 1.85 | 1.95 | -0.01 | 0.07 | -0.07 | 1.027 | 0.970 | 106.22 | 18.6 |
| 10.9 | -0.11 | 0.24 | 0.05 | -0.05 | -0.09 | 0.06 | 1.92 | 1.73 | 1.91 | 0.00 | -0.02 | -0.07 | 0.979 | 0.947 | 104.61 | 18.7 |
| 11.0 | 0.05 | 0.31 | 0.12 | 0.02 | -0.11 | 0.07 | 1.87 | 1.65 | 1.82 | -0.01 | -0.05 | -0.05 | 0.986 | 0.902 | 100.60 | 17.2 |
| 11.1 | 0.06 | 0.37 | 0.26 | -0.02 | -0.06 | 0.13 | 1.71 | 1.44 | 1.62 | 0.04 | -0.07 | 0.01 | 0.959 | 0.830 | 93.40 | 15.3 |
| 11.2 | 0.16 | 0.58 | 0.34 | -0.04 | -0.01 | 0.05 | 1.67 | 1.39 | 1.75 | 0.00 | -0.09 | 0.04 | 1.002 | 0.801 | 90.98 | 13.9 |
| 11.3 | 0.23 | 0.67 | 0.26 | -0.05 | 0.03 | 0.04 | 1.58 | 1.38 | 1.66 | 0.01 | -0.06 | -0.02 | 0.994 | 0.775 | 88.73 | 13.3 |
| 11.4 | 0.23 | 0.81 | 0.27 | -0.02 | 0.02 | 0.08 | 1.63 | 1.45 | 1.56 | 0.02 | -0.01 | 0.01 | 1.011 | 0.766 | 88.47 | 13.1 |
| 11.5 | 0.22 | 0.83 | 0.37 | -0.05 | 0.00 | 0.05 | 1.56 | 1.60 | 1.50 | -0.01 | -0.02 | 0.02 | 1.024 | 0.757 | 88.27 | 12.8 |
| 11.6 | 0.33 | 0.81 | 0.47 | -0.02 | 0.04 | 0.07 | 1.48 | 1.59 | 1.52 | -0.04 | -0.01 | 0.01 | 1.038 | 0.737 | 86.61 | 11.9 |
| 11.7 | 0.40 | 0.85 | 0.49 | 0.01 | 0.02 | 0.06 | 1.38 | 1.50 | 1.40 | -0.02 | 0.01 | 0.02 | 1.029 | 0.694 | 82.27 | 10.8 |
| 11.8 | 0.44 | 0.90 | 0.60 | 0.01 | -0.06 | 0.10 | 1.36 | 1.58 | 1.42 | 0.02 | 0.01 | 0.04 | 1.058 | 0.686 | 82.09 | 10.4 |
| 11.9 | 0.54 | 0.88 | 0.65 | -0.04 | -0.03 | 0.04 | 1.36 | 1.63 | 1.48 | 0.01 | -0.04 | 0.06 | 1.080 | 0.690 | 83.24 | 10.2 |
| 12.0 | 0.65 | 0.96 | 0.72 | -0.02 | -0.01 | 0.05 | 1.36 | 1.63 | 1.48 | 0.00 | -0.06 | 0.05 | 1.108 | 0.672 | 81.77 | 9.6 |
| 12.1 | 0.71 | 1.01 | 0.75 | -0.05 | 0.05 | 0.03 | 1.48 | 1.72 | 1.56 | 0.01 | 0.00 | 0.08 | 1.142 | 0.694 | 85.16 | 10.0 |
| 12.2 | 0.73 | 0.95 | 0.78 | -0.03 | 0.02 | 0.03 | 1.47 | 1.81 | 1.57 | -0.01 | 0.00 | 0.10 | 1.148 | 0.703 | 86.98 | 10.1 |
| 12.3 | 0.74 | 0.83 | 0.78 | -0.01 | 0.02 | -0.02 | 1.56 | 1.86 | 1.69 | -0.03 | -0.03 | 0.08 | 1.153 | 0.738 | 92.03 | 11.0 |
| 12.4 | 0.68 | 0.84 | 0.67 | -0.01 | 0.08 | -0.01 | 1.58 | 1.78 | 1.63 | 0.02 | 0.00 | 0.05 | 1.128 | 0.737 | 92.62 | 11.1 |
| 12.5 | 0.61 | 0.72 | 0.57 | -0.05 | 0.04 | -0.03 | 1.58 | 1.87 | 1.69 | 0.00 | 0.10 | 0.04 | 1.109 | 0.773 | 98.00 | 12.1 |
| 12.6 | 0.55 | 0.75 | 0.65 | -0.04 | -0.03 | 0.02 | 1.60 | 1.80 | 1.60 | -0.04 | 0.07 | 0.01 | 1.104 | 0.754 | 96.30 | 11.6 |
| 12.7 | 0.52 | 0.71 | 0.55 | -0.01 | -0.04 | 0.01 | 1.41 | 1.75 | 1.59 | -0.02 | 0.02 | 0.09 | 1.069 | 0.740 | 95.31 | 11.5 |
| 12.8 | 0.61 | 0.66 | 0.51 | -0.02 | -0.04 | -0.02 | 1.33 | 1.70 | 1.51 | -0.01 | 0.00 | 0.07 | 1.052 | 0.719 | 93.23 | 11.0 |
| 12.9 | 0.60 | 0.70 | 0.56 | -0.03 | -0.01 | -0.02 | 1.42 | 1.76 | 1.46 | -0.02 | -0.02 | 0.11 | 1.068 | 0.723 | 94.58 | 11.0 |
| 13.0 | 0.76 | 0.67 | 0.67 | -0.07 | 0.01 | -0.10 | 1.29 | 1.68 | 1.37 | -0.06 | 0.01 | 0.05 | 1.074 | 0.674 | 88.81 | 9.7 |
| 13.1 | 0.73 | 0.68 | 0.69 | -0.01 | 0.02 | -0.08 | 1.39 | 1.68 | 1.42 | -0.08 | 0.04 | 0.04 | 1.085 | 0.690 | 91.60 | 10.0 |
| 13.5 | 0.80 | 0.66 | 0.68 | 0.05 | -0.01 | -0.06 | 1.52 | 1.77 | 1.58 | -0.05 | 0.05 | 0.00 | 1.114 | 0.728 | 99.56 | 10.9 |
| 14.0 | 0.80 | 0.54 | 0.62 | -0.01 | -0.01 | -0.01 | 1.57 | 1.73 | 1.47 | 0.01 | 0.00 | -0.03 | 1.089 | 0.730 | 103.64 | 11.1 |
| 14.5 | 0.46 | 0.30 | 0.63 | -0.01 | 0.02 | -0.03 | 1.47 | 1.83 | 1.50 | 0.02 | 0.00 | 0.04 | 1.032 | 0.776 | 114.03 | 12.8 |
| 15.0 | 0.59 | 0.02 | 0.56 | 0.00 | -0.07 | -0.10 | 1.19 | 1.47 | 1.28 | 0.00 | 0.02 | 0.09 | 0.939 | 0.698 | 106.16 | 11.9 |
| 15.5 | 0.72 | 0.27 | 0.59 | 0.00 | 0.01 | -0.06 | 1.23 | 1.22 | 1.21 | 0.00 | -0.05 | -0.05 | 0.962 | 0.633 | 99.43 | 9.8 |
| 16.0 | 0.73 | 0.26 | 0.69 | -0.01 | -0.08 | -0.06 | 1.20 | 1.25 | 1.26 | -0.02 | 0.02 | 0.01 | 0.980 | 0.632 | 102.57 | 9.7 |
| 16.5 | 0.69 | 0.16 | 0.63 | 0.01 | -0.04 | -0.08 | 1.22 | 1.06 | 1.15 | -0.01 | -0.05 | 0.00 | 0.932 | 0.613 | 102.51 | 10.0 |
| 17.0 | 0.77 | 0.16 | 0.66 | -0.02 | -0.03 | -0.06 | 1.19 | 0.90 | 1.13 | -0.01 | -0.02 | -0.02 | 0.929 | 0.577 | 99.42 | 9.4 |
| 17.5 | 0.79 | 0.27 | 0.77 | 0.00 | 0.01 | -0.10 | 1.25 | 0.82 | 1.20 | -0.02 | -0.04 | -0.04 | 0.963 | 0.565 | 100.30 | 8.6 |
| 18.0 | 0.78 | 0.35 | 0.75 | 0.02 | 0.04 | -0.09 | 1.37 | 0.75 | 1.26 | 0.00 | -0.04 | -0.09 | 0.978 | 0.576 | 105.11 | 8.5 |
| 18.5 | 0.61 | 0.42 | 0.66 | 0.03 | 0.02 | -0.05 | 1.41 | 0.77 | 1.39 | 0.02 | 0.01 | -0.14 | 0.969 | 0.614 | 115.13 | 9.1 |
| 19.0 | 0.37 | 0.39 | 0.48 | 0.04 | 0.07 | 0.00 | 1.30 | 0.73 | 1.31 | -0.04 | -0.02 | -0.09 | 0.894 | 0.621 | 119.59 | 10.1 |
| 19.5 | 0.37 | 0.44 | 0.39 | 0.01 | -0.02 | 0.02 | 1.22 | 0.71 | 1.25 | 0.00 | 0.05 | -0.07 | 0.874 | 0.606 | 119.80 | 9.8 |
| 20.0 | 0.38 | 0.51 | 0.37 | 0.00 | 0.00 | 0.01 | 1.16 | 0.66 | 1.18 | 0.01 | -0.01 | -0.08 | 0.867 | 0.576 | 116.75 | 9.1 |
| 20.5 | 0.30 | 0.53 | 0.32 | 0.02 | -0.02 | 0.04 | 1.12 | 0.69 | 1.08 | -0.01 | 0.05 | -0.07 | 0.843 | 0.573 | 119.15 | 9.5 |
| 21.0 | 0.31 | 0.55 | 0.32 | 0.01 | 0.01 | 0.07 | 1.04 | 0.65 | 1.00 | -0.02 | -0.01 | -0.08 | 0.829 | 0.540 | 114.97 | 8.9 |
| 21.5 | 0.30 | 0.55 | 0.32 | -0.02 | 0.01 | 0.05 | 0.98 | 0.67 | 1.01 | 0.01 | -0.01 | -0.06 | 0.823 | 0.537 | 117.00 | 8.9 |
| 22.0 | 0.28 | 0.58 | 0.29 | -0.01 | 0.01 | 0.04 | 1.03 | 0.74 | 1.02 | -0.01 | 0.00 | -0.06 | 0.833 | 0.556 | 124.04 | 9.3 |
| 22.5 | 0.15 | 0.53 | 0.13 | 0.00 | -0.02 | 0.07 | 0.97 | 0.75 | 0.94 | 0.01 | 0.02 | -0.03 | 0.773 | 0.572 | 130.55 | 11.3 |
| 23.0 | 0.09 | 0.38 | 0.10 | 0.01 | -0.01 | 0.06 | 0.81 | 0.74 | 0.81 | 0.02 | 0.00 | -0.02 | 0.707 | 0.556 | 129.69 | 12.5 |
| 23.5 | 0.11 | 0.39 | 0.12 | 0.00 | 0.00 | 0.05 | 0.65 | 0.63 | 0.69 | 0.02 | 0.00 | -0.02 | 0.669 | 0.491 | 116.85 | 11.9 |
| 24.0 | 0.16 | 0.40 | 0.16 | 0.00 | 0.00 | 0.05 | 0.64 | 0.64 | 0.61 | 0.00 | -0.02 | 0.00 | 0.676 | 0.465 | 113.08 | 11.0 |

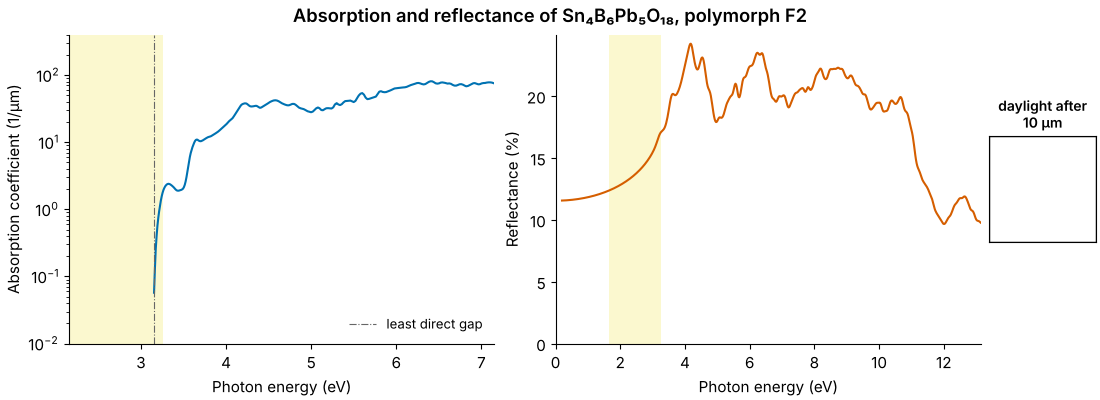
Ordering F2-13 (P1). The absorption coefficient of the mean permittivity (left), and the reflectance face on as a mean over polarisations, smoothed by 0.05 eV (middle), moved up by 0.61 eV to HSE06's gap. Yellow marks the visible range. The square is the colour of daylight after 10 µm of the crystal, with no loss to reflection.

Daylight that has passed 10 µm of the crystal has the CIELAB coordinates L* 100, a* 0, b* 0, which is colourless. With no shift it has L* 98, a* -26, b* 106, which is yellow. Daylight and the eye are the CIE's standards, D65 and the observer of 1931. Excitons, which are left out, absorb below the gap, and so could colour it.

These are the most prominent peaks of the mean ε₂ between bands below 13 eV, after smoothing by 0.1 eV. The shares are those of the transitions within 0.25 eV of each, by the shells on which they start and end.

| Energy (eV) | ε₂ | Largest shares |
| --- | --- | --- |
| 4.24 | 3.94 | O p → Sn p 14%, O p → Pb p 14% and O p → O p 11% |
| 6.22 | 4.89 | O p → Pb p 22%, O p → O p 16% and O p → Sn p 13% |

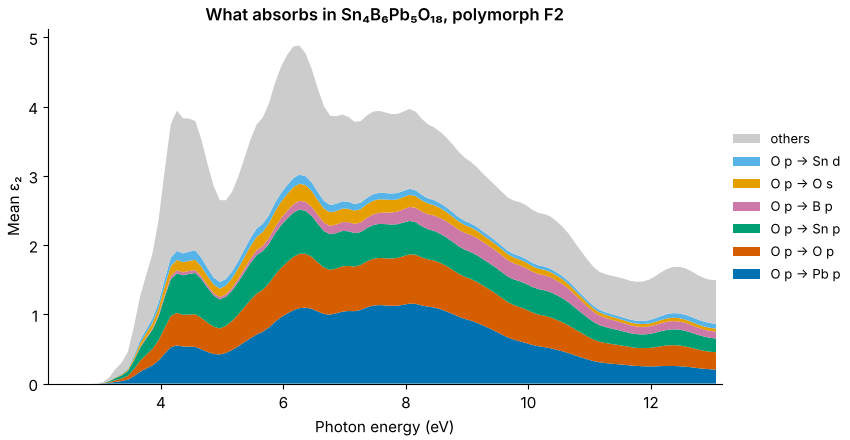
Ordering F2-13 (P1). The mean ε₂, moved up by 0.61 eV to HSE06's gap, smoothed by 0.1 eV and split by the shells on which its transitions start and end. The shares are those at the coarser mesh's points, by the states' weights in the atoms' spheres.

#### Energy loss and films

A fast electron loses energy in proportion to −Im(1/ε), which peaks at a plasmon, where ε₁ passes through zero. A peak at which ε₁ stays far from zero comes from transitions between bands, and the main plasmon can lie above the range shown. Local fields, which are left out, move such peaks, and transitions above 30 eV count here only by their static part. The curve is highest near the end of its range, and isn't reliable there, since local fields can damp such a rise strongly and the calculated bands are running out.

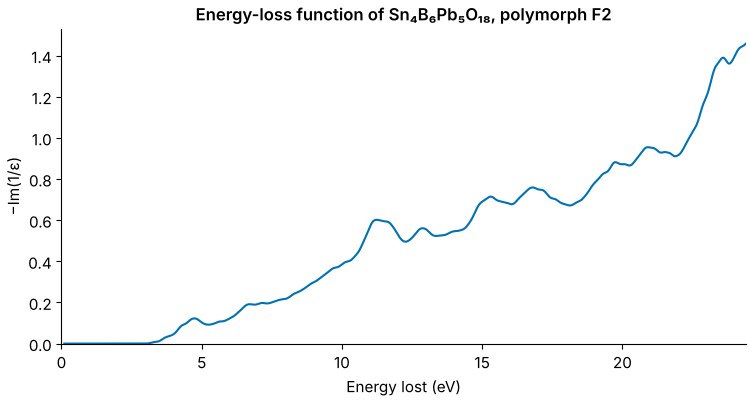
Ordering F2-13 (P1). The loss function of the mean permittivity, as fast electrons would see it at small angles, moved up by 0.61 eV to HSE06's gap, smoothed by 0.1 eV.

A free-standing film of thickness d passes the share |(1 − r²) e^(iδ) / (1 − r² e^(2iδ))|² of the light, with r = (√ε − 1)/(√ε + 1) and δ = 2π √ε d/λ. The table gives it in %, for the mean permittivity.

| Wavelength (nm) | 50 nm | 200 nm | 1000 nm |
| --- | --- | --- | --- |
| 193 | 1.5 | 0.0 | 0.0 |
| 248 | 20.0 | 0.3 | 0.0 |
| 355 | 54.6 | 51.9 | 8.5 |
| 405 | 54.1 | 63.4 | 52.8 |
| 486 | 57.6 | 80.0 | 99.6 |
| 589 | 63.9 | 59.9 | 76.9 |
| 656 | 67.7 | 71.2 | 61.4 |
| 1064 | 83.3 | 79.2 | 90.8 |
| 1550 | 91.1 | 62.5 | 66.7 |
| 2500 | 96.3 | 69.7 | 66.5 |

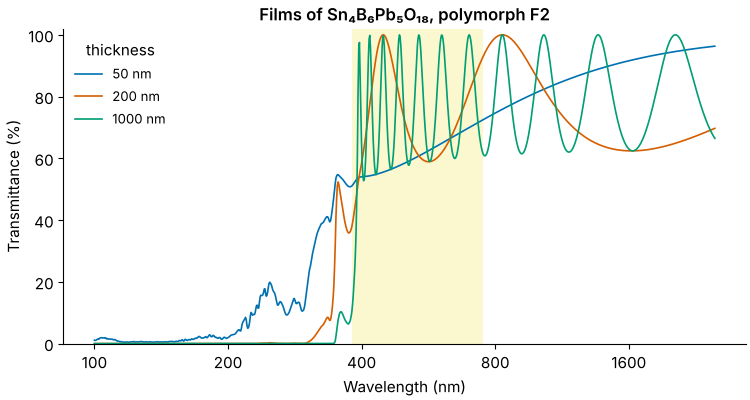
Ordering F2-13 (P1). The transmittance of free-standing films of fine grains, with their interference fringes, moved up by 0.61 eV to HSE06's gap. Yellow marks the visible range.

#### Refractive index

Under the gap the principal indices are the roots of the tensor's eigenvalues, and the birefringence is the greatest less the least. The lattice's part, which lowers the index in the infrared, is left out.

| Wavelength (nm) | Least | Middle | Greatest | Mean | Birefringence |
| --- | --- | --- | --- | --- | --- |
| 486 | 2.015 | 2.258 | 2.293 | 2.189 | 0.278 |
| 589 | 1.980 | 2.187 | 2.212 | 2.127 | 0.232 |
| 656 | 1.967 | 2.163 | 2.184 | 2.105 | 0.217 |
| 1064 | 1.936 | 2.107 | 2.124 | 2.055 | 0.188 |
| 1550 | 1.926 | 2.091 | 2.107 | 2.041 | 0.181 |
| 2500 | 1.921 | 2.083 | 2.098 | 2.034 | 0.177 |
| 5000 | 1.919 | 2.079 | 2.094 | 2.030 | 0.175 |

The Abbe number is (n₅₈₉ − 1)/(n₄₈₆ − n₆₅₆) = 1.1266/0.08421 = 13. Infrared phonons and excitons, which are missing, would both lower it.

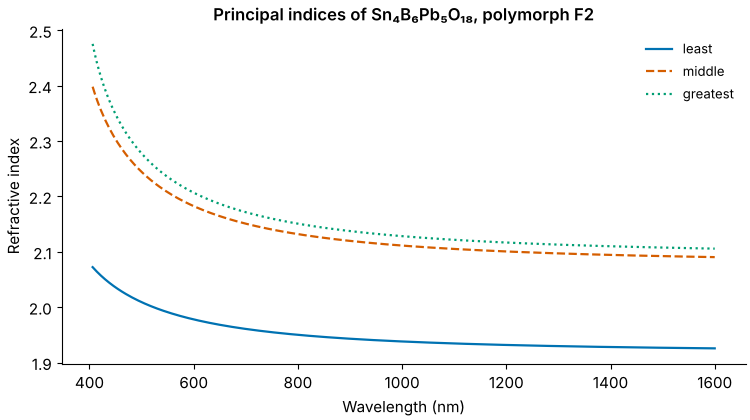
Ordering F2-13 (P1). The three principal refractive indices where the crystal doesn't absorb by direct transitions, moved up by 0.61 eV to HSE06's gap. The lattice's part is left out.

Up to 2.37 eV the mean permittivity fits Sellmeier's form n² = 2.4219 + 1.7026 λ²/(λ² − 0.06722), with λ in µm, and misses by 2.7e-04 as a root mean square. From it come the group index, n − λ dn/dλ, and the dispersion of the group velocity, λ³/(2πc²) d²n/dλ². The lattice's part, which turns the dispersion negative in the infrared, is left out.

| Wavelength (nm) | Index | Group index | Dispersion (fs²/mm) |
| --- | --- | --- | --- |
| 589 | 2.129 | 2.368 | 957 |
| 656 | 2.107 | 2.284 | 753 |
| 1064 | 2.057 | 2.113 | 338 |
| 1550 | 2.043 | 2.068 | 210 |
| 2500 | 2.035 | 2.045 | 124 |

#### Excitons

The gap is indirect, so this is the exciton between the two band edges, and not the one that light makes directly. The band structure's run gave the edges' curvatures along x, y and z, as inverse masses in units of the free electron's: 0.882, 0.966, 0.399 for holes and 1.328, 0.336, 1.727 for electrons. Their means are 0.749 and 1.130, so the reduced mass is μ = 1/(0.749 + 1.130) = 0.532. With the electronic permittivity ε = 4.12, the hydrogen model binds an exciton by 13.606 eV × μ/ε² = 426 meV, at a radius of 0.529 Å × ε/μ = 4.1 Å. That radius is under 8 Å, the least at which the model is trusted here, so the number only says that the exciton is tightly bound.

#### As a solar absorber

A film of thickness d with a mirror behind it absorbs the share 1 − exp(−2αd) of each energy in the standard spectrum AM1.5G (ASTM G173, 1000 W/m²), which gives its short-circuit current J. Its dark current is taken as the emission of a perfect absorber with its gap of 2.5514 eV, without spin–orbit coupling, at 300 K: J₀ = 2πq (kT)³ (x² + 2x + 2) exp(−x)/(h³c²) = 3.74e-37 mA/cm², with q the electron's charge and x the gap over kT. So a weak edge lowers the current, and isn't allowed to raise the open-circuit voltage, V = kT ln(J/J₀ + 1)/q. The efficiency is the greatest power on the diode's curve, J × V × the fill factor, over the sunlight's. All the sunlight above the gap would give 5.6 mA/cm² and 11.6%, which is Shockley and Queisser's limit. Defects, reflection and transport are left out.

| Thickness (nm) | J (mA/cm²) | Share of the light above the gap (%) | V (V) | Fill factor | Efficiency (%) |
| --- | --- | --- | --- | --- | --- |
| 50 | 0.36 | 6 | 2.142 | 0.935 | 0.7 |
| 100 | 0.55 | 10 | 2.153 | 0.936 | 1.1 |
| 200 | 0.75 | 13 | 2.161 | 0.936 | 1.5 |
| 500 | 0.99 | 18 | 2.168 | 0.936 | 2.0 |
| 1000 | 1.09 | 20 | 2.171 | 0.936 | 2.2 |
| 2000 | 1.14 | 20 | 2.172 | 0.936 | 2.3 |
| 5000 | 1.17 | 21 | 2.172 | 0.936 | 2.4 |

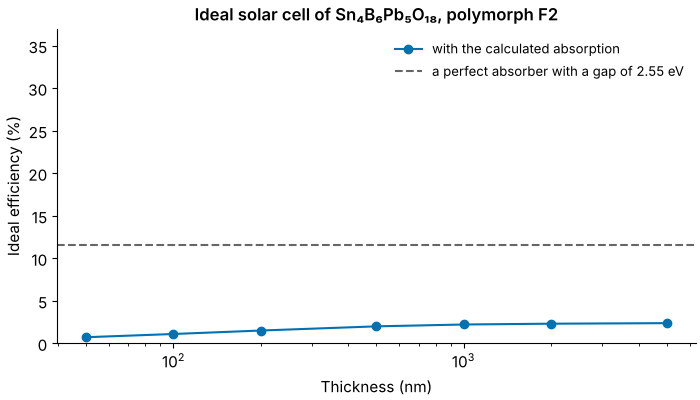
Ordering F2-13 (P1). An ideal solar cell's efficiency against the film's thickness, with two passes of the light and a perfect absorber's dark current.

#### Error bars

Each value was found again from the coarser mesh's spectrum, and with the gap raised by its own error bar. Its error bar is the root of the sum of the two changes' squares. That covers the sampling of the Brillouin zone alone. The last column has each value with r²SCAN+rVV10's own gap, and so shows how much it hangs on the functional. Neither covers excitons, local fields or the lattice's motion.

|  | Finer mesh | Coarser mesh | Gap raised by its error bar | ± | With no shift |
| --- | --- | --- | --- | --- | --- |
| Mean electronic permittivity after the shift | 4.124 | 4.138 | 4.124 | 0.014 | 4.427 |
| Least principal permittivity | 3.678 | 3.688 | 3.678 | 0.009 | 3.904 |
| Greatest principal permittivity | 4.377 | 4.388 | 4.377 | 0.011 | 4.727 |
| Mean index at 589 nm | 2.1266 | 2.1303 | 2.1266 | 0.0037 | 2.2545 |
| Birefringence at 589 nm without local fields | 0.2317 | 0.2311 | 0.2317 | 0.0007 | 0.3106 |
| Abbe number | 13.4 | 13.4 | 13.4 | 0.0 | – |
| Energy at which absorption first reaches 1 per µm (eV) | 3.217 | 3.239 | 3.217 | 0.022 | 2.617 |
| Absorption 0.5 eV above the least direct gap (1/µm) | 10.93 | 10.14 | 10.93 | 0.79 | 9.24 |
| Absorption 1 eV above the least direct gap (1/µm) | 32.33 | 28.08 | 32.32 | 4.24 | 27.20 |
| Ideal solar efficiency of a 500 nm film (%) | 2.00 | 1.93 | 2.00 | 0.08 | 6.86 |
| Ideal solar efficiency of a 2 µm film (%) | 2.31 | 2.16 | 2.31 | 0.16 | 8.07 |
| Solar limit of a perfect absorber with the same gap (%) | 11.59 | 11.59 | 11.59 | 0.00 | 24.14 |
| Reflectance at 589 nm (%) | 12.98 | 13.03 | 12.98 | 0.05 | 14.84 |

The error bar of HSE06's gaps is the 0.0002 eV between its two meshes, and covers the mesh alone.

### Means over the orderings

The weights are scaled to add to one: 0.444, 0.292 and 0.264. The spread is the weighted standard deviation, and the error bar is the weighted mean of the orderings' own.

|  | F2-6 (P1) | F2-1 (P1) | F2-13 (P1) | Weighted mean | Spread |
| --- | --- | --- | --- | --- | --- |
| Gap in r²SCAN+rVV10 (eV) | 2.08 | 2.03 | 1.94 | 2.03 | 0.06 |
| Least direct gap in r²SCAN+rVV10 (eV) | 2.56 | 2.57 | 2.54 | 2.56 | 0.01 |
| Gap in HSE06 (eV) | 2.64 | 2.63 | 2.55 | 2.61 ± 0.02 | 0.04 |
| Least direct gap after the shift (eV) | 3.12 | 3.17 | 3.15 | 3.14 ± 0.02 | 0.02 |
| Change of the gap by spin–orbit coupling (eV) | -0.14 | -0.14 | -0.08 | -0.13 | 0.03 |
| Gap in HSE06 with r²SCAN's spin–orbit change (eV) | 2.49 | 2.49 | 2.47 | 2.49 ± 0.02 | 0.01 |
| Mean electronic permittivity after the shift | 4.08 | 4.07 | 4.12 | 4.09 ± 0.01 | 0.02 |
| Most that the missing bands could add to it, by the sum rule | 0.59 | 0.59 | 0.60 | 0.59 | 0.00 |
| Least principal permittivity | 3.68 | 3.67 | 3.68 | 3.67 ± 0.01 | 0.00 |
| Greatest principal permittivity | 4.33 | 4.28 | 4.38 | 4.33 ± 0.01 | 0.03 |
| Mean permittivity with no shift | 4.35 | 4.35 | 4.43 | 4.37 | 0.03 |
| Mean index at 589 nm | 2.117 | 2.109 | 2.127 | 2.117 ± 0.004 | 0.006 |
| Birefringence at 589 nm without local fields | 0.216 | 0.202 | 0.232 | 0.216 ± 0.001 | 0.011 |
| Abbe number | 13 | 14 | 13 | 13 ± 1 | 0 |
| Energy at which absorption first reaches 1 per µm (eV) | 3.23 | 3.28 | 3.22 | 3.24 ± 0.04 | 0.02 |
| Absorption 0.5 eV above the least direct gap (1/µm) | 8.5 | 5.9 | 10.9 | 8.4 ± 1.1 | 1.9 |
| Absorption 1 eV above the least direct gap (1/µm) | 25.2 | 25.6 | 32.3 | 27.2 ± 3.5 | 3.1 |
| Exciton's radius in the hydrogen model (Å) | 4.6 | 4.2 | 4.1 | 4.3 | 0.2 |
| Ideal solar efficiency of a 500 nm film (%) | 2.0 | 1.9 | 2.0 | 2.0 ± 0.1 | 0.1 |
| Ideal solar efficiency of a 2 µm film (%) | 2.6 | 2.1 | 2.3 | 2.4 ± 0.1 | 0.2 |
| Solar limit of a perfect absorber with the same gap (%) | 10.0 | 10.0 | 11.6 | 10.4 ± 0.3 | 0.7 |
| Reflectance at 589 nm (%) | 12.8 | 12.7 | 13.0 | 12.8 ± 0.1 | 0.1 |

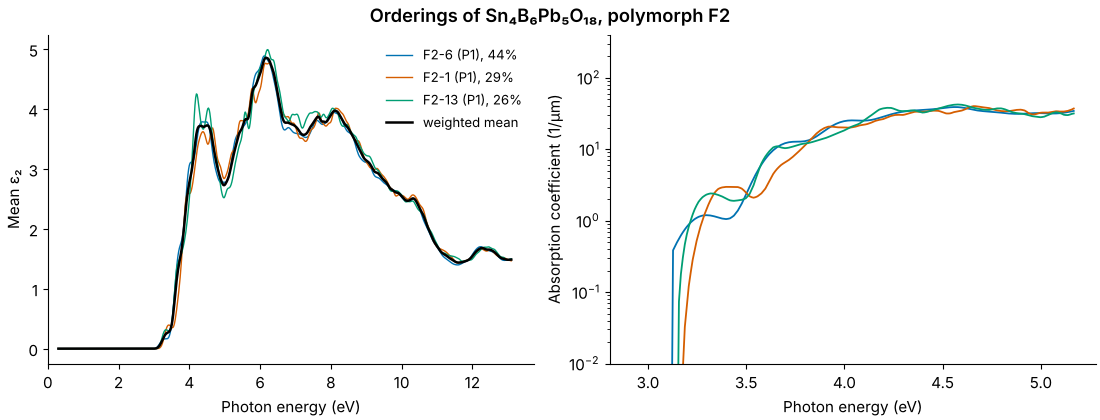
The mean ε₂ of each ordering, with the weight that it stands for at 300 K, and their weighted mean, smoothed by 0.05 eV (left), and each one's absorption near its edge (right). Any shift is each ordering's own.

### Limits

The least gap is 0.48 eV under the least direct one, and absorption between the two, which needs a phonon, is left out.

HSE06's own direct gap in ordering F2-13 (P1) is as low as 3.08 eV at its few points, so the single shift's 3.15 eV is too high.

The shift rests on HSE06. Another hybrid can give another gap, which the error bars don't cover.

The exciton's radius is too small for the hydrogen model, so its binding is only a rough size.

Local fields differ between the axes, so they can change the birefringence by far more than its error bar here. A self-consistent response to a field includes them, and this spectrum doesn't.

Gaussians at a few k-points give the absorption just above the edge as separate bumps, and what they spill under the least direct gap is cut from ε₂ but kept in ε₁. So the onset and any thin film's efficiency are rough.







Further known sources of error: the mesh of k-points or wave vectors; the limited number of empty bands.

## Carrier masses and polarons

The bands are VASP's, in r²SCAN, with a Hubbard U where the polymorph has one.

### Carrier masses and polarons of Sn4B6Pb5O18 (F2)

The values are means over the orderings F2-1 (29%) and F2-6 (44%), by the shares that they stand for at 300 K. The other 26% of the polymorph is left out, and may differ. Each is treated as a perfect crystal, so the scattering by disorder among them is left out.

### Ordering F2-1

#### The bands

The cell, in Å, is the one relaxed in r²SCAN+rVV10, with 33 atoms. Tensors below are in its Cartesian frame, directions in square brackets are the nearest short multiples of its vectors, within 8°, and k-points are fractions of its reciprocal vectors.

```
    5.0458    -0.0072    -0.0024
    2.4203     8.1010     0.0398
    2.4403     2.3139    12.8517
```

The density was found in r²SCAN without spin–orbit coupling, in VASP, with plane waves to 500 eV on a 6×4×2 mesh. rVV10, which serves the forces, is left out.

VASP printed these iterations, with the energy, its change and the residuals:

```
       N       E                     dE             d eps       ncg     rms          rms(c)
DAV:   1    -0.594511149647E+03   -0.59451E+03   -0.62229E+00 13960   0.288E+01    0.211E+00
DAV:   2    -0.594608443140E+03   -0.97293E-01   -0.11769E+00 18032   0.866E+00    0.129E+00
DAV:   3    -0.594618748056E+03   -0.10305E-01   -0.15474E-01 17920   0.584E+00    0.617E-01
DAV:   4    -0.594627811251E+03   -0.90632E-02   -0.49877E-02 17632   0.185E+00    0.281E-01
DAV:   5    -0.594627666054E+03    0.14520E-03   -0.76431E-03 18000   0.125E+00    0.162E-01
DAV:   6    -0.594627375488E+03    0.29057E-03   -0.34779E-03 14880   0.433E-01    0.637E-02
DAV:   7    -0.594627498164E+03   -0.12268E-03   -0.77672E-04 13840   0.320E-01    0.270E-02
DAV:   8    -0.594627357293E+03    0.14087E-03   -0.10312E-04  7632   0.202E-01    0.106E-02
DAV:   9    -0.594627355578E+03    0.17144E-05   -0.35679E-05  7208   0.119E-01
   1 F= -.59462736E+03 E0= -.59462736E+03  d E =-.401679E-65
```

Transport needs the bands' slopes within a few kT of each edge, which a uniform mesh smooths over where a valley is narrow. So the levels were found on an 8×6×4 mesh, and its spacing was then halved, up to three times, wherever a band bends sharply near an edge. That gave 369 distinct k-points, 100 of them on the uniform mesh. 4 valence and 3 conduction bands come within 1.2 eV of the edges, and BoltzTraP2 fitted each by a Fourier series that reaches 95 Å in real space. The density, the levels and the fit took 13897 s on 16 CPUs (Intel Xeon @ 2.80GHz).

These are the levels in eV that VASP returned at the 160 k-points that come nearest to either edge, with the nearest first. V1 is the highest valence level and C1 the lowest conduction level.

| k | V3 | V2 | V1 | C1 | C2 | C3 |
| --- | --- | --- | --- | --- | --- | --- |
| (0, 0.5, 0) | 1.6589 | 1.7806 | 2.4640 | 5.4340 | 5.6376 | 5.9673 |
| (0.312, 0.083, −0.375) | 1.4769 | 1.5259 | 1.8076 | 4.5397 | 5.4819 | 5.5401 |
| (0.312, 0, −0.375) | 1.4446 | 1.5572 | 1.8301 | 4.5411 | 5.4902 | 5.5882 |
| (0.312, 0.167, −0.375) | 1.4803 | 1.5159 | 1.7907 | 4.5429 | 5.4907 | 5.5148 |
| (0.312, −0.083, −0.375) | 1.4024 | 1.5951 | 1.8467 | 4.5468 | 5.5126 | 5.6521 |
| (0, 0.5, 0.125) | 1.6022 | 1.8409 | 2.4552 | 5.4435 | 5.6431 | 5.9076 |
| (0.312, 0.25, −0.375) | 1.4741 | 1.5165 | 1.7886 | 4.5497 | 5.5095 | 5.5217 |
| (0.312, −0.083, −0.25) | 1.3808 | 1.6296 | 1.8330 | 4.5510 | 5.4307 | 5.6732 |
| (0.312, 0, −0.25) | 1.4176 | 1.5818 | 1.8293 | 4.5527 | 5.3981 | 5.6123 |
| (0.312, −0.167, −0.375) | 1.3657 | 1.6302 | 1.8522 | 4.5555 | 5.5419 | 5.7170 |
| (0.312, −0.167, −0.25) | 1.3554 | 1.6681 | 1.8297 | 4.5557 | 5.4701 | 5.7169 |
| (0.312, 0.333, −0.375) | 1.4574 | 1.5463 | 1.7975 | 4.5583 | 5.5324 | 5.5620 |
| (0.312, 0.083, −0.25) | 1.4530 | 1.5396 | 1.8187 | 4.5605 | 5.3791 | 5.5580 |
| (0.312, 0.167, 0.5) | 1.4850 | 1.5251 | 1.7823 | 4.5610 | 5.4246 | 5.5777 |
| (0, 0.417, 0) | 1.6503 | 1.7735 | 2.4408 | 5.4294 | 5.6345 | 5.9257 |
| (0, 0.417, −0.125) | 1.5773 | 1.8328 | 2.4388 | 5.4474 | 5.6341 | 5.9483 |
| (0.312, 0.25, 0.5) | 1.4852 | 1.5119 | 1.7857 | 4.5638 | 5.4538 | 5.5893 |
| (0.312, −0.25, −0.375) | 1.3466 | 1.6567 | 1.8470 | 4.5648 | 5.5706 | 5.7470 |
| (0.312, 0.083, 0.5) | 1.4924 | 1.5288 | 1.7990 | 4.5652 | 5.4099 | 5.5867 |
| (0.312, −0.25, −0.25) | 1.3442 | 1.6862 | 1.8272 | 4.5656 | 5.5075 | 5.7224 |
| (0.312, 0.417, −0.375) | 1.4339 | 1.5918 | 1.8081 | 4.5663 | 5.5667 | 5.6148 |
| (0.062, 0.5, 0) | 1.6446 | 1.7725 | 2.4357 | 5.3693 | 5.6037 | 5.8627 |
| (0.062, −0.417, 0.125) | 1.6082 | 1.8166 | 2.4318 | 5.3812 | 5.5191 | 5.8685 |
| (0, 0.5, 0.25) | 1.5251 | 1.9300 | 2.4315 | 5.4684 | 5.6582 | 5.8563 |
| (0.062, −0.417, 0) | 1.6508 | 1.7797 | 2.4311 | 5.3310 | 5.5881 | 5.8563 |
| (0.312, −0.333, −0.375) | 1.3532 | 1.6688 | 1.8359 | 4.5717 | 5.5935 | 5.7410 |
| (0.312, 0.5, −0.375) | 1.4070 | 1.6335 | 1.8167 | 4.5722 | 5.5960 | 5.6729 |
| (0.062, 0.5, 0.125) | 1.6211 | 1.8072 | 2.4300 | 5.4120 | 5.5374 | 5.8581 |
| (0.375, 0.417, −0.375) | 1.4147 | 1.4903 | 1.6408 | 4.5725 | 5.4501 | 5.5887 |
| (0.312, 0.167, −0.25) | 1.4558 | 1.5288 | 1.8093 | 4.5728 | 5.3776 | 5.5233 |
| (0.312, 0.333, 0.5) | 1.4853 | 1.5274 | 1.8013 | 4.5728 | 5.4942 | 5.6202 |
| (0.375, 0.5, −0.375) | 1.3945 | 1.5112 | 1.6362 | 4.5730 | 5.4813 | 5.6449 |
| (0.312, −0.417, −0.375) | 1.3778 | 1.6613 | 1.8250 | 4.5743 | 5.6048 | 5.7193 |
| (0.312, 0, 0.5) | 1.4756 | 1.5364 | 1.8292 | 4.5753 | 5.4096 | 5.6131 |
| (0.375, 0.333, −0.375) | 1.4208 | 1.4765 | 1.6461 | 4.5760 | 5.4367 | 5.5366 |
| (0.25, 0, −0.375) | 1.4773 | 1.6420 | 1.9516 | 4.5761 | 5.4765 | 5.6116 |
| (0.375, −0.417, −0.375) | 1.3647 | 1.5228 | 1.6394 | 4.5773 | 5.5230 | 5.6934 |
| (0.312, −0.333, −0.25) | 1.3481 | 1.6769 | 1.8327 | 4.5781 | 5.5318 | 5.6972 |
| (0.375, −0.25, −0.25) | 1.3229 | 1.5504 | 1.6367 | 4.5808 | 5.5669 | 5.7075 |
| (0.375, −0.333, −0.25) | 1.3451 | 1.5440 | 1.6365 | 4.5813 | 5.5640 | 5.6856 |
| (0.25, 0.083, −0.375) | 1.4899 | 1.5929 | 1.9207 | 4.5817 | 5.4820 | 5.5810 |
| (0.25, −0.083, −0.375) | 1.4511 | 1.7049 | 1.9827 | 4.5823 | 5.4867 | 5.6606 |
| (0.375, 0.25, −0.375) | 1.4252 | 1.4712 | 1.6528 | 4.5829 | 5.4426 | 5.4987 |
| (0.375, −0.167, −0.25) | 1.3080 | 1.5302 | 1.6563 | 4.5839 | 5.5399 | 5.6894 |
| (0.375, −0.333, −0.375) | 1.3312 | 1.5167 | 1.6546 | 4.5839 | 5.5612 | 5.7220 |
| (0.375, −0.417, −0.25) | 1.3671 | 1.5166 | 1.6521 | 4.5849 | 5.5319 | 5.6295 |
| (0.312, 0.25, −0.25) | 1.4397 | 1.5341 | 1.8113 | 4.5861 | 5.3937 | 5.5138 |
| (0.312, 0.417, 0.5) | 1.4605 | 1.5670 | 1.8216 | 4.5863 | 5.5344 | 5.6657 |
| (0.312, −0.083, 0.5) | 1.4353 | 1.5563 | 1.8584 | 4.5892 | 5.4228 | 5.6476 |
| (0.375, −0.083, −0.25) | 1.3154 | 1.5012 | 1.6760 | 4.5898 | 5.4959 | 5.6443 |
| (0.312, −0.417, −0.25) | 1.3623 | 1.6478 | 1.8409 | 4.5901 | 5.5321 | 5.6567 |
| (0.375, 0.5, −0.25) | 1.3856 | 1.4875 | 1.6667 | 4.5907 | 5.4879 | 5.5685 |
| (0.375, −0.25, −0.375) | 1.3034 | 1.4993 | 1.6749 | 4.5910 | 5.5783 | 5.7253 |
| (0.25, 0.083, 0.5) | 1.5163 | 1.5803 | 1.9084 | 4.5913 | 5.4816 | 5.5911 |
| (0.375, 0.167, −0.375) | 1.4318 | 1.4586 | 1.6652 | 4.5914 | 5.4581 | 5.4897 |
| (0.25, 0, 0.5) | 1.5043 | 1.6240 | 1.9461 | 4.5936 | 5.4725 | 5.5894 |
| (0.375, 0, −0.25) | 1.3528 | 1.4734 | 1.6865 | 4.5965 | 5.4515 | 5.5851 |
| (0.312, 0.333, −0.25) | 1.4233 | 1.5450 | 1.8240 | 4.5967 | 5.4246 | 5.5299 |
| (0.25, 0.167, −0.375) | 1.4757 | 1.5807 | 1.9070 | 4.5970 | 5.5032 | 5.5766 |
| (0.375, 0.417, −0.25) | 1.3997 | 1.4662 | 1.6748 | 4.5970 | 5.4509 | 5.5121 |
| (0.375, −0.167, −0.375) | 1.2987 | 1.4790 | 1.6915 | 4.5974 | 5.5608 | 5.7084 |
| (0.25, −0.083, −0.25) | 1.4414 | 1.7241 | 1.9747 | 4.5980 | 5.3693 | 5.7186 |
| (0.312, 0.5, −0.25) | 1.3813 | 1.6101 | 1.8436 | 4.5986 | 5.5058 | 5.6105 |
| (0.375, 0.083, −0.375) | 1.4178 | 1.4468 | 1.6817 | 4.5987 | 5.4647 | 5.5288 |
| (0.25, −0.167, −0.375) | 1.4256 | 1.7592 | 2.0043 | 4.5988 | 5.5095 | 5.7092 |
| (0.25, 0, −0.25) | 1.4616 | 1.6560 | 1.9535 | 4.6000 | 5.3484 | 5.6661 |
| (0.25, 0.167, 0.5) | 1.5132 | 1.5549 | 1.8953 | 4.6006 | 5.5073 | 5.6089 |
| (0.312, 0.5, 0.5) | 1.4271 | 1.5957 | 1.8431 | 4.6009 | 5.5527 | 5.7170 |
| (0.312, 0.417, −0.25) | 1.4023 | 1.5727 | 1.8373 | 4.6012 | 5.4649 | 5.5655 |
| (0.375, −0.083, −0.375) | 1.3287 | 1.4616 | 1.6987 | 4.6018 | 5.5212 | 5.6576 |
| (0.375, 0.083, −0.25) | 1.3976 | 1.4519 | 1.6868 | 4.6020 | 5.4196 | 5.5271 |
| (0.375, 0.333, −0.25) | 1.4100 | 1.4574 | 1.6766 | 4.6021 | 5.4285 | 5.4698 |
| (0.312, −0.083, −0.125) | 1.3778 | 1.6456 | 1.8263 | 4.6023 | 5.2942 | 5.6671 |
| (0.375, 0, −0.375) | 1.3755 | 1.4505 | 1.6949 | 4.6025 | 5.4848 | 5.5902 |
| (0.312, −0.167, 0.5) | 1.3919 | 1.5782 | 1.8778 | 4.6033 | 5.4475 | 5.6789 |
| (0.375, 0.333, 0.5) | 1.4195 | 1.4740 | 1.6580 | 4.6044 | 5.3441 | 5.5652 |
| (0.375, 0.417, 0.5) | 1.4195 | 1.4608 | 1.6663 | 4.6047 | 5.3525 | 5.6176 |
| (0.312, −0.167, −0.125) | 1.3609 | 1.6668 | 1.8328 | 4.6049 | 5.3363 | 5.6954 |
| (0.375, 0.25, −0.25) | 1.4185 | 1.4546 | 1.6771 | 4.6049 | 5.4133 | 5.4590 |
| (0.375, 0.167, −0.25) | 1.4231 | 1.4453 | 1.6813 | 4.6050 | 5.4070 | 5.4821 |
| (0.25, −0.083, 0.5) | 1.4774 | 1.6747 | 1.9893 | 4.6081 | 5.4762 | 5.6026 |
| (0.25, −0.167, −0.25) | 1.4240 | 1.7768 | 1.9918 | 4.6086 | 5.4057 | 5.7549 |
| (0.312, 0, −0.125) | 1.4069 | 1.6003 | 1.8270 | 4.6100 | 5.2562 | 5.6162 |
| (0.312, −0.417, 0.5) | 1.3908 | 1.6090 | 1.8634 | 4.6126 | 5.5410 | 5.7371 |
| (0.375, 0.25, 0.5) | 1.4209 | 1.4879 | 1.6545 | 4.6126 | 5.3485 | 5.5272 |
| (0, 0.5, 0.5) | 1.4545 | 2.0297 | 2.3895 | 5.5091 | 5.6881 | 5.8201 |
| (0.375, 0.5, 0.5) | 1.3944 | 1.4588 | 1.6786 | 4.6131 | 5.3744 | 5.6658 |
| (0.312, −0.25, 0.5) | 1.3626 | 1.5968 | 1.8842 | 4.6139 | 5.4795 | 5.7033 |
| (0.25, 0.083, −0.25) | 1.4733 | 1.6029 | 1.9321 | 4.6144 | 5.3468 | 5.6206 |
| (0.25, 0.25, −0.375) | 1.4599 | 1.5985 | 1.9187 | 4.6174 | 5.5367 | 5.5977 |
| (0.312, −0.333, 0.5) | 1.3636 | 1.6082 | 1.8785 | 4.6175 | 5.5128 | 5.7237 |
| (0.312, −0.25, −0.125) | 1.3512 | 1.6564 | 1.8523 | 4.6175 | 5.3713 | 5.6890 |
| (0.25, 0.25, 0.5) | 1.5031 | 1.5745 | 1.9109 | 4.6187 | 5.5503 | 5.6389 |
| (0.25, −0.25, −0.375) | 1.4056 | 1.7950 | 2.0141 | 4.6211 | 5.5399 | 5.7315 |
| (0.375, −0.167, −0.125) | 1.3237 | 1.5476 | 1.6492 | 4.6230 | 5.4496 | 5.5845 |
| (0.375, −0.25, −0.125) | 1.3353 | 1.5284 | 1.6642 | 4.6253 | 5.4641 | 5.5936 |
| (0.312, 0.167, 0.375) | 1.4710 | 1.5420 | 1.7918 | 4.6258 | 5.2713 | 5.6315 |
| (0.312, 0.083, −0.125) | 1.4426 | 1.5531 | 1.8263 | 4.6265 | 5.2305 | 5.5622 |
| (0.375, −0.417, 0.5) | 1.3551 | 1.4549 | 1.6942 | 4.6267 | 5.4054 | 5.6845 |
| (0.375, 0.167, 0.5) | 1.4252 | 1.4892 | 1.6607 | 4.6270 | 5.3597 | 5.5136 |
| (0.312, 0.25, 0.375) | 1.4570 | 1.5282 | 1.8061 | 4.6272 | 5.3120 | 5.6253 |
| (0.375, −0.083, −0.125) | 1.3215 | 1.5333 | 1.6595 | 4.6282 | 5.4143 | 5.5483 |
| (0, 0.333, 0) | 1.6262 | 1.7518 | 2.3739 | 5.4177 | 5.6240 | 5.8966 |
| (0.25, −0.25, −0.25) | 1.4078 | 1.8016 | 2.0072 | 4.6288 | 5.4505 | 5.7583 |
| (0.25, −0.167, 0.5) | 1.4471 | 1.7192 | 2.0233 | 4.6315 | 5.4891 | 5.6255 |
| (0, 0.333, −0.25) | 1.4585 | 1.8738 | 2.3706 | 5.4698 | 5.6199 | 5.8803 |
| (0.312, 0.083, 0.375) | 1.4812 | 1.5528 | 1.7988 | 4.6350 | 5.2401 | 5.6549 |
| (0.375, −0.333, −0.125) | 1.3474 | 1.4930 | 1.6896 | 4.6351 | 5.4500 | 5.5705 |
| (0.25, 0.167, −0.25) | 1.4484 | 1.5990 | 1.9233 | 4.6373 | 5.3651 | 5.5952 |
| (0.312, −0.333, −0.125) | 1.3463 | 1.6265 | 1.8745 | 4.6375 | 5.3871 | 5.6552 |
| (0.25, 0.333, −0.375) | 1.4429 | 1.6472 | 1.9451 | 4.6377 | 5.5762 | 5.6356 |
| (0.312, 0.333, 0.375) | 1.4778 | 1.5115 | 1.8323 | 4.6390 | 5.3541 | 5.6381 |
| (0.375, 0, −0.125) | 1.3452 | 1.5014 | 1.6781 | 4.6391 | 5.3712 | 5.4983 |
| (0.25, 0.333, 0.5) | 1.4880 | 1.6322 | 1.9420 | 4.6413 | 5.5994 | 5.6755 |
| (0.375, −0.333, 0.5) | 1.3146 | 1.4465 | 1.7093 | 4.6417 | 5.4337 | 5.6767 |
| (0.25, 0.083, 0.375) | 1.5302 | 1.5779 | 1.9025 | 4.6423 | 5.3142 | 5.6883 |
| (0.25, −0.333, −0.375) | 1.3968 | 1.8072 | 2.0145 | 4.6423 | 5.5726 | 5.7342 |
| (0.375, 0.083, 0.5) | 1.4161 | 1.4730 | 1.6784 | 4.6433 | 5.3702 | 5.5311 |
| (0.125, 0.5, 0) | 1.6003 | 1.7465 | 2.3552 | 5.2105 | 5.4485 | 5.8448 |
| (0.25, 0.167, 0.375) | 1.5202 | 1.5519 | 1.8964 | 4.6481 | 5.3591 | 5.6961 |
| (0.312, 0.167, −0.125) | 1.4444 | 1.5400 | 1.8267 | 4.6483 | 5.2223 | 5.5201 |
| (0.375, −0.417, −0.125) | 1.3577 | 1.4594 | 1.7111 | 4.6499 | 5.4130 | 5.5258 |
| (0.25, 0, 0.375) | 1.5278 | 1.6120 | 1.9403 | 4.6508 | 5.2846 | 5.6886 |
| (0.375, 0.083, −0.125) | 1.3885 | 1.4700 | 1.6909 | 4.6526 | 5.3325 | 5.4483 |
| (0.438, −0.417, −0.25) | 1.3557 | 1.4210 | 1.5001 | 4.6527 | 5.3887 | 5.5206 |
| (0.25, 0.417, −0.375) | 1.4275 | 1.7059 | 1.9725 | 4.6530 | 5.6077 | 5.6787 |
| (0.25, −0.333, −0.25) | 1.3942 | 1.7967 | 2.0205 | 4.6532 | 5.4931 | 5.7388 |
| (0.375, −0.25, 0.5) | 1.2912 | 1.4376 | 1.7200 | 4.6543 | 5.4414 | 5.6674 |
| (0.438, −0.333, −0.25) | 1.3542 | 1.4244 | 1.4832 | 4.6544 | 5.4355 | 5.5403 |
| (0.438, 0.5, −0.375) | 1.3481 | 1.4463 | 1.4784 | 4.6546 | 5.2463 | 5.6300 |
| (0.25, −0.083, −0.125) | 1.4503 | 1.7244 | 1.9705 | 4.6556 | 5.2231 | 5.7556 |
| (0.375, 0, 0.5) | 1.3890 | 1.4508 | 1.6997 | 4.6564 | 5.3811 | 5.5745 |
| (0.25, −0.417, −0.375) | 1.4013 | 1.7937 | 2.0076 | 4.6564 | 5.6013 | 5.7305 |
| (0.438, −0.417, −0.375) | 1.3429 | 1.4254 | 1.4840 | 4.6569 | 5.2742 | 5.6633 |
| (0.25, −0.25, 0.5) | 1.4235 | 1.7504 | 2.0419 | 4.6575 | 5.5098 | 5.6544 |
| (0.312, 0.417, 0.375) | 1.4784 | 1.5095 | 1.8625 | 4.6587 | 5.3827 | 5.6654 |
| (0.438, 0.5, −0.25) | 1.3429 | 1.4265 | 1.5203 | 4.6596 | 5.3580 | 5.4816 |
| (0.25, 0.5, −0.375) | 1.4134 | 1.7578 | 1.9938 | 4.6599 | 5.6162 | 5.7137 |
| (0.312, −0.417, −0.125) | 1.3463 | 1.5912 | 1.8889 | 4.6602 | 5.3763 | 5.6097 |
| (0.25, −0.167, −0.125) | 1.4415 | 1.7595 | 1.9973 | 4.6618 | 5.2662 | 5.7765 |
| (0.375, −0.167, 0.5) | 1.3071 | 1.4329 | 1.7227 | 4.6620 | 5.4240 | 5.6580 |
| (0.25, 0.25, −0.25) | 1.4219 | 1.6140 | 1.9379 | 4.6624 | 5.4004 | 5.5941 |
| (0.375, −0.083, 0.5) | 1.3478 | 1.4365 | 1.7158 | 4.6630 | 5.3994 | 5.6250 |
| (0.438, 0.417, −0.375) | 1.3481 | 1.4563 | 1.4917 | 4.6634 | 5.2396 | 5.5754 |
| (0.25, 0.417, 0.5) | 1.4698 | 1.6903 | 1.9764 | 4.6635 | 5.6241 | 5.7171 |
| (0.125, −0.333, 0.25) | 1.5360 | 1.8421 | 2.3384 | 5.1644 | 5.3434 | 5.8358 |
| (0, 0.333, 0.25) | 1.5396 | 1.8837 | 2.3383 | 5.4116 | 5.6736 | 5.8112 |
| (0.438, −0.25, −0.25) | 1.3318 | 1.4237 | 1.4874 | 4.6642 | 5.4772 | 5.5475 |
| (0.25, 0, −0.125) | 1.4620 | 1.6625 | 1.9507 | 4.6649 | 5.1946 | 5.7112 |
| (0.375, 0.5, −0.125) | 1.3671 | 1.4385 | 1.7233 | 4.6653 | 5.3684 | 5.4750 |
| (0.375, 0.167, −0.125) | 1.4131 | 1.4556 | 1.6984 | 4.6658 | 5.3068 | 5.4098 |
| (0.125, −0.333, 0) | 1.6215 | 1.7746 | 2.3364 | 5.1168 | 5.3852 | 5.8087 |
| (0.25, 0.25, 0.375) | 1.5344 | 1.5470 | 1.9207 | 4.6662 | 5.4135 | 5.7125 |
| (0.125, 0.5, 0.25) | 1.5590 | 1.8278 | 2.3336 | 5.2077 | 5.4360 | 5.8850 |
| (0.438, −0.333, −0.375) | 1.3266 | 1.4061 | 1.5026 | 4.6689 | 5.3209 | 5.6610 |
| (0.312, 0.25, −0.125) | 1.4164 | 1.5467 | 1.8371 | 4.6701 | 5.2334 | 5.4987 |
| (0, 0.333, 0.5) | 1.4298 | 1.9572 | 2.3322 | 5.4523 | 5.7134 | 5.8102 |
| (0.25, −0.083, 0.375) | 1.5115 | 1.6441 | 1.9914 | 4.6726 | 5.2725 | 5.6916 |
| (0.438, 0.417, −0.25) | 1.3378 | 1.4270 | 1.5383 | 4.6737 | 5.3483 | 5.4324 |
| (0.25, −0.417, −0.25) | 1.3860 | 1.7695 | 2.0263 | 4.6753 | 5.5198 | 5.7106 |

BoltzTraP2 returned 2.4638 eV for the valence band's top and 4.5386 eV for the conduction band's bottom. Their difference is a gap of 2.075 eV, against 2.200 eV in the run that relaxed the cell, which had rVV10 and other settings. A semilocal gap is too narrow, and a hybrid functional widens it by mixing in exact exchange. In separate runs in our DFT code, the dielectric-dependent hybrid of r²SCAN made this state's gap 1.233 eV wider than r²SCAN did, so for transport the two sides were moved that much further apart. That matters only for carriers that heat excites across it, and leaves the masses as they are.

A series can swing between its points, so 40 further k-points beside the edges were calculated and kept out of the fit:

| k | V1 calculated | V1 fitted | C1 calculated | C1 fitted |
| --- | --- | --- | --- | --- |
| (0.004, 0.322, −0.011) | 2.3600 | 2.3600 | 5.4213 | 5.4210 |
| (−0.02, 0.325, 0.028) | 2.3708 | 2.3705 | 5.3820 | 5.3874 |
| (−0.012, 0.365, −0.071) | 2.4124 | 2.4125 | 5.4224 | 5.4259 |
| (−0.051, 0.392, 0.057) | 2.4201 | 2.4198 | 5.3313 | 5.3341 |
| (0.004, 0.322, −0.261) | 2.3570 | 2.3569 | 5.4680 | 5.4674 |
| (−0.02, 0.325, −0.222) | 2.3760 | 2.3760 | 5.4523 | 5.4509 |
| (−0.012, 0.365, −0.321) | 2.3877 | 2.3869 | 5.4813 | 5.4751 |
| (−0.051, 0.392, −0.193) | 2.4227 | 2.4224 | 5.4192 | 5.4116 |
| (0.004, 0.488, −0.011) | 2.4633 | 2.4633 | 5.4341 | 5.4339 |
| (−0.02, 0.491, 0.028) | 2.4607 | 2.4607 | 5.4239 | 5.4221 |
| (−0.012, −0.468, −0.071) | 2.4543 | 2.4542 | 5.4384 | 5.4405 |
| (−0.051, −0.441, 0.057) | 2.4225 | 2.4226 | 5.3993 | 5.3974 |
| (0.004, 0.488, 0.239) | 2.4322 | 2.4322 | 5.4666 | 5.4665 |
| (−0.02, 0.491, 0.278) | 2.4199 | 2.4197 | 5.4440 | 5.4502 |
| (−0.012, −0.468, 0.179) | 2.4430 | 2.4430 | 5.4484 | 5.4468 |
| (−0.051, −0.441, 0.307) | 2.3827 | 2.3824 | 5.3771 | 5.3876 |
| (0.004, 0.488, 0.489) | 2.3890 | 2.3890 | 5.5082 | 5.5079 |
| (−0.02, 0.491, −0.472) | 2.3885 | 2.3886 | 5.4909 | 5.4933 |
| (−0.012, −0.468, 0.429) | 2.3910 | 2.3910 | 5.4940 | 5.4947 |
| (−0.051, −0.441, −0.443) | 2.3554 | 2.3562 | 5.3994 | 5.4038 |
| (0.254, −0.012, 0.489) | 1.9458 | 1.9458 | 4.5947 | 4.5944 |
| (0.23, −0.009, −0.472) | 1.9830 | 1.9830 | 4.6150 | 4.6157 |
| (0.238, 0.032, 0.429) | 1.9435 | 1.9435 | 4.6317 | 4.6312 |
| (0.199, 0.059, −0.443) | 1.9911 | 1.9909 | 4.6815 | 4.6825 |
| (0.379, −0.012, −0.261) | 1.6784 | 1.6784 | 4.5994 | 4.5991 |
| (0.355, −0.009, −0.222) | 1.7296 | 1.7294 | 4.5796 | 4.5802 |
| (0.363, 0.032, −0.321) | 1.7155 | 1.7153 | 4.5770 | 4.5772 |
| (0.324, 0.059, −0.193) | 1.8008 | 1.8007 | 4.5809 | 4.5804 |
| (0.379, 0.488, −0.261) | 1.6539 | 1.6533 | 4.5898 | 4.5896 |
| (0.355, 0.491, −0.222) | 1.7340 | 1.7354 | 4.5979 | 4.5985 |
| (0.363, −0.468, −0.321) | 1.6726 | 1.6753 | 4.5674 | 4.5683 |
| (0.324, −0.441, −0.193) | 1.8308 | 1.8312 | 4.6124 | 4.6101 |
| (0.379, −0.345, −0.261) | 1.6242 | 1.6246 | 4.5819 | 4.5815 |
| (0.355, −0.342, −0.222) | 1.7078 | 1.7077 | 4.5809 | 4.5825 |
| (0.363, −0.302, −0.321) | 1.6771 | 1.6782 | 4.5687 | 4.5692 |
| (0.324, −0.274, −0.193) | 1.8030 | 1.8031 | 4.5832 | 4.5830 |
| (0.379, −0.178, −0.261) | 1.6461 | 1.6456 | 4.5862 | 4.5858 |
| (0.355, −0.175, −0.222) | 1.7036 | 1.7046 | 4.5721 | 4.5732 |
| (0.363, −0.135, −0.321) | 1.7125 | 1.7127 | 4.5732 | 4.5734 |
| (0.324, −0.108, −0.193) | 1.7976 | 1.7975 | 4.5684 | 4.5681 |

Over all the bands, weighted by how near each level is to its edge, the root mean square miss is 0.6 meV. The series overshoots the calculated edges by 1 meV at most.

#### Valleys and band edges

A valley is a minimum of a band's distance from the gap. Minima with a barrier of under 15 meV between them count as one valley, which is placed at a point of symmetry if it holds one, and its depth is that of its lowest point. These lie within 0.3 eV of their edge. Copies are those that symmetry makes, less any that are joined in that way, and more copies or bands hold more carriers at the same energy.

| Carriers | k | Depth (eV) | Copies | Bands |
| --- | --- | --- | --- | --- |
| holes | (0, 0.5, 0) | 0.000 | 1 | 1 |
| electrons | (0.309, 0.042, −0.361) | 0.000 | 2 | 1 |

The highest valence band is 1.00 eV wide among the calculated points, and the lowest conduction band 0.97 eV.

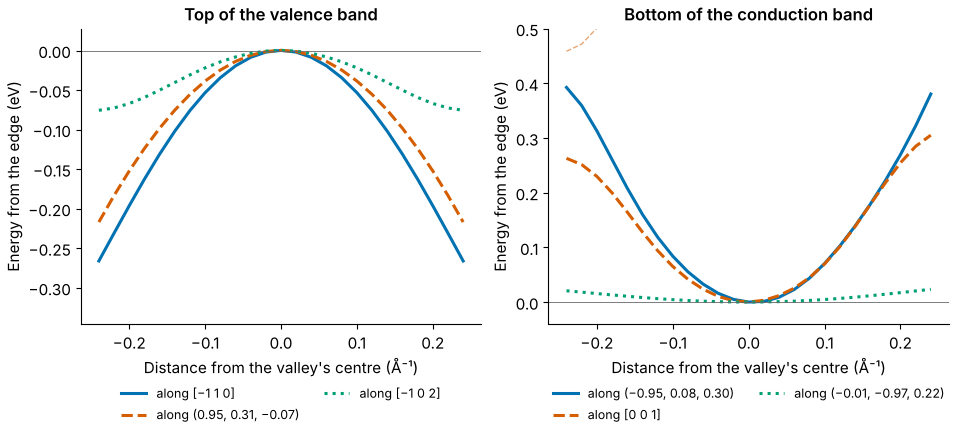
The interpolated bands of ordering F2-1 of Sn4B6Pb5O18 (F2) near each edge, in r²SCAN, along the three principal axes of that side's conductivity. Thick lines are the band at the edge, and thin ones any of the next three that come into view. The two panels have their own scales.

The band at the holes' edge, in eV from that edge, through k = (0, 0.5, 0):

| Distance (Å⁻¹) | Along [−1 1 0] | Along (0.95, 0.31, −0.07) | Along [−1 0 2] |
| --- | --- | --- | --- |
| −0.24 | −0.2661 | −0.2169 | −0.0756 |
| −0.22 | −0.2310 | −0.1834 | −0.0726 |
| −0.20 | −0.1963 | −0.1523 | −0.0670 |
| −0.18 | −0.1627 | −0.1239 | −0.0593 |
| −0.16 | −0.1311 | −0.0983 | −0.0501 |
| −0.14 | −0.1020 | −0.0754 | −0.0404 |
| −0.12 | −0.0759 | −0.0555 | −0.0308 |
| −0.10 | −0.0533 | −0.0386 | −0.0219 |
| −0.08 | −0.0344 | −0.0247 | −0.0143 |
| −0.06 | −0.0194 | −0.0138 | −0.0081 |
| −0.04 | −0.0086 | −0.0060 | −0.0035 |
| −0.02 | −0.0020 | −0.0013 | −0.0007 |
| 0.00 | 0.0002 | 0.0002 | 0.0002 |
| 0.02 | −0.0020 | −0.0013 | −0.0007 |
| 0.04 | −0.0086 | −0.0060 | −0.0035 |
| 0.06 | −0.0194 | −0.0138 | −0.0081 |
| 0.08 | −0.0344 | −0.0247 | −0.0143 |
| 0.10 | −0.0533 | −0.0386 | −0.0219 |
| 0.12 | −0.0759 | −0.0555 | −0.0308 |
| 0.14 | −0.1020 | −0.0754 | −0.0404 |
| 0.16 | −0.1311 | −0.0983 | −0.0501 |
| 0.18 | −0.1627 | −0.1239 | −0.0593 |
| 0.20 | −0.1963 | −0.1523 | −0.0670 |
| 0.22 | −0.2310 | −0.1834 | −0.0726 |
| 0.24 | −0.2661 | −0.2169 | −0.0756 |

Its rise is its mean move away from the gap at ±0.04 Å⁻¹, and a parabola has m/mₑ = 3.81 eV Å² × k² over that rise. These masses are the fitted series' at this one point, and the next section's average over all the warm carriers.

| Along | Rise (meV) | Mass (mₑ) |
| --- | --- | --- |
| [−1 1 0] | 8.80 | 0.69 |
| (0.95, 0.31, −0.07) | 6.20 | 0.98 |
| [−1 0 2] | 3.70 | 1.6 |

The band at the electrons' edge, in eV from that edge, through k = (0.309, 0.042, −0.361):

| Distance (Å⁻¹) | Along (−0.95, 0.08, 0.30) | Along [0 0 1] | Along (−0.01, −0.97, 0.22) |
| --- | --- | --- | --- |
| −0.24 | 0.3926 | 0.2630 | 0.0209 |
| −0.22 | 0.3595 | 0.2515 | 0.0184 |
| −0.20 | 0.3132 | 0.2300 | 0.0158 |
| −0.18 | 0.2609 | 0.2000 | 0.0133 |
| −0.16 | 0.2086 | 0.1648 | 0.0109 |
| −0.14 | 0.1607 | 0.1283 | 0.0086 |
| −0.12 | 0.1191 | 0.0944 | 0.0065 |
| −0.10 | 0.0842 | 0.0654 | 0.0047 |
| −0.08 | 0.0556 | 0.0420 | 0.0032 |
| −0.06 | 0.0331 | 0.0238 | 0.0019 |
| −0.04 | 0.0162 | 0.0106 | 0.0010 |
| −0.02 | 0.0052 | 0.0026 | 0.0004 |
| 0.00 | 0.0003 | 0.0003 | 0.0003 |
| 0.02 | 0.0014 | 0.0035 | 0.0005 |
| 0.04 | 0.0090 | 0.0120 | 0.0011 |
| 0.06 | 0.0231 | 0.0257 | 0.0020 |
| 0.08 | 0.0438 | 0.0448 | 0.0033 |
| 0.10 | 0.0706 | 0.0699 | 0.0049 |
| 0.12 | 0.1025 | 0.1012 | 0.0069 |
| 0.14 | 0.1387 | 0.1380 | 0.0092 |
| 0.16 | 0.1786 | 0.1780 | 0.0118 |
| 0.18 | 0.2220 | 0.2180 | 0.0146 |
| 0.20 | 0.2696 | 0.2548 | 0.0175 |
| 0.22 | 0.3222 | 0.2849 | 0.0206 |
| 0.24 | 0.3805 | 0.3053 | 0.0235 |

Its rises and masses are found in the same way.

| Along | Rise (meV) | Mass (mₑ) |
| --- | --- | --- |
| (−0.95, 0.08, 0.30) | 12.30 | 0.50 |
| [0 0 1] | 11.00 | 0.55 |
| (−0.01, −0.97, 0.22) | 0.75 | 8.1 |

#### Effective masses

The mass that counts for conduction averages over every valley and band that the carriers occupy. With one time τ between collisions, σ = ne²τ/m, so the calculated σ/τ and n give the tensor 1/m without any knowledge of τ.

For holes at 300 K, BoltzTraP2 returned these densities and conductivities, with σ/τ in 10¹⁶ S/(m s):

| Fermi level into the band (eV) | Holes per cm³ | xx | xy | xz | yy | yz | zz |
| --- | --- | --- | --- | --- | --- | --- | --- |
| −0.200 | 1.30×10¹⁶ | 0.0372 | −0.0033 | −0.0008 | 0.0459 | −0.0022 | 0.0145 |
| −0.180 | 2.82×10¹⁶ | 0.0807 | −0.0072 | −0.0017 | 0.0995 | −0.0049 | 0.0314 |
| −0.160 | 6.11×10¹⁶ | 0.1749 | −0.0156 | −0.0036 | 0.2157 | −0.0106 | 0.0681 |
| −0.140 | 1.32×10¹⁷ | 0.3787 | −0.0338 | −0.0078 | 0.4672 | −0.0228 | 0.1474 |
| −0.120 | 2.86×10¹⁷ | 0.8195 | −0.0731 | −0.0169 | 1.0108 | −0.0494 | 0.3188 |
| −0.100 | 6.18×10¹⁷ | 1.7696 | −0.1579 | −0.0365 | 2.1823 | −0.1066 | 0.6877 |
| −0.080 | 1.33×10¹⁸ | 3.8051 | −0.3394 | −0.0783 | 4.6906 | −0.2285 | 1.4745 |
| −0.060 | 2.83×10¹⁸ | 8.1090 | −0.7228 | −0.1659 | 9.9873 | −0.4843 | 3.1237 |
| −0.040 | 5.94×10¹⁸ | 16.9751 | −1.5111 | −0.3431 | 20.8698 | −1.0023 | 6.4594 |
| −0.020 | 1.20×10¹⁹ | 34.3836 | −3.0535 | −0.6780 | 42.1262 | −1.9846 | 12.7680 |
| 0.000 | 2.32×10¹⁹ | 66.0271 | −5.8388 | −1.2452 | 80.3970 | −3.6544 | 23.4288 |
| +0.020 | 4.15×10¹⁹ | 117.9450 | −10.3615 | −2.0684 | 142.2150 | −6.0839 | 38.7412 |
| +0.040 | 6.87×10¹⁹ | 194.2710 | −16.9109 | −3.0664 | 231.0820 | −9.0134 | 56.7041 |

Between those rows, the 1.0×10¹⁷ holes per cm³ of a net doping of 10¹⁷ have this σ/τ, in the same unit:

```
    0.2862    -0.0255    -0.0059
   -0.0255     0.3531    -0.0173
   -0.0059    -0.0173     0.1114
```

Dividing by ne²/mₑ = 0.2818, also in that unit, gives 1/m in 1/mₑ:

```
    1.016    -0.091    -0.021
   -0.091     1.253    -0.061
   -0.021    -0.061     0.395
```

Its principal masses are 0.78 along [−1 1 0], 1.0 along (0.95, 0.31, −0.07) and 2.6 along [−1 0 2]. The conductivity mass of grains side by side is their harmonic mean, 1.13 mₑ. The Fermi level lies 0.147 eV from the edge, inside the gap, where one parabolic band of free electrons would hold 8.42×10¹⁶ per cm³. The density-of-states mass is therefore (1.00×10¹⁷/8.42×10¹⁶)^(2/3) = 1.12 mₑ.

With four different tenths of the k-points left out of the fit, though never the two at the edges, the conductivity mass is 1.126, 1.126, 1.125 and 1.127. Its largest change, 0.0011 mₑ, is taken as the error from the sampling.

For electrons at 300 K, BoltzTraP2 returned these densities and conductivities, with σ/τ in 10¹⁶ S/(m s):

| Fermi level into the band (eV) | Electrons per cm³ | xx | xy | xz | yy | yz | zz |
| --- | --- | --- | --- | --- | --- | --- | --- |
| −0.230 | 1.30×10¹⁶ | 0.0682 | −0.0007 | −0.0006 | 0.0063 | 0.0136 | 0.0630 |
| −0.210 | 2.81×10¹⁶ | 0.1478 | −0.0014 | −0.0014 | 0.0137 | 0.0296 | 0.1364 |
| −0.190 | 6.10×10¹⁶ | 0.3203 | −0.0031 | −0.0030 | 0.0296 | 0.0641 | 0.2957 |
| −0.170 | 1.32×10¹⁷ | 0.6941 | −0.0068 | −0.0064 | 0.0642 | 0.1389 | 0.6409 |
| −0.150 | 2.86×10¹⁷ | 1.5037 | −0.0146 | −0.0139 | 0.1391 | 0.3009 | 1.3884 |
| −0.130 | 6.20×10¹⁷ | 3.2552 | −0.0316 | −0.0301 | 0.3011 | 0.6514 | 3.0058 |
| −0.110 | 1.34×10¹⁸ | 7.0365 | −0.0683 | −0.0651 | 0.6504 | 1.4075 | 6.4982 |
| −0.090 | 2.89×10¹⁸ | 15.1616 | −0.1468 | −0.1397 | 1.3996 | 3.0302 | 14.0051 |
| −0.070 | 6.18×10¹⁸ | 32.4492 | −0.3124 | −0.2970 | 2.9868 | 6.4741 | 29.9891 |
| −0.050 | 1.31×10¹⁹ | 68.4929 | −0.6517 | −0.6178 | 6.2671 | 13.6165 | 63.3658 |
| −0.030 | 2.69×10¹⁹ | 140.7330 | −1.3073 | −1.2336 | 12.7292 | 27.7849 | 130.4590 |
| −0.010 | 5.28×10¹⁹ | 275.7720 | −2.4502 | −2.2932 | 24.4418 | 53.7899 | 256.5330 |
| +0.010 | 9.66×10¹⁹ | 502.8710 | −4.1520 | −3.8421 | 43.2253 | 96.3268 | 470.2310 |

Between those rows, the 1.0×10¹⁷ electrons per cm³ of a net doping of 10¹⁷ have this σ/τ, in the same unit:

```
    0.5251    -0.0051    -0.0049
   -0.0051     0.0486     0.1051
   -0.0049     0.1051     0.4848
```

Dividing by ne²/mₑ = 0.2818, also in that unit, gives 1/m in 1/mₑ:

```
    1.863    -0.018    -0.017
   -0.018     0.172     0.373
   -0.017     0.373     1.721
```

Its principal masses are 0.53 along (0.95, −0.08, −0.30), 0.56 along [0 0 1] and 11 along (0.01, 0.97, −0.22). The conductivity mass of grains side by side is their harmonic mean, 0.799 mₑ. The Fermi level lies 0.177 eV from the edge, inside the gap, where one parabolic band of free electrons would hold 2.64×10¹⁶ per cm³. The density-of-states mass is therefore (1.00×10¹⁷/2.64×10¹⁶)^(2/3) = 2.43 mₑ.

With four different tenths of the k-points left out of the fit, though never the two at the edges, the conductivity mass is 0.8001, 0.7990, 0.7991 and 0.7985. Its largest change, 0.0015 mₑ, is taken as the error from the sampling. BoltzTraP2's four fits and sums, for both carriers, took 12 s on 4 CPUs (AMD EPYC).

Hotter carriers reach further from the edge, where a band is no longer a parabola and other valleys begin:

| Carriers | T (K) | Lightest | Middle | Heaviest | Conductivity mass | Density-of-states mass |
| --- | --- | --- | --- | --- | --- | --- |
| holes | 300 | 0.777 | 1.01 | 2.56 | 1.13 | 1.12 |
| holes | 600 | 0.875 | 1.06 | 4.57 | 1.30 | 1.16 |
| holes | 900 | 0.990 | 1.14 | 6.81 | 1.48 | 1.16 |
| electrons | 300 | 0.535 | 0.556 | 11.5 | 0.799 | 2.43 |
| electrons | 600 | 0.559 | 0.577 | 12.7 | 0.833 | 2.23 |
| electrons | 900 | 0.601 | 0.637 | 13.3 | 0.907 | 2.07 |

#### Polarons

A carrier in a polar crystal polarises the ions round it, and drags that cloud along. The coupling comes from the gap between the electronic permittivity ε∞ and the static one ε₀, which were calculated with the infrared response:

```
    4.491    -0.001    -0.009
   -0.001     3.835     0.103
   -0.009     0.103     4.441
```

```
   12.317     0.441     0.177
    0.441    10.853     0.305
    0.177     0.305    12.399
```

For long waves along x, y and z the longitudinal modes are the zeros of ε(ω), and each contributes a part of 1/ε∞ − 1/ε₀, here divided by three for the mean over the directions. The strongest are:

| Wave along | Energy (meV) | Frequency (THz) | Part of 1/ε∞ − 1/ε₀ |
| --- | --- | --- | --- |
| y | 50.7 | 12.26 | 0.0281 |
| x | 165.0 | 39.90 | 0.0105 |
| z | 47.9 | 11.59 | 0.0084 |
| x | 47.9 | 11.59 | 0.0082 |
| x | 44.4 | 10.73 | 0.0069 |
| z | 164.9 | 39.88 | 0.0061 |
| y | 16.1 | 3.90 | 0.0054 |
| y | 91.6 | 22.14 | 0.0040 |
| z | 43.1 | 10.43 | 0.0039 |
| z | 161.0 | 38.94 | 0.0030 |
| x | 13.2 | 3.19 | 0.0025 |
| y | 20.6 | 4.97 | 0.0023 |
| z | 49.1 | 11.88 | 0.0022 |
| x | 14.3 | 3.46 | 0.0022 |
| y | 17.4 | 4.22 | 0.0021 |
| z | 14.3 | 3.46 | 0.0019 |
| x | 12.9 | 3.11 | 0.0019 |
| z | 162.3 | 39.25 | 0.0018 |
| y | 17.4 | 4.20 | 0.0017 |
| z | 44.6 | 10.79 | 0.0017 |
| z | 45.6 | 11.03 | 0.0017 |
| z | 13.2 | 3.18 | 0.0016 |
| z | 7.4 | 1.80 | 0.0014 |
| z | 13.6 | 3.29 | 0.0012 |
| x | 12.3 | 2.98 | 0.0012 |
| z | 15.2 | 3.69 | 0.0012 |
| y | 19.4 | 4.70 | 0.0011 |
| x | 5.4 | 1.30 | 0.0011 |
| x | 41.6 | 10.05 | 0.0010 |
| y | 12.8 | 3.08 | 0.0010 |

All of them add up to 0.1515. They are replaced by the one phonon that a slow carrier would absorb as often, which is 31.4 meV at 300 K.

For holes, with their conductivity mass at 300 K, Fröhlich's coupling is α = (1/ε∞ − 1/ε₀) √(m Ry/ħω) = 0.1515 × √(1.13 × 13.606/0.0314) = 3.35. Feynman's model ties the carrier by a spring to a second particle that stands for the cloud, and chooses its two frequencies v and w, in units of ω, to make the energy least. At 0 K they are 3.50 and 2.50, which binds the polaron by 110 meV. At 300 K the free energy is least for 7.29 and 4.76. The length √(ħ/mω) is 14.7 Å, so the radius is 14.7 × √(3v/(2(v² − w²))) = 8.8 Å. That is only a few atoms, so the continuum is marginal. The mass rises by a factor of about (v/w)² = 2.35, and Hellwarth and Biaggio's formula gives a mobility of 4.8 cm²/(V s).

For electrons, with their conductivity mass at 300 K, Fröhlich's coupling is α = (1/ε∞ − 1/ε₀) √(m Ry/ħω) = 0.1515 × √(0.799 × 13.606/0.0314) = 2.82. Feynman's model ties the carrier by a spring to a second particle that stands for the cloud, and chooses its two frequencies v and w, in units of ω, to make the energy least. At 0 K they are 3.39 and 2.59, which binds the polaron by 92.1 meV. At 300 K the free energy is least for 6.97 and 4.93. The length √(ħ/mω) is 17.4 Å, so the radius is 17.4 × √(3v/(2(v² − w²))) = 11 Å. That spans many atoms, so the continuum applies. The mass rises by a factor of about (v/w)² = 2.00, and Hellwarth and Biaggio's formula gives a mobility of 9.2 cm²/(V s).

| Carriers | T (K) | Phonon (meV) | α | v | w | Radius (Å) | Mobility (cm²/(V s)) |
| --- | --- | --- | --- | --- | --- | --- | --- |
| holes | 300 | 31.4 | 3.35 | 7.29 | 4.76 | 8.8 | 4.8 |
| holes | 600 | 33.6 | 3.23 | 12.08 | 8.95 | 7.4 | 3.4 |
| holes | 900 | 34.0 | 3.21 | 17.14 | 13.46 | 6.7 | 2.9 |
| electrons | 300 | 31.4 | 2.82 | 6.97 | 4.93 | 11 | 9.2 |
| electrons | 600 | 33.6 | 2.72 | 11.72 | 9.16 | 9.6 | 6.2 |
| electrons | 900 | 34.0 | 2.71 | 16.74 | 13.70 | 8.7 | 5.2 |

The model takes one round, parabolic band, with its mass at 300 K in every row, and one phonon, and leaves out the short-range pull of the lattice, which can trap a carrier even where the radius is large.

#### Deformation potentials

A sound wave scatters a carrier by moving its level. So the cell was stretched and sheared by 1% in each of the six ways, which takes 6 distinct runs, and every level was followed on a 5×3×3 mesh, without spin–orbit coupling. The atoms shift with each strain, as they would in a sound wave, by the linear response of the potential PET-MAD, at most 0.156 Å here. Without rVV10 the cell isn't quite at rest, so a strain can lower the energy. A periodic cell has no vacuum to measure from, so levels are measured from the mean electrostatic potential at the atoms' cores. The table has the highest valence and lowest conduction levels on that mesh. The first strained cell took 1030 s on 16 CPUs (Intel Xeon).

For the unstrained cell VASP printed:

```
       N       E                     dE             d eps       ncg     rms          rms(c)
DAV:   1    -0.594544361454E+03   -0.59454E+03   -0.64357E+00 12188   0.292E+01    0.215E+00
DAV:   2    -0.594607496907E+03   -0.63135E-01   -0.85108E-01 14812   0.779E+00    0.122E+00
DAV:   3    -0.594621321891E+03   -0.13825E-01   -0.15304E-01 14779   0.532E+00    0.490E-01
DAV:   4    -0.594626138973E+03   -0.48171E-02   -0.33062E-02 14708   0.156E+00    0.322E-01
DAV:   5    -0.594626404690E+03   -0.26572E-03   -0.60257E-03 13778   0.794E-01    0.184E-01
DAV:   6    -0.594626106827E+03    0.29786E-03   -0.34043E-03 12812   0.642E-01    0.462E-02
DAV:   7    -0.594626088584E+03    0.18243E-04   -0.61951E-04 10436   0.339E-01    0.205E-02
DAV:   8    -0.594626015244E+03    0.73340E-04   -0.16011E-04  6756   0.135E-01    0.122E-02
DAV:   9    -0.594626019990E+03   -0.47458E-05   -0.30062E-05  5908   0.118E-01
   1 F= -.59462602E+03 E0= -.59462602E+03  d E =-.113089E-74
```

Its potentials at the cores, in eV, are B −31.0255, B −31.2688, B −31.1461, B −31.2757, B −31.1634, B −31.2616, O −121.1489, O −121.3507, O −121.2834, O −121.2452, O −121.4200, O −121.3460, O −121.4473, O −121.5037, O −121.3809, O −121.4577, O −121.5006, O −121.4184, O −121.1576, O −121.4643, O −121.2022, O −121.2805, O −121.3491, O −121.3655, Sn −82.9315, Sn −83.0125, Sn −82.9500, Sn −82.9748, Pb −58.3034, Pb −58.1574, Pb −57.9757, Pb −58.2731 and Pb −57.9673. A shift in the table is the change in a level less the change in their mean.

| Strain | Energy change (meV) | Core potential (eV) | Valence top (eV) | Conduction bottom (eV) | Top's shift (meV) | Bottom's shift (meV) |
| --- | --- | --- | --- | --- | --- | --- |
| none | 0.0 | −90.7275 | 2.3739 | 4.6013 | 0.0 | 0.0 |
| +xx | −18.2 | −90.7961 | 2.2699 | 4.5386 | −35.4 | +5.9 |
| +yy | −27.9 | −90.7962 | 2.2591 | 4.5571 | −46.1 | +24.5 |
| +zz | −20.7 | −90.7952 | 2.2970 | 4.5274 | −9.2 | −6.2 |
| +yz | 3.0 | −90.7280 | 2.3748 | 4.6162 | +1.4 | +15.4 |
| +xz | 5.9 | −90.7279 | 2.3825 | 4.6007 | +8.9 | −0.3 |
| +xy | 0.8 | −90.7265 | 2.3809 | 4.5937 | +5.9 | −8.7 |

A deformation potential is the size of a level's shift over the strain. AMSET takes each level's own. To sum them up, each level counts by exp(−ΔE/30 meV), where ΔE is its distance from the edge. These levels have 100% of the weight at the holes' edge, with their potentials in eV:

| Level | k | ΔE (meV) | Weight | xx | yy | zz | yz | xz | xy |
| --- | --- | --- | --- | --- | --- | --- | --- | --- | --- |
| V1 | (0, 0.333, 0) | 0 | 0.273 | 3.54 | 4.61 | 0.92 | 0.14 | 0.89 | 0.59 |
| V1 | (0, −0.333, 0) | 0 | 0.273 | 3.54 | 4.61 | 0.92 | 0.14 | 0.89 | 0.59 |
| V1 | (0, 0.333, −0.333) | 15 | 0.165 | 3.54 | 3.91 | 0.36 | 0.02 | 0.67 | 0.64 |
| V1 | (0, −0.333, 0.333) | 15 | 0.165 | 3.54 | 3.91 | 0.36 | 0.02 | 0.67 | 0.64 |
| V1 | (0, 0.333, 0.333) | 45 | 0.060 | 3.76 | 3.96 | 0.86 | 0.06 | 0.87 | 0.75 |
| V1 | (0, −0.333, −0.333) | 45 | 0.060 | 3.76 | 3.96 | 0.86 | 0.06 | 0.87 | 0.75 |

The mean over all the levels is:

```
    3.56     0.63     0.82
    0.63     4.30     0.09
    0.82     0.09     0.73
```

These levels have 100% of the weight at the electrons' edge, with their potentials in eV:

| Level | k | ΔE (meV) | Weight | xx | yy | zz | yz | xz | xy |
| --- | --- | --- | --- | --- | --- | --- | --- | --- | --- |
| C1 | (0.4, −0.333, −0.333) | 0 | 0.234 | 0.59 | 2.45 | 0.62 | 1.54 | 0.03 | 0.87 |
| C1 | (−0.4, 0.333, 0.333) | 0 | 0.234 | 0.59 | 2.45 | 0.62 | 1.54 | 0.03 | 0.87 |
| C1 | (0.4, 0.333, −0.333) | 8 | 0.178 | 0.84 | 2.46 | 0.59 | 1.84 | 0.27 | 0.80 |
| C1 | (−0.4, −0.333, 0.333) | 8 | 0.178 | 0.84 | 2.46 | 0.59 | 1.84 | 0.27 | 0.80 |
| C1 | (0.4, 0, −0.333) | 39 | 0.063 | 0.65 | 2.63 | 0.42 | 1.98 | 0.37 | 0.50 |
| C1 | (−0.4, 0, 0.333) | 39 | 0.063 | 0.65 | 2.63 | 0.42 | 1.98 | 0.37 | 0.50 |
| C1 | (0.2, 0, −0.333) | 79 | 0.017 | 1.22 | 1.25 | 1.16 | 0.81 | 0.44 | 0.62 |
| C1 | (−0.2, 0, 0.333) | 79 | 0.017 | 1.22 | 1.25 | 1.16 | 0.81 | 0.44 | 0.62 |
| C1 | (0.2, 0, 0.333) | 147 | 0.002 | 1.17 | 1.47 | 0.82 | 0.79 | 0.50 | 0.87 |
| C1 | (−0.2, 0, −0.333) | 147 | 0.002 | 1.17 | 1.47 | 0.82 | 0.79 | 0.50 | 0.87 |
| C1 | (0.4, 0, 0) | 150 | 0.002 | 1.49 | 2.20 | 0.22 | 1.68 | 0.88 | 1.93 |
| C1 | (−0.4, 0, 0) | 150 | 0.002 | 1.49 | 2.20 | 0.22 | 1.68 | 0.88 | 1.93 |
| C1 | (0.4, −0.333, 0) | 153 | 0.001 | 1.55 | 1.83 | 0.51 | 1.47 | 0.30 | 2.30 |
| C1 | (−0.4, 0.333, 0) | 153 | 0.001 | 1.55 | 1.83 | 0.51 | 1.47 | 0.30 | 2.30 |
| C1 | (0.2, −0.333, −0.333) | 155 | 0.001 | 1.21 | 1.17 | 1.15 | 1.18 | 0.47 | 0.79 |
| C1 | (−0.2, 0.333, 0.333) | 155 | 0.001 | 1.21 | 1.17 | 1.15 | 1.18 | 0.47 | 0.79 |

The mean over all the levels is:

```
    0.72     0.80     0.18
    0.80     2.42     1.67
    0.18     1.67     0.60
```

#### The undoped crystal, and its dopants

A band holds carriers as N = 2(m kT/2πħ²)^(3/2) levels at its edge would, with m the density-of-states mass above. Heat then excites nᵢ = √(N_c N_v) exp(−E_g/2kT) of each kind. The gap is 2.075 + 1.233 = 3.308 eV, with the correction from the dielectric-dependent hybrid of r²SCAN, and is kept at its value for atoms at rest. Hybrids differ in how much exact exchange they mix in, and so in the gap. In the calculation of this polymorph's optics, HSE06 widens it by 2.614 − 2.028 = 0.586 eV. That would multiply nᵢ at 300 K by exp((1.233 − 0.586) eV/2kT), which is about 2.7×10⁵, and shows how uncertain nᵢ is.

| T (K) | N_c (per cm³) | N_v (per cm³) | E_g/2kT | nᵢ (per cm³) | Fermi level above the valence top (eV) |
| --- | --- | --- | --- | --- | --- |
| 300 | 9.49×10¹⁹ | 2.98×10¹⁹ | 63.98 | 8.73×10⁻⁹ | 1.639 |
| 600 | 2.37×10²⁰ | 8.88×10¹⁹ | 31.99 | 1.86×10⁶ | 1.629 |
| 900 | 3.89×10²⁰ | 1.64×10²⁰ | 21.33 | 1.38×10¹¹ | 1.620 |

A singly charged acceptor that kept the band's shape would hold one of its holes as a hydrogen atom does. With the mean static permittivity of 11.86, it is bound by 13.606 eV × 1.13/11.86² = 109 meV, at a radius of 0.529 Å × 11.86/1.13 = 5.6 Å.

A singly charged donor that kept the band's shape would hold one of its electrons as a hydrogen atom does. With the mean static permittivity of 11.86, it is bound by 13.606 eV × 0.799/11.86² = 77.3 meV, at a radius of 0.529 Å × 11.86/0.799 = 7.9 Å. The band is far from round, and a carrier that can't spread along one axis is bound more tightly, so this is rough.

Doping fills the band, which moves the absorption edge up once the Fermi level is inside it, and the free carriers reflect light below their plasma energy ħ√((σ/τ)/(ε_vac ε∞)), where ε_vac is the vacuum's permittivity. Carriers with a mass over 3 are left out. With a mean ε∞ of 4.26, at 300 K:

| Carriers | Per cm³ | Fermi level into the band (eV) | Mean σ/τ (10¹⁶ S/(m s)) | Plasma energy (eV) |
| --- | --- | --- | --- | --- |
| holes | 10¹⁸ | −0.087 | 2.50 | 0.0170 |
| holes | 10¹⁹ | −0.025 | 24.8 | 0.0534 |
| holes | 10²⁰ | +0.057 | 227 | 0.162 |
| holes | 10²¹ | +0.320 | 1400 | 0.401 |
| electrons | 10¹⁸ | −0.118 | 3.53 | 0.0201 |
| electrons | 10¹⁹ | −0.057 | 35.3 | 0.0637 |
| electrons | 10²⁰ | +0.011 | 351 | 0.201 |
| electrons | 10²¹ | +0.183 | 3210 | 0.608 |

#### The Hall effect

With one kind of carrier alone, a Hall measurement gives n/r in place of the carriers' density n. With one time between collisions, the factor r is 1 for a single parabolic band, and departs from it where bands are warped or where light and heavy carriers conduct together. The sums were taken on a mesh of 105×63×45. For each carrier, S is the sum of v²(−∂f/∂E) along an axis, in 1/mₑ, and A is that of the slopes times the band's curvature in the plane of two axes, in 1/mₑ². For a field along axis 3, r₃ = A₁₂/(S₁S₂), and likewise for the others. None is given where the carriers would have to move along an axis with a mass over 3, since they would hop. A time that changes with energy would raise r. The fit and these sums took 6 s on 16 CPUs (AMD EPYC).

For holes, axes 1, 2 and 3 lie along [−1 1 0], (0.95, 0.31, −0.07) and [−1 0 2].

| T (K) | Per cm³ | S₁ | S₂ | S₃ | A₂₃ | A₁₃ | A₁₂ | r₁ | r₂ | r₃ |
| --- | --- | --- | --- | --- | --- | --- | --- | --- | --- | --- |
| 300 | 10¹⁷ | 1.286 | 0.9874 | 0.3899 | 0.3857 | 0.5229 | 1.268 | 1.00 | 1.04 | 1.00 |
| 300 | 10¹⁹ | 1.277 | 0.9848 | 0.3745 | 0.3693 | 0.5001 | 1.256 | 1.00 | 1.05 | 1.00 |
| 300 | 10²⁰ | 1.205 | 0.9639 | 0.2523 | 0.2408 | 0.3269 | 1.157 | 0.99 | 1.08 | 1.00 |
| 600 | 10¹⁷ | 1.139 | 0.9414 | 0.2202 | 0.2073 | 0.2818 | 1.075 | 1.00 | 1.13 | 1.00 |
| 600 | 10¹⁹ | 1.134 | 0.9397 | 0.2139 | 0.2007 | 0.2729 | 1.068 | 1.00 | 1.13 | 1.00 |
| 600 | 10²⁰ | 1.087 | 0.9245 | 0.1655 | 0.1499 | 0.2046 | 1.006 | 0.99 | 1.14 | 1.00 |
| 900 | 10¹⁷ | 0.9925 | 0.8916 | 0.1489 | 0.1302 | 0.1767 | 0.9038 | 0.99 | 1.20 | 1.02 |
| 900 | 10¹⁹ | 0.9880 | 0.8901 | 0.1461 | 0.1272 | 0.1726 | 0.8983 | 0.99 | 1.20 | 1.02 |
| 900 | 10²⁰ | 0.9466 | 0.8762 | 0.1236 | 0.1031 | 0.1398 | 0.8493 | 0.96 | 1.20 | 1.03 |

For electrons, axes 1, 2 and 3 lie along (−0.95, 0.08, 0.30), [0 0 1] and (−0.01, −0.97, 0.22).

| T (K) | Per cm³ | S₁ | S₂ | S₃ | A₂₃ | A₁₃ | A₁₂ | r₃ |
| --- | --- | --- | --- | --- | --- | --- | --- | --- |
| 300 | 10¹⁷ | 1.870 | 1.799 | 0.08715 | 0.1012 | 0.1064 | 3.335 | 0.99 |
| 300 | 10¹⁹ | 1.868 | 1.799 | 0.08662 | 0.1000 | 0.1050 | 3.331 | 0.99 |
| 300 | 10²⁰ | 1.853 | 1.797 | 0.08273 | 0.09124 | 0.09398 | 3.299 | 0.99 |
| 600 | 10¹⁷ | 1.787 | 1.733 | 0.07995 | 0.07031 | 0.07390 | 3.092 | 1.00 |
| 600 | 10¹⁹ | 1.786 | 1.732 | 0.07983 | 0.06979 | 0.07335 | 3.088 | 1.00 |
| 600 | 10²⁰ | 1.773 | 1.720 | 0.07889 | 0.06518 | 0.06862 | 3.049 | 1.00 |
| 900 | 10¹⁷ | 1.662 | 1.569 | 0.07716 | 0.04361 | 0.05049 | 2.687 | 1.03 |
| 900 | 10¹⁹ | 1.660 | 1.567 | 0.07711 | 0.04316 | 0.05008 | 2.681 | 1.03 |
| 900 | 10²⁰ | 1.642 | 1.545 | 0.07666 | 0.03908 | 0.04643 | 2.625 | 1.03 |

### Ordering F2-6

#### The bands

The cell, in Å, is the one relaxed in r²SCAN+rVV10, with 33 atoms. Tensors below are in its Cartesian frame, directions in square brackets are the nearest short multiples of its vectors, within 8°, and k-points are fractions of its reciprocal vectors.

```
    5.0571     0.0206     0.0017
    2.3790     8.1023     0.0308
    2.4233     2.2887    12.8906
```

The density was found in r²SCAN without spin–orbit coupling, in VASP, with plane waves to 500 eV on a 5×4×2 mesh. rVV10, which serves the forces, is left out.

VASP printed these iterations, with the energy, its change and the residuals:

```
       N       E                     dE             d eps       ncg     rms          rms(c)
DAV:   1    -0.594540284503E+03   -0.59454E+03   -0.63316E+00 11608   0.290E+01    0.212E+00
DAV:   2    -0.594614050757E+03   -0.73766E-01   -0.94494E-01 14160   0.797E+00    0.124E+00
DAV:   3    -0.594627155475E+03   -0.13105E-01   -0.15558E-01 14056   0.546E+00    0.520E-01
DAV:   4    -0.594632672254E+03   -0.55168E-02   -0.35245E-02 14056   0.159E+00    0.316E-01
DAV:   5    -0.594632822526E+03   -0.15027E-03   -0.62642E-03 13336   0.885E-01    0.174E-01
DAV:   6    -0.594632512731E+03    0.30980E-03   -0.35435E-03 12192   0.632E-01    0.480E-02
DAV:   7    -0.594632506632E+03    0.60991E-05   -0.60747E-04 10000   0.343E-01    0.206E-02
DAV:   8    -0.594632418779E+03    0.87853E-04   -0.12863E-04  6208   0.134E-01    0.103E-02
DAV:   9    -0.594632426699E+03   -0.79200E-05   -0.33912E-05  5671   0.117E-01    0.586E-03
DAV:  10    -0.594632404565E+03    0.22134E-04   -0.23598E-05  5456   0.101E-01    0.217E-03
DAV:  11    -0.594632400318E+03    0.42467E-05   -0.21450E-05  5215   0.810E-02
   1 F= -.59463240E+03 E0= -.59463240E+03  d E =-.194884E-49
```

Transport needs the bands' slopes within a few kT of each edge, which a uniform mesh smooths over where a valley is narrow. So the levels were found on an 8×6×4 mesh, and its spacing was then halved, up to three times, wherever a band bends sharply near an edge. That gave 363 distinct k-points, 100 of them on the uniform mesh. 5 valence and 4 conduction bands come within 1.2 eV of the edges, and BoltzTraP2 fitted each by a Fourier series that reaches 95 Å in real space. The density, the levels and the fit took 12299 s on 16 CPUs (AMD EPYC).

These are the levels in eV that VASP returned at the 160 k-points that come nearest to either edge, with the nearest first. V1 is the highest valence level and C1 the lowest conduction level.

| k | V3 | V2 | V1 | C1 | C2 | C3 |
| --- | --- | --- | --- | --- | --- | --- |
| (0, 0.5, 0) | 1.6128 | 1.7138 | 2.4347 | 5.4357 | 5.6247 | 5.9283 |
| (0.375, −0.333, −0.375) | 1.4198 | 1.5174 | 1.6672 | 4.5114 | 5.4379 | 5.6835 |
| (0.312, 0.333, −0.375) | 1.4172 | 1.5633 | 1.8062 | 4.5123 | 5.4380 | 5.5306 |
| (0.312, 0.417, −0.375) | 1.4128 | 1.6021 | 1.8106 | 4.5126 | 5.4717 | 5.5837 |
| (0.375, −0.417, −0.375) | 1.4178 | 1.5212 | 1.6465 | 4.5140 | 5.4215 | 5.6736 |
| (0.375, −0.25, −0.375) | 1.4170 | 1.4997 | 1.6988 | 4.5141 | 5.4287 | 5.6440 |
| (0, 0.5, 0.125) | 1.5212 | 1.8017 | 2.4237 | 5.4429 | 5.6326 | 5.8989 |
| (0.312, 0.25, −0.375) | 1.4198 | 1.5378 | 1.8028 | 4.5158 | 5.4179 | 5.4906 |
| (0.312, 0.5, −0.375) | 1.4056 | 1.6382 | 1.8143 | 4.5164 | 5.5085 | 5.6345 |
| (0.312, 0.417, 0.5) | 1.4469 | 1.5968 | 1.8081 | 4.5166 | 5.4371 | 5.5300 |
| (0.312, 0.5, 0.5) | 1.4392 | 1.6167 | 1.8236 | 4.5181 | 5.4843 | 5.5558 |
| (0.375, −0.167, −0.375) | 1.4085 | 1.4810 | 1.7276 | 4.5211 | 5.4023 | 5.5721 |
| (0.375, 0.5, −0.375) | 1.4111 | 1.5026 | 1.6477 | 4.5215 | 5.3827 | 5.6345 |
| (0.312, 0.167, −0.375) | 1.4134 | 1.5310 | 1.8075 | 4.5221 | 5.4159 | 5.4707 |
| (0.312, −0.417, −0.375) | 1.3939 | 1.6586 | 1.8216 | 4.5228 | 5.5342 | 5.6640 |
| (0.312, 0.333, 0.5) | 1.4503 | 1.5597 | 1.8040 | 4.5229 | 5.3908 | 5.4886 |
| (0.312, −0.417, 0.5) | 1.4264 | 1.6127 | 1.8500 | 4.5273 | 5.5171 | 5.5584 |
| (0, 0.417, 0) | 1.6055 | 1.7040 | 2.4096 | 5.4343 | 5.6190 | 5.9187 |
| (0.312, 0.083, −0.375) | 1.3916 | 1.5339 | 1.8233 | 4.5297 | 5.4316 | 5.4737 |
| (0.312, −0.333, −0.375) | 1.3782 | 1.6569 | 1.8355 | 4.5301 | 5.5407 | 5.6732 |
| (0.375, −0.083, −0.375) | 1.3929 | 1.4699 | 1.7459 | 4.5304 | 5.3676 | 5.5055 |
| (0.375, 0.417, −0.375) | 1.3996 | 1.4774 | 1.6617 | 4.5316 | 5.3372 | 5.5794 |
| (0.062, 0.5, 0) | 1.5860 | 1.7298 | 2.4069 | 5.3367 | 5.6069 | 5.8342 |
| (0.375, −0.167, −0.25) | 1.3856 | 1.5531 | 1.6744 | 4.5323 | 5.4799 | 5.5445 |
| (0.375, −0.083, −0.25) | 1.3748 | 1.5434 | 1.6914 | 4.5323 | 5.4565 | 5.4859 |
| (0, 0.417, −0.125) | 1.5082 | 1.7831 | 2.4063 | 5.4465 | 5.6294 | 5.9223 |
| (0.375, −0.417, 0.5) | 1.4256 | 1.4836 | 1.6794 | 4.5332 | 5.3677 | 5.5653 |
| (0.312, 0.25, 0.5) | 1.4485 | 1.5265 | 1.8089 | 4.5356 | 5.3555 | 5.4481 |
| (0.312, −0.25, −0.375) | 1.3602 | 1.6376 | 1.8506 | 4.5362 | 5.5324 | 5.6568 |
| (0.375, −0.25, −0.25) | 1.3925 | 1.5564 | 1.6560 | 4.5362 | 5.4864 | 5.6155 |
| (0.312, 0, −0.375) | 1.3541 | 1.5498 | 1.8428 | 4.5364 | 5.4593 | 5.5003 |
| (0.375, 0, −0.25) | 1.3604 | 1.5321 | 1.6995 | 4.5366 | 5.4253 | 5.4425 |
| (0.062, 0.5, 0.125) | 1.5708 | 1.7489 | 2.4016 | 5.3068 | 5.6478 | 5.8678 |
| (0.375, 0.5, 0.5) | 1.4226 | 1.4892 | 1.6586 | 4.5378 | 5.3417 | 5.5383 |
| (0.375, −0.333, 0.5) | 1.4225 | 1.4653 | 1.7153 | 4.5381 | 5.3664 | 5.5608 |
| (0.062, −0.417, 0.125) | 1.5527 | 1.7344 | 2.4010 | 5.3406 | 5.6549 | 5.8851 |
| (0.312, 0.167, −0.25) | 1.3970 | 1.5465 | 1.7916 | 4.5390 | 5.3989 | 5.4976 |
| (0.062, −0.417, 0) | 1.5734 | 1.7247 | 2.3997 | 5.3694 | 5.6058 | 5.8504 |
| (0.375, 0, −0.375) | 1.3731 | 1.4686 | 1.7499 | 4.5396 | 5.3316 | 5.4602 |
| (0.312, −0.167, −0.375) | 1.3436 | 1.6088 | 1.8590 | 4.5399 | 5.5146 | 5.6086 |
| (0.312, 0.083, −0.25) | 1.3710 | 1.5680 | 1.7980 | 4.5401 | 5.4372 | 5.5066 |
| (0.312, −0.083, −0.375) | 1.3357 | 1.5774 | 1.8565 | 4.5401 | 5.4893 | 5.5490 |
| (0.375, 0.333, −0.375) | 1.3856 | 1.4657 | 1.6791 | 4.5413 | 5.3005 | 5.5226 |
| (0.312, 0.25, −0.25) | 1.3962 | 1.5412 | 1.7974 | 4.5420 | 5.3757 | 5.5129 |
| (0.312, −0.333, 0.5) | 1.4087 | 1.5909 | 1.8787 | 4.5423 | 5.5147 | 5.5504 |
| (0.375, −0.333, −0.25) | 1.3953 | 1.5434 | 1.6492 | 4.5428 | 5.4715 | 5.6811 |
| (0.375, 0.083, −0.25) | 1.3465 | 1.5193 | 1.6978 | 4.5445 | 5.3871 | 5.4238 |
| (0.312, 0, −0.25) | 1.3286 | 1.6007 | 1.8103 | 4.5450 | 5.4827 | 5.5401 |
| (0, 0.5, 0.25) | 1.3981 | 1.9149 | 2.3935 | 5.4632 | 5.6526 | 5.8550 |
| (0, 0.417, 0.125) | 1.5213 | 1.7985 | 2.3929 | 5.4365 | 5.6227 | 5.8727 |
| (0.375, 0.083, −0.375) | 1.3647 | 1.4723 | 1.7399 | 4.5464 | 5.3009 | 5.4409 |
| (0.375, 0.25, −0.375) | 1.3807 | 1.4693 | 1.6986 | 4.5477 | 5.2815 | 5.4761 |
| (0.062, 0.5, −0.125) | 1.4691 | 1.8370 | 2.3912 | 5.3787 | 5.5500 | 5.8417 |
| (0.312, 0.333, −0.25) | 1.3817 | 1.5546 | 1.8115 | 4.5484 | 5.3714 | 5.5489 |
| (0.375, 0.167, −0.375) | 1.3746 | 1.4740 | 1.7204 | 4.5493 | 5.2824 | 5.4473 |
| (0.375, 0.417, 0.5) | 1.4140 | 1.4768 | 1.6627 | 4.5502 | 5.2990 | 5.4911 |
| (0.375, −0.417, −0.25) | 1.3935 | 1.5152 | 1.6552 | 4.5509 | 5.4339 | 5.6898 |
| (0.375, −0.25, 0.5) | 1.4148 | 1.4445 | 1.7522 | 4.5515 | 5.3407 | 5.5218 |
| (0.312, 0.167, 0.5) | 1.4333 | 1.5140 | 1.8250 | 4.5519 | 5.3382 | 5.4199 |
| (0.312, −0.083, −0.25) | 1.3239 | 1.6344 | 1.8209 | 4.5526 | 5.5209 | 5.5962 |
| (0.375, 0.167, −0.25) | 1.3544 | 1.5024 | 1.6903 | 4.5541 | 5.3509 | 5.4311 |
| (0, 0.417, −0.25) | 1.3811 | 1.8892 | 2.3832 | 5.4703 | 5.6470 | 5.8831 |
| (0.312, 0.417, −0.25) | 1.3702 | 1.5840 | 1.8252 | 4.5566 | 5.3866 | 5.5970 |
| (0.062, −0.417, 0.25) | 1.4294 | 1.8413 | 2.3810 | 5.3241 | 5.6906 | 5.9205 |
| (0.375, 0.5, −0.25) | 1.3867 | 1.4843 | 1.6650 | 4.5591 | 5.3861 | 5.6411 |
| (0.312, −0.25, 0.5) | 1.3880 | 1.5609 | 1.9005 | 4.5595 | 5.4866 | 5.5256 |
| (0.312, −0.167, −0.25) | 1.3277 | 1.6611 | 1.8266 | 4.5611 | 5.5353 | 5.6693 |
| (0.062, −0.417, −0.125) | 1.4649 | 1.8365 | 2.3774 | 5.4025 | 5.5526 | 5.8549 |
| (0.375, 0.25, −0.25) | 1.3610 | 1.4807 | 1.6832 | 4.5625 | 5.3287 | 5.4602 |
| (0.062, 0.5, 0.25) | 1.4545 | 1.8627 | 2.3766 | 5.2943 | 5.6764 | 5.8838 |
| (0.312, 0.5, −0.25) | 1.3618 | 1.6188 | 1.8331 | 4.5647 | 5.4180 | 5.6458 |
| (0.375, 0.417, −0.25) | 1.3741 | 1.4633 | 1.6730 | 4.5651 | 5.3468 | 5.5730 |
| (0.375, 0.333, 0.5) | 1.4009 | 1.4623 | 1.6847 | 4.5665 | 5.2552 | 5.4368 |
| (0.375, 0.333, −0.25) | 1.3610 | 1.4628 | 1.6783 | 4.5666 | 5.3266 | 5.5088 |
| (0.312, 0.083, 0.5) | 1.4064 | 1.5064 | 1.8523 | 4.5680 | 5.3428 | 5.4090 |
| (0.312, −0.25, −0.25) | 1.3340 | 1.6744 | 1.8292 | 4.5683 | 5.5240 | 5.7365 |
| (0.312, 0.417, 0.375) | 1.4700 | 1.5637 | 1.8202 | 4.5694 | 5.2928 | 5.5381 |
| (0.375, −0.167, 0.5) | 1.4042 | 1.4278 | 1.7812 | 4.5698 | 5.3021 | 5.4628 |
| (0.312, −0.417, −0.25) | 1.3524 | 1.6499 | 1.8345 | 4.5705 | 5.4575 | 5.6894 |
| (0.312, 0.5, 0.375) | 1.4625 | 1.5627 | 1.8503 | 4.5708 | 5.3354 | 5.5548 |
| (0.312, −0.333, −0.25) | 1.3425 | 1.6702 | 1.8320 | 4.5719 | 5.4954 | 5.7277 |
| (0.312, −0.167, 0.5) | 1.3685 | 1.5308 | 1.9093 | 4.5741 | 5.4517 | 5.4808 |
| (0.438, −0.25, −0.375) | 1.3659 | 1.4668 | 1.5797 | 4.5773 | 5.2490 | 5.5595 |
| (0.25, 0.25, −0.375) | 1.4248 | 1.6263 | 1.9146 | 4.5782 | 5.4827 | 5.5503 |
| (0, 0.417, 0.25) | 1.4065 | 1.9132 | 2.3608 | 5.4529 | 5.6423 | 5.8273 |
| (0.25, 0.333, 0.5) | 1.4648 | 1.6779 | 1.9355 | 4.5787 | 5.4264 | 5.6327 |
| (0.312, 0, 0.5) | 1.3742 | 1.5007 | 1.8817 | 4.5792 | 5.3690 | 5.4158 |
| (0.312, 0.333, 0.375) | 1.4735 | 1.5411 | 1.8066 | 4.5802 | 5.2461 | 5.4989 |
| (0.062, 0.5, −0.25) | 1.3557 | 1.9393 | 2.3580 | 5.4024 | 5.5246 | 5.8766 |
| (0.438, −0.167, −0.375) | 1.3607 | 1.4724 | 1.6161 | 4.5814 | 5.2348 | 5.4879 |
| (0.312, −0.083, 0.5) | 1.3587 | 1.5084 | 1.9027 | 4.5815 | 5.4106 | 5.4391 |
| (0.25, 0.25, 0.5) | 1.4633 | 1.6186 | 1.9126 | 4.5825 | 5.3988 | 5.5996 |
| (0.25, 0.167, −0.375) | 1.4199 | 1.5901 | 1.8946 | 4.5826 | 5.4838 | 5.5443 |
| (0.375, 0.25, 0.5) | 1.3936 | 1.4577 | 1.7153 | 4.5827 | 5.2224 | 5.3884 |
| (0.438, −0.167, −0.25) | 1.4170 | 1.4574 | 1.5610 | 4.5832 | 5.3338 | 5.4050 |
| (0.25, 0.333, −0.375) | 1.4201 | 1.6818 | 1.9422 | 4.5835 | 5.4963 | 5.5787 |
| (0.438, −0.333, −0.375) | 1.3785 | 1.4544 | 1.5437 | 4.5836 | 5.2411 | 5.6338 |
| (0, 0.5, 0.375) | 1.2940 | 2.0063 | 2.3544 | 5.4896 | 5.6738 | 5.8238 |
| (0.312, −0.417, 0.375) | 1.4506 | 1.5424 | 1.8872 | 4.5849 | 5.3612 | 5.5424 |
| (0.25, 0.417, 0.5) | 1.4558 | 1.7264 | 1.9620 | 4.5856 | 5.4689 | 5.6542 |
| (0.438, −0.083, −0.25) | 1.4115 | 1.4594 | 1.5888 | 4.5864 | 5.3046 | 5.3710 |
| (0.375, −0.083, 0.5) | 1.3858 | 1.4264 | 1.7964 | 4.5874 | 5.2622 | 5.4054 |
| (0.375, 0, −0.125) | 1.3524 | 1.5658 | 1.6859 | 4.5886 | 5.3248 | 5.4463 |
| (0.438, −0.25, −0.25) | 1.4197 | 1.4507 | 1.5326 | 4.5898 | 5.3515 | 5.4442 |
| (0.375, −0.083, −0.125) | 1.3585 | 1.5679 | 1.6873 | 4.5910 | 5.3495 | 5.4791 |
| (0, 0.417, −0.375) | 1.2816 | 1.9780 | 2.3471 | 5.4949 | 5.6650 | 5.8341 |
| (0.062, −0.417, 0.375) | 1.3140 | 1.9409 | 2.3450 | 5.3230 | 5.7170 | 5.8821 |
| (0.438, −0.083, −0.375) | 1.3641 | 1.4675 | 1.6453 | 4.5945 | 5.2047 | 5.4342 |
| (0.375, 0.083, −0.125) | 1.3427 | 1.5501 | 1.6828 | 4.5949 | 5.3134 | 5.4019 |
| (0.25, 0.083, −0.375) | 1.4052 | 1.5817 | 1.8971 | 4.5950 | 5.5028 | 5.5606 |
| (0.375, 0.167, 0.5) | 1.3874 | 1.4558 | 1.7489 | 4.5953 | 5.2068 | 5.3563 |
| (0.25, 0.167, 0.5) | 1.4478 | 1.5767 | 1.9013 | 4.5962 | 5.3913 | 5.5731 |
| (0.25, 0.417, −0.375) | 1.4088 | 1.7363 | 1.9657 | 4.5971 | 5.5193 | 5.6201 |
| (0.312, 0.083, −0.125) | 1.3522 | 1.5818 | 1.7967 | 4.5977 | 5.3141 | 5.5127 |
| (0.062, −0.417, −0.25) | 1.3545 | 1.9412 | 2.3405 | 5.4059 | 5.5477 | 5.8819 |
| (0.375, 0, 0.5) | 1.3714 | 1.4361 | 1.7952 | 4.5988 | 5.2296 | 5.3643 |
| (0.438, −0.417, −0.375) | 1.3880 | 1.4421 | 1.5183 | 4.5992 | 5.2115 | 5.6811 |
| (0.438, 0, −0.25) | 1.4043 | 1.4574 | 1.6070 | 4.5993 | 5.2873 | 5.3313 |
| (0.062, 0.5, 0.375) | 1.3461 | 1.9638 | 2.3397 | 5.3009 | 5.7023 | 5.8396 |
| (0.312, 0.167, −0.125) | 1.3855 | 1.5541 | 1.7881 | 4.6007 | 5.2627 | 5.5125 |
| (0.375, −0.167, −0.125) | 1.3614 | 1.5565 | 1.6882 | 4.6007 | 5.3807 | 5.4906 |
| (0.312, 0.25, 0.375) | 1.4714 | 1.5092 | 1.8122 | 4.6008 | 5.2067 | 5.4534 |
| (0.25, 0.5, 0.5) | 1.4354 | 1.7501 | 1.9901 | 4.6011 | 5.5187 | 5.6529 |
| (0.375, 0.083, 0.5) | 1.3754 | 1.4482 | 1.7779 | 4.6014 | 5.2098 | 5.3473 |
| (0, 0.333, 0) | 1.5839 | 1.6755 | 2.3372 | 5.4306 | 5.6057 | 5.9048 |
| (0.312, 0, −0.125) | 1.3360 | 1.6108 | 1.8160 | 4.6033 | 5.3667 | 5.5359 |
| (0.438, −0.333, −0.25) | 1.4063 | 1.4504 | 1.5135 | 4.6050 | 5.3340 | 5.4965 |
| (0, 0.5, 0.5) | 1.2490 | 2.0451 | 2.3332 | 5.5033 | 5.6828 | 5.8119 |
| (0.375, 0.5, 0.375) | 1.4174 | 1.4555 | 1.6862 | 4.6072 | 5.2927 | 5.3932 |
| (0.375, −0.417, 0.375) | 1.4038 | 1.4499 | 1.7169 | 4.6076 | 5.3066 | 5.4072 |
| (0.375, 0.167, −0.125) | 1.3416 | 1.5220 | 1.6795 | 4.6085 | 5.3011 | 5.3772 |
| (0, 0.333, −0.25) | 1.3606 | 1.8378 | 2.3301 | 5.4746 | 5.6220 | 5.8570 |
| (0.312, −0.333, 0.375) | 1.4341 | 1.5127 | 1.9203 | 4.6091 | 5.3599 | 5.5094 |
| (0.25, 0.167, −0.25) | 1.4035 | 1.5947 | 1.8861 | 4.6093 | 5.4162 | 5.5471 |
| (0.312, 0.25, −0.125) | 1.3897 | 1.5386 | 1.7959 | 4.6116 | 5.2219 | 5.5357 |
| (0.25, 0, −0.375) | 1.3655 | 1.6067 | 1.9213 | 4.6117 | 5.5387 | 5.5927 |
| (0.125, 0.5, 0) | 1.5338 | 1.7427 | 2.3270 | 5.1746 | 5.3703 | 5.8139 |
| (0.438, 0, −0.375) | 1.3726 | 1.4535 | 1.6616 | 4.6134 | 5.1672 | 5.4058 |
| (0.25, 0.25, −0.25) | 1.3990 | 1.6222 | 1.9140 | 4.6135 | 5.3845 | 5.5520 |
| (0.375, −0.25, −0.125) | 1.3632 | 1.5339 | 1.6900 | 4.6146 | 5.3853 | 5.5123 |
| (0.25, 0.5, −0.375) | 1.3892 | 1.7760 | 1.9817 | 4.6153 | 5.5451 | 5.6581 |
| (0.25, 0.083, −0.25) | 1.3863 | 1.5985 | 1.8827 | 4.6156 | 5.4630 | 5.5644 |
| (0.25, 0.333, 0.375) | 1.5069 | 1.6492 | 1.9354 | 4.6157 | 5.2950 | 5.6722 |
| (0.25, 0.083, 0.5) | 1.4217 | 1.5614 | 1.9136 | 4.6166 | 5.4059 | 5.5613 |
| (0.25, 0.417, 0.375) | 1.4999 | 1.6807 | 1.9743 | 4.6176 | 5.3432 | 5.6847 |
| (0.375, 0.417, 0.375) | 1.4146 | 1.4599 | 1.6760 | 4.6194 | 5.2556 | 5.3568 |
| (0.438, 0.083, −0.25) | 1.3923 | 1.4541 | 1.6115 | 4.6196 | 5.2716 | 5.3052 |
| (0.438, 0.5, −0.375) | 1.3877 | 1.4228 | 1.5226 | 4.6203 | 5.1701 | 5.6623 |
| (0.438, −0.333, 0.5) | 1.3363 | 1.4678 | 1.5756 | 4.6203 | 5.1520 | 5.6036 |
| (0.25, −0.417, 0.5) | 1.4047 | 1.7475 | 2.0159 | 4.6210 | 5.5643 | 5.6389 |
| (0.375, −0.333, 0.375) | 1.3802 | 1.4467 | 1.7552 | 4.6217 | 5.2916 | 5.3937 |
| (0.438, −0.25, 0.5) | 1.3236 | 1.4782 | 1.6189 | 4.6248 | 5.1432 | 5.5411 |
| (0.375, 0.25, −0.125) | 1.3488 | 1.4864 | 1.6792 | 4.6254 | 5.2729 | 5.3976 |
| (0.438, −0.417, −0.25) | 1.3847 | 1.4452 | 1.5135 | 4.6260 | 5.2923 | 5.5334 |
| (0.312, 0.167, 0.375) | 1.4497 | 1.4999 | 1.8353 | 4.6270 | 5.1831 | 5.4152 |
| (0.25, 0.25, 0.375) | 1.5029 | 1.5962 | 1.9090 | 4.6273 | 5.2602 | 5.6419 |
| (0.312, 0.333, −0.125) | 1.3680 | 1.5402 | 1.8167 | 4.6276 | 5.1978 | 5.5777 |
| (0.25, 0.333, −0.25) | 1.3839 | 1.6674 | 1.9508 | 4.6281 | 5.3708 | 5.5750 |
| (0.25, −0.083, −0.375) | 1.3028 | 1.6570 | 1.9522 | 4.6281 | 5.5806 | 5.6324 |
| (0.438, −0.417, 0.5) | 1.3582 | 1.4515 | 1.5397 | 4.6282 | 5.1371 | 5.6326 |

BoltzTraP2 returned 2.4345 eV for the valence band's top and 4.5047 eV for the conduction band's bottom. Their difference is a gap of 2.070 eV, against 2.153 eV in the run that relaxed the cell, which had rVV10 and other settings. A semilocal gap is too narrow, and a hybrid functional widens it by mixing in exact exchange. In separate runs in our DFT code, the dielectric-dependent hybrid of r²SCAN made this state's gap 1.242 eV wider than r²SCAN did, so for transport the two sides were moved that much further apart. That matters only for carriers that heat excites across it, and leaves the masses as they are.

A series can swing between its points, so 40 further k-points beside the edges were calculated and kept out of the fit:

| k | V1 calculated | V1 fitted | C1 calculated | C1 fitted |
| --- | --- | --- | --- | --- |
| (0.004, 0.322, −0.011) | 2.3226 | 2.3226 | 5.4260 | 5.4287 |
| (−0.02, 0.325, 0.028) | 2.3319 | 2.3319 | 5.4440 | 5.4382 |
| (−0.012, 0.365, −0.071) | 2.3780 | 2.3782 | 5.4449 | 5.4410 |
| (−0.051, 0.392, 0.057) | 2.3854 | 2.3855 | 5.4120 | 5.4138 |
| (0.004, 0.322, −0.261) | 2.3156 | 2.3155 | 5.4765 | 5.4756 |
| (−0.02, 0.325, −0.222) | 2.3352 | 2.3355 | 5.4588 | 5.4563 |
| (−0.012, 0.365, −0.321) | 2.3438 | 2.3432 | 5.4773 | 5.4759 |
| (−0.051, 0.392, −0.193) | 2.3882 | 2.3883 | 5.3742 | 5.3737 |
| (0.004, 0.488, −0.011) | 2.4339 | 2.4339 | 5.4350 | 5.4352 |
| (−0.02, 0.491, 0.028) | 2.4310 | 2.4311 | 5.4268 | 5.4275 |
| (−0.012, −0.468, −0.071) | 2.4243 | 2.4242 | 5.4250 | 5.4251 |
| (−0.051, −0.441, 0.057) | 2.3928 | 2.3929 | 5.3612 | 5.3701 |
| (0.004, 0.488, 0.239) | 2.3950 | 2.3950 | 5.4560 | 5.4553 |
| (−0.02, 0.491, 0.278) | 2.3780 | 2.3779 | 5.4745 | 5.4778 |
| (−0.012, −0.468, 0.179) | 2.4092 | 2.4092 | 5.4528 | 5.4566 |
| (−0.051, −0.441, 0.307) | 2.3422 | 2.3422 | 5.4181 | 5.4231 |
| (0.004, 0.488, 0.489) | 2.3329 | 2.3329 | 5.5016 | 5.5018 |
| (−0.02, 0.491, −0.472) | 2.3339 | 2.3343 | 5.4764 | 5.4804 |
| (−0.012, −0.468, 0.429) | 2.3381 | 2.3386 | 5.4980 | 5.4992 |
| (−0.051, −0.441, −0.443) | 2.3087 | 2.3104 | 5.3430 | 5.3617 |
| (0.379, −0.012, −0.261) | 1.6967 | 1.6963 | 4.5355 | 4.5352 |
| (0.355, −0.009, −0.222) | 1.7277 | 1.7288 | 4.5387 | 4.5400 |
| (0.363, 0.032, −0.321) | 1.7445 | 1.7444 | 4.5279 | 4.5281 |
| (0.324, 0.059, −0.193) | 1.7776 | 1.7779 | 4.5553 | 4.5549 |
| (0.379, 0.488, 0.489) | 1.6508 | 1.6507 | 4.5474 | 4.5466 |
| (0.355, 0.491, −0.472) | 1.7028 | 1.7037 | 4.5142 | 4.5159 |
| (0.363, −0.468, 0.429) | 1.7136 | 1.7145 | 4.5568 | 4.5566 |
| (0.324, −0.441, −0.443) | 1.7958 | 1.7963 | 4.5089 | 4.5100 |
| (0.379, −0.345, 0.489) | 1.7045 | 1.7040 | 4.5444 | 4.5438 |
| (0.355, −0.342, −0.472) | 1.7517 | 1.7532 | 4.5183 | 4.5199 |
| (0.363, −0.302, 0.429) | 1.7855 | 1.7864 | 4.5780 | 4.5783 |
| (0.324, −0.274, −0.443) | 1.8448 | 1.8456 | 4.5292 | 4.5296 |
| (0.379, −0.345, −0.261) | 1.6374 | 1.6373 | 4.5402 | 4.5401 |
| (0.355, −0.342, −0.222) | 1.7138 | 1.7152 | 4.5579 | 4.5593 |
| (0.363, −0.302, −0.321) | 1.6913 | 1.6919 | 4.5147 | 4.5157 |
| (0.324, −0.274, −0.193) | 1.8123 | 1.8137 | 4.5900 | 4.5965 |
| (0.379, −0.178, −0.261) | 1.6663 | 1.6653 | 4.5301 | 4.5299 |
| (0.355, −0.175, −0.222) | 1.7175 | 1.7210 | 4.5444 | 4.5462 |
| (0.363, −0.135, −0.321) | 1.7356 | 1.7352 | 4.5182 | 4.5182 |
| (0.324, −0.108, −0.193) | 1.7984 | 1.8000 | 4.5686 | 4.5709 |

Over all the bands, weighted by how near each level is to its edge, the root mean square miss is 1.2 meV. The series overshoots the calculated edges by 7 meV at most.

#### Valleys and band edges

A valley is a minimum of a band's distance from the gap. Minima with a barrier of under 15 meV between them count as one valley, which is placed at a point of symmetry if it holds one, and its depth is that of its lowest point. These lie within 0.3 eV of their edge. Copies are those that symmetry makes, less any that are joined in that way, and more copies or bands hold more carriers at the same energy.

| Carriers | k | Depth (eV) | Copies | Bands |
| --- | --- | --- | --- | --- |
| holes | (0, 0.5, 0) | 0.000 | 1 | 1 |
| electrons | (0.333, 0.5, −0.417) | 0.000 | 2 | 1 |

The highest valence band is 0.95 eV wide among the calculated points, and the lowest conduction band 0.99 eV.

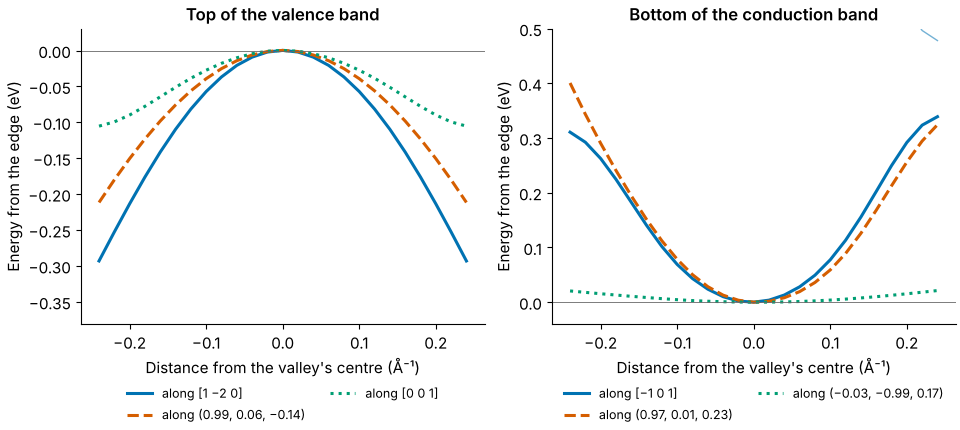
The interpolated bands of ordering F2-6 of Sn4B6Pb5O18 (F2) near each edge, in r²SCAN, along the three principal axes of that side's conductivity. Thick lines are the band at the edge, and thin ones any of the next three that come into view. The two panels have their own scales.

The band at the holes' edge, in eV from that edge, through k = (0, 0.5, 0):

| Distance (Å⁻¹) | Along [1 −2 0] | Along (0.99, 0.06, −0.14) | Along [0 0 1] |
| --- | --- | --- | --- |
| −0.24 | −0.2931 | −0.2116 | −0.1053 |
| −0.22 | −0.2527 | −0.1801 | −0.0994 |
| −0.20 | −0.2135 | −0.1505 | −0.0898 |
| −0.18 | −0.1762 | −0.1232 | −0.0777 |
| −0.16 | −0.1414 | −0.0982 | −0.0645 |
| −0.14 | −0.1097 | −0.0758 | −0.0512 |
| −0.12 | −0.0815 | −0.0561 | −0.0386 |
| −0.10 | −0.0571 | −0.0392 | −0.0274 |
| −0.08 | −0.0368 | −0.0252 | −0.0178 |
| −0.06 | −0.0207 | −0.0142 | −0.0101 |
| −0.04 | −0.0092 | −0.0062 | −0.0044 |
| −0.02 | −0.0021 | −0.0014 | −0.0009 |
| 0.00 | 0.0002 | 0.0002 | 0.0002 |
| 0.02 | −0.0021 | −0.0014 | −0.0009 |
| 0.04 | −0.0092 | −0.0062 | −0.0044 |
| 0.06 | −0.0207 | −0.0142 | −0.0101 |
| 0.08 | −0.0368 | −0.0252 | −0.0178 |
| 0.10 | −0.0571 | −0.0392 | −0.0274 |
| 0.12 | −0.0815 | −0.0561 | −0.0386 |
| 0.14 | −0.1097 | −0.0758 | −0.0512 |
| 0.16 | −0.1414 | −0.0982 | −0.0645 |
| 0.18 | −0.1762 | −0.1232 | −0.0777 |
| 0.20 | −0.2135 | −0.1505 | −0.0898 |
| 0.22 | −0.2527 | −0.1801 | −0.0994 |
| 0.24 | −0.2931 | −0.2116 | −0.1053 |

Its rise is its mean move away from the gap at ±0.04 Å⁻¹, and a parabola has m/mₑ = 3.81 eV Å² × k² over that rise. These masses are the fitted series' at this one point, and the next section's average over all the warm carriers.

| Along | Rise (meV) | Mass (mₑ) |
| --- | --- | --- |
| [1 −2 0] | 9.40 | 0.65 |
| (0.99, 0.06, −0.14) | 6.40 | 0.95 |
| [0 0 1] | 4.60 | 1.3 |

The band at the electrons' edge, in eV from that edge, through k = (0.333, 0.5, −0.417):

| Distance (Å⁻¹) | Along [−1 0 1] | Along (0.97, 0.01, 0.23) | Along (−0.03, −0.99, 0.17) |
| --- | --- | --- | --- |
| −0.24 | 0.3108 | 0.4007 | 0.0206 |
| −0.22 | 0.2924 | 0.3435 | 0.0180 |
| −0.20 | 0.2626 | 0.2904 | 0.0155 |
| −0.18 | 0.2246 | 0.2408 | 0.0131 |
| −0.16 | 0.1826 | 0.1943 | 0.0108 |
| −0.14 | 0.1404 | 0.1512 | 0.0086 |
| −0.12 | 0.1017 | 0.1122 | 0.0065 |
| −0.10 | 0.0690 | 0.0784 | 0.0046 |
| −0.08 | 0.0432 | 0.0503 | 0.0030 |
| −0.06 | 0.0238 | 0.0284 | 0.0018 |
| −0.04 | 0.0101 | 0.0129 | 0.0009 |
| −0.02 | 0.0021 | 0.0036 | 0.0003 |
| 0.00 | 0.0001 | 0.0001 | 0.0001 |
| 0.02 | 0.0038 | 0.0017 | 0.0001 |
| 0.04 | 0.0132 | 0.0082 | 0.0005 |
| 0.06 | 0.0282 | 0.0194 | 0.0013 |
| 0.08 | 0.0494 | 0.0361 | 0.0025 |
| 0.10 | 0.0776 | 0.0591 | 0.0039 |
| 0.12 | 0.1133 | 0.0891 | 0.0057 |
| 0.14 | 0.1557 | 0.1260 | 0.0078 |
| 0.16 | 0.2024 | 0.1681 | 0.0101 |
| 0.18 | 0.2497 | 0.2128 | 0.0127 |
| 0.20 | 0.2920 | 0.2562 | 0.0154 |
| 0.22 | 0.3236 | 0.2946 | 0.0183 |
| 0.24 | 0.3391 | 0.3244 | 0.0213 |

Its rises and masses are found in the same way. A rise that is smaller than the fit's miss gives only a rough mass.

| Along | Rise (meV) | Mass (mₑ) |
| --- | --- | --- |
| [−1 0 1] | 11.55 | 0.53 |
| (0.97, 0.01, 0.23) | 10.45 | 0.58 |
| (−0.03, −0.99, 0.17) | 0.60 | 10 |

#### Effective masses

The mass that counts for conduction averages over every valley and band that the carriers occupy. With one time τ between collisions, σ = ne²τ/m, so the calculated σ/τ and n give the tensor 1/m without any knowledge of τ.

For holes at 300 K, BoltzTraP2 returned these densities and conductivities, with σ/τ in 10¹⁶ S/(m s):

| Fermi level into the band (eV) | Holes per cm³ | xx | xy | xz | yy | yz | zz |
| --- | --- | --- | --- | --- | --- | --- | --- |
| −0.200 | 1.11×10¹⁶ | 0.0304 | −0.0011 | −0.0016 | 0.0425 | −0.0023 | 0.0182 |
| −0.180 | 2.40×10¹⁶ | 0.0658 | −0.0024 | −0.0035 | 0.0921 | −0.0050 | 0.0395 |
| −0.160 | 5.20×10¹⁶ | 0.1426 | −0.0052 | −0.0075 | 0.1996 | −0.0109 | 0.0856 |
| −0.140 | 1.13×10¹⁷ | 0.3089 | −0.0113 | −0.0163 | 0.4322 | −0.0235 | 0.1855 |
| −0.120 | 2.44×10¹⁷ | 0.6683 | −0.0244 | −0.0352 | 0.9352 | −0.0509 | 0.4012 |
| −0.100 | 5.26×10¹⁷ | 1.4430 | −0.0526 | −0.0759 | 2.0192 | −0.1099 | 0.8656 |
| −0.080 | 1.13×10¹⁸ | 3.1022 | −0.1131 | −0.1629 | 4.3399 | −0.2360 | 1.8582 |
| −0.060 | 2.41×10¹⁸ | 6.6084 | −0.2409 | −0.3454 | 9.2405 | −0.5014 | 3.9461 |
| −0.040 | 5.05×10¹⁸ | 13.8225 | −0.5033 | −0.7157 | 19.3084 | −1.0434 | 8.2007 |
| −0.020 | 1.02×10¹⁹ | 27.9539 | −1.0157 | −1.4204 | 38.9712 | −2.0882 | 16.3718 |
| 0.000 | 1.97×10¹⁹ | 53.5358 | −1.9374 | −2.6248 | 74.3659 | −3.9195 | 30.5989 |
| +0.020 | 3.52×10¹⁹ | 95.2603 | −3.4237 | −4.3868 | 131.5410 | −6.7291 | 52.1828 |
| +0.040 | 5.82×10¹⁹ | 156.2330 | −5.5602 | −6.5048 | 213.8790 | −10.4183 | 79.9615 |
| +0.060 | 8.93×10¹⁹ | 237.3120 | −8.3545 | −8.5060 | 321.2440 | −14.5460 | 109.8630 |

Between those rows, the 1.0×10¹⁷ holes per cm³ of a net doping of 10¹⁷ have this σ/τ, in the same unit:

```
    0.2743    -0.0100    -0.0145
   -0.0100     0.3838    -0.0209
   -0.0145    -0.0209     0.1647
```

Dividing by ne²/mₑ = 0.2818, also in that unit, gives 1/m in 1/mₑ:

```
    0.973    -0.036    -0.051
   -0.036     1.362    -0.074
   -0.051    -0.074     0.584
```

Its principal masses are 0.73 along [−1 2 0], 1.0 along (0.99, 0.06, −0.14) and 1.8 along [0 0 1]. The conductivity mass of grains side by side is their harmonic mean, 1.03 mₑ. The Fermi level lies 0.143 eV from the edge, inside the gap, where one parabolic band of free electrons would hold 9.90×10¹⁶ per cm³. The density-of-states mass is therefore (1.00×10¹⁷/9.90×10¹⁶)^(2/3) = 1.01 mₑ.

With four different tenths of the k-points left out of the fit, though never the two at the edges, the conductivity mass is 1.028, 1.026, 1.025 and 1.027. Its largest change, 0.0027 mₑ, is taken as the error from the sampling.

For electrons at 300 K, BoltzTraP2 returned these densities and conductivities, with σ/τ in 10¹⁶ S/(m s):

| Fermi level into the band (eV) | Electrons per cm³ | xx | xy | xz | yy | yz | zz |
| --- | --- | --- | --- | --- | --- | --- | --- |
| −0.230 | 1.46×10¹⁶ | 0.0736 | −0.0023 | −0.0006 | 0.0054 | 0.0124 | 0.0754 |
| −0.210 | 3.15×10¹⁶ | 0.1596 | −0.0051 | −0.0013 | 0.0118 | 0.0269 | 0.1635 |
| −0.190 | 6.84×10¹⁶ | 0.3460 | −0.0110 | −0.0028 | 0.0256 | 0.0584 | 0.3544 |
| −0.170 | 1.48×10¹⁷ | 0.7497 | −0.0238 | −0.0060 | 0.0554 | 0.1265 | 0.7680 |
| −0.150 | 3.21×10¹⁷ | 1.6240 | −0.0515 | −0.0131 | 0.1200 | 0.2741 | 1.6638 |
| −0.130 | 6.95×10¹⁷ | 3.5156 | −0.1114 | −0.0283 | 0.2597 | 0.5933 | 3.6016 |
| −0.110 | 1.50×10¹⁸ | 7.5987 | −0.2400 | −0.0613 | 0.5611 | 1.2823 | 7.7839 |
| −0.090 | 3.23×10¹⁸ | 16.3694 | −0.5139 | −0.1324 | 1.2080 | 2.7626 | 16.7663 |
| −0.070 | 6.92×10¹⁸ | 35.0176 | −1.0847 | −0.2850 | 2.5808 | 5.9101 | 35.8570 |
| −0.050 | 1.46×10¹⁹ | 73.8413 | −2.2249 | −0.6089 | 5.4276 | 12.4646 | 75.5697 |
| −0.030 | 2.99×10¹⁹ | 151.4240 | −4.3196 | −1.2820 | 11.0738 | 25.5685 | 154.8030 |
| −0.010 | 5.83×10¹⁹ | 295.6470 | −7.6317 | −2.6270 | 21.4343 | 49.9483 | 301.6820 |

Between those rows, the 1.0×10¹⁷ electrons per cm³ of a net doping of 10¹⁷ have this σ/τ, in the same unit:

```
    0.5060    -0.0161    -0.0041
   -0.0161     0.0374     0.0854
   -0.0041     0.0854     0.5184
```

Dividing by ne²/mₑ = 0.2818, also in that unit, gives 1/m in 1/mₑ:

```
    1.796    -0.057    -0.014
   -0.057     0.133     0.303
   -0.014     0.303     1.840
```

Its principal masses are 0.53 along [−1 0 1], 0.56 along (0.97, 0.01, 0.23) and 13 along (0.03, 0.99, −0.17). The conductivity mass of grains side by side is their harmonic mean, 0.796 mₑ. The Fermi level lies 0.180 eV from the edge, inside the gap, where one parabolic band of free electrons would hold 2.36×10¹⁶ per cm³. The density-of-states mass is therefore (1.00×10¹⁷/2.36×10¹⁶)^(2/3) = 2.62 mₑ.

With four different tenths of the k-points left out of the fit, though never the two at the edges, the conductivity mass is 0.7962, 0.7983, 0.7929 and 0.7956. Its largest change, 0.0033 mₑ, is taken as the error from the sampling. BoltzTraP2's four fits and sums, for both carriers, took 7 s on 4 CPUs (AMD EPYC).

Hotter carriers reach further from the edge, where a band is no longer a parabola and other valleys begin:

| Carriers | T (K) | Lightest | Middle | Heaviest | Conductivity mass | Density-of-states mass |
| --- | --- | --- | --- | --- | --- | --- |
| holes | 300 | 0.729 | 1.02 | 1.75 | 1.03 | 1.01 |
| holes | 600 | 0.824 | 1.10 | 2.79 | 1.21 | 1.06 |
| holes | 900 | 0.943 | 1.17 | 4.05 | 1.39 | 1.08 |
| electrons | 300 | 0.527 | 0.558 | 12.7 | 0.796 | 2.62 |
| electrons | 600 | 0.547 | 0.570 | 13.7 | 0.820 | 2.31 |
| electrons | 900 | 0.601 | 0.609 | 14.4 | 0.889 | 2.11 |

#### The undoped crystal

A band holds carriers as N = 2(m kT/2πħ²)^(3/2) levels at its edge would, with m the density-of-states mass above. Heat then excites nᵢ = √(N_c N_v) exp(−E_g/2kT) of each kind. The gap is 2.070 + 1.242 = 3.312 eV, with the correction from the dielectric-dependent hybrid of r²SCAN, and is kept at its value for atoms at rest. Hybrids differ in how much exact exchange they mix in, and so in the gap. In the calculation of this polymorph's optics, HSE06 widens it by 2.614 − 2.028 = 0.586 eV. That would multiply nᵢ at 300 K by exp((1.242 − 0.586) eV/2kT), which is about 3.2×10⁵, and shows how uncertain nᵢ is.

| T (K) | N_c (per cm³) | N_v (per cm³) | E_g/2kT | nᵢ (per cm³) | Fermi level above the valence top (eV) |
| --- | --- | --- | --- | --- | --- |
| 300 | 1.06×10²⁰ | 2.54×10¹⁹ | 64.06 | 7.84×10⁻⁹ | 1.638 |
| 600 | 2.50×10²⁰ | 7.74×10¹⁹ | 32.03 | 1.71×10⁶ | 1.626 |
| 900 | 4.01×10²⁰ | 1.47×10²⁰ | 21.35 | 1.29×10¹¹ | 1.617 |

#### The Hall effect

With one kind of carrier alone, a Hall measurement gives n/r in place of the carriers' density n. With one time between collisions, the factor r is 1 for a single parabolic band, and departs from it where bands are warped or where light and heavy carriers conduct together. The sums were taken on a mesh of 105×63×45. For each carrier, S is the sum of v²(−∂f/∂E) along an axis, in 1/mₑ, and A is that of the slopes times the band's curvature in the plane of two axes, in 1/mₑ². For a field along axis 3, r₃ = A₁₂/(S₁S₂), and likewise for the others. None is given where the carriers would have to move along an axis with a mass over 3, since they would hop. A time that changes with energy would raise r. The fit and these sums took 4 s on 16 CPUs (Intel Xeon).

For holes, axes 1, 2 and 3 lie along [1 −2 0], (0.99, 0.06, −0.14) and [0 0 1].

| T (K) | Per cm³ | S₁ | S₂ | S₃ | A₂₃ | A₁₃ | A₁₂ | r₁ | r₂ | r₃ |
| --- | --- | --- | --- | --- | --- | --- | --- | --- | --- | --- |
| 300 | 10¹⁷ | 1.372 | 0.9781 | 0.5699 | 0.5586 | 0.8038 | 1.343 | 1.00 | 1.03 | 1.00 |
| 300 | 10¹⁹ | 1.361 | 0.9735 | 0.5547 | 0.5408 | 0.7782 | 1.325 | 1.00 | 1.03 | 1.00 |
| 300 | 10²⁰ | 1.273 | 0.9362 | 0.4169 | 0.3856 | 0.5636 | 1.190 | 0.99 | 1.06 | 1.00 |
| 600 | 10¹⁷ | 1.212 | 0.9096 | 0.3628 | 0.3294 | 0.4892 | 1.108 | 1.00 | 1.11 | 1.00 |
| 600 | 10¹⁹ | 1.205 | 0.9067 | 0.3542 | 0.3199 | 0.4762 | 1.098 | 1.00 | 1.12 | 1.00 |
| 600 | 10²⁰ | 1.149 | 0.8824 | 0.2843 | 0.2434 | 0.3721 | 1.016 | 0.99 | 1.14 | 1.00 |
| 900 | 10¹⁷ | 1.057 | 0.8476 | 0.2560 | 0.2108 | 0.3239 | 0.9145 | 0.99 | 1.20 | 1.02 |
| 900 | 10¹⁹ | 1.052 | 0.8455 | 0.2517 | 0.2060 | 0.3173 | 0.9078 | 0.99 | 1.21 | 1.02 |
| 900 | 10²⁰ | 1.006 | 0.8269 | 0.2169 | 0.1676 | 0.2641 | 0.8493 | 0.96 | 1.22 | 1.02 |

For electrons, axes 1, 2 and 3 lie along [−1 0 1], (0.97, 0.01, 0.23) and (−0.03, −0.99, 0.17).

| T (K) | Per cm³ | S₁ | S₂ | S₃ | A₂₃ | A₁₃ | A₁₂ | r₃ |
| --- | --- | --- | --- | --- | --- | --- | --- | --- |
| 300 | 10¹⁷ | 1.897 | 1.792 | 0.07878 | 0.08797 | 0.08781 | 3.369 | 0.99 |
| 300 | 10¹⁹ | 1.897 | 1.792 | 0.07843 | 0.08732 | 0.08692 | 3.369 | 0.99 |
| 300 | 10²⁰ | 1.894 | 1.798 | 0.07584 | 0.08227 | 0.08015 | 3.373 | 0.99 |
| 600 | 10¹⁷ | 1.829 | 1.756 | 0.07361 | 0.07111 | 0.05770 | 3.203 | 1.00 |
| 600 | 10¹⁹ | 1.828 | 1.755 | 0.07352 | 0.07082 | 0.05719 | 3.200 | 1.00 |
| 600 | 10²⁰ | 1.816 | 1.749 | 0.07282 | 0.06830 | 0.05251 | 3.171 | 1.00 |
| 900 | 10¹⁷ | 1.659 | 1.646 | 0.07064 | 0.05763 | 0.02795 | 2.805 | 1.03 |
| 900 | 10¹⁹ | 1.656 | 1.644 | 0.07059 | 0.05740 | 0.02746 | 2.800 | 1.03 |
| 900 | 10²⁰ | 1.633 | 1.629 | 0.07014 | 0.05528 | 0.02286 | 2.744 | 1.03 |

### The polymorph's means

Each ordering counts by the share that it stands for at 300 K, among those that have the value.

| Ordering | Share | Holes' mass | Electrons' mass |
| --- | --- | --- | --- |
| F2-1 | 0.292 | 1.13 | 0.799 |
| F2-6 | 0.444 | 1.03 | 0.796 |
| Mean | 0.736 | 1.07 | 0.797 |

#### Limits

A mass's error bar is its largest change when a tenth of the k-points is left out of the fit. That covers the sampling alone, and not the functional or the model. Along (0.01, 0.97, −0.22) the electrons' mass is over 3, so their motion that way would be by hopping, and band transport's values along it aren't to be believed. The cell of F2-6 in which the permittivities were calculated couldn't be matched to this one, so they aren't used, and this cell may not be a minimum in that calculation's method. Spin–orbit coupling is left out of F2-1 and F2-6, though heavy elements make up much of a band edge in the run that relaxed the cell, so that side's mass is uncertain. No Boltzmann mobility of F2-1 is given. It would need the elastic constants of this cell from DFT. Whether the crystal can be doped is a question for its defects.

## The gap against temperature of Sn4B6Pb5O18 in polymorph F2

Structure: F2-6 (P1), 33 atoms, which stands for 44% of the polymorph's weight at 300 K; these results are for that ordering alone

Atoms move even at 0 K, and that moves the band edges. The shift is found here by freezing the motion. In a supercell every phonon is given its root mean square amplitude at a temperature, with a random sign, and DFT gives the levels of that one arrangement. Each pattern of signs is calculated forward and reversed, which cancels every term that is odd in the displacements, and several patterns show how much is left of the cross terms between modes. The same signs serve at every temperature. Freezing the atoms is sound between levels that lie far more than a phonon's energy apart, and is rough for closer ones.

The levels are from VASP with r²SCAN+rVV10 at a cutoff of 500 eV. The density is summed at the one wave vector (¼, ¼, ¼) of the supercell, which can split degenerate levels a little, and the wave vectors of the band edges are added with no weight. The weighted point alone sets the Fermi level, so the occupations that VASP prints at the others mean nothing, and the edges are found by counting bands. Only differences from the same supercell at rest are used. A single edge's shift is measured from the cell's mean electrostatic potential, and only the gap's is free of that reference.

### The supercells and their phonons

A displaced supercell samples only the phonons whose waves fit it, so it should be wide in every direction. Among the multiples of the cell of its size, the roundest was taken, and a smaller one to show how much the size matters.

| Supercell | Atoms | Rows, in the cell's vectors | Lengths (Å) | Volume (Å³) |
| --- | --- | --- | --- | --- |
| Main | 132 | 2 −1 0; 2 1 0; −1 −1 1 | 11.17, 14.91, 14.98 | 2109 |
| Small | 66 | 1 −1 0; −2 0 0; 0 0 −1 | 8.51, 10.11, 13.31 | 1054 |

The phonons come from PET-MAD, a potential learned from r²SCAN, which is the one meant here unless another is named, by displacements of 0.02 Å at DFT's lattice. Relaxed in it, the atoms moved by up to 0.52 Å, to another structure, so its curvatures were taken at DFT's own positions, where its forces reach 0.11 eV/Å. All of that took 176 s of wall time on 16 virtual x86-64 CPUs (Intel(R) Xeon(R) Processor), loading included. The main supercell has 393 modes besides the translations, all real. Their frequencies in THz are:

```
0.37 0.52 0.65 0.65 0.91 0.92 0.94 0.94 0.95 0.99 1.00 1.00 1.08 1.08 1.09 1.15
1.19 1.19 1.25 1.25 1.27 1.37 1.39 1.42 1.42 1.45 1.53 1.53 1.55 1.55 1.55 1.56
1.58 1.62 1.66 1.66 1.67 1.67 1.73 1.73 1.74 1.74 1.79 1.82 1.85 1.85 1.87 1.87
1.88 1.88 1.92 1.93 1.93 1.95 1.98 2.00 2.04 2.04 2.08 2.11 2.17 2.17 2.22 2.22
2.28 2.32 2.32 2.34 2.35 2.35 2.37 2.37 2.43 2.45 2.45 2.45 2.47 2.51 2.54 2.55
2.55 2.55 2.58 2.61 2.61 2.61 2.64 2.68 2.68 2.69 2.70 2.72 2.75 2.75 2.81 2.82
2.83 2.83 2.84 2.90 2.90 2.91 2.96 3.02 3.07 3.07 3.19 3.19 3.24 3.25 3.27 3.27
3.28 3.33 3.33 3.37 3.43 3.43 3.43 3.46 3.55 3.55 3.62 3.62 3.63 3.74 3.74 3.78
3.85 3.85 3.92 3.94 3.96 3.98 3.98 4.08 4.16 4.30 4.32 4.32 4.33 4.36 4.49 4.49
4.51 4.66 4.69 4.69 4.73 4.73 4.83 4.93 5.03 5.03 5.15 5.15 5.15 5.20 5.27 5.30
5.30 5.33 5.57 5.59 5.59 5.82 5.85 5.85 5.90 5.90 5.93 6.08 6.12 6.13 6.13 6.22
6.35 7.90 7.96 8.05 8.05 8.13 8.29 8.30 8.30 8.37 8.50 8.50 8.50 8.64 8.64 8.72
8.72 8.73 8.74 8.82 8.93 8.93 8.95 9.02 9.05 9.10 9.18 9.35 9.35 9.37 9.38 9.38
9.52 9.53 9.60 9.64 9.64 9.71 9.88 9.88 9.99 10.10 10.10 10.10 10.12 10.19 10.24 10.24
10.28 10.45 10.47 10.47 10.50 10.52 10.62 10.68 10.68 10.70 10.86 10.86 10.94 11.13 11.19 11.23
11.23 11.26 11.35 11.50 11.69 11.69 11.78 11.78 12.16 16.51 16.58 16.58 16.61 16.68 16.68 16.68
16.71 16.94 16.98 17.01 17.01 17.09 17.22 17.22 17.23 17.36 17.49 17.49 17.56 17.73 17.73 17.75
17.75 17.91 18.07 18.07 18.09 18.13 18.18 18.18 18.18 18.22 18.26 18.26 18.26 18.32 18.42 18.42
18.54 18.54 18.55 18.55 18.57 18.77 18.82 18.82 18.82 20.54 20.59 20.64 20.64 20.71 20.74 20.77
20.77 20.82 20.84 20.86 20.86 20.86 20.91 20.95 20.95 21.09 21.16 21.16 21.16 21.38 21.45 21.45
21.60 27.28 27.29 27.29 27.31 27.49 27.52 27.52 27.54 27.75 27.76 27.76 27.77 27.89 27.91 27.91
27.93 28.17 28.19 28.20 28.20 28.21 28.22 28.22 28.27 34.69 34.83 34.94 34.94 35.02 35.04 35.05
35.05 35.23 35.39 35.39 35.40 35.49 35.59 35.69 35.69 35.74 35.76 35.89 35.90 35.97 35.97 36.05
36.05 36.06 36.21 36.41 36.41 36.46 36.48 36.48 36.56 36.95 36.96 36.99 36.99 37.13 37.37 37.37
37.59 37.70 37.70 37.85 38.03 38.25 38.25 38.42 38.60
```

A mode of angular frequency ω has the mean square amplitude σ² = (ħ/2ω) coth(ħω/2kT), in coordinates weighted by the square root of the mass. Summed over the modes, that gives each element's root mean square displacement along one axis, in pm:

| T (K) | B | O | Sn | Pb |
| --- | --- | --- | --- | --- |
| 0 | 5.8 | 7.2 | 4.2 | 3.7 |
| 75 | 7.2 | 9.6 | 6.3 | 6.0 |
| 150 | 8.9 | 12.5 | 8.6 | 8.3 |
| 300 | 11.7 | 17.1 | 12.0 | 11.7 |
| 600 | 16.2 | 24.0 | 16.9 | 16.4 |

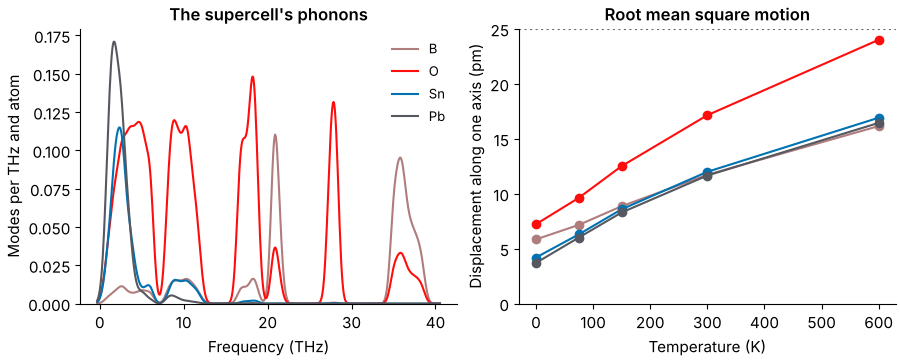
The phonons from which the supercell of 132 atoms is displaced, divided among the elements by their shares of each mode's kinetic energy (left), and each element's harmonic motion (right). Temperatures at which any element passes the dotted line aren't used.

Harmonic motion is taken as a guide only up to 25 pm, and the supercells are displaced as at 0, 300 and 600 K.

### The main supercell, of 132 atoms

At rest its 1048 electrons fill 524 bands. VASP's settings, its cycles and its levels round the gap were:

```
ENCUT = 500
EDIFF = 3.96e-05
NBANDS = 643
ISMEAR = 0
SIGMA = 0.02
METAGGA = R2SCAN
LUSE_VDW = True
BPARAM = 11.95
CPARAM = 0.0093
ISYM = -1
```

```
       N       E                     dE             d eps       ncg     rms          rms(c)
DAV:   1    -0.234535421152E+04   -0.23454E+04   -0.22191E+01  5655   0.259E+01    0.392E+00
DAV:   2    -0.234583209261E+04   -0.47788E+00   -0.58058E+00  7710   0.942E+00    0.265E+00
DAV:   3    -0.234586034681E+04   -0.28254E-01   -0.83505E-01  7680   0.609E+00    0.135E+00
DAV:   4    -0.234591301493E+04   -0.52668E-01   -0.31263E-01  7740   0.199E+00    0.783E-01
DAV:   5    -0.234591111755E+04    0.18974E-02   -0.42636E-02  7740   0.135E+00    0.479E-01
DAV:   6    -0.234590918658E+04    0.19310E-02   -0.35876E-02  7470   0.747E-01    0.188E-01
DAV:   7    -0.234590950906E+04   -0.32248E-03   -0.68191E-03  7245   0.567E-01    0.704E-02
DAV:   8    -0.234590918502E+04    0.32404E-03   -0.12460E-03  5760   0.178E-01    0.243E-02
DAV:   9    -0.234590902472E+04    0.16029E-03   -0.29725E-04  4830   0.110E-01    0.146E-02
DAV:  10    -0.234590893826E+04    0.86464E-04   -0.31419E-05  3045   0.766E-02    0.675E-03
DAV:  11    -0.234590887309E+04    0.65164E-04   -0.32605E-05  3075   0.447E-02    0.546E-03
DAV:  12    -0.234590888033E+04   -0.72351E-05   -0.24336E-05  3015   0.546E-02
   1 F= -.23459089E+04 E0= -.23459089E+04  d E =-.617358E-64
```

```
 k-point     2 :      -0.3333    0.3333   -0.3333
  band No.  band energies     occupation
    519       1.5786      2.00000
    520       1.6581      2.00000
    521       1.7251      2.00000
    522       1.8709      2.00000
    523       1.9469      2.00000
    524       2.3267      2.00000
    525       4.5262      0.00000
    526       4.5870      0.00000
    527       4.6701      0.00000
    528       4.8698      0.00000
    529       5.3440      0.00000
    530       5.3655      0.00000
 k-point     3 :      -0.1333   -0.4667   -0.4333
  band No.  band energies     occupation
    519       1.6348      2.00000
    520       1.6484      2.00000
    521       1.6765      2.00000
    522       1.7164      2.00000
    523       1.9912      2.00000
    524       2.2248      2.00000
    525       4.4492      0.00000
    526       4.4774      0.00000
    527       4.8168      0.00000
    528       5.1161      0.00000
    529       5.2101      0.00000
    530       5.2986      0.00000
```

In the supercell's zone the valence edge lies at (−0.333, 0.333, −0.333), and the conduction edge at (−0.133, −0.467, −0.433). The gap at rest is 4.4492 − 2.3267 = 2.1225 eV, the energy is −2345.9089 eV, and the root mean square force 0.009 eV/Å.

Vibrations mix levels that are closer than a phonon's energy, which here reaches 160 meV. So each edge is followed as the mean of a group of levels, cut off at the widest spacing that starts within 100 meV of the edge and ends beyond 35 meV. That is one level for the valence edge, at 2.3267 eV, and the mean of 2 levels within 0.028 eV for the conduction edge, at 4.4633 eV. Their separation at rest is 2.1366 eV, and its change is taken as the gap's shift.

#### Main supercell at 0 K

Pattern 1, forward: 12 cycles, energy −2340.5503 eV, root mean square force 1.048 eV/Å.

```
 k-point     2 :      -0.3333    0.3333   -0.3333
  band No.  band energies     occupation
    519       1.6143      2.00000
    520       1.6924      2.00000
    521       1.7426      2.00000
    522       1.8826      2.00000
    523       1.9541      2.00000
    524       2.3199      2.00000
    525       4.5154      0.00000
    526       4.5851      0.00000
    527       4.6323      0.00000
    528       4.8913      0.00000
    529       5.2684      0.00000
    530       5.3148      0.00000
 k-point     3 :      -0.1333   -0.4667   -0.4333
  band No.  band energies     occupation
    519       1.6517      2.00000
    520       1.6860      2.00000
    521       1.7354      2.00000
    522       1.7657      2.00000
    523       1.9915      2.00000
    524       2.2269      2.00000
    525       4.4371      0.00000
    526       4.4776      0.00000
    527       4.7890      0.00000
    528       5.0915      0.00000
    529       5.1870      0.00000
    530       5.2350      0.00000
```

Pattern 1, reversed: 12 cycles, energy −2340.4770 eV, root mean square force 1.069 eV/Å.

```
 k-point     2 :      -0.3333    0.3333   -0.3333
  band No.  band energies     occupation
    519       1.6177      2.00000
    520       1.7760      2.00000
    521       1.7910      2.00000
    522       1.9362      2.00000
    523       2.0296      2.00000
    524       2.3927      2.00000
    525       4.4744      0.00000
    526       4.5301      0.00000
    527       4.6442      0.00000
    528       4.7881      0.00000
    529       5.2380      0.00000
    530       5.2883      0.00000
 k-point     3 :      -0.1333   -0.4667   -0.4333
  band No.  band energies     occupation
    519       1.6698      2.00000
    520       1.6961      2.00000
    521       1.7638      2.00000
    522       1.7939      2.00000
    523       2.0769      2.00000
    524       2.2931      2.00000
    525       4.3884      0.00000
    526       4.4438      0.00000
    527       4.7605      0.00000
    528       5.0345      0.00000
    529       5.1459      0.00000
    530       5.2606      0.00000
```

Pattern 2, forward: 12 cycles, energy −2340.4951 eV, root mean square force 1.095 eV/Å.

```
 k-point     2 :      -0.3333    0.3333   -0.3333
  band No.  band energies     occupation
    519       1.6065      2.00000
    520       1.7270      2.00000
    521       1.7734      2.00000
    522       1.9708      2.00000
    523       2.0463      2.00000
    524       2.4261      2.00000
    525       4.4906      0.00000
    526       4.5695      0.00000
    527       4.6110      0.00000
    528       4.8616      0.00000
    529       5.2572      0.00000
    530       5.2975      0.00000
 k-point     3 :      -0.1333   -0.4667   -0.4333
  band No.  band energies     occupation
    519       1.6592      2.00000
    520       1.7001      2.00000
    521       1.7909      2.00000
    522       1.8140      2.00000
    523       2.1120      2.00000
    524       2.3336      2.00000
    525       4.4208      0.00000
    526       4.4479      0.00000
    527       4.7765      0.00000
    528       5.0230      0.00000
    529       5.2127      0.00000
    530       5.2398      0.00000
```

Pattern 2, reversed: 12 cycles, energy −2340.5465 eV, root mean square force 1.016 eV/Å.

```
 k-point     2 :      -0.3333    0.3333   -0.3333
  band No.  band energies     occupation
    519       1.6821      2.00000
    520       1.7641      2.00000
    521       1.8411      2.00000
    522       1.8832      2.00000
    523       1.9263      2.00000
    524       2.3325      2.00000
    525       4.4538      0.00000
    526       4.5085      0.00000
    527       4.6459      0.00000
    528       4.7560      0.00000
    529       5.2267      0.00000
    530       5.2717      0.00000
 k-point     3 :      -0.1333   -0.4667   -0.4333
  band No.  band energies     occupation
    519       1.6967      2.00000
    520       1.7098      2.00000
    521       1.7737      2.00000
    522       1.8502      2.00000
    523       1.9604      2.00000
    524       2.2320      2.00000
    525       4.3763      0.00000
    526       4.4345      0.00000
    527       4.7157      0.00000
    528       5.0040      0.00000
    529       5.1106      0.00000
    530       5.2747      0.00000
```

Pattern 3, forward: 12 cycles, energy −2340.5603 eV, root mean square force 1.044 eV/Å.

```
 k-point     2 :      -0.3333    0.3333   -0.3333
  band No.  band energies     occupation
    519       1.6534      2.00000
    520       1.7515      2.00000
    521       1.8287      2.00000
    522       1.8637      2.00000
    523       1.9399      2.00000
    524       2.3451      2.00000
    525       4.4173      0.00000
    526       4.5032      0.00000
    527       4.5485      0.00000
    528       4.7873      0.00000
    529       5.1868      0.00000
    530       5.2652      0.00000
 k-point     3 :      -0.1333   -0.4667   -0.4333
  band No.  band energies     occupation
    519       1.6667      2.00000
    520       1.6958      2.00000
    521       1.7583      2.00000
    522       1.8160      2.00000
    523       1.9839      2.00000
    524       2.2498      2.00000
    525       4.3378      0.00000
    526       4.3882      0.00000
    527       4.7331      0.00000
    528       5.0189      0.00000
    529       5.0651      0.00000
    530       5.1898      0.00000
```

Pattern 3, reversed: 12 cycles, energy −2340.5104 eV, root mean square force 1.060 eV/Å.

```
 k-point     2 :      -0.3333    0.3333   -0.3333
  band No.  band energies     occupation
    519       1.6479      2.00000
    520       1.6868      2.00000
    521       1.8419      2.00000
    522       1.9482      2.00000
    523       2.0223      2.00000
    524       2.3598      2.00000
    525       4.5526      0.00000
    526       4.6268      0.00000
    527       4.7439      0.00000
    528       4.8964      0.00000
    529       5.3364      0.00000
    530       5.3895      0.00000
 k-point     3 :      -0.1333   -0.4667   -0.4333
  band No.  band energies     occupation
    519       1.6528      2.00000
    520       1.6948      2.00000
    521       1.8032      2.00000
    522       1.8204      2.00000
    523       2.0468      2.00000
    524       2.2638      2.00000
    525       4.4879      0.00000
    526       4.5397      0.00000
    527       4.8310      0.00000
    528       5.1287      0.00000
    529       5.2244      0.00000
    530       5.2957      0.00000
```

| Pattern | Separation, forward (eV) | Reversed (eV) | Their mean (eV) | Less that at rest (meV) | Valence edge's shift (meV) | Conduction edge's shift (meV) |
| --- | --- | --- | --- | --- | --- | --- |
| 1 | 2.1374 | 2.0234 | 2.0804 | −56.2 | +29.6 | −26.6 |
| 2 | 2.0083 | 2.0729 | 2.0406 | −96.0 | +52.6 | −43.4 |
| 3 | 2.0179 | 2.1540 | 2.0859 | −50.7 | +25.7 | −24.9 |

The mean shift of the gap is −67.6 meV, with a standard error of 14.3 meV over the 3 patterns.

#### Main supercell at 300 K

Pattern 1, forward: 12 cycles, energy −2337.3258 eV, root mean square force 1.091 eV/Å.

```
 k-point     2 :      -0.3333    0.3333   -0.3333
  band No.  band energies     occupation
    519       1.6046      2.00000
    520       1.6995      2.00000
    521       1.7395      2.00000
    522       1.8891      2.00000
    523       1.9408      2.00000
    524       2.2415      2.00000
    525       4.5003      0.00000
    526       4.5498      0.00000
    527       4.6352      0.00000
    528       4.9621      0.00000
    529       5.0644      0.00000
    530       5.1827      0.00000
 k-point     3 :      -0.1333   -0.4667   -0.4333
  band No.  band energies     occupation
    519       1.6152      2.00000
    520       1.6766      2.00000
    521       1.7312      2.00000
    522       1.7933      2.00000
    523       1.9801      2.00000
    524       2.1741      2.00000
    525       4.4290      0.00000
    526       4.4986      0.00000
    527       4.7598      0.00000
    528       5.0027      0.00000
    529       5.0936      0.00000
    530       5.1656      0.00000
```

Pattern 1, reversed: 12 cycles, energy −2337.2533 eV, root mean square force 1.085 eV/Å.

```
 k-point     2 :      -0.3333    0.3333   -0.3333
  band No.  band energies     occupation
    519       1.6498      2.00000
    520       1.7407      2.00000
    521       1.8544      2.00000
    522       1.9824      2.00000
    523       2.0382      2.00000
    524       2.3763      2.00000
    525       4.3970      0.00000
    526       4.4941      0.00000
    527       4.5455      0.00000
    528       4.6984      0.00000
    529       5.0346      0.00000
    530       5.1711      0.00000
 k-point     3 :      -0.1333   -0.4667   -0.4333
  band No.  band energies     occupation
    519       1.6457      2.00000
    520       1.7563      2.00000
    521       1.8336      2.00000
    522       1.8483      2.00000
    523       2.0868      2.00000
    524       2.2828      2.00000
    525       4.3089      0.00000
    526       4.3705      0.00000
    527       4.7049      0.00000
    528       4.9357      0.00000
    529       4.9997      0.00000
    530       5.0911      0.00000
```

Pattern 2, forward: 12 cycles, energy −2337.1892 eV, root mean square force 1.145 eV/Å.

```
 k-point     2 :      -0.3333    0.3333   -0.3333
  band No.  band energies     occupation
    519       1.6178      2.00000
    520       1.7202      2.00000
    521       1.8183      2.00000
    522       1.9599      2.00000
    523       2.0676      2.00000
    524       2.4219      2.00000
    525       4.4385      0.00000
    526       4.5450      0.00000
    527       4.5924      0.00000
    528       4.8874      0.00000
    529       5.1004      0.00000
    530       5.2096      0.00000
 k-point     3 :      -0.1333   -0.4667   -0.4333
  band No.  band energies     occupation
    519       1.6193      2.00000
    520       1.7007      2.00000
    521       1.8022      2.00000
    522       1.8492      2.00000
    523       2.1411      2.00000
    524       2.3359      2.00000
    525       4.4037      0.00000
    526       4.4485      0.00000
    527       4.7033      0.00000
    528       4.9414      0.00000
    529       5.0472      0.00000
    530       5.1519      0.00000
```

Pattern 2, reversed: 12 cycles, energy −2336.6515 eV, root mean square force 1.096 eV/Å.

```
 k-point     2 :      -0.3333    0.3333   -0.3333
  band No.  band energies     occupation
    519       1.6836      2.00000
    520       1.7172      2.00000
    521       1.8654      2.00000
    522       1.9079      2.00000
    523       1.9590      2.00000
    524       2.3080      2.00000
    525       4.4123      0.00000
    526       4.5205      0.00000
    527       4.6433      0.00000
    528       4.7173      0.00000
    529       5.0307      0.00000
    530       5.1622      0.00000
 k-point     3 :      -0.1333   -0.4667   -0.4333
  band No.  band energies     occupation
    519       1.6985      2.00000
    520       1.7417      2.00000
    521       1.8004      2.00000
    522       1.8921      2.00000
    523       1.9807      2.00000
    524       2.2196      2.00000
    525       4.3594      0.00000
    526       4.4424      0.00000
    527       4.6596      0.00000
    528       4.9038      0.00000
    529       5.0449      0.00000
    530       5.2032      0.00000
```

Pattern 3, forward: 12 cycles, energy −2337.7292 eV, root mean square force 1.008 eV/Å.

```
 k-point     2 :      -0.3333    0.3333   -0.3333
  band No.  band energies     occupation
    519       1.6816      2.00000
    520       1.7570      2.00000
    521       1.8517      2.00000
    522       1.8818      2.00000
    523       1.9549      2.00000
    524       2.3338      2.00000
    525       4.3308      0.00000
    526       4.4601      0.00000
    527       4.5421      0.00000
    528       4.7905      0.00000
    529       5.0495      0.00000
    530       5.1346      0.00000
 k-point     3 :      -0.1333   -0.4667   -0.4333
  band No.  band energies     occupation
    519       1.6821      2.00000
    520       1.7313      2.00000
    521       1.7861      2.00000
    522       1.8543      2.00000
    523       2.0025      2.00000
    524       2.2416      2.00000
    525       4.2930      0.00000
    526       4.3744      0.00000
    527       4.6660      0.00000
    528       4.9453      0.00000
    529       4.9818      0.00000
    530       5.0853      0.00000
```

Pattern 3, reversed: 12 cycles, energy −2337.1117 eV, root mean square force 1.077 eV/Å.

```
 k-point     2 :      -0.3333    0.3333   -0.3333
  band No.  band energies     occupation
    519       1.6728      2.00000
    520       1.7351      2.00000
    521       1.8825      2.00000
    522       1.9876      2.00000
    523       2.0620      2.00000
    524       2.3189      2.00000
    525       4.5577      0.00000
    526       4.6292      0.00000
    527       4.7734      0.00000
    528       4.8641      0.00000
    529       5.1849      0.00000
    530       5.2539      0.00000
 k-point     3 :      -0.1333   -0.4667   -0.4333
  band No.  band energies     occupation
    519       1.6626      2.00000
    520       1.7348      2.00000
    521       1.8517      2.00000
    522       1.8895      2.00000
    523       2.0689      2.00000
    524       2.2317      2.00000
    525       4.5003      0.00000
    526       4.5730      0.00000
    527       4.8003      0.00000
    528       5.0511      0.00000
    529       5.1398      0.00000
    530       5.2090      0.00000
```

| Pattern | Separation, forward (eV) | Reversed (eV) | Their mean (eV) | Less that at rest (meV) | Valence edge's shift (meV) | Conduction edge's shift (meV) |
| --- | --- | --- | --- | --- | --- | --- |
| 1 | 2.2223 | 1.9634 | 2.0929 | −43.7 | −17.8 | −61.6 |
| 2 | 2.0042 | 2.0929 | 2.0486 | −88.0 | +38.2 | −49.8 |
| 3 | 1.9999 | 2.2177 | 2.1088 | −27.8 | −0.4 | −28.1 |

The mean shift of the gap is −53.2 meV, with a standard error of 18.0 meV over the 3 patterns.

#### Main supercell at 600 K

Pattern 1, forward: 12 cycles, energy −2330.8059 eV, root mean square force 1.300 eV/Å.

```
 k-point     2 :      -0.3333    0.3333   -0.3333
  band No.  band energies     occupation
    519       1.6464      2.00000
    520       1.7051      2.00000
    521       1.7577      2.00000
    522       1.8961      2.00000
    523       1.9830      2.00000
    524       2.2147      2.00000
    525       4.3869      0.00000
    526       4.4898      0.00000
    527       4.6188      0.00000
    528       4.8492      0.00000
    529       4.9487      0.00000
    530       5.0482      0.00000
 k-point     3 :      -0.1333   -0.4667   -0.4333
  band No.  band energies     occupation
    519       1.6344      2.00000
    520       1.7184      2.00000
    521       1.7454      2.00000
    522       1.8159      2.00000
    523       2.0018      2.00000
    524       2.1704      2.00000
    525       4.3485      0.00000
    526       4.4600      0.00000
    527       4.6912      0.00000
    528       4.8310      0.00000
    529       4.9658      0.00000
    530       5.0496      0.00000
```

Pattern 1, reversed: 12 cycles, energy −2330.7140 eV, root mean square force 1.268 eV/Å.

```
 k-point     2 :      -0.3333    0.3333   -0.3333
  band No.  band energies     occupation
    519       1.7112      2.00000
    520       1.7604      2.00000
    521       1.9061      2.00000
    522       2.0036      2.00000
    523       2.0669      2.00000
    524       2.3625      2.00000
    525       4.2845      0.00000
    526       4.3988      0.00000
    527       4.4515      0.00000
    528       4.6188      0.00000
    529       4.8465      0.00000
    530       5.0447      0.00000
 k-point     3 :      -0.1333   -0.4667   -0.4333
  band No.  band energies     occupation
    519       1.6864      2.00000
    520       1.8116      2.00000
    521       1.8800      2.00000
    522       1.9050      2.00000
    523       2.1037      2.00000
    524       2.2772      2.00000
    525       4.2166      0.00000
    526       4.2658      0.00000
    527       4.6205      0.00000
    528       4.8081      0.00000
    529       4.8211      0.00000
    530       4.9607      0.00000
```

Pattern 2, forward: 12 cycles, energy −2330.1781 eV, root mean square force 1.366 eV/Å.

```
 k-point     2 :      -0.3333    0.3333   -0.3333
  band No.  band energies     occupation
    519       1.6931      2.00000
    520       1.7669      2.00000
    521       1.9197      2.00000
    522       1.9842      2.00000
    523       2.0919      2.00000
    524       2.4158      2.00000
    525       4.3762      0.00000
    526       4.4983      0.00000
    527       4.5569      0.00000
    528       4.8267      0.00000
    529       4.9303      0.00000
    530       5.0239      0.00000
 k-point     3 :      -0.1333   -0.4667   -0.4333
  band No.  band energies     occupation
    519       1.7017      2.00000
    520       1.7363      2.00000
    521       1.8575      2.00000
    522       1.9460      2.00000
    523       2.1702      2.00000
    524       2.3363      2.00000
    525       4.3629      0.00000
    526       4.4238      0.00000
    527       4.6096      0.00000
    528       4.7946      0.00000
    529       4.8902      0.00000
    530       5.0095      0.00000
```

Pattern 2, reversed: 12 cycles, energy −2328.5894 eV, root mean square force 1.400 eV/Å.

```
 k-point     2 :      -0.3333    0.3333   -0.3333
  band No.  band energies     occupation
    519       1.7234      2.00000
    520       1.7643      2.00000
    521       1.9295      2.00000
    522       2.0090      2.00000
    523       2.0655      2.00000
    524       2.3295      2.00000
    525       4.3251      0.00000
    526       4.4552      0.00000
    527       4.5853      0.00000
    528       4.6713      0.00000
    529       4.8738      0.00000
    530       5.0425      0.00000
 k-point     3 :      -0.1333   -0.4667   -0.4333
  band No.  band energies     occupation
    519       1.7346      2.00000
    520       1.8176      2.00000
    521       1.8992      2.00000
    522       1.9737      2.00000
    523       2.0875      2.00000
    524       2.2554      2.00000
    525       4.2907      0.00000
    526       4.4027      0.00000
    527       4.5557      0.00000
    528       4.7931      0.00000
    529       4.9493      0.00000
    530       5.0667      0.00000
```

Pattern 3, forward: 12 cycles, energy −2331.5739 eV, root mean square force 1.180 eV/Å.

```
 k-point     2 :      -0.3333    0.3333   -0.3333
  band No.  band energies     occupation
    519       1.7250      2.00000
    520       1.7924      2.00000
    521       1.8531      2.00000
    522       1.9215      2.00000
    523       1.9606      2.00000
    524       2.3079      2.00000
    525       4.2210      0.00000
    526       4.3935      0.00000
    527       4.5061      0.00000
    528       4.7410      0.00000
    529       4.8730      0.00000
    530       4.9719      0.00000
 k-point     3 :      -0.1333   -0.4667   -0.4333
  band No.  band energies     occupation
    519       1.7073      2.00000
    520       1.7680      2.00000
    521       1.8326      2.00000
    522       1.9041      2.00000
    523       1.9987      2.00000
    524       2.2201      2.00000
    525       4.2028      0.00000
    526       4.3370      0.00000
    527       4.5580      0.00000
    528       4.8189      0.00000
    529       4.8655      0.00000
    530       4.9628      0.00000
```

Pattern 3, reversed: 12 cycles, energy −2330.3373 eV, root mean square force 1.264 eV/Å.

```
 k-point     2 :      -0.3333    0.3333   -0.3333
  band No.  band energies     occupation
    519       1.7235      2.00000
    520       1.8061      2.00000
    521       1.9242      2.00000
    522       2.0463      2.00000
    523       2.1464      2.00000
    524       2.3286      2.00000
    525       4.4957      0.00000
    526       4.5842      0.00000
    527       4.6932      0.00000
    528       4.8357      0.00000
    529       5.0373      0.00000
    530       5.0793      0.00000
 k-point     3 :      -0.1333   -0.4667   -0.4333
  band No.  band energies     occupation
    519       1.7277      2.00000
    520       1.7833      2.00000
    521       1.8919      2.00000
    522       1.9818      2.00000
    523       2.1293      2.00000
    524       2.2600      2.00000
    525       4.4640      0.00000
    526       4.5414      0.00000
    527       4.7207      0.00000
    528       4.9048      0.00000
    529       5.0270      0.00000
    530       5.0322      0.00000
```

| Pattern | Separation, forward (eV) | Reversed (eV) | Their mean (eV) | Less that at rest (meV) | Valence edge's shift (meV) | Conduction edge's shift (meV) |
| --- | --- | --- | --- | --- | --- | --- |
| 1 | 2.1895 | 1.8787 | 2.0341 | −102.5 | −38.1 | −140.6 |
| 2 | 1.9775 | 2.0172 | 1.9974 | −139.2 | +45.9 | −93.3 |
| 3 | 1.9620 | 2.1741 | 2.0681 | −68.5 | −8.5 | −77.0 |

The mean shift of the gap is −103.4 meV, with a standard error of 20.4 meV over the 3 patterns.

### The small supercell, of 66 atoms

At rest its 524 electrons fill 262 bands. VASP's settings, its cycles and its levels round the gap were:

```
ENCUT = 500
EDIFF = 1.98e-05
NBANDS = 322
ISMEAR = 0
SIGMA = 0.02
METAGGA = R2SCAN
LUSE_VDW = True
BPARAM = 11.95
CPARAM = 0.0093
ISYM = -1
```

```
       N       E                     dE             d eps       ncg     rms          rms(c)
DAV:   1    -0.117272362840E+04   -0.11727E+04   -0.11790E+01  3300   0.283E+01    0.320E+00
DAV:   2    -0.117283283287E+04   -0.10920E+00   -0.17887E+00  3960   0.842E+00    0.180E+00
DAV:   3    -0.117286786393E+04   -0.35031E-01   -0.37954E-01  3960   0.589E+00    0.797E-01
DAV:   4    -0.117287353436E+04   -0.56704E-02   -0.76271E-02  3960   0.197E+00    0.660E-01
DAV:   5    -0.117287467641E+04   -0.11421E-02   -0.14310E-02  3960   0.727E-01    0.383E-01
DAV:   6    -0.117287351565E+04    0.11608E-02   -0.88432E-03  3870   0.822E-01    0.640E-02
DAV:   7    -0.117287343065E+04    0.85002E-04   -0.16497E-03  3735   0.305E-01    0.366E-02
DAV:   8    -0.117287333256E+04    0.98094E-04   -0.19640E-04  2520   0.102E-01    0.284E-02
DAV:   9    -0.117287317510E+04    0.15746E-03   -0.96698E-05  2130   0.120E-01    0.766E-03
DAV:  10    -0.117287315522E+04    0.19881E-04   -0.22525E-05  1575   0.678E-02    0.550E-03
DAV:  11    -0.117287315412E+04    0.10955E-05   -0.16901E-05  1530   0.639E-02    0.221E-03
DAV:  12    -0.117287315030E+04    0.38196E-05   -0.12450E-05  1530   0.494E-02
   1 F= -.11728732E+04 E0= -.11728732E+04  d E =0.000000E+00
```

```
 k-point     2 :      -0.3333    0.0000    0.0000
  band No.  band energies     occupation
    257       1.3759      2.00000
    258       1.4440      2.00000
    259       1.4788      2.00000
    260       1.5687      2.00000
    261       1.6593      2.00000
    262       2.3270      2.00000
    263       4.7545      0.00000
    264       4.8796      0.00000
    265       5.3264      0.00000
    266       5.3675      0.00000
    267       5.5418      0.00000
    268       5.6572      0.00000
 k-point     1 :       0.2500    0.2500    0.2500
  band No.  band energies     occupation
    257       1.3308      2.00000
    258       1.4943      2.00000
    259       1.5126      2.00000
    260       1.6767      2.00000
    261       1.7656      2.00000
    262       2.2037      2.00000
    263       4.4671      0.00000
    264       4.9303      0.00000
    265       5.2923      0.00000
    266       5.3531      0.00000
    267       5.4313      0.00000
    268       5.7139      0.00000
```

In the supercell's zone the valence edge lies at (−0.333, 0, 0), and the conduction edge at (0.25, 0.25, 0.25). The gap at rest is 4.4671 − 2.3270 = 2.1401 eV, the energy is −1172.8732 eV, and the root mean square force 0.020 eV/Å.

Vibrations mix levels that are closer than a phonon's energy, which here reaches 160 meV. So each edge is followed as the mean of a group of levels, cut off at the widest spacing that starts within 100 meV of the edge and ends beyond 35 meV. That is one level for the valence edge, at 2.3270 eV, and one level for the conduction edge, at 4.4671 eV. Their separation at rest is 2.1401 eV, and its change is taken as the gap's shift.

#### Small supercell at 300 K

Pattern 1, forward: 12 cycles, energy −1168.0221 eV, root mean square force 1.071 eV/Å.

```
 k-point     2 :      -0.3333    0.0000    0.0000
  band No.  band energies     occupation
    257       1.4320      2.00000
    258       1.4842      2.00000
    259       1.5292      2.00000
    260       1.6260      2.00000
    261       1.8524      2.00000
    262       2.1360      2.00000
    263       4.7359      0.00000
    264       4.8728      0.00000
    265       5.0036      0.00000
    266       5.2705      0.00000
    267       5.3222      0.00000
    268       5.5588      0.00000
 k-point     1 :       0.2500    0.2500    0.2500
  band No.  band energies     occupation
    257       1.4293      2.00000
    258       1.5136      2.00000
    259       1.5787      2.00000
    260       1.7295      2.00000
    261       1.8644      2.00000
    262       2.0660      2.00000
    263       4.4874      0.00000
    264       4.8375      0.00000
    265       5.0585      0.00000
    266       5.1456      0.00000
    267       5.3054      0.00000
    268       5.5485      0.00000
```

Pattern 1, reversed: 12 cycles, energy −1168.1068 eV, root mean square force 1.097 eV/Å.

```
 k-point     2 :      -0.3333    0.0000    0.0000
  band No.  band energies     occupation
    257       1.3278      2.00000
    258       1.4189      2.00000
    259       1.5493      2.00000
    260       1.5976      2.00000
    261       1.6896      2.00000
    262       2.3983      2.00000
    263       4.6600      0.00000
    264       4.7507      0.00000
    265       5.1970      0.00000
    266       5.2422      0.00000
    267       5.3646      0.00000
    268       5.5975      0.00000
 k-point     1 :       0.2500    0.2500    0.2500
  band No.  band energies     occupation
    257       1.3805      2.00000
    258       1.4716      2.00000
    259       1.5482      2.00000
    260       1.7313      2.00000
    261       1.8059      2.00000
    262       2.3075      2.00000
    263       4.4500      0.00000
    264       4.8067      0.00000
    265       5.0806      0.00000
    266       5.1925      0.00000
    267       5.3733      0.00000
    268       5.5206      0.00000
```

Pattern 2, forward: 12 cycles, energy −1168.8233 eV, root mean square force 0.967 eV/Å.

```
 k-point     2 :      -0.3333    0.0000    0.0000
  band No.  band energies     occupation
    257       1.3078      2.00000
    258       1.4191      2.00000
    259       1.5612      2.00000
    260       1.6381      2.00000
    261       1.7986      2.00000
    262       2.3321      2.00000
    263       4.5187      0.00000
    264       4.6588      0.00000
    265       5.0587      0.00000
    266       5.2058      0.00000
    267       5.3110      0.00000
    268       5.3322      0.00000
 k-point     1 :       0.2500    0.2500    0.2500
  band No.  band energies     occupation
    257       1.4188      2.00000
    258       1.4600      2.00000
    259       1.5572      2.00000
    260       1.7027      2.00000
    261       1.9009      2.00000
    262       2.2740      2.00000
    263       4.2652      0.00000
    264       4.7922      0.00000
    265       4.9442      0.00000
    266       5.0605      0.00000
    267       5.3007      0.00000
    268       5.4266      0.00000
```

Pattern 2, reversed: 12 cycles, energy −1168.1669 eV, root mean square force 1.160 eV/Å.

```
 k-point     2 :      -0.3333    0.0000    0.0000
  band No.  band energies     occupation
    257       1.3292      2.00000
    258       1.5266      2.00000
    259       1.5863      2.00000
    260       1.7685      2.00000
    261       1.9829      2.00000
    262       2.1736      2.00000
    263       4.6409      0.00000
    264       4.7777      0.00000
    265       5.0515      0.00000
    266       5.3374      0.00000
    267       5.4292      0.00000
    268       5.4874      0.00000
 k-point     1 :       0.2500    0.2500    0.2500
  band No.  band energies     occupation
    257       1.4214      2.00000
    258       1.5345      2.00000
    259       1.6140      2.00000
    260       1.8225      2.00000
    261       2.0055      2.00000
    262       2.0671      2.00000
    263       4.3364      0.00000
    264       4.7652      0.00000
    265       5.0345      0.00000
    266       5.1816      0.00000
    267       5.4684      0.00000
    268       5.5796      0.00000
```

| Pattern | Separation, forward (eV) | Reversed (eV) | Their mean (eV) | Less that at rest (meV) | Valence edge's shift (meV) | Conduction edge's shift (meV) |
| --- | --- | --- | --- | --- | --- | --- |
| 1 | 2.3514 | 2.0517 | 2.2016 | +61.4 | −59.8 | +1.6 |
| 2 | 1.9331 | 2.1628 | 2.0480 | −92.2 | −74.1 | −166.3 |

The mean shift of the gap is −15.4 meV, with a standard error of 76.8 meV over the 2 patterns.

### Wider groups of levels

Displacements also make the edge's levels repel those a little further out. That narrows the gap in the real crystal too, but a supercell holds only a few of those levels, and one that happens to lie close can push far too hard. In a flat band the outermost level is also just that of the site which the displacements favour most. The mean of a wider group, cut off at the widest spacing between 0.15 and 0.35 eV from the edge, has none of these effects among its own levels, real or not, though it keeps those with deeper ones, and may take in other bands that move differently. Its difference from the edge's own shift is counted as an error. In the main supercell the wide groups have 1 and 2 of the valence and conduction levels, whose means lie 2.1366 eV apart at rest. In the small supercell the wide groups have 1 and 1 of the valence and conduction levels, whose means lie 2.1401 eV apart at rest.

| Supercell | T (K) | Pattern | Separation, forward (eV) | Reversed (eV) | Their mean less that at rest (meV) |
| --- | --- | --- | --- | --- | --- |
| Main | 0 | 1 | 2.1374 | 2.0234 | −56.2 |
| Main | 0 | 2 | 2.0083 | 2.0729 | −96.0 |
| Main | 0 | 3 | 2.0179 | 2.1540 | −50.7 |
| Main | 300 | 1 | 2.2223 | 1.9634 | −43.7 |
| Main | 300 | 2 | 2.0042 | 2.0929 | −88.0 |
| Main | 300 | 3 | 1.9999 | 2.2177 | −27.8 |
| Main | 600 | 1 | 2.1895 | 1.8787 | −102.5 |
| Main | 600 | 2 | 1.9775 | 2.0172 | −139.2 |
| Main | 600 | 3 | 1.9620 | 2.1741 | −68.5 |
| Small | 300 | 1 | 2.3514 | 2.0517 | +61.4 |
| Small | 300 | 2 | 1.9331 | 2.1628 | −92.2 |

### The amplitudes against DFT's forces

The displaced supercells also test the amplitudes. DFT's forces F do the work W = −F·u against the displacements u, which for harmonic motion is twice the energy E above rest. So 2E − W/2 is the quadratic part of DFT's energy, which should equal the potential's harmonic energy, and W/2 − E is the quartic part.

| T (K) | Pattern | Potential's harmonic energy (eV) | E, mean of the pair (eV) | W, mean of the pair (eV) | Quadratic part (eV) | Quartic part (eV) |
| --- | --- | --- | --- | --- | --- | --- |
| 0 | 1 | 5.168 | 5.395 | 10.788 | 5.397 | −0.001 |
| 0 | 2 | 5.168 | 5.388 | 10.811 | 5.371 | 0.017 |
| 0 | 3 | 5.168 | 5.374 | 10.687 | 5.404 | −0.030 |
| 300 | 1 | 7.525 | 8.619 | 18.496 | 7.991 | 0.628 |
| 300 | 2 | 7.525 | 8.989 | 20.003 | 7.976 | 1.013 |
| 300 | 3 | 7.525 | 8.488 | 18.015 | 7.969 | 0.519 |
| 600 | 1 | 11.631 | 15.149 | 34.955 | 12.820 | 2.329 |
| 600 | 2 | 11.631 | 16.525 | 40.102 | 12.999 | 3.526 |
| 600 | 3 | 11.631 | 14.953 | 34.340 | 12.736 | 2.217 |

The mean work over twice the potential's mean harmonic energy is r = 1.041 at 0 K, r = 1.252 at 300 K and r = 1.568 at 600 K. A ratio above 1, from either part, means that DFT's own amplitudes would be smaller. Their squares, and with them the shift, go as 1/√r at 0 K and nearer to 1/r when warm.

### Polar waves longer than the supercell

A periodic supercell holds no wave longer than itself, and so misses the long-range field of those longitudinal optical phonons, which binds a free electron and a free hole. That part is added by Fröhlich's model, to lowest order, over a sphere of wave vectors with the volume of the supercell's zone. Its radius is q = (6π²/2109)^(1/3) = 0.3040 Å⁻¹. A phonon of energy ħω and strength s moves an edge of mass m into the gap by s (e²k/π) [(n + 1) arctan(q/k) + (n/2) ln|(q − k)/(q + k)|], where k = √(2mω/ħ), n is its Bose occupation and e² = 14.400 eV Å. The second term, for absorption, works against the first, so this part need not grow on warming. Its singularity at q = k is rounded off over a tenth of k.

The phonons and strengths are the poles of the inverse of the direction-averaged permittivity, from this structure's Born charges, modes at Γ and electronic permittivity, ε∞ = 4.268. Those three are taken from the calculation of the permittivity and Born charges, by perturbation theory and finite displacements. The strengths add up to 0.1653, which is 1/ε∞ less the inverse of the static permittivity. The bands' curvatures are second differences of VASP's r²SCAN levels in the relaxed structure, at each edge and 0.05 Å⁻¹ to either side of it:

| Inverse mass (1/mₑ) | Along x | Along y | Along z |
| --- | --- | --- | --- |
| Holes | 0.808 | 1.186 | 0.525 |
| Electrons | 1.543 | 0.273 | 2.016 |

The masses are the inverses of these. The formula is averaged over 400 directions d, along each of which the inverse mass is the sum of d²/m over x, y and z.

| Phonon (meV) | Strength s | Hole at 0 K (meV) | Electron at 0 K (meV) | Hole at 300 K (meV) | Electron at 300 K (meV) | Hole at 600 K (meV) | Electron at 600 K (meV) |
| --- | --- | --- | --- | --- | --- | --- | --- |
| 2.46 | 0.0141 | 2.7 | 2.3 | 28.0 | 24.3 | 54.5 | 47.4 |
| 3.67 | 0.0054 | 1.2 | 1.1 | 8.7 | 7.6 | 16.7 | 14.6 |
| 4.62 | 0.0003 | 0.1 | 0.1 | 0.5 | 0.4 | 0.9 | 0.7 |
| 5.07 | 0.0009 | 0.2 | 0.2 | 1.2 | 1.1 | 2.3 | 2.0 |
| 5.60 | 0.0010 | 0.3 | 0.3 | 1.4 | 1.2 | 2.6 | 2.3 |
| 6.44 | 0.0008 | 0.2 | 0.2 | 1.0 | 0.9 | 1.9 | 1.7 |
| 6.70 | 0.0007 | 0.2 | 0.2 | 0.9 | 0.8 | 1.7 | 1.5 |
| 6.88 | 0.0002 | 0.1 | 0.0 | 0.2 | 0.2 | 0.4 | 0.3 |
| 7.67 | 0.0005 | 0.2 | 0.1 | 0.6 | 0.5 | 1.1 | 0.9 |
| 7.87 | 0.0003 | 0.1 | 0.1 | 0.3 | 0.3 | 0.6 | 0.5 |
| 7.99 | 0.0005 | 0.2 | 0.1 | 0.6 | 0.5 | 1.1 | 0.9 |
| 8.23 | 0.0003 | 0.1 | 0.1 | 0.3 | 0.3 | 0.5 | 0.5 |
| 8.84 | 0.0002 | 0.1 | 0.1 | 0.2 | 0.2 | 0.4 | 0.3 |
| 9.08 | 0.0004 | 0.1 | 0.1 | 0.4 | 0.4 | 0.8 | 0.7 |
| 9.74 | 0.0001 | 0.0 | 0.0 | 0.1 | 0.1 | 0.2 | 0.2 |
| 10.26 | 0.0003 | 0.1 | 0.1 | 0.3 | 0.2 | 0.4 | 0.4 |
| 10.68 | 0.0004 | 0.1 | 0.1 | 0.4 | 0.3 | 0.7 | 0.6 |
| 10.96 | 0.0003 | 0.1 | 0.1 | 0.3 | 0.3 | 0.6 | 0.5 |
| 11.30 | 0.0004 | 0.2 | 0.1 | 0.4 | 0.3 | 0.7 | 0.6 |
| 11.58 | 0.0005 | 0.2 | 0.2 | 0.5 | 0.4 | 0.9 | 0.8 |
| 11.86 | 0.0020 | 0.8 | 0.7 | 1.9 | 1.7 | 3.4 | 3.0 |
| 12.56 | 0.0046 | 1.8 | 1.6 | 4.3 | 3.8 | 7.5 | 6.6 |
| 12.88 | 0.0013 | 0.5 | 0.4 | 1.2 | 1.0 | 2.0 | 1.8 |
| 13.42 | 0.0023 | 0.9 | 0.8 | 2.1 | 1.8 | 3.5 | 3.1 |
| 13.77 | 0.0026 | 1.1 | 0.9 | 2.3 | 2.1 | 4.0 | 3.5 |
| 14.34 | 0.0031 | 1.3 | 1.1 | 2.8 | 2.4 | 4.7 | 4.1 |
| 14.84 | 0.0031 | 1.3 | 1.1 | 2.7 | 2.4 | 4.6 | 4.0 |
| 15.73 | 0.0045 | 2.0 | 1.7 | 3.9 | 3.5 | 6.5 | 5.8 |
| 16.43 | 0.0038 | 1.7 | 1.5 | 3.2 | 2.8 | 5.3 | 4.7 |
| 16.93 | 0.0004 | 0.2 | 0.1 | 0.3 | 0.3 | 0.5 | 0.5 |
| 17.30 | 0.0024 | 1.1 | 1.0 | 2.0 | 1.8 | 3.3 | 2.9 |
| 18.30 | 0.0006 | 0.3 | 0.2 | 0.5 | 0.4 | 0.7 | 0.7 |
| 18.76 | 0.0004 | 0.2 | 0.2 | 0.3 | 0.3 | 0.6 | 0.5 |
| 19.25 | 0.0002 | 0.1 | 0.1 | 0.2 | 0.1 | 0.3 | 0.2 |
| 19.80 | 0.0014 | 0.7 | 0.6 | 1.1 | 1.0 | 1.8 | 1.6 |
| 21.99 | 0.0001 | 0.1 | 0.1 | 0.1 | 0.1 | 0.2 | 0.2 |
| 25.91 | 0.0002 | 0.1 | 0.1 | 0.1 | 0.1 | 0.2 | 0.2 |
| 26.23 | 0.0002 | 0.1 | 0.1 | 0.1 | 0.1 | 0.2 | 0.2 |
| 34.33 | 0.0002 | 0.1 | 0.1 | 0.1 | 0.1 | 0.2 | 0.1 |
| 35.19 | 0.0018 | 1.1 | 0.9 | 1.3 | 1.2 | 1.8 | 1.6 |
| 37.18 | 0.0005 | 0.3 | 0.3 | 0.4 | 0.4 | 0.5 | 0.5 |
| 38.15 | 0.0005 | 0.3 | 0.3 | 0.3 | 0.3 | 0.5 | 0.4 |
| 39.64 | 0.0007 | 0.5 | 0.4 | 0.5 | 0.5 | 0.7 | 0.7 |
| 41.07 | 0.0002 | 0.2 | 0.1 | 0.2 | 0.2 | 0.2 | 0.2 |
| 42.17 | 0.0017 | 1.1 | 1.0 | 1.3 | 1.1 | 1.7 | 1.5 |
| 43.11 | 0.0037 | 2.4 | 2.1 | 2.8 | 2.5 | 3.6 | 3.3 |
| 43.66 | 0.0017 | 1.1 | 1.0 | 1.3 | 1.1 | 1.6 | 1.5 |
| 44.43 | 0.0023 | 1.5 | 1.3 | 1.7 | 1.5 | 2.2 | 2.0 |
| 44.90 | 0.0045 | 2.9 | 2.6 | 3.3 | 3.0 | 4.3 | 3.9 |
| 45.44 | 0.0003 | 0.2 | 0.2 | 0.3 | 0.2 | 0.3 | 0.3 |
| 47.23 | 0.0023 | 1.5 | 1.3 | 1.7 | 1.5 | 2.2 | 1.9 |
| 47.82 | 0.0046 | 3.1 | 2.8 | 3.5 | 3.1 | 4.4 | 4.0 |
| 48.49 | 0.0444 | 30.0 | 26.5 | 33.3 | 29.7 | 42.0 | 37.9 |
| 51.67 | 0.0002 | 0.1 | 0.1 | 0.2 | 0.1 | 0.2 | 0.2 |
| 70.85 | 0.0003 | 0.3 | 0.2 | 0.3 | 0.2 | 0.3 | 0.3 |
| 71.39 | 0.0004 | 0.3 | 0.2 | 0.3 | 0.3 | 0.3 | 0.3 |
| 71.96 | 0.0002 | 0.2 | 0.1 | 0.2 | 0.2 | 0.2 | 0.2 |
| 73.29 | 0.0006 | 0.4 | 0.4 | 0.5 | 0.4 | 0.5 | 0.5 |
| 74.05 | 0.0003 | 0.3 | 0.2 | 0.3 | 0.2 | 0.3 | 0.3 |
| 75.45 | 0.0005 | 0.4 | 0.4 | 0.4 | 0.4 | 0.5 | 0.4 |
| 75.88 | 0.0008 | 0.7 | 0.6 | 0.7 | 0.6 | 0.8 | 0.7 |
| 76.37 | 0.0001 | 0.1 | 0.1 | 0.1 | 0.1 | 0.1 | 0.1 |
| 76.78 | 0.0003 | 0.3 | 0.2 | 0.3 | 0.2 | 0.3 | 0.3 |
| 77.63 | 0.0002 | 0.1 | 0.1 | 0.1 | 0.1 | 0.2 | 0.1 |
| 78.09 | 0.0005 | 0.4 | 0.4 | 0.4 | 0.4 | 0.5 | 0.4 |
| 89.47 | 0.0006 | 0.5 | 0.4 | 0.5 | 0.4 | 0.5 | 0.5 |
| 89.98 | 0.0012 | 1.0 | 0.9 | 1.0 | 0.9 | 1.1 | 1.0 |
| 90.12 | 0.0005 | 0.4 | 0.3 | 0.4 | 0.3 | 0.4 | 0.4 |
| 90.39 | 0.0006 | 0.5 | 0.5 | 0.5 | 0.5 | 0.5 | 0.5 |
| 149.32 | 0.0002 | 0.2 | 0.2 | 0.2 | 0.2 | 0.2 | 0.2 |
| 151.48 | 0.0004 | 0.3 | 0.3 | 0.3 | 0.3 | 0.3 | 0.3 |
| 152.11 | 0.0004 | 0.4 | 0.4 | 0.4 | 0.4 | 0.4 | 0.4 |
| 155.53 | 0.0009 | 0.9 | 0.8 | 0.9 | 0.8 | 0.9 | 0.8 |
| 156.41 | 0.0001 | 0.1 | 0.1 | 0.1 | 0.1 | 0.1 | 0.1 |
| 160.41 | 0.0228 | 22.0 | 20.0 | 22.0 | 20.1 | 22.0 | 20.2 |
| 162.07 | 0.0002 | 0.2 | 0.2 | 0.2 | 0.2 | 0.2 | 0.2 |
| 162.57 | 0.0026 | 2.5 | 2.3 | 2.5 | 2.3 | 2.5 | 2.3 |
| Sum | 0.1653 | 99.5 | 88.5 | 160.3 | 142.2 | 237.7 | 211.4 |

Both edges move into the gap, so its shift is minus their sum. A band isn't parabolic over the whole sphere, so the sum is repeated with every mass halved and doubled, and the larger change is its error bar.

| T (K) | Shift of the gap (meV) | With the masses halved | Doubled | Error bar |
| --- | --- | --- | --- | --- |
| 0 | −188.0 | −145.9 | −234.8 | 46.7 |
| 300 | −302.5 | −234.0 | −375.8 | 73.3 |
| 600 | −449.0 | −350.5 | −546.4 | 98.6 |

Fröhlich's coupling constant, the sum of s e²k/2ħω averaged over directions, is 4.74 for holes and 4.08 for electrons with these masses. The carriers' calculation uses its own bands' thermally averaged masses and one effective phonon, so its constants differ.

### Thermal expansion

The expansion hasn't been calculated up to these temperatures, so the shifts are at a fixed lattice.

### Error bars and the sum

The sampling error is the standard error over the patterns. The error from the choice of levels is the difference from the wide groups' mean shifts, of −67.6 meV at 0 K, −53.2 meV at 300 K and −103.4 meV at 600 K. The error from the size is the difference between the two supercells' wide groups at 300 K, |−53.2 − (−15.4)| = 37.8 meV, or that difference's standard error of 78.9 meV if it is more. It includes the smaller supercell's sampling noise and its coarser sum over the electrons' wave vectors, and tests no direction in which the two are equally long. At another temperature it is multiplied by the ratio of the wide groups' shifts, capped at 2. The error from the amplitudes is the shift times |1/√r − 1| at 0 K, and times |1/r − 1| above.

| T (K) | Sampling (meV) | Choice of levels (meV) | Supercell's size, by the wider groups (meV) | Amplitudes (meV) | In quadrature (meV) | DFT's restoring work over the harmonic one |
| --- | --- | --- | --- | --- | --- | --- |
| 0 | 14.3 | 0.0 | 100.3 | 1.3 | 101.3 | 1.04 |
| 300 | 18.0 | 0.0 | 78.9 | 10.7 | 81.6 | 1.25 |
| 600 | 20.4 | 0.0 | 153.4 | 37.4 | 159.2 | 1.57 |

The parts add up as follows, and their bars in quadrature.

| T (K) | In the supercell (meV) | By longer polar waves (meV) | In all (meV) |
| --- | --- | --- | --- |
| 0 | −68 ± 101 | −188 ± 47 | −256 ± 112 |
| 300 | −53 ± 82 | −302 ± 73 | −355 ± 110 |
| 600, with strained bonds | −103 ± 159 | −449 ± 99 | −552 ± 187 |

Between 0 and 300 K the slope is (−355 − (−256))/300 = −0.330 meV/K. The patterns' own slopes in the supercell are +0.041, +0.027 and +0.076 meV/K, with a standard error of 0.015. The errors from the levels, the size and the amplitudes change between those temperatures by 0.000, 0.071 and 0.031 meV/K, and all four in quadrature give ±0.079 meV/K.

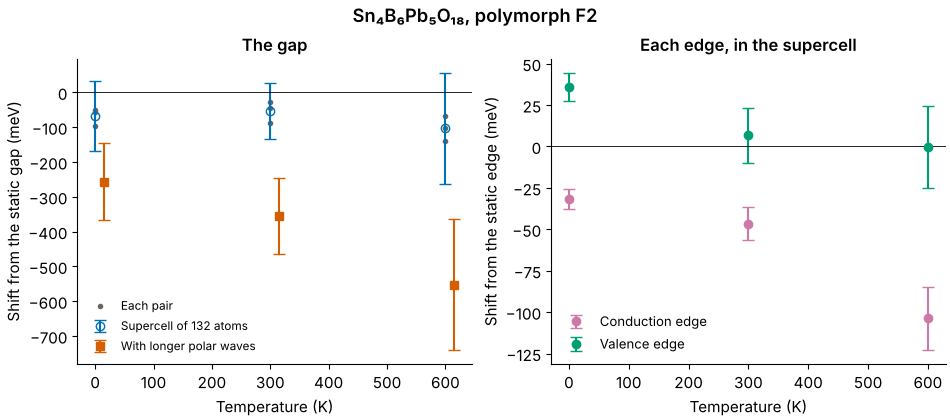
The gap's shift from its value with the atoms at rest, with its error bars (left), and each edge's shift in the main supercell, with its standard error (right). Points of one temperature are set a little apart. The harmonic points at 600 K have strained bonds.

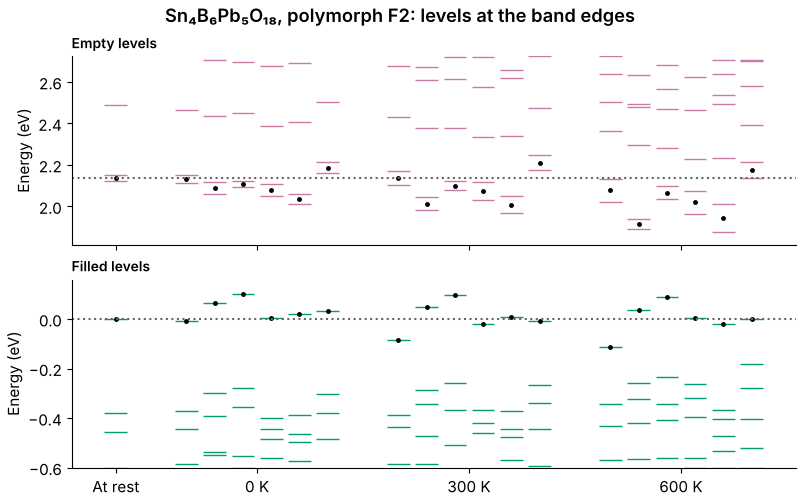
The levels at each band edge's wave vector in the main supercell, at rest and in each displaced arrangement that is used, measured from the highest filled level at rest. Black dots are the means that stand for the edges, and the dotted lines are those at rest.

### Limits

No bar covers the functional's error in the coupling. Self-trapping and spin–orbit coupling are left out. Each edge is followed at one wave vector, and another may pass it.

The potential has no minimum at this structure, as relaxing moved its atoms by up to 0.52 Å. Its curvatures were taken at DFT's positions, where its forces reach 0.11 eV/Å, and no dynamics was run in it.

At 300 and 600 K DFT's restoring work is over 1.25 times the harmonic one. The amplitudes' error is then one-sided, towards a smaller shift. Rows where it is over 1.5 times are marked as strained. At 600 K the most shortened contact, O–O, closes from 3.47 to 2.51 Å.

Fröhlich's coupling constant is 4.7 for holes and 4.1 for electrons, from the masses at the very edges and summed over all polar phonons (thermally averaged masses and one effective phonon, as used for mobility, give other values). The longer polar waves are taken only to lowest order, which no bar covers.

The longer polar waves' part is for a free electron and a free hole, and would be smaller for a bound pair. Its bar is from halving and doubling the masses.

Thermal expansion is left out.

### Wall time and hardware

Phonons by finite displacements in PET-MAD, supercells of 132 and 66 atoms: 176 s of wall time on 16 virtual x86-64 CPUs (Intel(R) Xeon(R) Processor), loading included
VASP, r²SCAN+rVV10, self-consistent supercell of 132 atoms: 21 min of wall time in one run, on 60 virtual x86-64 CPUs of shared hosts
VASP, r²SCAN+rVV10, self-consistent supercell of 132 atoms: a median of 90 min of wall time each (73 to 178 over 18 runs, to the nearest minute), on 16 virtual x86-64 CPUs of shared hosts
VASP, r²SCAN+rVV10, self-consistent supercell of 66 atoms: a median of 5 min of wall time each (3 to 19 over 5 runs, to the nearest minute), on 60 virtual x86-64 CPUs of shared hosts

Further known sources of error: the mesh of k-points or wave vectors.

## Molecular dynamics of Sn4B6Pb5O18, polymorph F2

Classical molecular dynamics in a learned interatomic potential, by velocity Verlet with stochastic rescaling of the velocities and of the cell, which sample the constant-temperature, constant-pressure ensemble. It asks whether the structure survives heat, where it melts, and how its atoms move. The nuclei are classical, which overstates the heat capacity and the expansion of light or stiffly bound atoms near room temperature, and understates their motion. The potential has no explicit electrons. The runs last tens of picoseconds in small boxes, so surviving them shows that nothing happens quickly, and says nothing of slow decomposition.

Polymorph F2 has several orderings. Those run were F2-6 (44%) and F2-1 (29%), with the shares that they stand for at 300 K, by which the averages are weighted. No run is long enough for the orderings to come to equilibrium, so each keeps the one that it began with unless atoms are seen to move.

### Ordering F2-6

#### The box

Relaxed again in the learned potential, the cell has 33 atoms, with a = 5.028, b = 8.560 and c = 13.234 Å, α = 77.5°, β = 79.5° and γ = 73.6°. Its volume is 16.030 Å³ per atom, 0.3% more than in r²SCAN+rVV10. This is the smallest cell with its shortest edges, and all directions below refer to it.

| Atom | Element | x | y | z |
| --- | --- | --- | --- | --- |
| 1 | B | 0.4282 | 0.7909 | 0.4521 |
| 2 | B | 0.6861 | 0.2047 | 0.5228 |
| 3 | B | 0.1004 | 0.8008 | 0.1226 |
| 4 | B | 0.3639 | 0.1832 | 0.1902 |
| 5 | B | 0.7616 | 0.7829 | 0.7893 |
| 6 | B | 0.0583 | 0.1910 | 0.8541 |
| 7 | O | 0.3881 | 0.7536 | 0.3617 |
| 8 | O | 0.7743 | 0.1918 | 0.6180 |
| 9 | O | 0.8910 | 0.8074 | 0.2067 |
| 10 | O | 0.3510 | 0.8289 | 0.1336 |
| 11 | O | 0.7870 | 0.2165 | 0.8373 |
| 12 | O | 0.2760 | 0.1849 | 0.7741 |
| 13 | O | 0.0503 | 0.7699 | 0.0320 |
| 14 | O | 0.4445 | 0.1559 | 0.2886 |
| 15 | O | 0.0168 | 0.7949 | 0.8063 |
| 16 | O | 0.5528 | 0.7774 | 0.8723 |
| 17 | O | 0.4163 | 0.1979 | 0.5207 |
| 18 | O | 0.8596 | 0.2225 | 0.4311 |
| 19 | O | 0.7121 | 0.7877 | 0.6897 |
| 20 | O | 0.1122 | 0.1629 | 0.9561 |
| 21 | O | 0.6793 | 0.8095 | 0.4679 |
| 22 | O | 0.2016 | 0.8174 | 0.5294 |
| 23 | O | 0.0835 | 0.2116 | 0.1848 |
| 24 | O | 0.5573 | 0.1819 | 0.1023 |
| 25 | Sn | 0.5381 | 0.3439 | 0.7223 |
| 26 | Sn | 0.6165 | 0.6590 | 0.2339 |
| 27 | Sn | 0.2630 | 0.6399 | 0.9143 |
| 28 | Sn | 0.9401 | 0.6585 | 0.5736 |
| 29 | Pb | 0.5763 | 0.0005 | 0.9804 |
| 30 | Pb | 0.2030 | 0.3474 | 0.3872 |
| 31 | Pb | 0.2360 | 0.9950 | 0.6537 |
| 32 | Pb | 0.8503 | 0.3451 | 0.0544 |
| 33 | Pb | 0.9066 | 0.0031 | 0.3226 |

It was repeated 3×2×2 times, which gives 396 atoms and a box 14.3 Å wide at its narrowest. The time step was 2 fs, set by the lightest atom.

#### Heating until it flows

Three independent runs began at 100 K and were heated at 20 K/ps at zero pressure, with the cell free to change size and shape. The first run's table has every element. Each row is a mean over 2 ps. An element's order is the projection of its 20 strongest Bragg amplitudes on those of the crystal at rest, Re Σ F(hkl) F₀(hkl)* / Σ |F₀(hkl)|². Vibration lowers it gently, and melting takes it to 0. Its move is the mean squared shift, in Å², of its atoms' mean positions since two rows before. The order counts as lost from where its mean over the atoms stays under 0.25, which sliding layers or turning groups can bring about too. The box flows from where every element's move stays over 1.5 Å².

| T (K) | Enthalpy (meV/atom) | V (Å³/atom) | B order | O order | Sn order | Pb order | Mean order | B move | O move | Sn move | Pb move |
| --- | --- | --- | --- | --- | --- | --- | --- | --- | --- | --- | --- |
| 120 | 0.0 | 16.070 | 0.98 | 0.97 | 0.98 | 0.97 | 0.97 | 0.00 | 0.00 | 0.00 | 0.00 |
| 160 | 9.1 | 16.071 | 0.98 | 0.96 | 0.98 | 0.97 | 0.97 | 0.00 | 0.02 | 0.01 | 0.01 |
| 200 | 20.0 | 16.130 | 0.98 | 0.95 | 0.97 | 0.96 | 0.96 | 0.00 | 0.01 | 0.01 | 0.01 |
| 240 | 30.0 | 16.305 | 0.97 | 0.95 | 0.97 | 0.96 | 0.96 | 0.00 | 0.01 | 0.00 | 0.00 |
| 280 | 40.6 | 16.388 | 0.97 | 0.93 | 0.97 | 0.95 | 0.95 | 0.00 | 0.01 | 0.00 | 0.00 |
| 320 | 47.9 | 16.183 | 0.97 | 0.92 | 0.96 | 0.95 | 0.94 | 0.00 | 0.01 | 0.00 | 0.00 |
| 360 | 61.1 | 16.146 | 0.96 | 0.91 | 0.96 | 0.95 | 0.93 | 0.00 | 0.01 | 0.00 | 0.00 |
| 400 | 72.1 | 16.206 | 0.96 | 0.90 | 0.96 | 0.95 | 0.93 | 0.00 | 0.00 | 0.00 | 0.00 |
| 440 | 85.6 | 16.341 | 0.95 | 0.89 | 0.95 | 0.94 | 0.92 | 0.00 | 0.01 | 0.00 | 0.00 |
| 480 | 92.2 | 16.373 | 0.94 | 0.86 | 0.94 | 0.93 | 0.90 | 0.00 | 0.01 | 0.00 | 0.00 |
| 520 | 105.0 | 16.459 | 0.94 | 0.86 | 0.94 | 0.93 | 0.89 | 0.00 | 0.01 | 0.00 | 0.00 |
| 560 | 114.2 | 16.382 | 0.93 | 0.84 | 0.93 | 0.92 | 0.88 | 0.00 | 0.01 | 0.00 | 0.00 |
| 600 | 129.1 | 16.536 | 0.93 | 0.81 | 0.92 | 0.91 | 0.86 | 0.01 | 0.02 | 0.01 | 0.01 |
| 640 | 137.7 | 16.528 | 0.92 | 0.81 | 0.93 | 0.91 | 0.86 | 0.01 | 0.01 | 0.00 | 0.01 |
| 680 | 146.0 | 16.461 | 0.92 | 0.82 | 0.93 | 0.91 | 0.86 | 0.01 | 0.02 | 0.01 | 0.01 |
| 720 | 162.6 | 16.529 | 0.92 | 0.80 | 0.92 | 0.91 | 0.85 | 0.01 | 0.02 | 0.01 | 0.01 |
| 760 | 164.1 | 16.648 | 0.92 | 0.80 | 0.91 | 0.91 | 0.85 | 0.01 | 0.02 | 0.01 | 0.01 |
| 800 | 183.4 | 16.611 | 0.91 | 0.78 | 0.91 | 0.90 | 0.84 | 0.01 | 0.02 | 0.01 | 0.01 |
| 840 | 195.1 | 16.665 | 0.88 | 0.72 | 0.88 | 0.87 | 0.79 | 0.01 | 0.03 | 0.01 | 0.01 |
| 880 | 204.4 | 16.601 | 0.88 | 0.69 | 0.89 | 0.87 | 0.78 | 0.02 | 0.05 | 0.02 | 0.01 |
| 920 | 214.4 | 16.580 | 0.88 | 0.69 | 0.89 | 0.87 | 0.77 | 0.02 | 0.05 | 0.02 | 0.02 |
| 960 | 227.0 | 16.518 | 0.88 | 0.67 | 0.89 | 0.86 | 0.77 | 0.01 | 0.05 | 0.01 | 0.01 |
| 1000 | 245.3 | 16.592 | 0.87 | 0.60 | 0.88 | 0.86 | 0.73 | 0.02 | 0.12 | 0.02 | 0.02 |
| 1040 | 254.7 | 16.934 | 0.86 | 0.63 | 0.87 | 0.85 | 0.74 | 0.02 | 0.06 | 0.02 | 0.02 |
| 1080 | 261.8 | 16.877 | 0.85 | 0.56 | 0.87 | 0.83 | 0.69 | 0.04 | 0.19 | 0.04 | 0.03 |
| 1120 | 283.2 | 16.688 | 0.82 | 0.47 | 0.85 | 0.81 | 0.63 | 0.05 | 0.26 | 0.04 | 0.04 |
| 1160 | 287.6 | 16.714 | 0.84 | 0.56 | 0.86 | 0.83 | 0.68 | 0.04 | 0.32 | 0.04 | 0.04 |
| 1200 | 295.3 | 16.658 | 0.83 | 0.55 | 0.86 | 0.84 | 0.68 | 0.05 | 0.39 | 0.03 | 0.04 |
| 1240 | 313.5 | 16.637 | 0.81 | 0.48 | 0.83 | 0.81 | 0.63 | 0.04 | 0.24 | 0.03 | 0.03 |
| 1280 | 322.1 | 16.870 | 0.78 | 0.30 | 0.81 | 0.78 | 0.52 | 0.06 | 0.37 | 0.04 | 0.04 |
| 1320 | 349.5 | 16.970 | 0.75 | 0.17 | 0.80 | 0.76 | 0.44 | 0.05 | 0.53 | 0.04 | 0.03 |
| 1360 | 349.2 | 16.928 | 0.76 | 0.21 | 0.78 | 0.77 | 0.46 | 0.09 | 0.56 | 0.07 | 0.06 |
| 1400 | 376.8 | 17.346 | 0.75 | 0.15 | 0.77 | 0.74 | 0.42 | 0.09 | 0.65 | 0.08 | 0.07 |
| 1440 | 386.3 | 17.057 | 0.74 | 0.19 | 0.78 | 0.72 | 0.44 | 0.09 | 0.78 | 0.07 | 0.08 |
| 1480 | 393.4 | 17.051 | 0.71 | 0.14 | 0.75 | 0.71 | 0.40 | 0.11 | 0.75 | 0.08 | 0.09 |
| 1520 | 405.8 | 17.245 | 0.72 | 0.16 | 0.76 | 0.71 | 0.42 | 0.10 | 0.83 | 0.08 | 0.12 |
| 1560 | 410.6 | 17.091 | 0.75 | 0.24 | 0.79 | 0.74 | 0.47 | 0.09 | 1.03 | 0.06 | 0.08 |
| 1600 | 438.4 | 16.977 | 0.65 | 0.16 | 0.73 | 0.68 | 0.40 | 0.16 | 1.11 | 0.10 | 0.14 |
| 1640 | 458.7 | 17.165 | 0.64 | 0.13 | 0.71 | 0.63 | 0.37 | 0.13 | 1.32 | 0.07 | 0.10 |
| 1680 | 480.2 | 17.381 | 0.57 | 0.15 | 0.63 | 0.59 | 0.35 | 0.35 | 1.46 | 0.20 | 0.22 |
| 1720 | 500.7 | 17.147 | 0.50 | 0.13 | 0.58 | 0.56 | 0.32 | 0.53 | 1.87 | 0.28 | 0.28 |
| 1760 | 527.2 | 17.335 | 0.32 | 0.06 | 0.33 | 0.31 | 0.18 | 1.23 | 2.83 | 1.20 | 1.16 |
| 1800 | 551.9 | 17.726 | 0.16 | 0.03 | 0.15 | 0.16 | 0.09 | 3.17 | 4.86 | 2.96 | 2.64 |
| 1840 | 595.9 | 17.808 | 0.06 | 0.02 | 0.05 | 0.07 | 0.04 | 5.12 | 7.00 | 4.97 | 4.41 |
| 1880 | 593.5 | 18.352 | 0.03 | 0.01 | 0.03 | 0.01 | 0.01 | 5.73 | 8.02 | 7.62 | 6.68 |
| 1920 | 622.6 | 18.624 | 0.02 | 0.01 | 0.01 | 0.04 | 0.02 | 5.37 | 7.88 | 7.09 | 7.11 |
| 1960 | 652.6 | 18.540 | 0.00 | 0.00 | -0.01 | -0.01 | 0.00 | 8.48 | 10.98 | 10.51 | 9.51 |

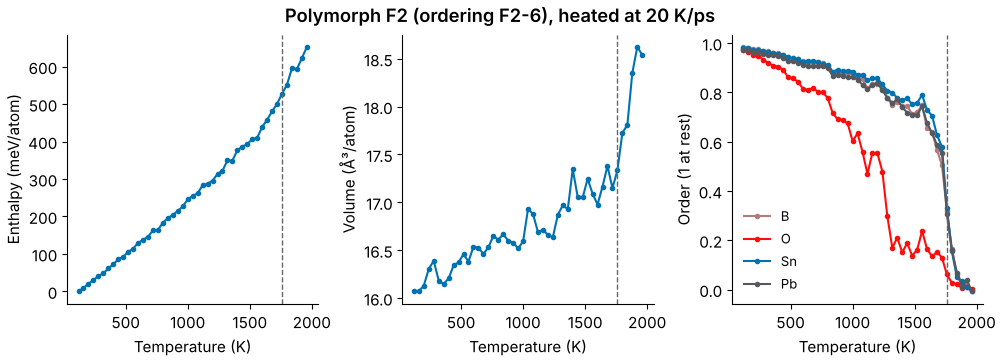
The enthalpy (from the first point), volume and each element's order as polymorph F2 (ordering F2-6) is heated at 20 K/ps in the learned potential. The dashed line, at 1760 K, is where the order's mean over the atoms falls under 0.25 for good.

Heated at 20 K/ps, the crystal lost its order at about 1760 K, and all its atoms flowed from about 1800 K. A perfect crystal with no surface superheats at this rate, so it would melt below where it flowed.

Another run, with the order's mean over the atoms, and the least move among the elements:

| T (K) | Enthalpy (meV/atom) | V (Å³/atom) | Mean order | Move |
| --- | --- | --- | --- | --- |
| 120 | 0.0 | 16.148 | 0.97 | 0.00 |
| 160 | 10.0 | 16.218 | 0.97 | 0.00 |
| 200 | 20.2 | 16.278 | 0.96 | 0.00 |
| 240 | 32.3 | 16.405 | 0.96 | 0.00 |
| 280 | 41.1 | 16.362 | 0.94 | 0.00 |
| 320 | 52.2 | 16.376 | 0.94 | 0.00 |
| 360 | 62.3 | 16.254 | 0.93 | 0.00 |
| 400 | 73.6 | 16.242 | 0.91 | 0.00 |
| 440 | 85.4 | 16.148 | 0.90 | 0.00 |
| 480 | 96.3 | 16.231 | 0.89 | 0.00 |
| 520 | 103.4 | 16.204 | 0.89 | 0.00 |
| 560 | 114.5 | 16.198 | 0.88 | 0.00 |
| 600 | 128.7 | 16.261 | 0.88 | 0.00 |
| 640 | 136.6 | 16.343 | 0.87 | 0.00 |
| 680 | 144.8 | 16.518 | 0.86 | 0.01 |
| 720 | 162.6 | 16.516 | 0.85 | 0.01 |
| 760 | 168.9 | 16.573 | 0.84 | 0.01 |
| 800 | 179.5 | 16.447 | 0.83 | 0.01 |
| 840 | 190.7 | 16.438 | 0.80 | 0.01 |
| 880 | 200.4 | 16.714 | 0.81 | 0.01 |
| 920 | 210.2 | 16.639 | 0.78 | 0.01 |
| 960 | 223.3 | 16.663 | 0.79 | 0.01 |
| 1000 | 237.8 | 16.541 | 0.78 | 0.02 |
| 1040 | 248.9 | 16.659 | 0.76 | 0.01 |
| 1080 | 249.7 | 16.633 | 0.76 | 0.02 |
| 1120 | 281.7 | 16.557 | 0.70 | 0.02 |
| 1160 | 292.4 | 16.782 | 0.67 | 0.02 |
| 1200 | 305.3 | 17.117 | 0.66 | 0.03 |
| 1240 | 315.4 | 17.279 | 0.65 | 0.03 |
| 1280 | 329.2 | 17.118 | 0.51 | 0.04 |
| 1320 | 342.7 | 17.012 | 0.46 | 0.08 |
| 1360 | 352.1 | 17.122 | 0.60 | 0.04 |
| 1400 | 361.1 | 17.146 | 0.55 | 0.08 |
| 1440 | 377.9 | 17.119 | 0.45 | 0.03 |
| 1480 | 391.5 | 16.960 | 0.41 | 0.05 |
| 1520 | 393.2 | 16.922 | 0.42 | 0.05 |
| 1560 | 426.3 | 16.852 | 0.41 | 0.06 |
| 1600 | 446.5 | 16.987 | 0.40 | 0.16 |
| 1640 | 481.6 | 17.027 | 0.30 | 0.41 |
| 1680 | 505.2 | 17.511 | 0.18 | 1.13 |
| 1720 | 536.5 | 17.486 | 0.09 | 2.00 |
| 1760 | 563.4 | 17.604 | 0.07 | 2.98 |
| 1800 | 575.4 | 17.561 | 0.02 | 4.11 |
| 1840 | 589.4 | 17.841 | 0.01 | 5.41 |
| 1880 | 609.7 | 17.696 | 0.00 | 7.25 |

Another run, with the order's mean over the atoms, and the least move among the elements:

| T (K) | Enthalpy (meV/atom) | V (Å³/atom) | Mean order | Move |
| --- | --- | --- | --- | --- |
| 120 | 0.0 | 16.057 | 0.96 | 0.00 |
| 160 | 11.4 | 16.128 | 0.96 | 0.00 |
| 200 | 20.9 | 16.183 | 0.95 | 0.01 |
| 240 | 31.6 | 16.201 | 0.95 | 0.00 |
| 280 | 43.0 | 16.223 | 0.94 | 0.00 |
| 320 | 52.5 | 16.259 | 0.93 | 0.00 |
| 360 | 63.0 | 16.287 | 0.93 | 0.00 |
| 400 | 75.6 | 16.294 | 0.91 | 0.00 |
| 440 | 84.2 | 16.296 | 0.91 | 0.00 |
| 480 | 96.0 | 16.207 | 0.90 | 0.00 |
| 520 | 105.0 | 16.166 | 0.89 | 0.00 |
| 560 | 116.7 | 16.287 | 0.88 | 0.01 |
| 600 | 126.4 | 16.491 | 0.86 | 0.01 |
| 640 | 140.9 | 16.497 | 0.87 | 0.01 |
| 680 | 149.1 | 16.610 | 0.86 | 0.01 |
| 720 | 154.1 | 16.684 | 0.87 | 0.01 |
| 760 | 174.9 | 16.565 | 0.83 | 0.01 |
| 800 | 183.9 | 16.420 | 0.83 | 0.01 |
| 840 | 191.1 | 16.554 | 0.82 | 0.01 |
| 880 | 217.3 | 16.638 | 0.82 | 0.01 |
| 920 | 217.4 | 16.572 | 0.79 | 0.01 |
| 960 | 225.5 | 16.578 | 0.79 | 0.01 |
| 1000 | 240.6 | 16.644 | 0.74 | 0.02 |
| 1040 | 259.9 | 16.835 | 0.70 | 0.02 |
| 1080 | 261.1 | 16.539 | 0.73 | 0.02 |
| 1120 | 266.6 | 16.429 | 0.73 | 0.02 |
| 1160 | 275.3 | 16.422 | 0.75 | 0.02 |
| 1200 | 296.2 | 16.392 | 0.66 | 0.02 |
| 1240 | 311.1 | 16.489 | 0.66 | 0.02 |
| 1280 | 325.6 | 16.666 | 0.63 | 0.03 |
| 1320 | 336.9 | 16.637 | 0.54 | 0.04 |
| 1360 | 349.4 | 16.882 | 0.44 | 0.04 |
| 1400 | 356.3 | 16.846 | 0.47 | 0.04 |
| 1440 | 373.8 | 16.770 | 0.43 | 0.05 |
| 1480 | 381.3 | 16.934 | 0.42 | 0.05 |
| 1520 | 407.5 | 17.114 | 0.45 | 0.06 |
| 1560 | 430.8 | 17.203 | 0.36 | 0.09 |
| 1600 | 445.4 | 17.316 | 0.39 | 0.13 |
| 1640 | 461.2 | 17.046 | 0.37 | 0.18 |
| 1680 | 490.3 | 17.290 | 0.38 | 0.16 |
| 1720 | 504.9 | 17.434 | 0.34 | 0.27 |
| 1760 | 501.1 | 17.497 | 0.28 | 0.38 |
| 1800 | 546.7 | 17.498 | 0.20 | 1.08 |
| 1840 | 571.3 | 17.306 | 0.08 | 3.18 |
| 1880 | 594.7 | 17.856 | 0.01 | 6.84 |
| 1920 | 606.3 | 18.114 | 0.02 | 7.31 |
| 1960 | 645.9 | 18.857 | 0.00 | 10.78 |
| 2000 | 657.2 | 19.210 | -0.01 | 9.65 |

Read in the same way, the runs give:

| Run | Order lost (K) | Flows (K) |
| --- | --- | --- |
| 1 | 1760 | 1800 |
| 2 | 1680 | 1720 |
| 3 | 1800 | 1840 |

Over 3 independent heating runs the order was lost at 1747 ± 35 K. That error is the runs' scatter, and leaves out the potential's own. It is the standard error of the mean, or half the step between rows if that is larger.

#### The crystal beside its own melt

A second copy of the box was melted, and cooled to 1240 K. That melt and the crystal were each followed there for 8 ps at zero pressure. The enthalpy is from the crystal at rest. Errors are from five blocks, and are doubled, since blocks so short are correlated.

|  | Enthalpy (meV/atom) | V (Å³/atom) |
| --- | --- | --- |
| Crystal | 351.2 ± 6.4 | 16.980 ± 0.146 |
| Melt | 426.3 ± 5.9 | 17.182 ± 0.321 |

So the heat of melting at that temperature is 426.3 − 351.2 = 75 ± 9 meV per atom, and the volume changes by 17.182/16.980 − 1 = 1%. A melt that is thick at that temperature may not have had time to settle, which those errors leave out.

A surface takes away the barrier to melting, so such a melt was stacked on a slab of the crystal 28.9 Å thick, cut across the a axis where that leaves the least dipole. That gave 1188 atoms, 45.8 Å long, with two interfaces of 456 Å². Copies settled for 4 ps at each temperature and then ran for 40 ps at zero pressure. Melting takes up heat and freezing gives it out, so the enthalpy shows which side grows. The table has it in meV per atom, from the mean of each run's first three values.

| Time (ps) | 1010 K | 1130 K | 1260 K | 1390 K | 1510 K | 1640 K |
| --- | --- | --- | --- | --- | --- | --- |
| 1 | 8.1 | 2.8 | 8.6 | 0.0 | -6.0 | -8.6 |
| 3 | -3.9 | -0.3 | -2.0 | -1.0 | 0.1 | 1.5 |
| 5 | -4.2 | -2.5 | -6.6 | 1.0 | 5.9 | 7.2 |
| 7 | 2.2 | -6.1 | -9.4 | -1.2 | 10.6 | -4.9 |
| 9 | 0.0 | -8.2 | 1.9 | -0.8 | 9.4 | 3.2 |
| 11 | -9.8 | -11.4 | 5.4 | 1.2 | 15.4 | 10.3 |
| 13 | -9.0 | -18.8 | -1.2 | 0.1 | 14.1 | 3.6 |
| 15 | -9.7 | -20.9 | -2.7 | 4.1 | 19.7 | 11.5 |
| 17 | -9.0 | -26.7 | -4.5 | 2.2 | 20.4 | 16.0 |
| 19 | -7.6 | -23.0 | -0.2 | 3.3 | 23.2 | 14.0 |
| 21 | -1.8 | -18.0 | 3.0 | 11.9 | 24.6 | 7.0 |
| 23 | -14.2 | -20.2 | 4.5 | 1.8 | 14.0 | 19.1 |
| 25 | -15.4 | -22.5 | 3.9 | 10.2 | 21.4 | 15.0 |
| 27 | -10.3 | -23.9 | 2.5 | 9.7 | 22.5 | 8.9 |
| 29 | -16.0 | -21.2 | 1.5 | 5.1 | 13.5 | 7.0 |
| 31 | -11.6 | -18.5 | 3.5 | 12.7 | 13.6 | 13.3 |
| 33 | -17.4 | -27.0 | 3.6 | 20.2 | 10.0 | 12.0 |
| 35 | -15.0 | -24.5 | 2.8 | 13.3 | 6.4 | 19.4 |
| 37 | -18.8 | -29.9 | 4.5 | 19.7 | 5.5 | 18.4 |
| 39 | -15.0 | -21.4 | 8.8 | 24.3 | 8.8 | 7.4 |

The mean of the last three values, over the heat of melting of 75 meV per atom, is the run's rise, which is about the share of the box that melted between those times. It misses what melted sooner, so it can be small in a hot run whose slab has gone. Its error is from the scatter between successive values, taken 1.6 times since they are correlated. The table also gives the share of each element's atoms in the slab that ended within 1.5 Å of where they began, and the share of the melt's atoms within 0.7 Å of the crystal's lattice, carried on beyond its faces, at the start and at the end. A run melts if its rise is over 6% and over twice its error. If instead no element kept 30% of its places, its slab counts as gone, by melting while it settled, provided that a colder run melted. Otherwise it has only left its places, as sliding would do too. It grows if half the melt ends on the lattice, or if the enthalpy fell by 6% and the share on the lattice rose by 10 points, since a cold melt also gives out heat by relaxing.

| T (K) | Rise (%) | B kept (%) | O kept (%) | Sn kept (%) | Pb kept (%) | Melt on the lattice (%) | Verdict |
| --- | --- | --- | --- | --- | --- | --- | --- |
| 1010 | -22 ± 7 | 91 | 68 | 89 | 89 | 4 to 5 | steady |
| 1130 | -34 ± 5 | 80 | 51 | 85 | 82 | 2 to 4 | steady |
| 1260 | 7 ± 6 | 64 | 26 | 60 | 66 | 3 to 4 | steady |
| 1390 | 25 ± 6 | 19 | 10 | 14 | 18 | 4 to 3 | melts |
| 1510 | 9 ± 6 | 2 | 1 | 1 | 2 | 4 to 4 | slab gone |
| 1640 | 20 ± 9 | 1 | 0 | 1 | 1 | 2 to 2 | melts |

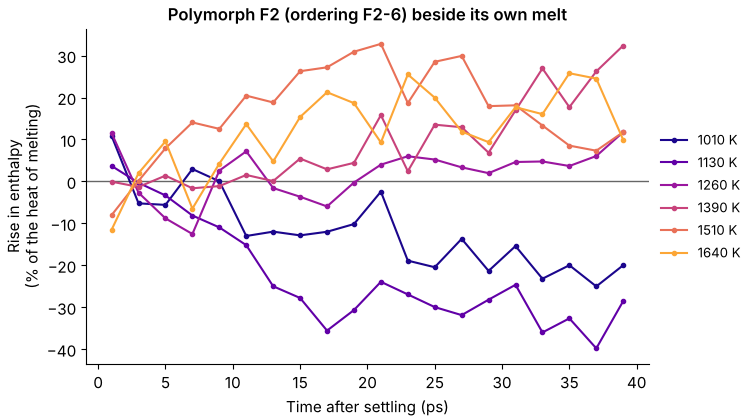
The enthalpy of a box of polymorph F2 (ordering F2-6) and its melt against time, at 6 temperatures, from each run's start and as a share of the heat of melting. A rising line is melting, and a falling one is growth or a relaxing melt. A level line is a slab that neither melts nor grows, or one that has already gone. At 1510 K the slab had gone, but any rise from the run's start to its end is too small or too uncertain to show by itself that it melted.

Beside its own melt it melted from 1390 K, and at 1260 K did not clearly melt in 40 ps. It was never seen to grow, so the melting point may be well below 1390 K, and below runs in which the slab stood. A complex crystal grows far more slowly than it melts, and a slab this thin can melt a little below the bulk. This is melting to a liquid of the same composition, and a real sample may first split into other compounds, which takes longer than any of these runs.

#### Runs at fixed temperatures

Independent runs began from the crystal at rest. Each settled for 10 ps and was measured for 20 ps at zero pressure, and then ran for 20 ps in its mean cell with a weak thermostat, so that the vibrations are undisturbed. The temperatures were chosen from the runs above. The enthalpy is measured from the crystal at rest, and errors are from five blocks.

| T set (K) | T found (K) | Enthalpy (meV/atom) | V (Å³/atom) | a (Å) | b (Å) | c (Å) | α (°) | β (°) | γ (°) |
| --- | --- | --- | --- | --- | --- | --- | --- | --- | --- |
| 300 | 297 | 77.7 ± 0.5 | 16.282 ± 0.024 | 5.018 ± 0.004 | 8.672 ± 0.015 | 13.302 ± 0.011 | 77.88 ± 0.09 | 79.17 ± 0.10 | 73.41 ± 0.19 |
| 500 | 496 | 130.7 ± 1.2 | 16.344 ± 0.034 | 5.030 ± 0.005 | 8.738 ± 0.027 | 13.273 ± 0.006 | 77.35 ± 0.18 | 78.95 ± 0.10 | 73.06 ± 0.17 |
| 725 | 717 | 191.0 ± 0.9 | 16.546 ± 0.026 | 5.024 ± 0.003 | 8.882 ± 0.022 | 13.262 ± 0.015 | 77.43 ± 0.13 | 78.70 ± 0.14 | 72.76 ± 0.18 |
| 950 | 933 | 252.1 ± 2.4 | 16.726 ± 0.040 | 5.024 ± 0.007 | 8.996 ± 0.027 | 13.255 ± 0.011 | 76.69 ± 0.35 | 78.69 ± 0.12 | 72.96 ± 0.15 |
| 1150 | 1159 | 319.3 ± 1.9 | 16.819 ± 0.075 | 4.992 ± 0.012 | 8.963 ± 0.031 | 13.322 ± 0.016 | 78.50 ± 0.24 | 78.86 ± 0.12 | 73.93 ± 0.38 |

A run that is still changing shows a drift. These are successive tenths of each measured stretch, as the enthalpy in meV per atom and V in Å³ per atom.

| Tenth | 300 K | 500 K | 725 K | 950 K | 1150 K |
| --- | --- | --- | --- | --- | --- |
| 1 | 80.3, 16.247 | 133.9, 16.269 | 193.1, 16.681 | 246.5, 16.531 | 321.8, 16.687 |
| 2 | 78.3, 16.258 | 132.5, 16.252 | 186.1, 16.607 | 245.3, 16.614 | 312.4, 16.529 |
| 3 | 77.1, 16.347 | 130.1, 16.234 | 188.8, 16.515 | 260.7, 16.697 | 316.0, 16.726 |
| 4 | 77.1, 16.282 | 130.2, 16.398 | 192.2, 16.535 | 256.5, 16.844 | 326.1, 16.950 |
| 5 | 76.9, 16.229 | 131.7, 16.376 | 190.3, 16.546 | 246.4, 16.776 | 326.4, 16.878 |
| 6 | 79.4, 16.286 | 133.8, 16.456 | 187.5, 16.555 | 257.6, 16.732 | 325.8, 16.796 |
| 7 | 78.9, 16.351 | 132.5, 16.482 | 190.9, 16.513 | 250.8, 16.858 | 309.9, 16.699 |
| 8 | 77.4, 16.372 | 129.1, 16.384 | 196.8, 16.474 | 244.8, 16.614 | 322.4, 16.788 |
| 9 | 75.7, 16.194 | 127.3, 16.320 | 195.5, 16.571 | 254.8, 16.814 | 317.5, 16.991 |
| 10 | 76.4, 16.258 | 126.0, 16.266 | 188.9, 16.466 | 257.5, 16.782 | 315.1, 17.147 |

Straight lines were put through the runs at 300, 500, 725, 950 and 1150 K. They take the two coldest runs, and further ones for as long as the framework stands, no element diffuses and the relaxed frame stays within 3 meV per atom of the coldest's (below). A line's slope is Σ (T − T̄) y / Σ (T − T̄)², where T is the temperature found and Σ (T − T̄)² = 467203 K². With y = ln V, the volume's expansion is 19.045/467203 = 41 ± 5 × 10⁻⁶/K. The same for a, b and c gives -6 ± 4, 44 ± 9 and 1 ± 4 × 10⁻⁶/K. With y the enthalpy in meV, the heat capacity is 130757/467203 = 0.2799 meV/K per atom, or 3.25 ± 0.04 k. The errors are from the blocks' errors, or from the points' scatter about the line where that is larger. These are means over that range with classical nuclei, and a classical harmonic crystal has exactly 3 k. Here O's order falls from 0.91 to 0.26, so the slopes need not be those of the undisturbed crystal at 300 K.

#### Whether it survives

The last frame of each run was relaxed at 0 K, cell and all. A crystal that only vibrated returns to its starting energy, one that gathered defects ends above it, and an end below it is a lower structure or distortion that this box can hold. The framework counts as standing if the order's mean over the atoms is over 0.2 and some element's is over 0.3.

| T (K) | B order | O order | Sn order | Pb order | Mean order | Relaxed energy (meV/atom) | Relaxed V (Å³/atom) | Atoms off their sites |
| --- | --- | --- | --- | --- | --- | --- | --- | --- |
| 300 | 0.96 | 0.91 | 0.96 | 0.95 | 0.93 | -0.2 | 16.023 | 0 |
| 500 | 0.94 | 0.86 | 0.94 | 0.93 | 0.90 | -0.1 | 16.046 | 0 |
| 725 | 0.90 | 0.77 | 0.91 | 0.89 | 0.83 | -0.2 | 16.021 | 0 |
| 950 | 0.88 | 0.72 | 0.89 | 0.87 | 0.79 | -0.2 | 16.021 | 0 |
| 1150 | 0.84 | 0.26 | 0.86 | 0.84 | 0.52 | -0.2 | 16.018 | 108 O |

The framework stood for 50 ps at 300, 500, 725, 950 and 1150 K. Relaxed at 0 K, the last frame from 300, 500, 725 and 950 K returned to the starting structure. That from 1150 K ended level with the starting structure, with 108 atoms more than 0.7 Å from any starting site of their element. O changed place at 1150 K without travelling far, whether by hops, by groups that turn or by a part that slid.

#### Thermal motion

The atoms' paths were followed over the last 40 ps of each run.

The mean squared displacement of B, in Å²:

| Time (ps) | 300 K | 500 K | 725 K | 950 K | 1150 K |
| --- | --- | --- | --- | --- | --- |
| 0.05 | 0.022 | 0.036 | 0.055 | 0.070 | 0.088 |
| 0.10 | 0.043 | 0.071 | 0.109 | 0.139 | 0.176 |
| 0.15 | 0.066 | 0.107 | 0.162 | 0.204 | 0.254 |
| 0.25 | 0.089 | 0.145 | 0.222 | 0.283 | 0.360 |
| 0.45 | 0.098 | 0.159 | 0.247 | 0.322 | 0.427 |
| 0.75 | 0.101 | 0.159 | 0.253 | 0.327 | 0.439 |
| 1.35 | 0.080 | 0.132 | 0.207 | 0.283 | 0.396 |
| 2.30 | 0.083 | 0.139 | 0.215 | 0.288 | 0.402 |
| 4.00 | 0.087 | 0.137 | 0.216 | 0.280 | 0.395 |
| 6.00 | 0.085 | 0.142 | 0.216 | 0.283 | 0.390 |
| 8.00 | 0.084 | 0.144 | 0.224 | 0.278 | 0.406 |
| 10.00 | 0.083 | 0.142 | 0.220 | 0.293 | 0.414 |
| 12.00 | 0.084 | 0.137 | 0.224 | 0.287 | 0.397 |
| 14.00 | 0.091 | 0.135 | 0.219 | 0.293 | 0.421 |
| 16.00 | 0.087 | 0.130 | 0.196 | 0.262 | 0.402 |

The mean squared displacement of O, in Å²:

| Time (ps) | 300 K | 500 K | 725 K | 950 K | 1150 K |
| --- | --- | --- | --- | --- | --- |
| 0.05 | 0.049 | 0.081 | 0.122 | 0.155 | 0.194 |
| 0.10 | 0.100 | 0.165 | 0.252 | 0.324 | 0.413 |
| 0.15 | 0.142 | 0.233 | 0.354 | 0.453 | 0.579 |
| 0.25 | 0.178 | 0.290 | 0.446 | 0.584 | 0.771 |
| 0.45 | 0.199 | 0.313 | 0.479 | 0.642 | 0.900 |
| 0.75 | 0.191 | 0.292 | 0.458 | 0.631 | 0.936 |
| 1.35 | 0.165 | 0.267 | 0.417 | 0.601 | 0.936 |
| 2.30 | 0.168 | 0.276 | 0.427 | 0.615 | 0.986 |
| 4.00 | 0.175 | 0.273 | 0.431 | 0.611 | 1.040 |
| 6.00 | 0.170 | 0.272 | 0.428 | 0.609 | 1.090 |
| 8.00 | 0.173 | 0.280 | 0.440 | 0.633 | 1.202 |
| 10.00 | 0.169 | 0.277 | 0.439 | 0.650 | 1.270 |
| 12.00 | 0.169 | 0.270 | 0.442 | 0.641 | 1.318 |
| 14.00 | 0.181 | 0.267 | 0.436 | 0.647 | 1.439 |
| 16.00 | 0.170 | 0.264 | 0.401 | 0.628 | 1.507 |

The mean squared displacement of Sn, in Å²:

| Time (ps) | 300 K | 500 K | 725 K | 950 K | 1150 K |
| --- | --- | --- | --- | --- | --- |
| 0.05 | 0.014 | 0.022 | 0.033 | 0.042 | 0.052 |
| 0.10 | 0.042 | 0.068 | 0.102 | 0.129 | 0.159 |
| 0.15 | 0.072 | 0.118 | 0.178 | 0.224 | 0.276 |
| 0.25 | 0.107 | 0.175 | 0.271 | 0.342 | 0.426 |
| 0.45 | 0.111 | 0.175 | 0.267 | 0.340 | 0.437 |
| 0.75 | 0.109 | 0.167 | 0.266 | 0.336 | 0.443 |
| 1.35 | 0.090 | 0.146 | 0.224 | 0.297 | 0.399 |
| 2.30 | 0.095 | 0.152 | 0.233 | 0.305 | 0.405 |
| 4.00 | 0.099 | 0.155 | 0.233 | 0.308 | 0.403 |
| 6.00 | 0.096 | 0.155 | 0.239 | 0.299 | 0.394 |
| 8.00 | 0.096 | 0.161 | 0.246 | 0.306 | 0.404 |
| 10.00 | 0.093 | 0.157 | 0.239 | 0.306 | 0.427 |
| 12.00 | 0.095 | 0.148 | 0.247 | 0.314 | 0.411 |
| 14.00 | 0.100 | 0.151 | 0.240 | 0.307 | 0.407 |
| 16.00 | 0.101 | 0.148 | 0.221 | 0.296 | 0.407 |

The mean squared displacement of Pb, in Å²:

| Time (ps) | 300 K | 500 K | 725 K | 950 K | 1150 K |
| --- | --- | --- | --- | --- | --- |
| 0.05 | 0.009 | 0.015 | 0.022 | 0.028 | 0.034 |
| 0.10 | 0.030 | 0.050 | 0.074 | 0.095 | 0.115 |
| 0.15 | 0.057 | 0.093 | 0.140 | 0.179 | 0.219 |
| 0.25 | 0.098 | 0.162 | 0.248 | 0.321 | 0.398 |
| 0.45 | 0.121 | 0.197 | 0.301 | 0.395 | 0.509 |
| 0.75 | 0.109 | 0.172 | 0.268 | 0.345 | 0.449 |
| 1.35 | 0.083 | 0.142 | 0.217 | 0.297 | 0.398 |
| 2.30 | 0.090 | 0.152 | 0.228 | 0.306 | 0.409 |
| 4.00 | 0.094 | 0.151 | 0.235 | 0.299 | 0.402 |
| 6.00 | 0.093 | 0.160 | 0.234 | 0.309 | 0.415 |
| 8.00 | 0.092 | 0.161 | 0.242 | 0.293 | 0.418 |
| 10.00 | 0.089 | 0.149 | 0.233 | 0.327 | 0.429 |
| 12.00 | 0.094 | 0.146 | 0.233 | 0.325 | 0.423 |
| 14.00 | 0.101 | 0.151 | 0.234 | 0.334 | 0.410 |
| 16.00 | 0.091 | 0.152 | 0.222 | 0.299 | 0.421 |

U is the variance of an atom's position along one direction, for the atoms that kept to one site, with their mean position over each picosecond within 1 Å of it, and B = 8π²U is the thermal factor that diffraction would measure. Their errors are from the scatter among copies of one site, and from how far the run was off its temperature, and are doubled, since the copies don't move independently. The counts and the furthest move compare an atom's mean position in the last picosecond with that in the first, so they leave out vibration and fast turning. D is a sixth of the slope of the mean squared displacement, between a tenth and four tenths of the run. It is resolved if it's over three times its error, from resampling the atoms, and ten atoms went beyond 2 Å, or if it's over twice its error and five went beyond 6 Å. The element then diffuses if two went beyond 6 Å, and otherwise D is an upper limit. Short of that, it changes place if any atom went beyond 2 Å, and strays if over a quarter of its atoms didn't keep to one site. Otherwise it vibrates, off its site if half its atoms ended over 0.5 Å from any.

| T (K) | Element | Atoms | Kept one site | Median from a site (Å) | U (Å²) | B (Å²) | Over 2 Å | Over 6 Å | Furthest (Å) | D (cm²/s) | Verdict |
| --- | --- | --- | --- | --- | --- | --- | --- | --- | --- | --- | --- |
| 300 | B | 72 | 72 | 0.07 | 0.0142 ± 0.0004 | 1.12 ± 0.03 | 0 | 0 | 0.2 | not resolved | vibrates |
| 300 | O | 216 | 216 | 0.15 | 0.0286 ± 0.0007 | 2.26 ± 0.05 | 0 | 0 | 0.3 | not resolved | vibrates |
| 300 | Sn | 48 | 48 | 0.11 | 0.0158 ± 0.0005 | 1.25 ± 0.04 | 0 | 0 | 0.2 | not resolved | vibrates |
| 300 | Pb | 60 | 60 | 0.09 | 0.0154 ± 0.0004 | 1.22 ± 0.03 | 0 | 0 | 0.2 | not resolved | vibrates |
| 500 | B | 72 | 72 | 0.09 | 0.0228 ± 0.0005 | 1.80 ± 0.04 | 0 | 0 | 0.3 | not resolved | vibrates |
| 500 | O | 216 | 216 | 0.17 | 0.0452 ± 0.0008 | 3.57 ± 0.07 | 0 | 0 | 0.5 | not resolved | vibrates |
| 500 | Sn | 48 | 48 | 0.14 | 0.0250 ± 0.0006 | 1.97 ± 0.04 | 0 | 0 | 0.3 | not resolved | vibrates |
| 500 | Pb | 60 | 60 | 0.11 | 0.0250 ± 0.0006 | 1.97 ± 0.05 | 0 | 0 | 0.2 | not resolved | vibrates |
| 725 | B | 72 | 72 | 0.11 | 0.0361 ± 0.0009 | 2.85 ± 0.07 | 0 | 0 | 0.3 | not resolved | vibrates |
| 725 | O | 216 | 210 | 0.19 | 0.0703 ± 0.0017 | 5.55 ± 0.13 | 0 | 0 | 0.5 | not resolved | vibrates |
| 725 | Sn | 48 | 48 | 0.16 | 0.0392 ± 0.0012 | 3.09 ± 0.09 | 0 | 0 | 0.3 | not resolved | vibrates |
| 725 | Pb | 60 | 60 | 0.11 | 0.0387 ± 0.0010 | 3.06 ± 0.08 | 0 | 0 | 0.3 | not resolved | vibrates |
| 950 | B | 72 | 72 | 0.16 | 0.0479 ± 0.0019 | 3.78 ± 0.15 | 0 | 0 | 0.5 | not resolved | vibrates |
| 950 | O | 216 | 176 | 0.23 | 0.0971 ± 0.0038 | 7.67 ± 0.30 | 3 | 0 | 2.4 | not resolved | changes place |
| 950 | Sn | 48 | 48 | 0.20 | 0.0507 ± 0.0021 | 4.00 ± 0.16 | 0 | 0 | 0.4 | not resolved | vibrates |
| 950 | Pb | 60 | 60 | 0.14 | 0.0514 ± 0.0021 | 4.06 ± 0.17 | 0 | 0 | 0.4 | not resolved | vibrates |
| 1150 | B | 72 | 72 | 0.15 | 0.0668 ± 0.0016 | 5.28 ± 0.13 | 0 | 0 | 0.6 | not resolved | vibrates |
| 1150 | O | 216 | 42 | 0.47 | 0.1429 ± 0.0043 | 11.28 ± 0.34 | 25 | 0 | 2.9 | at most 6.59e-7 ± 7.37e-8 | changes place |
| 1150 | Sn | 48 | 48 | 0.18 | 0.0676 ± 0.0014 | 5.34 ± 0.11 | 0 | 0 | 0.5 | not resolved | vibrates |
| 1150 | Pb | 60 | 60 | 0.15 | 0.0683 ± 0.0018 | 5.39 ± 0.14 | 0 | 0 | 0.6 | not resolved | vibrates |

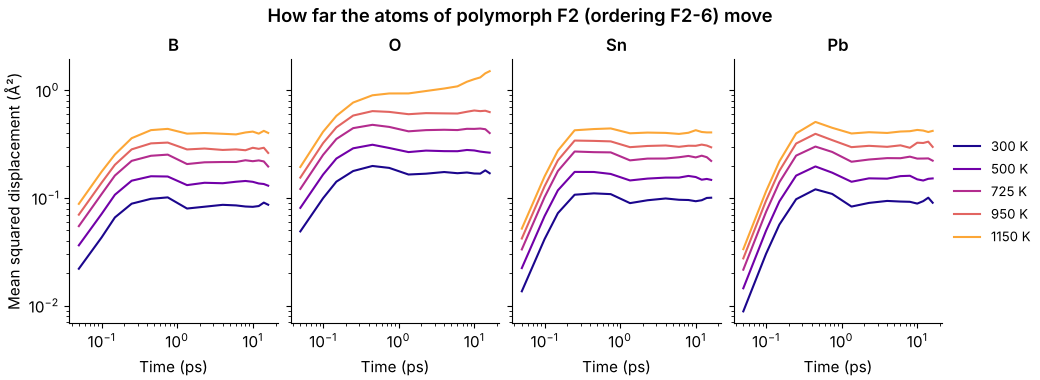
Each element's mean squared displacement against time in polymorph F2 (ordering F2-6), with no defects put in. A level line is bounded motion, such as vibration or a group's turning, and one that keeps rising is hopping, diffusion or the sliding of layers or chains.

#### Radial distributions

g(r) is the density of one element's atoms at a distance r from another's, over their mean density. It was gathered in the mean cell in steps of 0.05 Å, and is printed in steps of 0.1 Å from the first that isn't empty.

At 300 K:

| r (Å) | B–B | B–O | B–Sn | B–Pb | O–O | O–Sn | O–Pb | Sn–Sn | Sn–Pb | Pb–Pb |
| --- | --- | --- | --- | --- | --- | --- | --- | --- | --- | --- |
| 1.25 | 0 | 0.10 | 0 | 0 | 0 | 0 | 0 | 0 | 0 | 0 |
| 1.35 | 0 | 28.86 | 0 | 0 | 0 | 0 | 0 | 0 | 0 | 0 |
| 1.45 | 0 | 8.54 | 0 | 0 | 0 | 0 | 0 | 0 | 0 | 0 |
| 1.55 | 0 | 0.01 | 0 | 0 | 0 | 0 | 0 | 0 | 0 | 0 |
| 1.65 | 0 | 0 | 0 | 0 | 0 | 0 | 0 | 0 | 0 | 0 |
| 1.75 | 0 | 0 | 0 | 0 | 0 | 0 | 0 | 0 | 0 | 0 |
| 1.85 | 0 | 0 | 0 | 0 | 0 | 0 | 0 | 0 | 0 | 0 |
| 1.95 | 0 | 0 | 0 | 0 | 0 | 1.05 | 0 | 0 | 0 | 0 |
| 2.05 | 0 | 0 | 0 | 0 | 0 | 10.32 | 0.08 | 0 | 0 | 0 |
| 2.15 | 0 | 0 | 0 | 0 | 0 | 4.86 | 2.14 | 0 | 0 | 0 |
| 2.25 | 0 | 0 | 0 | 0 | 0.30 | 0.28 | 3.15 | 0 | 0 | 0 |
| 2.35 | 0 | 0 | 0 | 0 | 4.91 | 0 | 2.21 | 0 | 0 | 0 |
| 2.45 | 0 | 0 | 0 | 0 | 3.06 | 0 | 3.22 | 0 | 0 | 0 |
| 2.55 | 0 | 0 | 0 | 0 | 0.08 | 0 | 3.33 | 0 | 0 | 0 |
| 2.65 | 0 | 0 | 0 | 0 | 0.02 | 0 | 2.44 | 0 | 0 | 0 |
| 2.75 | 0 | 0 | 0.02 | 0.01 | 0.22 | 0 | 1.37 | 0 | 0 | 0 |
| 2.85 | 0 | 0 | 0.32 | 0.07 | 0.81 | 0 | 0.64 | 0 | 0 | 0 |
| 2.95 | 0 | 0.02 | 2.60 | 0.63 | 1.45 | 0.02 | 0.43 | 0 | 0 | 0 |
| 3.05 | 0 | 0.04 | 6.98 | 2.64 | 1.60 | 0.05 | 0.50 | 0 | 0 | 0 |
| 3.15 | 0 | 0.11 | 7.74 | 5.85 | 1.45 | 0.16 | 0.75 | 0 | 0 | 0 |
| 3.25 | 0 | 0.25 | 3.73 | 8.20 | 1.40 | 0.34 | 1.10 | 0 | 0 | 0 |
| 3.35 | 0 | 0.45 | 0.62 | 7.41 | 1.40 | 0.63 | 1.36 | 0.01 | 0.02 | 0 |
| 3.45 | 0 | 0.88 | 0.02 | 4.44 | 1.41 | 0.90 | 1.52 | 0.06 | 0.09 | 0 |
| 3.55 | 0 | 1.65 | 0 | 1.86 | 1.28 | 1.07 | 1.48 | 0.32 | 0.34 | 0 |
| 3.65 | 0 | 2.48 | 0 | 0.44 | 1.04 | 1.05 | 1.26 | 1.09 | 1.05 | 0.03 |
| 3.75 | 0.01 | 2.27 | 0 | 0.08 | 0.78 | 0.85 | 0.87 | 1.85 | 2.17 | 0.33 |
| 3.85 | 0.10 | 1.26 | 0.01 | 0.02 | 0.61 | 0.68 | 0.57 | 2.49 | 3.80 | 1.14 |
| 3.95 | 0.27 | 0.58 | 0.05 | 0 | 0.50 | 0.64 | 0.32 | 2.27 | 5.72 | 2.76 |
| 4.05 | 0.58 | 0.37 | 0.13 | 0.02 | 0.41 | 1.03 | 0.34 | 1.43 | 5.59 | 3.86 |
| 4.15 | 1.27 | 0.62 | 0.32 | 0.08 | 0.41 | 1.66 | 0.52 | 0.75 | 3.58 | 2.90 |
| 4.25 | 2.01 | 1.11 | 0.64 | 0.26 | 0.40 | 2.02 | 0.94 | 0.25 | 1.52 | 1.19 |
| 4.35 | 2.38 | 1.58 | 0.94 | 0.48 | 0.44 | 1.82 | 1.56 | 0.08 | 0.39 | 0.26 |
| 4.45 | 2.10 | 1.68 | 1.39 | 0.73 | 0.43 | 1.30 | 1.92 | 0.05 | 0.05 | 0.05 |
| 4.55 | 1.59 | 1.61 | 1.76 | 0.83 | 0.43 | 1.19 | 1.86 | 0.11 | 0.03 | 0.07 |
| 4.65 | 1.09 | 1.53 | 1.98 | 0.90 | 0.49 | 1.32 | 1.58 | 0.45 | 0.07 | 0.38 |
| 4.75 | 1.10 | 1.41 | 1.97 | 0.78 | 0.67 | 1.37 | 1.46 | 1.50 | 0.20 | 1.23 |
| 4.85 | 2.42 | 1.15 | 1.75 | 0.60 | 1.15 | 1.43 | 1.39 | 3.08 | 0.48 | 2.54 |
| 4.95 | 5.16 | 0.98 | 1.10 | 0.38 | 1.88 | 1.29 | 1.20 | 4.45 | 0.85 | 4.07 |
| 5.05 | 6.16 | 0.89 | 0.64 | 0.16 | 2.41 | 0.97 | 0.86 | 4.88 | 0.94 | 4.08 |
| 5.15 | 3.53 | 0.90 | 0.30 | 0.05 | 2.27 | 0.67 | 0.46 | 3.66 | 0.93 | 3.17 |
| 5.25 | 1.06 | 0.86 | 0.11 | 0.02 | 1.84 | 0.47 | 0.27 | 2.06 | 0.80 | 2.02 |
| 5.35 | 0.21 | 0.72 | 0.03 | 0.01 | 1.49 | 0.47 | 0.20 | 0.77 | 0.69 | 1.15 |
| 5.45 | 0.06 | 0.69 | 0.04 | 0.02 | 1.28 | 0.58 | 0.21 | 0.18 | 0.59 | 0.57 |
| 5.55 | 0.01 | 0.81 | 0.15 | 0.07 | 1.11 | 0.79 | 0.31 | 0.02 | 0.38 | 0.39 |
| 5.65 | 0 | 1.13 | 0.45 | 0.26 | 0.99 | 1.02 | 0.43 | 0.01 | 0.24 | 0.17 |
| 5.75 | 0 | 1.41 | 0.98 | 0.69 | 0.93 | 1.28 | 0.52 | 0.02 | 0.13 | 0.09 |
| 5.85 | 0 | 1.47 | 1.38 | 1.45 | 0.84 | 1.39 | 0.59 | 0.06 | 0.11 | 0.04 |
| 5.95 | 0 | 1.29 | 1.38 | 2.17 | 0.75 | 1.40 | 0.61 | 0.19 | 0.22 | 0.02 |

At 500 K:

| r (Å) | B–B | B–O | B–Sn | B–Pb | O–O | O–Sn | O–Pb | Sn–Sn | Sn–Pb | Pb–Pb |
| --- | --- | --- | --- | --- | --- | --- | --- | --- | --- | --- |
| 1.25 | 0 | 0.53 | 0 | 0 | 0 | 0 | 0 | 0 | 0 | 0 |
| 1.35 | 0 | 26.14 | 0 | 0 | 0 | 0 | 0 | 0 | 0 | 0 |
| 1.45 | 0 | 10.72 | 0 | 0 | 0 | 0 | 0 | 0 | 0 | 0 |
| 1.55 | 0 | 0.15 | 0 | 0 | 0 | 0 | 0 | 0 | 0 | 0 |
| 1.65 | 0 | 0 | 0 | 0 | 0 | 0 | 0 | 0 | 0 | 0 |
| 1.75 | 0 | 0 | 0 | 0 | 0 | 0 | 0 | 0 | 0 | 0 |
| 1.85 | 0 | 0 | 0 | 0 | 0 | 0.01 | 0 | 0 | 0 | 0 |
| 1.95 | 0 | 0 | 0 | 0 | 0 | 1.81 | 0 | 0 | 0 | 0 |
| 2.05 | 0 | 0 | 0 | 0 | 0 | 8.61 | 0.25 | 0 | 0 | 0 |
| 2.15 | 0 | 0 | 0 | 0 | 0.01 | 5.16 | 2.00 | 0 | 0 | 0 |
| 2.25 | 0 | 0 | 0 | 0 | 0.58 | 0.81 | 2.99 | 0 | 0 | 0 |
| 2.35 | 0 | 0 | 0 | 0 | 4.34 | 0.08 | 2.76 | 0 | 0 | 0 |
| 2.45 | 0 | 0 | 0 | 0 | 3.18 | 0.01 | 2.94 | 0 | 0 | 0 |
| 2.55 | 0 | 0 | 0 | 0 | 0.26 | 0 | 2.89 | 0 | 0 | 0 |
| 2.65 | 0 | 0 | 0.01 | 0 | 0.08 | 0 | 2.13 | 0 | 0 | 0 |
| 2.75 | 0 | 0 | 0.07 | 0.03 | 0.34 | 0 | 1.40 | 0 | 0 | 0 |
| 2.85 | 0 | 0.01 | 0.74 | 0.26 | 0.84 | 0.01 | 0.96 | 0 | 0 | 0 |
| 2.95 | 0 | 0.03 | 3.09 | 1.10 | 1.31 | 0.03 | 0.73 | 0 | 0 | 0 |
| 3.05 | 0 | 0.09 | 6.23 | 3.12 | 1.53 | 0.10 | 0.69 | 0 | 0 | 0 |
| 3.15 | 0 | 0.18 | 6.74 | 5.69 | 1.50 | 0.22 | 0.86 | 0.01 | 0.01 | 0 |
| 3.25 | 0 | 0.28 | 3.99 | 7.18 | 1.42 | 0.41 | 1.04 | 0.02 | 0.02 | 0 |
| 3.35 | 0 | 0.50 | 1.08 | 6.40 | 1.34 | 0.68 | 1.21 | 0.05 | 0.05 | 0 |
| 3.45 | 0 | 0.89 | 0.16 | 4.22 | 1.28 | 0.85 | 1.35 | 0.16 | 0.14 | 0 |
| 3.55 | 0 | 1.57 | 0.01 | 2.31 | 1.19 | 0.98 | 1.30 | 0.46 | 0.64 | 0.02 |
| 3.65 | 0.01 | 2.10 | 0 | 0.96 | 0.95 | 0.97 | 1.15 | 1.15 | 1.22 | 0.12 |
| 3.75 | 0.04 | 1.97 | 0 | 0.33 | 0.79 | 0.90 | 0.88 | 1.64 | 2.43 | 0.53 |
| 3.85 | 0.10 | 1.32 | 0.03 | 0.08 | 0.65 | 0.76 | 0.68 | 2.02 | 3.66 | 1.37 |
| 3.95 | 0.44 | 0.78 | 0.08 | 0.03 | 0.55 | 0.83 | 0.49 | 1.89 | 4.84 | 2.75 |
| 4.05 | 0.78 | 0.57 | 0.16 | 0.06 | 0.47 | 1.04 | 0.46 | 1.38 | 4.62 | 3.06 |
| 4.15 | 1.24 | 0.78 | 0.39 | 0.13 | 0.47 | 1.53 | 0.63 | 0.94 | 3.52 | 2.56 |
| 4.25 | 1.74 | 1.20 | 0.63 | 0.28 | 0.43 | 1.85 | 1.03 | 0.57 | 1.93 | 1.37 |
| 4.35 | 1.93 | 1.52 | 1.10 | 0.48 | 0.43 | 1.75 | 1.52 | 0.23 | 0.85 | 0.59 |
| 4.45 | 1.92 | 1.59 | 1.24 | 0.67 | 0.46 | 1.33 | 1.76 | 0.19 | 0.32 | 0.26 |
| 4.55 | 1.55 | 1.58 | 1.60 | 0.80 | 0.46 | 1.22 | 1.71 | 0.36 | 0.15 | 0.30 |
| 4.65 | 1.35 | 1.46 | 1.82 | 0.78 | 0.60 | 1.24 | 1.56 | 0.85 | 0.15 | 0.63 |
| 4.75 | 1.69 | 1.34 | 1.76 | 0.70 | 0.80 | 1.29 | 1.45 | 1.76 | 0.31 | 1.51 |
| 4.85 | 2.81 | 1.17 | 1.61 | 0.54 | 1.24 | 1.32 | 1.33 | 2.98 | 0.50 | 2.74 |
| 4.95 | 4.69 | 1.04 | 1.15 | 0.39 | 1.83 | 1.20 | 1.10 | 3.67 | 0.75 | 3.27 |
| 5.05 | 5.12 | 0.92 | 0.73 | 0.27 | 2.17 | 0.99 | 0.85 | 4.12 | 0.86 | 3.42 |
| 5.15 | 3.58 | 0.82 | 0.46 | 0.13 | 2.08 | 0.78 | 0.57 | 3.47 | 0.81 | 2.90 |
| 5.25 | 1.53 | 0.78 | 0.21 | 0.05 | 1.80 | 0.66 | 0.38 | 2.21 | 0.77 | 2.11 |
| 5.35 | 0.42 | 0.75 | 0.13 | 0.02 | 1.51 | 0.58 | 0.28 | 1.15 | 0.63 | 1.32 |
| 5.45 | 0.13 | 0.76 | 0.13 | 0.05 | 1.26 | 0.66 | 0.26 | 0.46 | 0.52 | 0.79 |
| 5.55 | 0.05 | 0.91 | 0.28 | 0.14 | 1.13 | 0.82 | 0.33 | 0.12 | 0.39 | 0.43 |
| 5.65 | 0.01 | 1.17 | 0.56 | 0.38 | 1.02 | 1.01 | 0.41 | 0.01 | 0.28 | 0.26 |
| 5.75 | 0 | 1.35 | 0.90 | 0.86 | 0.95 | 1.17 | 0.50 | 0.02 | 0.22 | 0.14 |
| 5.85 | 0 | 1.40 | 1.16 | 1.43 | 0.85 | 1.26 | 0.56 | 0.13 | 0.21 | 0.08 |
| 5.95 | 0 | 1.26 | 1.22 | 1.86 | 0.79 | 1.29 | 0.61 | 0.28 | 0.38 | 0.05 |

At 725 K:

| r (Å) | B–B | B–O | B–Sn | B–Pb | O–O | O–Sn | O–Pb | Sn–Sn | Sn–Pb | Pb–Pb |
| --- | --- | --- | --- | --- | --- | --- | --- | --- | --- | --- |
| 1.25 | 0 | 1.29 | 0 | 0 | 0 | 0 | 0 | 0 | 0 | 0 |
| 1.35 | 0 | 24.22 | 0 | 0 | 0 | 0 | 0 | 0 | 0 | 0 |
| 1.45 | 0 | 11.95 | 0 | 0 | 0 | 0 | 0 | 0 | 0 | 0 |
| 1.55 | 0 | 0.46 | 0 | 0 | 0 | 0 | 0 | 0 | 0 | 0 |
| 1.65 | 0 | 0.01 | 0 | 0 | 0 | 0 | 0 | 0 | 0 | 0 |
| 1.75 | 0 | 0 | 0 | 0 | 0 | 0 | 0 | 0 | 0 | 0 |
| 1.85 | 0 | 0 | 0 | 0 | 0 | 0.08 | 0 | 0 | 0 | 0 |
| 1.95 | 0 | 0 | 0 | 0 | 0 | 2.26 | 0.01 | 0 | 0 | 0 |
| 2.05 | 0 | 0 | 0 | 0 | 0 | 7.17 | 0.43 | 0 | 0 | 0 |
| 2.15 | 0 | 0 | 0 | 0 | 0.03 | 5.34 | 2.01 | 0 | 0 | 0 |
| 2.25 | 0 | 0 | 0 | 0 | 0.93 | 1.44 | 2.83 | 0 | 0 | 0 |
| 2.35 | 0 | 0 | 0 | 0 | 3.85 | 0.21 | 2.90 | 0 | 0 | 0 |
| 2.45 | 0 | 0 | 0 | 0 | 3.10 | 0.04 | 2.77 | 0 | 0 | 0 |
| 2.55 | 0 | 0 | 0 | 0 | 0.59 | 0.01 | 2.42 | 0 | 0 | 0 |
| 2.65 | 0 | 0.01 | 0.06 | 0.01 | 0.20 | 0.01 | 2.07 | 0 | 0 | 0 |
| 2.75 | 0 | 0.01 | 0.29 | 0.09 | 0.48 | 0.03 | 1.48 | 0 | 0 | 0 |
| 2.85 | 0 | 0.03 | 1.52 | 0.62 | 0.85 | 0.05 | 1.20 | 0 | 0 | 0 |
| 2.95 | 0 | 0.08 | 3.37 | 1.82 | 1.27 | 0.11 | 1.02 | 0 | 0 | 0 |
| 3.05 | 0 | 0.16 | 5.43 | 3.56 | 1.47 | 0.17 | 0.94 | 0 | 0 | 0 |
| 3.15 | 0 | 0.22 | 5.70 | 5.24 | 1.40 | 0.32 | 0.99 | 0 | 0.01 | 0 |
| 3.25 | 0 | 0.36 | 4.01 | 6.03 | 1.38 | 0.45 | 1.06 | 0.01 | 0.05 | 0 |
| 3.35 | 0 | 0.56 | 1.63 | 5.54 | 1.25 | 0.65 | 1.08 | 0.06 | 0.10 | 0 |
| 3.45 | 0 | 0.88 | 0.38 | 3.92 | 1.16 | 0.81 | 1.14 | 0.23 | 0.32 | 0 |
| 3.55 | 0.02 | 1.36 | 0.05 | 2.63 | 1.04 | 0.88 | 1.13 | 0.50 | 0.70 | 0.08 |
| 3.65 | 0.04 | 1.65 | 0 | 1.35 | 0.94 | 0.82 | 0.96 | 0.81 | 1.43 | 0.32 |
| 3.75 | 0.11 | 1.69 | 0.01 | 0.66 | 0.82 | 0.87 | 0.88 | 1.10 | 2.30 | 0.79 |
| 3.85 | 0.29 | 1.34 | 0.04 | 0.33 | 0.68 | 0.93 | 0.77 | 1.43 | 3.43 | 1.55 |
| 3.95 | 0.53 | 1.00 | 0.12 | 0.19 | 0.60 | 0.97 | 0.66 | 1.55 | 4.01 | 2.15 |
| 4.05 | 0.81 | 0.91 | 0.22 | 0.13 | 0.54 | 1.14 | 0.65 | 1.41 | 4.02 | 2.54 |
| 4.15 | 1.10 | 1.03 | 0.40 | 0.22 | 0.51 | 1.33 | 0.78 | 1.20 | 3.19 | 2.10 |
| 4.25 | 1.35 | 1.30 | 0.61 | 0.32 | 0.48 | 1.61 | 1.11 | 0.82 | 2.22 | 1.68 |
| 4.35 | 1.53 | 1.46 | 0.86 | 0.39 | 0.48 | 1.61 | 1.44 | 0.75 | 1.40 | 0.94 |
| 4.45 | 1.69 | 1.52 | 1.21 | 0.53 | 0.53 | 1.33 | 1.63 | 0.65 | 0.75 | 0.59 |
| 4.55 | 1.53 | 1.46 | 1.30 | 0.60 | 0.57 | 1.21 | 1.54 | 0.88 | 0.43 | 0.73 |
| 4.65 | 1.69 | 1.33 | 1.48 | 0.64 | 0.74 | 1.19 | 1.51 | 1.31 | 0.39 | 0.98 |
| 4.75 | 2.19 | 1.25 | 1.37 | 0.60 | 0.97 | 1.21 | 1.35 | 2.10 | 0.40 | 1.83 |
| 4.85 | 3.21 | 1.14 | 1.43 | 0.54 | 1.29 | 1.21 | 1.23 | 2.78 | 0.52 | 2.33 |
| 4.95 | 4.22 | 1.00 | 1.22 | 0.41 | 1.68 | 1.13 | 1.02 | 3.29 | 0.63 | 2.95 |
| 5.05 | 4.42 | 0.92 | 0.92 | 0.35 | 1.87 | 1.00 | 0.85 | 3.19 | 0.64 | 3.00 |
| 5.15 | 3.28 | 0.83 | 0.73 | 0.22 | 1.84 | 0.95 | 0.66 | 3.05 | 0.63 | 2.59 |
| 5.25 | 1.87 | 0.79 | 0.47 | 0.16 | 1.70 | 0.79 | 0.52 | 2.21 | 0.56 | 1.94 |
| 5.35 | 0.80 | 0.78 | 0.36 | 0.14 | 1.48 | 0.74 | 0.42 | 1.28 | 0.56 | 1.36 |
| 5.45 | 0.36 | 0.88 | 0.39 | 0.18 | 1.28 | 0.78 | 0.36 | 0.74 | 0.52 | 0.85 |
| 5.55 | 0.13 | 0.99 | 0.48 | 0.31 | 1.14 | 0.88 | 0.37 | 0.35 | 0.44 | 0.56 |
| 5.65 | 0.07 | 1.15 | 0.66 | 0.58 | 1.05 | 0.99 | 0.41 | 0.21 | 0.37 | 0.34 |
| 5.75 | 0.04 | 1.30 | 0.87 | 0.91 | 0.97 | 1.10 | 0.47 | 0.15 | 0.36 | 0.26 |
| 5.85 | 0.02 | 1.32 | 1.02 | 1.33 | 0.87 | 1.15 | 0.54 | 0.19 | 0.42 | 0.18 |
| 5.95 | 0.02 | 1.23 | 0.99 | 1.55 | 0.83 | 1.17 | 0.61 | 0.34 | 0.54 | 0.15 |

At 950 K:

| r (Å) | B–B | B–O | B–Sn | B–Pb | O–O | O–Sn | O–Pb | Sn–Sn | Sn–Pb | Pb–Pb |
| --- | --- | --- | --- | --- | --- | --- | --- | --- | --- | --- |
| 1.25 | 0 | 2.08 | 0 | 0 | 0 | 0 | 0 | 0 | 0 | 0 |
| 1.35 | 0 | 22.68 | 0 | 0 | 0 | 0 | 0 | 0 | 0 | 0 |
| 1.45 | 0 | 12.59 | 0 | 0 | 0 | 0 | 0 | 0 | 0 | 0 |
| 1.55 | 0 | 0.87 | 0 | 0 | 0 | 0 | 0 | 0 | 0 | 0 |
| 1.65 | 0 | 0.02 | 0 | 0 | 0 | 0 | 0 | 0 | 0 | 0 |
| 1.75 | 0 | 0 | 0 | 0 | 0 | 0 | 0 | 0 | 0 | 0 |
| 1.85 | 0 | 0 | 0 | 0 | 0 | 0.14 | 0 | 0 | 0 | 0 |
| 1.95 | 0 | 0 | 0 | 0 | 0 | 2.67 | 0.03 | 0 | 0 | 0 |
| 2.05 | 0 | 0 | 0 | 0 | 0 | 6.35 | 0.51 | 0 | 0 | 0 |
| 2.15 | 0 | 0 | 0 | 0 | 0.06 | 4.96 | 1.84 | 0 | 0 | 0 |
| 2.25 | 0 | 0 | 0 | 0 | 1.09 | 1.90 | 2.89 | 0 | 0 | 0 |
| 2.35 | 0 | 0 | 0 | 0 | 3.61 | 0.47 | 2.93 | 0 | 0 | 0 |
| 2.45 | 0 | 0 | 0 | 0 | 3.01 | 0.10 | 2.48 | 0 | 0 | 0 |
| 2.55 | 0 | 0 | 0 | 0.01 | 0.82 | 0.04 | 2.34 | 0 | 0 | 0 |
| 2.65 | 0 | 0.01 | 0.10 | 0.04 | 0.31 | 0.01 | 2.06 | 0 | 0 | 0 |
| 2.75 | 0 | 0.03 | 0.58 | 0.21 | 0.51 | 0.04 | 1.61 | 0 | 0 | 0 |
| 2.85 | 0 | 0.05 | 1.74 | 0.83 | 0.89 | 0.07 | 1.28 | 0 | 0 | 0 |
| 2.95 | 0 | 0.08 | 3.37 | 1.97 | 1.17 | 0.14 | 1.15 | 0 | 0 | 0 |
| 3.05 | 0 | 0.15 | 5.07 | 3.79 | 1.34 | 0.24 | 1.04 | 0.01 | 0 | 0 |
| 3.15 | 0 | 0.23 | 5.23 | 4.79 | 1.41 | 0.36 | 0.96 | 0.02 | 0 | 0 |
| 3.25 | 0 | 0.37 | 3.81 | 5.47 | 1.31 | 0.51 | 1.01 | 0.03 | 0.07 | 0 |
| 3.35 | 0 | 0.53 | 1.98 | 5.01 | 1.20 | 0.63 | 1.04 | 0.12 | 0.18 | 0 |
| 3.45 | 0.02 | 0.87 | 0.63 | 3.94 | 1.10 | 0.74 | 1.06 | 0.24 | 0.36 | 0.01 |
| 3.55 | 0.04 | 1.21 | 0.12 | 2.72 | 0.99 | 0.80 | 1.02 | 0.43 | 0.77 | 0.12 |
| 3.65 | 0.08 | 1.47 | 0.03 | 1.63 | 0.89 | 0.84 | 0.97 | 0.75 | 1.40 | 0.37 |
| 3.75 | 0.14 | 1.54 | 0.02 | 0.88 | 0.77 | 0.86 | 0.89 | 1.10 | 2.15 | 0.84 |
| 3.85 | 0.27 | 1.34 | 0.04 | 0.48 | 0.70 | 0.88 | 0.81 | 1.14 | 3.08 | 1.63 |
| 3.95 | 0.43 | 1.20 | 0.12 | 0.29 | 0.66 | 0.97 | 0.73 | 1.35 | 3.52 | 2.03 |
| 4.05 | 0.67 | 1.03 | 0.23 | 0.24 | 0.57 | 1.14 | 0.74 | 1.38 | 3.82 | 2.22 |
| 4.15 | 0.94 | 1.19 | 0.38 | 0.21 | 0.55 | 1.38 | 0.91 | 1.11 | 3.05 | 2.07 |
| 4.25 | 1.33 | 1.30 | 0.58 | 0.27 | 0.52 | 1.51 | 1.15 | 1.09 | 2.47 | 1.65 |
| 4.35 | 1.50 | 1.43 | 0.79 | 0.44 | 0.56 | 1.51 | 1.37 | 0.97 | 1.56 | 1.11 |
| 4.45 | 1.53 | 1.50 | 1.07 | 0.48 | 0.59 | 1.31 | 1.56 | 0.94 | 1.06 | 0.83 |
| 4.55 | 1.66 | 1.41 | 1.21 | 0.51 | 0.67 | 1.21 | 1.52 | 1.22 | 0.72 | 0.97 |
| 4.65 | 1.84 | 1.29 | 1.30 | 0.58 | 0.84 | 1.14 | 1.43 | 1.66 | 0.52 | 1.25 |
| 4.75 | 2.36 | 1.23 | 1.40 | 0.53 | 1.01 | 1.16 | 1.30 | 1.89 | 0.47 | 1.85 |
| 4.85 | 3.30 | 1.07 | 1.27 | 0.52 | 1.27 | 1.17 | 1.17 | 2.59 | 0.53 | 2.26 |
| 4.95 | 3.99 | 0.95 | 1.15 | 0.46 | 1.58 | 1.12 | 0.99 | 2.94 | 0.54 | 2.62 |
| 5.05 | 4.07 | 0.92 | 1.00 | 0.39 | 1.75 | 1.03 | 0.88 | 2.87 | 0.65 | 2.52 |
| 5.15 | 3.09 | 0.86 | 0.81 | 0.28 | 1.71 | 0.96 | 0.70 | 2.73 | 0.54 | 2.46 |
| 5.25 | 2.01 | 0.84 | 0.68 | 0.23 | 1.62 | 0.91 | 0.55 | 2.17 | 0.58 | 1.92 |
| 5.35 | 1.14 | 0.84 | 0.53 | 0.21 | 1.44 | 0.85 | 0.47 | 1.59 | 0.52 | 1.41 |
| 5.45 | 0.51 | 0.90 | 0.51 | 0.25 | 1.29 | 0.83 | 0.44 | 0.89 | 0.46 | 0.97 |
| 5.55 | 0.23 | 1.04 | 0.57 | 0.45 | 1.16 | 0.86 | 0.41 | 0.52 | 0.41 | 0.63 |
| 5.65 | 0.11 | 1.17 | 0.72 | 0.63 | 1.05 | 0.97 | 0.44 | 0.34 | 0.40 | 0.45 |
| 5.75 | 0.08 | 1.23 | 0.84 | 0.94 | 0.97 | 1.03 | 0.48 | 0.24 | 0.41 | 0.29 |
| 5.85 | 0.04 | 1.28 | 0.92 | 1.19 | 0.93 | 1.10 | 0.54 | 0.24 | 0.49 | 0.27 |
| 5.95 | 0.04 | 1.22 | 0.95 | 1.35 | 0.88 | 1.14 | 0.63 | 0.35 | 0.68 | 0.25 |

At 1150 K:

| r (Å) | B–B | B–O | B–Sn | B–Pb | O–O | O–Sn | O–Pb | Sn–Sn | Sn–Pb | Pb–Pb |
| --- | --- | --- | --- | --- | --- | --- | --- | --- | --- | --- |
| 1.25 | 0 | 2.78 | 0 | 0 | 0 | 0 | 0 | 0 | 0 | 0 |
| 1.35 | 0 | 21.56 | 0 | 0 | 0 | 0 | 0 | 0 | 0 | 0 |
| 1.45 | 0 | 12.51 | 0 | 0 | 0 | 0 | 0 | 0 | 0 | 0 |
| 1.55 | 0 | 1.47 | 0 | 0 | 0 | 0 | 0 | 0 | 0 | 0 |
| 1.65 | 0 | 0.07 | 0 | 0 | 0 | 0 | 0 | 0 | 0 | 0 |
| 1.75 | 0 | 0 | 0 | 0 | 0 | 0.01 | 0 | 0 | 0 | 0 |
| 1.85 | 0 | 0 | 0 | 0 | 0 | 0.25 | 0 | 0 | 0 | 0 |
| 1.95 | 0 | 0 | 0 | 0 | 0 | 2.70 | 0.05 | 0 | 0 | 0 |
| 2.05 | 0 | 0 | 0 | 0 | 0 | 6.10 | 0.57 | 0 | 0 | 0 |
| 2.15 | 0 | 0 | 0 | 0 | 0.15 | 4.51 | 1.85 | 0 | 0 | 0 |
| 2.25 | 0 | 0 | 0 | 0 | 1.24 | 2.07 | 2.73 | 0 | 0 | 0 |
| 2.35 | 0 | 0 | 0 | 0 | 3.32 | 0.68 | 2.93 | 0 | 0 | 0 |
| 2.45 | 0 | 0.01 | 0.01 | 0 | 2.95 | 0.22 | 2.52 | 0 | 0 | 0 |
| 2.55 | 0 | 0.01 | 0.07 | 0.01 | 1.04 | 0.08 | 2.23 | 0 | 0 | 0 |
| 2.65 | 0 | 0.03 | 0.27 | 0.10 | 0.47 | 0.05 | 1.91 | 0 | 0 | 0 |
| 2.75 | 0 | 0.03 | 0.81 | 0.49 | 0.63 | 0.07 | 1.65 | 0 | 0 | 0 |
| 2.85 | 0 | 0.07 | 1.94 | 1.18 | 0.89 | 0.11 | 1.34 | 0 | 0.01 | 0 |
| 2.95 | 0 | 0.09 | 3.32 | 2.36 | 1.08 | 0.16 | 1.24 | 0 | 0 | 0 |
| 3.05 | 0 | 0.16 | 4.59 | 3.50 | 1.23 | 0.26 | 1.11 | 0.01 | 0 | 0 |
| 3.15 | 0 | 0.25 | 4.54 | 4.57 | 1.23 | 0.40 | 1.07 | 0.03 | 0.06 | 0.01 |
| 3.25 | 0.01 | 0.36 | 3.73 | 4.87 | 1.18 | 0.48 | 1.01 | 0.06 | 0.10 | 0.01 |
| 3.35 | 0.01 | 0.55 | 2.19 | 4.52 | 1.09 | 0.61 | 1.01 | 0.26 | 0.33 | 0.03 |
| 3.45 | 0.05 | 0.82 | 0.94 | 3.67 | 1.00 | 0.70 | 0.98 | 0.38 | 0.50 | 0.05 |
| 3.55 | 0.08 | 1.03 | 0.28 | 2.65 | 0.94 | 0.78 | 0.89 | 0.57 | 0.98 | 0.27 |
| 3.65 | 0.14 | 1.24 | 0.08 | 1.72 | 0.80 | 0.84 | 0.91 | 0.87 | 1.53 | 0.51 |
| 3.75 | 0.18 | 1.36 | 0.05 | 1.08 | 0.74 | 0.93 | 0.84 | 1.11 | 2.17 | 0.91 |
| 3.85 | 0.35 | 1.32 | 0.09 | 0.66 | 0.72 | 0.97 | 0.85 | 1.06 | 2.90 | 1.47 |
| 3.95 | 0.47 | 1.34 | 0.14 | 0.48 | 0.68 | 1.07 | 0.79 | 1.20 | 3.17 | 1.81 |
| 4.05 | 0.63 | 1.30 | 0.25 | 0.36 | 0.66 | 1.20 | 0.90 | 1.18 | 3.03 | 1.95 |
| 4.15 | 0.83 | 1.41 | 0.40 | 0.30 | 0.65 | 1.36 | 1.03 | 1.04 | 2.76 | 1.85 |
| 4.25 | 1.13 | 1.40 | 0.60 | 0.34 | 0.65 | 1.48 | 1.18 | 1.15 | 2.25 | 1.59 |
| 4.35 | 1.29 | 1.43 | 0.82 | 0.37 | 0.68 | 1.45 | 1.40 | 1.04 | 1.68 | 1.34 |
| 4.45 | 1.50 | 1.44 | 1.01 | 0.44 | 0.73 | 1.32 | 1.50 | 1.07 | 1.28 | 1.14 |
| 4.55 | 1.79 | 1.28 | 1.16 | 0.54 | 0.82 | 1.10 | 1.39 | 1.50 | 0.95 | 1.31 |
| 4.65 | 2.19 | 1.23 | 1.27 | 0.54 | 0.92 | 1.08 | 1.34 | 1.74 | 0.73 | 1.57 |
| 4.75 | 2.77 | 1.15 | 1.28 | 0.52 | 1.11 | 1.14 | 1.23 | 2.03 | 0.62 | 1.91 |
| 4.85 | 3.15 | 1.05 | 1.23 | 0.52 | 1.31 | 1.06 | 1.10 | 2.37 | 0.63 | 2.20 |
| 4.95 | 3.47 | 0.97 | 1.07 | 0.42 | 1.46 | 1.07 | 0.94 | 2.82 | 0.56 | 2.33 |
| 5.05 | 3.45 | 0.91 | 0.96 | 0.40 | 1.55 | 1.00 | 0.85 | 2.61 | 0.63 | 2.27 |
| 5.15 | 2.79 | 0.88 | 0.83 | 0.32 | 1.53 | 0.96 | 0.72 | 2.32 | 0.60 | 2.03 |
| 5.25 | 2.11 | 0.84 | 0.70 | 0.27 | 1.46 | 0.93 | 0.61 | 2.02 | 0.49 | 1.77 |
| 5.35 | 1.34 | 0.89 | 0.64 | 0.34 | 1.36 | 0.90 | 0.54 | 1.56 | 0.47 | 1.40 |
| 5.45 | 0.77 | 0.92 | 0.67 | 0.40 | 1.25 | 0.90 | 0.50 | 1.14 | 0.46 | 1.09 |
| 5.55 | 0.44 | 1.03 | 0.68 | 0.50 | 1.16 | 0.95 | 0.48 | 0.67 | 0.40 | 0.76 |
| 5.65 | 0.22 | 1.12 | 0.77 | 0.71 | 1.06 | 1.01 | 0.48 | 0.43 | 0.42 | 0.54 |
| 5.75 | 0.15 | 1.17 | 0.78 | 0.92 | 0.99 | 1.03 | 0.53 | 0.35 | 0.43 | 0.36 |
| 5.85 | 0.08 | 1.24 | 0.84 | 1.09 | 0.94 | 1.04 | 0.55 | 0.34 | 0.55 | 0.34 |
| 5.95 | 0.08 | 1.25 | 0.84 | 1.20 | 0.90 | 1.05 | 0.61 | 0.44 | 0.73 | 0.32 |

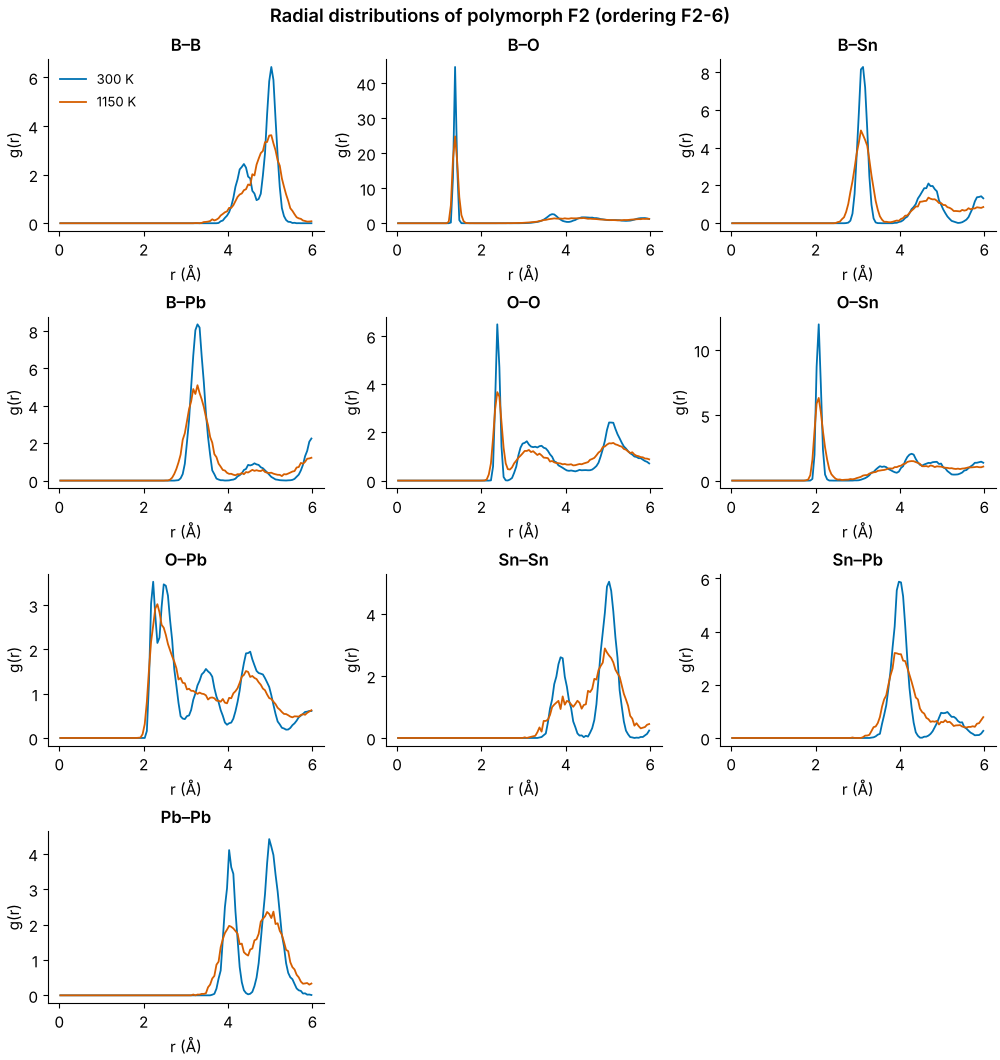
The radial distribution of each pair of elements in polymorph F2 (ordering F2-6), at 300 and 1150 K.

The number of neighbours is the integral of 4πr²ρ g(r) out to the minimum after the first peak, on the finer steps. A peak under 0.8 doesn't count, and a pair is left out unless g(r), smoothed, then falls to under 1 and under 0.6 of the peak within the range gathered.

| T (K) | Pair | Peak (Å) | Height | Minimum (Å) | Of the second round the first | Of the first round the second |
| --- | --- | --- | --- | --- | --- | --- |
| 300 | B–O | 1.38 | 44.6 | 1.70 | 3.00 | 1.00 |
| 500 | B–O | 1.38 | 36.2 | 1.75 | 3.00 | 1.00 |
| 725 | B–O | 1.38 | 30.7 | 1.80 | 3.00 | 1.00 |
| 950 | B–O | 1.38 | 28.0 | 1.80 | 3.00 | 1.00 |
| 1150 | B–O | 1.38 | 24.8 | 1.95 | 3.00 | 1.00 |
| 300 | B–Sn | 3.12 | 8.3 | 3.70 | 2.00 | 3.00 |
| 500 | B–Sn | 3.12 | 7.0 | 3.75 | 2.00 | 3.00 |
| 725 | B–Sn | 3.08 | 5.9 | 3.70 | 2.00 | 3.00 |
| 950 | B–Sn | 3.12 | 5.3 | 3.75 | 2.00 | 3.00 |
| 1150 | B–Sn | 3.08 | 4.9 | 3.75 | 2.00 | 3.00 |
| 300 | B–Pb | 3.28 | 8.4 | 3.95 | 4.00 | 4.80 |
| 500 | B–Pb | 3.28 | 7.4 | 4.00 | 4.00 | 4.80 |
| 725 | B–Pb | 3.23 | 6.1 | 5.35 | 5.30 | 6.36 |
| 950 | B–Pb | 3.28 | 5.5 | 4.15 | 4.04 | 4.85 |
| 1150 | B–Pb | 3.28 | 5.1 | 5.30 | 5.24 | 6.29 |
| 300 | O–O | 2.38 | 6.5 | 2.65 | 2.00 | 2.00 |
| 500 | O–O | 2.38 | 5.4 | 2.65 | 2.01 | 2.01 |
| 725 | O–O | 2.38 | 4.4 | 2.70 | 2.07 | 2.07 |
| 950 | O–O | 2.38 | 4.0 | 2.70 | 2.10 | 2.10 |
| 1150 | O–O | 2.38 | 3.7 | 2.70 | 2.17 | 2.17 |
| 300 | O–Sn | 2.08 | 11.9 | 2.55 | 0.67 | 3.00 |
| 500 | O–Sn | 2.08 | 9.5 | 2.65 | 0.67 | 3.00 |
| 725 | O–Sn | 2.08 | 7.6 | 2.65 | 0.67 | 3.00 |
| 950 | O–Sn | 2.08 | 6.7 | 2.65 | 0.67 | 3.00 |
| 1150 | O–Sn | 2.08 | 6.3 | 2.70 | 0.67 | 3.02 |
| 300 | O–Pb | 2.48 | 3.5 | 3.00 | 1.35 | 4.87 |
| 500 | O–Pb | 2.48 | 3.0 | 3.05 | 1.40 | 5.03 |
| 725 | O–Pb | 2.33 | 2.9 | 4.05 | 2.76 | 9.94 |
| 950 | O–Pb | 2.27 | 3.0 | 4.00 | 2.67 | 9.62 |
| 1150 | O–Pb | 2.33 | 3.0 | 3.95 | 2.57 | 9.25 |
| 300 | Sn–Sn | 3.88 | 2.6 | 4.45 | 1.50 | 1.50 |
| 500 | Sn–Sn | 3.88 | 2.2 | 4.45 | 1.50 | 1.50 |
| 725 | Sn–Sn | 3.93 | 1.7 | 4.45 | 1.47 | 1.47 |
| 300 | Sn–Pb | 3.98 | 5.9 | 4.55 | 4.50 | 3.60 |
| 500 | Sn–Pb | 3.98 | 5.0 | 4.60 | 4.52 | 3.61 |
| 725 | Sn–Pb | 4.03 | 4.1 | 5.75 | 6.29 | 5.03 |
| 950 | Sn–Pb | 4.03 | 4.0 | 5.70 | 6.15 | 4.92 |
| 1150 | Sn–Pb | 3.88 | 3.2 | 5.60 | 5.94 | 4.75 |
| 300 | Pb–Pb | 4.03 | 4.1 | 4.50 | 2.40 | 2.40 |
| 500 | Pb–Pb | 3.98 | 3.2 | 4.50 | 2.42 | 2.42 |
| 725 | Pb–Pb | 4.08 | 2.6 | 4.50 | 2.42 | 2.42 |
| 950 | Pb–Pb | 4.03 | 2.3 | 4.50 | 2.43 | 2.43 |

#### Vibrational spectra

Each element's spectrum is the power of the Fourier transform of its velocities, in overlapping windows of 4 ps, with the frequencies corrected for the time step. For comparison the 1188 harmonic modes of the same box were found at 0 K by finite displacements, up to 40.1 THz, and none is imaginary beyond 0.3i THz. The difference between the two is from expansion and anharmonic motion.

The spectrum of B in 1/THz, smoothed by a Gaussian of σ = 0.45 THz, up to 45.4 THz and without the empty rows:

| THz | Harmonic | 300 K | 500 K | 725 K | 950 K | 1150 K |
| --- | --- | --- | --- | --- | --- | --- |
| 0.38 | 0.004 | 0.004 | 0.004 | 0.004 | 0.004 | 0.005 |
| 1.12 | 0.010 | 0.012 | 0.011 | 0.012 | 0.012 | 0.013 |
| 1.88 | 0.016 | 0.017 | 0.016 | 0.017 | 0.017 | 0.017 |
| 2.62 | 0.019 | 0.020 | 0.018 | 0.019 | 0.018 | 0.017 |
| 3.38 | 0.015 | 0.016 | 0.015 | 0.016 | 0.015 | 0.016 |
| 4.12 | 0.013 | 0.014 | 0.013 | 0.014 | 0.015 | 0.015 |
| 4.88 | 0.013 | 0.014 | 0.013 | 0.015 | 0.015 | 0.015 |
| 5.62 | 0.014 | 0.014 | 0.014 | 0.016 | 0.016 | 0.016 |
| 6.38 | 0.013 | 0.013 | 0.013 | 0.014 | 0.015 | 0.015 |
| 7.12 | 0.003 | 0.007 | 0.009 | 0.012 | 0.014 | 0.014 |
| 7.88 | 0.007 | 0.011 | 0.012 | 0.014 | 0.015 | 0.015 |
| 8.62 | 0.019 | 0.018 | 0.018 | 0.018 | 0.018 | 0.016 |
| 9.38 | 0.024 | 0.024 | 0.023 | 0.021 | 0.020 | 0.018 |
| 10.12 | 0.025 | 0.027 | 0.024 | 0.021 | 0.020 | 0.017 |
| 10.88 | 0.027 | 0.024 | 0.021 | 0.018 | 0.017 | 0.015 |
| 11.62 | 0.022 | 0.019 | 0.016 | 0.014 | 0.013 | 0.012 |
| 12.38 | 0.012 | 0.010 | 0.009 | 0.009 | 0.008 | 0.008 |
| 13.12 | 0.003 | 0.004 | 0.005 | 0.005 | 0.005 | 0.005 |
| 13.88 | 0.000 | 0.002 | 0.002 | 0.003 | 0.004 | 0.004 |
| 14.62 | 0.000 | 0.001 | 0.002 | 0.003 | 0.003 | 0.004 |
| 15.38 | 0.000 | 0.001 | 0.002 | 0.003 | 0.004 | 0.005 |
| 16.12 | 0.001 | 0.003 | 0.004 | 0.006 | 0.007 | 0.009 |
| 16.88 | 0.009 | 0.008 | 0.009 | 0.011 | 0.013 | 0.015 |
| 17.62 | 0.019 | 0.021 | 0.020 | 0.020 | 0.020 | 0.019 |
| 18.38 | 0.020 | 0.025 | 0.023 | 0.020 | 0.019 | 0.017 |
| 19.12 | 0.024 | 0.016 | 0.014 | 0.013 | 0.014 | 0.014 |
| 19.88 | 0.008 | 0.007 | 0.008 | 0.011 | 0.013 | 0.015 |
| 20.62 | 0.001 | 0.009 | 0.014 | 0.021 | 0.028 | 0.038 |
| 21.38 | 0.059 | 0.084 | 0.097 | 0.117 | 0.125 | 0.135 |
| 22.12 | 0.215 | 0.187 | 0.171 | 0.159 | 0.136 | 0.117 |
| 22.88 | 0.059 | 0.049 | 0.040 | 0.035 | 0.030 | 0.027 |
| 23.62 | 0.001 | 0.004 | 0.005 | 0.007 | 0.008 | 0.010 |
| 24.38 | 0.000 | 0.001 | 0.002 | 0.004 | 0.005 | 0.006 |
| 25.12 | 0.000 | 0.001 | 0.002 | 0.003 | 0.004 | 0.005 |
| 25.88 | 0.000 | 0.001 | 0.002 | 0.003 | 0.004 | 0.005 |
| 26.62 | 0.000 | 0.001 | 0.002 | 0.003 | 0.004 | 0.004 |
| 27.38 | 0.000 | 0.001 | 0.002 | 0.003 | 0.003 | 0.005 |
| 28.12 | 0.001 | 0.001 | 0.002 | 0.003 | 0.003 | 0.005 |
| 28.88 | 0.001 | 0.001 | 0.002 | 0.003 | 0.004 | 0.006 |
| 29.62 | 0.000 | 0.001 | 0.002 | 0.003 | 0.005 | 0.007 |
| 30.38 | 0.000 | 0.001 | 0.002 | 0.004 | 0.006 | 0.009 |
| 31.12 | 0.000 | 0.002 | 0.003 | 0.005 | 0.007 | 0.011 |
| 31.88 | 0.000 | 0.002 | 0.004 | 0.007 | 0.011 | 0.016 |
| 32.62 | 0.000 | 0.003 | 0.006 | 0.011 | 0.016 | 0.024 |
| 33.38 | 0.000 | 0.005 | 0.010 | 0.019 | 0.027 | 0.037 |
| 34.12 | 0.000 | 0.010 | 0.020 | 0.035 | 0.045 | 0.052 |
| 34.88 | 0.003 | 0.026 | 0.047 | 0.064 | 0.071 | 0.067 |
| 35.62 | 0.050 | 0.082 | 0.102 | 0.095 | 0.088 | 0.075 |
| 36.38 | 0.143 | 0.141 | 0.128 | 0.098 | 0.086 | 0.072 |
| 37.12 | 0.146 | 0.121 | 0.107 | 0.084 | 0.075 | 0.064 |
| 37.88 | 0.112 | 0.094 | 0.085 | 0.068 | 0.061 | 0.054 |
| 38.62 | 0.091 | 0.070 | 0.062 | 0.052 | 0.045 | 0.042 |
| 39.38 | 0.082 | 0.043 | 0.036 | 0.033 | 0.029 | 0.029 |
| 40.12 | 0.026 | 0.019 | 0.017 | 0.017 | 0.017 | 0.018 |
| 40.88 | 0.001 | 0.006 | 0.008 | 0.009 | 0.009 | 0.010 |
| 41.62 | 0.000 | 0.003 | 0.003 | 0.005 | 0.005 | 0.006 |
| 42.38 | 0.000 | 0.001 | 0.002 | 0.003 | 0.003 | 0.004 |
| 43.12 | 0.000 | 0.001 | 0.001 | 0.002 | 0.002 | 0.003 |
| 43.88 | 0.000 | 0.000 | 0.001 | 0.001 | 0.002 | 0.002 |
| 44.62 | 0.000 | 0.000 | 0.001 | 0.001 | 0.002 | 0.002 |
| 45.38 | 0.000 | 0.001 | 0.001 | 0.001 | 0.001 | 0.001 |

The spectrum of O in 1/THz, smoothed by a Gaussian of σ = 0.45 THz, up to 45.4 THz and without the empty rows:

| THz | Harmonic | 300 K | 500 K | 725 K | 950 K | 1150 K |
| --- | --- | --- | --- | --- | --- | --- |
| 0.38 | 0.010 | 0.011 | 0.010 | 0.010 | 0.011 | 0.014 |
| 1.12 | 0.030 | 0.034 | 0.032 | 0.035 | 0.036 | 0.039 |
| 1.88 | 0.049 | 0.052 | 0.051 | 0.057 | 0.056 | 0.058 |
| 2.62 | 0.060 | 0.063 | 0.062 | 0.066 | 0.064 | 0.063 |
| 3.38 | 0.067 | 0.067 | 0.064 | 0.066 | 0.064 | 0.065 |
| 4.12 | 0.068 | 0.066 | 0.064 | 0.064 | 0.064 | 0.064 |
| 4.88 | 0.062 | 0.059 | 0.059 | 0.062 | 0.063 | 0.062 |
| 5.62 | 0.059 | 0.056 | 0.057 | 0.060 | 0.062 | 0.060 |
| 6.38 | 0.050 | 0.045 | 0.046 | 0.049 | 0.051 | 0.051 |
| 7.12 | 0.011 | 0.024 | 0.031 | 0.038 | 0.042 | 0.044 |
| 7.88 | 0.021 | 0.030 | 0.036 | 0.041 | 0.044 | 0.044 |
| 8.62 | 0.056 | 0.051 | 0.051 | 0.050 | 0.050 | 0.046 |
| 9.38 | 0.064 | 0.063 | 0.061 | 0.055 | 0.051 | 0.047 |
| 10.12 | 0.063 | 0.065 | 0.061 | 0.052 | 0.049 | 0.043 |
| 10.88 | 0.063 | 0.055 | 0.050 | 0.043 | 0.040 | 0.036 |
| 11.62 | 0.048 | 0.038 | 0.034 | 0.030 | 0.028 | 0.027 |
| 12.38 | 0.023 | 0.018 | 0.018 | 0.018 | 0.018 | 0.018 |
| 13.12 | 0.003 | 0.007 | 0.009 | 0.010 | 0.011 | 0.013 |
| 13.88 | 0.000 | 0.003 | 0.005 | 0.007 | 0.008 | 0.010 |
| 14.62 | 0.000 | 0.003 | 0.004 | 0.007 | 0.008 | 0.011 |
| 15.38 | 0.000 | 0.003 | 0.006 | 0.009 | 0.012 | 0.016 |
| 16.12 | 0.002 | 0.008 | 0.012 | 0.018 | 0.022 | 0.027 |
| 16.88 | 0.033 | 0.028 | 0.032 | 0.039 | 0.042 | 0.046 |
| 17.62 | 0.063 | 0.071 | 0.070 | 0.067 | 0.063 | 0.057 |
| 18.38 | 0.067 | 0.082 | 0.075 | 0.061 | 0.055 | 0.047 |
| 19.12 | 0.076 | 0.046 | 0.041 | 0.034 | 0.032 | 0.030 |
| 19.88 | 0.024 | 0.016 | 0.016 | 0.017 | 0.017 | 0.017 |
| 20.62 | 0.001 | 0.006 | 0.008 | 0.010 | 0.011 | 0.012 |
| 21.38 | 0.006 | 0.010 | 0.013 | 0.015 | 0.016 | 0.018 |
| 22.12 | 0.023 | 0.020 | 0.019 | 0.018 | 0.016 | 0.015 |
| 22.88 | 0.007 | 0.006 | 0.006 | 0.006 | 0.005 | 0.006 |
| 23.62 | 0.000 | 0.001 | 0.002 | 0.002 | 0.003 | 0.004 |
| 24.38 | 0.000 | 0.001 | 0.001 | 0.002 | 0.003 | 0.004 |
| 25.12 | 0.000 | 0.001 | 0.001 | 0.002 | 0.003 | 0.005 |
| 25.88 | 0.000 | 0.001 | 0.002 | 0.004 | 0.005 | 0.008 |
| 26.62 | 0.000 | 0.003 | 0.006 | 0.010 | 0.014 | 0.019 |
| 27.38 | 0.008 | 0.020 | 0.027 | 0.032 | 0.036 | 0.037 |
| 28.12 | 0.053 | 0.060 | 0.058 | 0.048 | 0.042 | 0.036 |
| 28.88 | 0.069 | 0.049 | 0.037 | 0.025 | 0.022 | 0.019 |
| 29.62 | 0.016 | 0.013 | 0.011 | 0.008 | 0.008 | 0.008 |
| 30.38 | 0.000 | 0.002 | 0.003 | 0.004 | 0.004 | 0.005 |
| 31.12 | 0.000 | 0.001 | 0.001 | 0.002 | 0.003 | 0.003 |
| 31.88 | 0.000 | 0.001 | 0.001 | 0.002 | 0.002 | 0.003 |
| 32.62 | 0.000 | 0.001 | 0.001 | 0.002 | 0.003 | 0.004 |
| 33.38 | 0.000 | 0.001 | 0.001 | 0.003 | 0.004 | 0.005 |
| 34.12 | 0.000 | 0.001 | 0.003 | 0.004 | 0.006 | 0.007 |
| 34.88 | 0.000 | 0.003 | 0.006 | 0.007 | 0.008 | 0.008 |
| 35.62 | 0.006 | 0.009 | 0.012 | 0.011 | 0.010 | 0.009 |
| 36.38 | 0.016 | 0.015 | 0.015 | 0.011 | 0.010 | 0.009 |
| 37.12 | 0.017 | 0.014 | 0.013 | 0.010 | 0.009 | 0.008 |
| 37.88 | 0.013 | 0.011 | 0.011 | 0.008 | 0.008 | 0.007 |
| 38.62 | 0.011 | 0.009 | 0.008 | 0.007 | 0.006 | 0.006 |
| 39.38 | 0.011 | 0.006 | 0.005 | 0.004 | 0.004 | 0.004 |
| 40.12 | 0.003 | 0.002 | 0.002 | 0.002 | 0.002 | 0.003 |
| 40.88 | 0.000 | 0.001 | 0.001 | 0.001 | 0.001 | 0.002 |
| 41.62 | 0.000 | 0.000 | 0.001 | 0.001 | 0.001 | 0.001 |
| 42.38 | 0.000 | 0.000 | 0.000 | 0.000 | 0.001 | 0.001 |
| 43.12 | 0.000 | 0.000 | 0.000 | 0.000 | 0.000 | 0.001 |

The spectrum of Sn in 1/THz, smoothed by a Gaussian of σ = 0.45 THz, up to 45.4 THz and without the empty rows:

| THz | Harmonic | 300 K | 500 K | 725 K | 950 K | 1150 K |
| --- | --- | --- | --- | --- | --- | --- |
| 0.38 | 0.048 | 0.051 | 0.049 | 0.050 | 0.051 | 0.053 |
| 1.12 | 0.152 | 0.170 | 0.168 | 0.181 | 0.181 | 0.182 |
| 1.88 | 0.265 | 0.277 | 0.279 | 0.302 | 0.293 | 0.293 |
| 2.62 | 0.281 | 0.276 | 0.270 | 0.264 | 0.256 | 0.249 |
| 3.38 | 0.170 | 0.156 | 0.152 | 0.138 | 0.139 | 0.139 |
| 4.12 | 0.088 | 0.078 | 0.079 | 0.067 | 0.072 | 0.075 |
| 4.88 | 0.036 | 0.037 | 0.039 | 0.041 | 0.045 | 0.049 |
| 5.62 | 0.028 | 0.030 | 0.033 | 0.037 | 0.040 | 0.042 |
| 6.38 | 0.030 | 0.027 | 0.029 | 0.031 | 0.032 | 0.033 |
| 7.12 | 0.007 | 0.014 | 0.018 | 0.022 | 0.025 | 0.027 |
| 7.88 | 0.008 | 0.016 | 0.020 | 0.024 | 0.026 | 0.026 |
| 8.62 | 0.029 | 0.028 | 0.028 | 0.029 | 0.029 | 0.027 |
| 9.38 | 0.040 | 0.036 | 0.035 | 0.031 | 0.030 | 0.028 |
| 10.12 | 0.037 | 0.038 | 0.037 | 0.031 | 0.030 | 0.027 |
| 10.88 | 0.039 | 0.035 | 0.033 | 0.027 | 0.025 | 0.023 |
| 11.62 | 0.032 | 0.025 | 0.023 | 0.019 | 0.018 | 0.016 |
| 12.38 | 0.016 | 0.012 | 0.011 | 0.010 | 0.010 | 0.010 |
| 13.12 | 0.003 | 0.004 | 0.004 | 0.005 | 0.005 | 0.005 |
| 13.88 | 0.000 | 0.001 | 0.002 | 0.002 | 0.002 | 0.003 |
| 14.62 | 0.000 | 0.001 | 0.001 | 0.001 | 0.001 | 0.002 |
| 15.38 | 0.000 | 0.000 | 0.001 | 0.001 | 0.001 | 0.001 |
| 16.12 | 0.000 | 0.000 | 0.001 | 0.001 | 0.001 | 0.001 |
| 16.88 | 0.001 | 0.001 | 0.001 | 0.001 | 0.002 | 0.002 |
| 17.62 | 0.003 | 0.003 | 0.003 | 0.003 | 0.003 | 0.003 |
| 18.38 | 0.004 | 0.004 | 0.004 | 0.003 | 0.003 | 0.003 |
| 19.12 | 0.005 | 0.003 | 0.003 | 0.002 | 0.002 | 0.002 |
| 19.88 | 0.002 | 0.001 | 0.002 | 0.002 | 0.002 | 0.002 |
| 20.62 | 0.000 | 0.001 | 0.001 | 0.001 | 0.001 | 0.001 |
| 21.38 | 0.000 | 0.000 | 0.001 | 0.001 | 0.001 | 0.001 |
| 22.12 | 0.000 | 0.000 | 0.001 | 0.001 | 0.001 | 0.001 |
| 28.12 | 0.000 | 0.001 | 0.001 | 0.001 | 0.001 | 0.001 |
| 28.88 | 0.001 | 0.001 | 0.001 | 0.001 | 0.000 | 0.000 |

The spectrum of Pb in 1/THz, smoothed by a Gaussian of σ = 0.45 THz, up to 45.4 THz and without the empty rows:

| THz | Harmonic | 300 K | 500 K | 725 K | 950 K | 1150 K |
| --- | --- | --- | --- | --- | --- | --- |
| 0.38 | 0.102 | 0.109 | 0.111 | 0.111 | 0.114 | 0.121 |
| 1.12 | 0.289 | 0.314 | 0.327 | 0.340 | 0.346 | 0.357 |
| 1.88 | 0.355 | 0.362 | 0.370 | 0.388 | 0.384 | 0.378 |
| 2.62 | 0.298 | 0.281 | 0.265 | 0.248 | 0.239 | 0.224 |
| 3.38 | 0.147 | 0.131 | 0.121 | 0.108 | 0.105 | 0.106 |
| 4.12 | 0.054 | 0.048 | 0.047 | 0.043 | 0.044 | 0.046 |
| 4.88 | 0.017 | 0.019 | 0.020 | 0.022 | 0.023 | 0.023 |
| 5.62 | 0.011 | 0.012 | 0.012 | 0.013 | 0.014 | 0.014 |
| 6.38 | 0.007 | 0.007 | 0.008 | 0.008 | 0.009 | 0.010 |
| 7.12 | 0.002 | 0.004 | 0.006 | 0.006 | 0.008 | 0.008 |
| 7.88 | 0.005 | 0.006 | 0.007 | 0.007 | 0.007 | 0.007 |
| 8.62 | 0.010 | 0.008 | 0.008 | 0.007 | 0.007 | 0.006 |
| 9.38 | 0.009 | 0.008 | 0.007 | 0.007 | 0.006 | 0.006 |
| 10.12 | 0.006 | 0.006 | 0.006 | 0.005 | 0.005 | 0.004 |
| 10.88 | 0.004 | 0.004 | 0.004 | 0.004 | 0.004 | 0.003 |
| 11.62 | 0.002 | 0.002 | 0.002 | 0.002 | 0.002 | 0.002 |
| 12.38 | 0.001 | 0.001 | 0.001 | 0.001 | 0.001 | 0.001 |
| 13.12 | 0.000 | 0.001 | 0.001 | 0.001 | 0.001 | 0.001 |
| 13.88 | 0.000 | 0.000 | 0.000 | 0.000 | 0.000 | 0.001 |
| 17.62 | 0.000 | 0.001 | 0.001 | 0.001 | 0.001 | 0.000 |
| 18.38 | 0.001 | 0.001 | 0.001 | 0.001 | 0.001 | 0.000 |
| 19.12 | 0.001 | 0.000 | 0.000 | 0.000 | 0.000 | 0.000 |

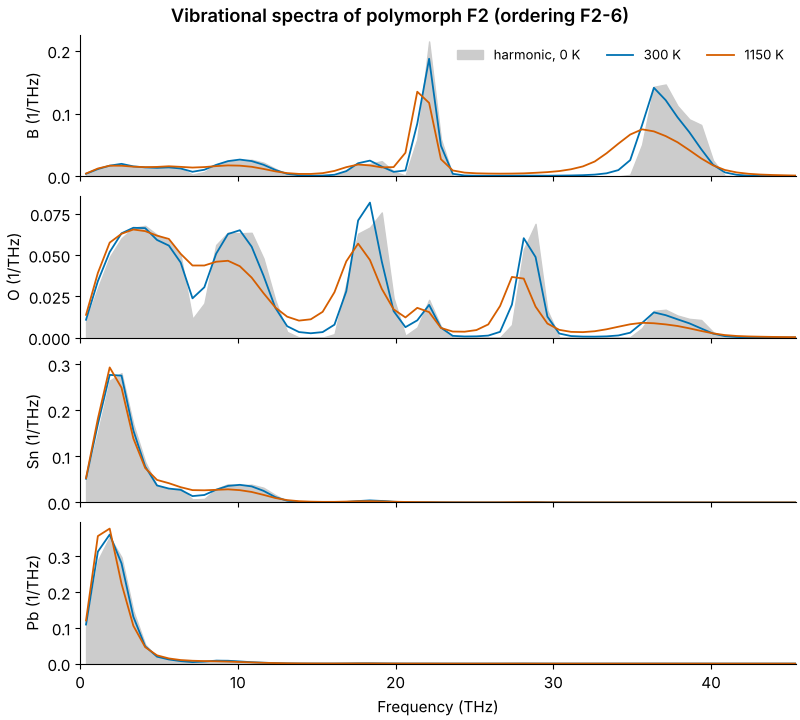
Each element's vibrational spectrum in polymorph F2 (ordering F2-6), from its velocities at 300 and 1150 K, over the harmonic spectrum of the same box at 0 K (grey). Each curve has an area of 1.

Each element's mean frequency is the first moment of its spectrum before smoothing, from 0.2 THz to a quarter above the highest harmonic mode. Broad tails count in it, so it can rise while the peaks fall. The table has it in THz, with the error from the scatter between parts of the run, and its change from the harmonic one.

| Element | Harmonic | 300 K | 500 K | 725 K | 950 K | 1150 K |
| --- | --- | --- | --- | --- | --- | --- |
| B | 26.59 | 25.97 ± 0.10 (−2.3%) | 26.17 ± 0.12 (−1.6%) | 25.57 ± 0.16 (−3.8%) | 25.45 ± 0.10 (−4.3%) | 25.34 ± 0.11 (−4.7%) |
| O | 13.56 | 13.36 ± 0.08 (−1.5%) | 13.44 ± 0.08 (−0.9%) | 13.01 ± 0.14 (−4.1%) | 12.97 ± 0.06 (−4.3%) | 13.02 ± 0.10 (−4.0%) |
| Sn | 4.05 | 3.95 ± 0.05 (−2.4%) | 3.99 ± 0.03 (−1.4%) | 3.86 ± 0.03 (−4.7%) | 3.89 ± 0.03 (−3.8%) | 3.87 ± 0.04 (−4.5%) |
| Pb | 2.36 | 2.32 ± 0.02 (−1.4%) | 2.31 ± 0.01 (−2.1%) | 2.27 ± 0.01 (−3.7%) | 2.27 ± 0.01 (−3.5%) | 2.25 ± 0.02 (−4.5%) |

### Ordering F2-1

#### The box

Relaxed again in the learned potential, the cell has 33 atoms, with a = 5.017, b = 8.571 and c = 13.218 Å, α = 77.4°, β = 79.4° and γ = 73.6°. Its volume is 15.988 Å³ per atom, 0.5% more than in r²SCAN+rVV10. This is the smallest cell with its shortest edges, and all directions below refer to it.

| Atom | Element | x | y | z |
| --- | --- | --- | --- | --- |
| 1 | B | 0.7023 | 0.1915 | 0.5451 |
| 2 | B | 0.3880 | 0.8106 | 0.4784 |
| 3 | B | 0.0130 | 0.2103 | 0.8776 |
| 4 | B | 0.7603 | 0.8126 | 0.8104 |
| 5 | B | 0.3260 | 0.2103 | 0.2105 |
| 6 | B | 0.0979 | 0.7833 | 0.1498 |
| 7 | O | 0.5007 | 0.2344 | 0.6265 |
| 8 | O | 0.5420 | 0.8244 | 0.3806 |
| 9 | O | 0.9039 | 0.2197 | 0.7876 |
| 10 | O | 0.2994 | 0.1829 | 0.8715 |
| 11 | O | 0.8151 | 0.7923 | 0.1625 |
| 12 | O | 0.2307 | 0.7530 | 0.2358 |
| 13 | O | 0.8375 | 0.2249 | 0.9701 |
| 14 | O | 0.8687 | 0.8457 | 0.7057 |
| 15 | O | 0.6058 | 0.2067 | 0.1942 |
| 16 | O | 0.2005 | 0.1964 | 0.1287 |
| 17 | O | 0.1084 | 0.8120 | 0.4867 |
| 18 | O | 0.5034 | 0.7985 | 0.5669 |
| 19 | O | 0.1722 | 0.2164 | 0.3068 |
| 20 | O | 0.2353 | 0.8128 | 0.0492 |
| 21 | O | 0.9826 | 0.1754 | 0.5457 |
| 22 | O | 0.6111 | 0.1686 | 0.4579 |
| 23 | O | 0.5145 | 0.7670 | 0.8336 |
| 24 | O | 0.9005 | 0.8347 | 0.8845 |
| 25 | Sn | 0.6187 | 0.6502 | 0.2830 |
| 26 | Sn | 0.8964 | 0.6796 | 0.6087 |
| 27 | Sn | 0.8245 | 0.3557 | 0.0865 |
| 28 | Sn | 0.2449 | 0.6620 | 0.9455 |
| 29 | Pb | 0.4866 | 0.3686 | 0.7532 |
| 30 | Pb | 0.5496 | 0.0100 | 0.0154 |
| 31 | Pb | 0.8915 | 0.0065 | 0.3367 |
| 32 | Pb | 0.2010 | 0.3457 | 0.4299 |
| 33 | Pb | 0.2168 | 0.0142 | 0.6886 |

It was repeated 3×2×2 times, which gives 396 atoms and a box 14.3 Å wide at its narrowest. The time step was 2 fs, set by the lightest atom.

#### Heating until it flows

Three independent runs began at 100 K and were heated at 20 K/ps at zero pressure, with the cell free to change size and shape. The first run's table has every element. Each row is a mean over 2 ps. An element's order is the projection of its 20 strongest Bragg amplitudes on those of the crystal at rest, Re Σ F(hkl) F₀(hkl)* / Σ |F₀(hkl)|². Vibration lowers it gently, and melting takes it to 0. Its move is the mean squared shift, in Å², of its atoms' mean positions since two rows before. The order counts as lost from where its mean over the atoms stays under 0.25, which sliding layers or turning groups can bring about too. The box flows from where every element's move stays over 1.5 Å².

| T (K) | Enthalpy (meV/atom) | V (Å³/atom) | B order | O order | Sn order | Pb order | Mean order | B move | O move | Sn move | Pb move |
| --- | --- | --- | --- | --- | --- | --- | --- | --- | --- | --- | --- |
| 120 | 0.0 | 16.109 | 0.99 | 0.99 | 0.99 | 0.99 | 0.99 | 0.00 | 0.00 | 0.00 | 0.00 |
| 160 | 11.8 | 16.173 | 0.99 | 0.98 | 0.99 | 0.98 | 0.98 | 0.00 | 0.01 | 0.00 | 0.00 |
| 200 | 19.4 | 16.250 | 0.98 | 0.97 | 0.98 | 0.98 | 0.97 | 0.00 | 0.01 | 0.00 | 0.00 |
| 240 | 31.8 | 16.204 | 0.98 | 0.95 | 0.97 | 0.97 | 0.96 | 0.00 | 0.01 | 0.00 | 0.00 |
| 280 | 43.2 | 16.265 | 0.97 | 0.94 | 0.97 | 0.96 | 0.95 | 0.00 | 0.01 | 0.00 | 0.00 |
| 320 | 53.8 | 16.232 | 0.97 | 0.95 | 0.97 | 0.96 | 0.96 | 0.00 | 0.01 | 0.00 | 0.00 |
| 360 | 65.9 | 16.236 | 0.97 | 0.92 | 0.96 | 0.96 | 0.94 | 0.00 | 0.01 | 0.00 | 0.00 |
| 400 | 72.7 | 16.195 | 0.96 | 0.91 | 0.96 | 0.95 | 0.93 | 0.00 | 0.01 | 0.00 | 0.00 |
| 440 | 86.1 | 16.411 | 0.95 | 0.89 | 0.95 | 0.94 | 0.92 | 0.01 | 0.01 | 0.01 | 0.01 |
| 480 | 94.8 | 16.292 | 0.95 | 0.89 | 0.95 | 0.94 | 0.91 | 0.01 | 0.01 | 0.00 | 0.00 |
| 520 | 103.4 | 16.322 | 0.94 | 0.87 | 0.94 | 0.93 | 0.90 | 0.01 | 0.01 | 0.01 | 0.01 |
| 560 | 117.4 | 16.125 | 0.94 | 0.86 | 0.94 | 0.93 | 0.90 | 0.01 | 0.01 | 0.01 | 0.00 |
| 600 | 122.2 | 16.269 | 0.93 | 0.85 | 0.94 | 0.92 | 0.89 | 0.01 | 0.01 | 0.01 | 0.01 |
| 640 | 134.3 | 16.318 | 0.91 | 0.81 | 0.92 | 0.89 | 0.85 | 0.01 | 0.02 | 0.01 | 0.01 |
| 680 | 150.3 | 16.226 | 0.92 | 0.80 | 0.92 | 0.91 | 0.85 | 0.01 | 0.02 | 0.01 | 0.00 |
| 720 | 165.2 | 16.412 | 0.92 | 0.81 | 0.92 | 0.90 | 0.86 | 0.01 | 0.01 | 0.01 | 0.01 |
| 760 | 179.7 | 16.509 | 0.90 | 0.78 | 0.91 | 0.89 | 0.83 | 0.01 | 0.02 | 0.01 | 0.01 |
| 800 | 176.0 | 16.632 | 0.90 | 0.78 | 0.91 | 0.90 | 0.84 | 0.01 | 0.02 | 0.01 | 0.01 |
| 840 | 189.1 | 16.498 | 0.89 | 0.77 | 0.90 | 0.88 | 0.82 | 0.01 | 0.02 | 0.01 | 0.01 |
| 880 | 202.6 | 16.423 | 0.89 | 0.75 | 0.90 | 0.90 | 0.82 | 0.01 | 0.03 | 0.01 | 0.01 |
| 920 | 215.4 | 16.455 | 0.90 | 0.76 | 0.90 | 0.89 | 0.82 | 0.01 | 0.02 | 0.01 | 0.01 |
| 960 | 229.7 | 16.619 | 0.89 | 0.72 | 0.89 | 0.88 | 0.80 | 0.01 | 0.04 | 0.01 | 0.01 |
| 1000 | 236.5 | 16.679 | 0.88 | 0.72 | 0.90 | 0.88 | 0.79 | 0.01 | 0.04 | 0.01 | 0.01 |
| 1040 | 251.3 | 16.595 | 0.88 | 0.68 | 0.89 | 0.87 | 0.77 | 0.02 | 0.05 | 0.02 | 0.01 |
| 1080 | 263.0 | 16.791 | 0.86 | 0.62 | 0.86 | 0.85 | 0.73 | 0.03 | 0.10 | 0.02 | 0.02 |
| 1120 | 276.4 | 16.736 | 0.85 | 0.61 | 0.87 | 0.85 | 0.72 | 0.03 | 0.23 | 0.02 | 0.03 |
| 1160 | 289.8 | 16.814 | 0.84 | 0.56 | 0.85 | 0.83 | 0.69 | 0.02 | 0.17 | 0.03 | 0.02 |
| 1200 | 290.1 | 16.928 | 0.83 | 0.49 | 0.84 | 0.81 | 0.64 | 0.05 | 0.20 | 0.04 | 0.04 |
| 1240 | 305.6 | 17.052 | 0.81 | 0.52 | 0.82 | 0.79 | 0.65 | 0.05 | 0.23 | 0.04 | 0.03 |
| 1280 | 324.8 | 16.924 | 0.77 | 0.38 | 0.81 | 0.77 | 0.56 | 0.07 | 0.47 | 0.05 | 0.06 |
| 1320 | 349.5 | 16.935 | 0.72 | 0.24 | 0.75 | 0.73 | 0.46 | 0.11 | 0.80 | 0.08 | 0.07 |
| 1360 | 345.3 | 16.988 | 0.70 | 0.28 | 0.76 | 0.71 | 0.48 | 0.14 | 1.01 | 0.09 | 0.09 |
| 1400 | 375.2 | 16.964 | 0.68 | 0.28 | 0.74 | 0.71 | 0.48 | 0.12 | 0.85 | 0.10 | 0.08 |
| 1440 | 382.4 | 16.820 | 0.73 | 0.36 | 0.78 | 0.74 | 0.54 | 0.12 | 1.01 | 0.07 | 0.10 |
| 1480 | 406.0 | 17.004 | 0.72 | 0.28 | 0.78 | 0.73 | 0.49 | 0.17 | 0.89 | 0.11 | 0.12 |
| 1520 | 413.8 | 16.985 | 0.70 | 0.29 | 0.74 | 0.70 | 0.48 | 0.16 | 0.84 | 0.09 | 0.08 |
| 1560 | 431.7 | 17.188 | 0.70 | 0.27 | 0.75 | 0.69 | 0.47 | 0.18 | 1.07 | 0.11 | 0.11 |
| 1600 | 438.7 | 17.037 | 0.68 | 0.18 | 0.73 | 0.68 | 0.41 | 0.11 | 0.85 | 0.10 | 0.11 |
| 1640 | 460.4 | 16.913 | 0.60 | 0.19 | 0.66 | 0.60 | 0.38 | 0.28 | 1.21 | 0.24 | 0.33 |
| 1680 | 471.5 | 16.958 | 0.57 | 0.20 | 0.63 | 0.59 | 0.38 | 0.30 | 1.34 | 0.24 | 0.49 |
| 1720 | 488.4 | 17.443 | 0.48 | 0.16 | 0.55 | 0.50 | 0.32 | 0.77 | 2.23 | 0.64 | 0.67 |
| 1760 | 517.8 | 17.197 | 0.35 | 0.07 | 0.43 | 0.42 | 0.22 | 1.10 | 2.85 | 0.89 | 0.86 |
| 1800 | 556.0 | 17.513 | 0.18 | 0.04 | 0.25 | 0.23 | 0.12 | 1.82 | 3.45 | 1.88 | 1.83 |
| 1840 | 570.4 | 17.749 | 0.07 | 0.01 | 0.15 | 0.11 | 0.05 | 3.38 | 5.59 | 3.30 | 3.08 |
| 1880 | 596.0 | 18.163 | 0.02 | 0.02 | 0.05 | 0.04 | 0.03 | 5.79 | 7.74 | 5.26 | 5.17 |
| 1920 | 622.4 | 18.688 | 0.02 | 0.00 | 0.01 | 0.01 | 0.01 | 5.82 | 8.41 | 7.21 | 6.77 |
| 1960 | 632.8 | 19.296 | 0.00 | 0.01 | 0.01 | 0.01 | 0.01 | 7.23 | 10.05 | 8.77 | 7.74 |

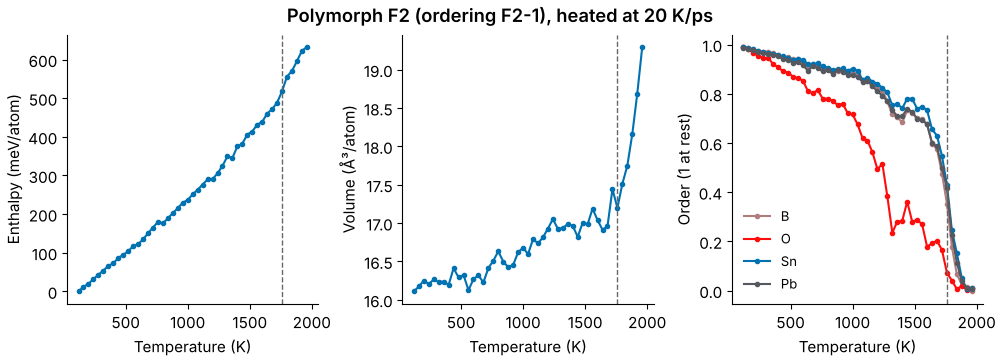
The enthalpy (from the first point), volume and each element's order as polymorph F2 (ordering F2-1) is heated at 20 K/ps in the learned potential. The dashed line, at 1760 K, is where the order's mean over the atoms falls under 0.25 for good.

Heated at 20 K/ps, the crystal lost its order at about 1760 K, and all its atoms flowed from about 1800 K. A perfect crystal with no surface superheats at this rate, so it would melt below where it flowed.

Another run, with the order's mean over the atoms, and the least move among the elements:

| T (K) | Enthalpy (meV/atom) | V (Å³/atom) | Mean order | Move |
| --- | --- | --- | --- | --- |
| 120 | 0.0 | 16.048 | 0.99 | 0.00 |
| 160 | 10.1 | 16.068 | 0.98 | 0.00 |
| 200 | 21.5 | 16.109 | 0.98 | 0.00 |
| 240 | 31.7 | 16.158 | 0.97 | 0.00 |
| 280 | 40.0 | 16.234 | 0.96 | 0.00 |
| 320 | 51.9 | 16.170 | 0.95 | 0.00 |
| 360 | 62.3 | 16.195 | 0.95 | 0.00 |
| 400 | 75.3 | 16.214 | 0.93 | 0.00 |
| 440 | 84.3 | 16.117 | 0.92 | 0.00 |
| 480 | 93.8 | 16.235 | 0.92 | 0.00 |
| 520 | 106.5 | 16.307 | 0.91 | 0.00 |
| 560 | 114.3 | 16.405 | 0.90 | 0.00 |
| 600 | 125.5 | 16.411 | 0.89 | 0.00 |
| 640 | 140.4 | 16.457 | 0.88 | 0.01 |
| 680 | 147.4 | 16.458 | 0.87 | 0.01 |
| 720 | 159.6 | 16.660 | 0.86 | 0.01 |
| 760 | 173.2 | 16.772 | 0.85 | 0.01 |
| 800 | 183.8 | 16.760 | 0.84 | 0.01 |
| 840 | 188.5 | 16.828 | 0.84 | 0.01 |
| 880 | 201.1 | 16.672 | 0.82 | 0.01 |
| 920 | 215.0 | 16.720 | 0.79 | 0.01 |
| 960 | 222.9 | 16.646 | 0.79 | 0.01 |
| 1000 | 248.8 | 16.595 | 0.76 | 0.02 |
| 1040 | 260.5 | 16.848 | 0.69 | 0.02 |
| 1080 | 264.4 | 16.896 | 0.69 | 0.02 |
| 1120 | 274.9 | 16.774 | 0.73 | 0.02 |
| 1160 | 286.0 | 16.645 | 0.69 | 0.03 |
| 1200 | 294.2 | 16.894 | 0.73 | 0.02 |
| 1240 | 310.6 | 17.065 | 0.66 | 0.03 |
| 1280 | 327.3 | 17.048 | 0.56 | 0.03 |
| 1320 | 342.0 | 17.107 | 0.50 | 0.03 |
| 1360 | 351.6 | 16.977 | 0.45 | 0.05 |
| 1400 | 355.9 | 16.975 | 0.47 | 0.04 |
| 1440 | 370.7 | 16.672 | 0.50 | 0.05 |
| 1480 | 390.0 | 16.553 | 0.43 | 0.04 |
| 1520 | 413.7 | 16.916 | 0.45 | 0.09 |
| 1560 | 410.2 | 16.626 | 0.45 | 0.09 |
| 1600 | 434.7 | 16.748 | 0.40 | 0.08 |
| 1640 | 448.5 | 16.682 | 0.42 | 0.09 |
| 1680 | 471.4 | 16.791 | 0.38 | 0.28 |
| 1720 | 507.3 | 17.087 | 0.26 | 0.69 |
| 1760 | 544.1 | 17.814 | 0.08 | 3.14 |
| 1800 | 573.3 | 18.268 | 0.02 | 5.13 |
| 1840 | 587.2 | 18.368 | 0.01 | 5.83 |
| 1880 | 588.0 | 18.591 | 0.00 | 7.94 |
| 1920 | 622.7 | 18.929 | 0.01 | 8.55 |

Another run, with the order's mean over the atoms, and the least move among the elements:

| T (K) | Enthalpy (meV/atom) | V (Å³/atom) | Mean order | Move |
| --- | --- | --- | --- | --- |
| 120 | 0.0 | 16.108 | 0.99 | 0.00 |
| 160 | 10.1 | 16.102 | 0.99 | 0.00 |
| 200 | 21.3 | 16.104 | 0.98 | 0.00 |
| 240 | 30.8 | 16.237 | 0.97 | 0.00 |
| 280 | 42.5 | 16.315 | 0.96 | 0.00 |
| 320 | 51.4 | 16.228 | 0.95 | 0.00 |
| 360 | 62.4 | 16.323 | 0.94 | 0.00 |
| 400 | 72.9 | 16.374 | 0.93 | 0.00 |
| 440 | 84.0 | 16.438 | 0.93 | 0.00 |
| 480 | 98.8 | 16.319 | 0.91 | 0.00 |
| 520 | 107.2 | 16.485 | 0.90 | 0.00 |
| 560 | 117.4 | 16.355 | 0.89 | 0.01 |
| 600 | 127.2 | 16.532 | 0.89 | 0.00 |
| 640 | 140.0 | 16.487 | 0.87 | 0.01 |
| 680 | 147.6 | 16.525 | 0.86 | 0.01 |
| 720 | 157.6 | 16.524 | 0.87 | 0.01 |
| 760 | 168.1 | 16.442 | 0.84 | 0.01 |
| 800 | 182.2 | 16.541 | 0.83 | 0.01 |
| 840 | 188.5 | 16.793 | 0.84 | 0.01 |
| 880 | 202.9 | 16.575 | 0.82 | 0.01 |
| 920 | 220.3 | 16.596 | 0.80 | 0.01 |
| 960 | 232.9 | 16.894 | 0.75 | 0.01 |
| 1000 | 246.7 | 16.707 | 0.73 | 0.02 |
| 1040 | 250.4 | 16.587 | 0.77 | 0.02 |
| 1080 | 261.8 | 16.499 | 0.75 | 0.02 |
| 1120 | 273.3 | 16.440 | 0.73 | 0.02 |
| 1160 | 289.4 | 16.589 | 0.68 | 0.02 |
| 1200 | 313.8 | 16.581 | 0.60 | 0.03 |
| 1240 | 323.4 | 16.825 | 0.54 | 0.04 |
| 1280 | 331.3 | 16.869 | 0.55 | 0.04 |
| 1320 | 340.7 | 16.926 | 0.56 | 0.04 |
| 1360 | 359.4 | 16.854 | 0.56 | 0.04 |
| 1400 | 362.1 | 16.885 | 0.53 | 0.04 |
| 1440 | 378.8 | 16.974 | 0.51 | 0.04 |
| 1480 | 382.5 | 17.138 | 0.51 | 0.05 |
| 1520 | 409.5 | 17.083 | 0.51 | 0.07 |
| 1560 | 426.1 | 17.094 | 0.45 | 0.07 |
| 1600 | 433.4 | 16.654 | 0.43 | 0.09 |
| 1640 | 470.4 | 16.733 | 0.40 | 0.11 |
| 1680 | 477.9 | 17.152 | 0.42 | 0.14 |
| 1720 | 479.3 | 17.139 | 0.39 | 0.14 |
| 1760 | 493.1 | 17.108 | 0.33 | 0.30 |
| 1800 | 549.7 | 17.057 | 0.19 | 1.01 |
| 1840 | 582.5 | 17.577 | 0.06 | 3.01 |
| 1880 | 603.3 | 17.933 | 0.03 | 5.57 |
| 1920 | 589.3 | 18.162 | 0.01 | 7.46 |
| 1960 | 632.3 | 18.173 | 0.01 | 6.93 |
| 2000 | 664.3 | 19.175 | 0.01 | 8.07 |

Read in the same way, the runs give:

| Run | Order lost (K) | Flows (K) |
| --- | --- | --- |
| 1 | 1760 | 1800 |
| 2 | 1760 | 1760 |
| 3 | 1800 | 1840 |

Over 3 independent heating runs the order was lost at 1773 ± 20 K. That error is the runs' scatter, and leaves out the potential's own. It is the standard error of the mean, or half the step between rows if that is larger.

#### The crystal beside its own melt

A second copy of the box was melted, and cooled to 1240 K. That melt and the crystal were each followed there for 8 ps at zero pressure. The enthalpy is from the crystal at rest. Errors are from five blocks, and are doubled, since blocks so short are correlated.

|  | Enthalpy (meV/atom) | V (Å³/atom) |
| --- | --- | --- |
| Crystal | 352.0 ± 2.0 | 16.747 ± 0.073 |
| Melt | 425.8 ± 9.1 | 17.555 ± 0.137 |

So the heat of melting at that temperature is 425.8 − 352.0 = 74 ± 9 meV per atom, and the volume changes by 17.555/16.747 − 1 = 5%. A melt that is thick at that temperature may not have had time to settle, which those errors leave out.

A surface takes away the barrier to melting, so such a melt was stacked on a slab of the crystal 28.9 Å thick, cut across the a axis where that leaves the least dipole. That gave 1188 atoms, 45.1 Å long, with two interfaces of 468 Å². Copies settled for 4 ps at each temperature and then ran for 40 ps at zero pressure. Melting takes up heat and freezing gives it out, so the enthalpy shows which side grows. The table has it in meV per atom, from the mean of each run's first three values.

| Time (ps) | 1010 K | 1130 K | 1260 K | 1390 K | 1510 K | 1640 K |
| --- | --- | --- | --- | --- | --- | --- |
| 1 | 0.2 | 2.8 | 0.7 | 5.4 | 1.3 | -2.2 |
| 3 | 1.5 | 6.4 | 1.7 | -4.3 | -2.4 | -1.2 |
| 5 | -1.7 | -9.1 | -2.4 | -1.1 | 1.1 | 3.4 |
| 7 | -6.1 | -4.7 | -6.4 | 3.7 | 6.9 | -3.0 |
| 9 | -4.3 | 0.0 | 3.5 | 3.5 | 17.4 | 5.6 |
| 11 | -5.4 | -5.7 | 8.6 | 0.8 | 21.2 | 8.3 |
| 13 | -10.3 | -4.2 | -3.4 | 6.8 | 24.3 | 19.5 |
| 15 | -8.4 | -7.5 | 0.9 | 6.7 | 25.4 | 15.9 |
| 17 | -11.0 | -6.6 | 4.0 | 10.6 | 18.7 | 8.2 |
| 19 | -9.1 | -4.2 | -0.5 | 12.3 | 20.2 | 19.3 |
| 21 | -9.8 | 5.4 | -1.9 | 12.4 | 19.5 | 26.9 |
| 23 | -16.8 | -1.4 | -3.4 | 10.5 | 14.4 | 14.5 |
| 25 | -10.7 | 5.2 | 8.3 | 13.6 | 27.6 | 10.2 |
| 27 | -11.8 | 1.9 | 1.7 | 17.3 | 20.5 | 5.6 |
| 29 | -11.9 | 2.3 | -3.8 | 17.9 | 32.1 | 14.3 |
| 31 | -13.8 | 3.7 | -4.7 | 17.8 | 26.2 | 12.4 |
| 33 | -11.3 | 5.3 | 1.2 | 21.3 | 16.0 | 12.2 |
| 35 | -13.4 | -1.8 | 3.3 | 34.1 | 26.9 | 10.6 |
| 37 | -15.2 | 1.8 | -0.2 | 32.4 | 20.2 | 17.3 |
| 39 | -15.5 | 1.9 | 5.0 | 33.7 | 24.4 | 9.0 |

The mean of the last three values, over the heat of melting of 74 meV per atom, is the run's rise, which is about the share of the box that melted between those times. It misses what melted sooner, so it can be small in a hot run whose slab has gone. Its error is from the scatter between successive values, taken 1.6 times since they are correlated. The table also gives the share of each element's atoms in the slab that ended within 1.5 Å of where they began, and the share of the melt's atoms within 0.7 Å of the crystal's lattice, carried on beyond its faces, at the start and at the end. A run melts if its rise is over 6% and over twice its error. If instead no element kept 30% of its places, its slab counts as gone, by melting while it settled, provided that a colder run melted. Otherwise it has only left its places, as sliding would do too. It grows if half the melt ends on the lattice, or if the enthalpy fell by 6% and the share on the lattice rose by 10 points, since a cold melt also gives out heat by relaxing.

| T (K) | Rise (%) | B kept (%) | O kept (%) | Sn kept (%) | Pb kept (%) | Melt on the lattice (%) | Verdict |
| --- | --- | --- | --- | --- | --- | --- | --- |
| 1010 | -20 ± 4 | 87 | 68 | 89 | 88 | 4 to 3 | steady |
| 1130 | 1 ± 7 | 81 | 56 | 80 | 85 | 4 to 2 | steady |
| 1260 | 4 ± 7 | 63 | 34 | 71 | 66 | 4 to 3 | steady |
| 1390 | 45 ± 5 | 26 | 13 | 26 | 24 | 3 to 3 | melts |
| 1510 | 32 ± 9 | 1 | 3 | 0 | 1 | 4 to 2 | melts |
| 1640 | 17 ± 9 | 0 | 0 | 2 | 2 | 3 to 2 | slab gone |

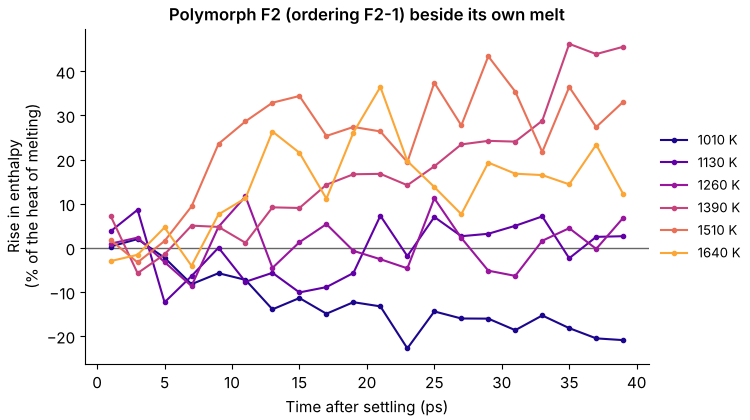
The enthalpy of a box of polymorph F2 (ordering F2-1) and its melt against time, at 6 temperatures, from each run's start and as a share of the heat of melting. A rising line is melting, and a falling one is growth or a relaxing melt. A level line is a slab that neither melts nor grows, or one that has already gone. At 1640 K the slab had gone, but any rise from the run's start to its end is too small or too uncertain to show by itself that it melted.

Beside its own melt it melted from 1390 K, and at 1260 K did not clearly melt in 40 ps. It was never seen to grow, so the melting point may be well below 1390 K, and below runs in which the slab stood. A complex crystal grows far more slowly than it melts, and a slab this thin can melt a little below the bulk. This is melting to a liquid of the same composition, and a real sample may first split into other compounds, which takes longer than any of these runs.

#### Runs at fixed temperatures

Independent runs began from the crystal at rest. Each settled for 10 ps and was measured for 20 ps at zero pressure, and then ran for 20 ps in its mean cell with a weak thermostat, so that the vibrations are undisturbed. The temperatures were chosen from the runs above. The enthalpy is measured from the crystal at rest, and errors are from five blocks.

| T set (K) | T found (K) | Enthalpy (meV/atom) | V (Å³/atom) | a (Å) | b (Å) | c (Å) | α (°) | β (°) | γ (°) |
| --- | --- | --- | --- | --- | --- | --- | --- | --- | --- |
| 300 | 295 | 77.7 ± 0.5 | 16.279 ± 0.024 | 5.024 ± 0.004 | 8.704 ± 0.018 | 13.284 ± 0.013 | 77.20 ± 0.12 | 79.10 ± 0.06 | 73.12 ± 0.15 |
| 550 | 546 | 144.5 ± 1.4 | 16.419 ± 0.025 | 5.016 ± 0.004 | 8.748 ± 0.015 | 13.261 ± 0.014 | 77.56 ± 0.19 | 79.49 ± 0.16 | 74.18 ± 0.22 |
| 800 | 784 | 209.7 ± 1.6 | 16.514 ± 0.052 | 5.017 ± 0.007 | 8.794 ± 0.024 | 13.303 ± 0.005 | 77.81 ± 0.34 | 78.83 ± 0.15 | 73.77 ± 0.30 |
| 1025 | 1018 | 278.8 ± 1.6 | 16.589 ± 0.045 | 5.015 ± 0.008 | 8.885 ± 0.030 | 13.290 ± 0.010 | 77.45 ± 0.25 | 79.05 ± 0.08 | 72.95 ± 0.08 |
| 1275 | 1270 | 355.8 ± 2.9 | 16.913 ± 0.064 | 5.001 ± 0.004 | 8.965 ± 0.057 | 13.334 ± 0.023 | 78.51 ± 0.23 | 79.20 ± 0.16 | 74.29 ± 0.26 |

A run that is still changing shows a drift. These are successive tenths of each measured stretch, as the enthalpy in meV per atom and V in Å³ per atom.

| Tenth | 300 K | 550 K | 800 K | 1025 K | 1275 K |
| --- | --- | --- | --- | --- | --- |
| 1 | 76.3, 16.359 | 148.5, 16.371 | 209.5, 16.626 | 276.6, 16.534 | 364.5, 17.026 |
| 2 | 78.1, 16.323 | 144.5, 16.526 | 205.8, 16.544 | 280.7, 16.458 | 358.2, 16.900 |
| 3 | 79.0, 16.323 | 147.5, 16.405 | 204.4, 16.587 | 276.0, 16.621 | 349.9, 16.549 |
| 4 | 80.4, 16.336 | 146.0, 16.389 | 207.1, 16.693 | 270.8, 16.529 | 345.2, 16.844 |
| 5 | 76.9, 16.196 | 147.4, 16.377 | 212.3, 16.569 | 283.2, 16.597 | 346.0, 16.855 |
| 6 | 76.4, 16.249 | 146.0, 16.324 | 216.4, 16.465 | 274.6, 16.762 | 363.3, 16.928 |
| 7 | 77.3, 16.209 | 143.1, 16.384 | 214.2, 16.604 | 274.6, 16.679 | 350.4, 16.854 |
| 8 | 76.8, 16.286 | 136.7, 16.417 | 211.2, 16.397 | 284.7, 16.734 | 354.0, 16.988 |
| 9 | 77.2, 16.213 | 142.5, 16.529 | 211.3, 16.322 | 287.0, 16.453 | 359.3, 17.149 |
| 10 | 78.3, 16.295 | 143.2, 16.469 | 205.4, 16.339 | 279.5, 16.525 | 366.9, 17.031 |

Straight lines were put through the runs at 300, 550, 800 and 1025 K. They take the two coldest runs, and further ones for as long as the framework stands, no element diffuses and the relaxed frame stays within 3 meV per atom of the coldest's (below). A line's slope is Σ (T − T̄) y / Σ (T − T̄)², where T is the temperature found and Σ (T − T̄)² = 289759 K². With y = ln V, the volume's expansion is 7.533/289759 = 26 ± 4 × 10⁻⁶/K. The same for a, b and c gives -2 ± 2, 28 ± 5 and 2 ± 3 × 10⁻⁶/K. With y the enthalpy in meV, the heat capacity is 80453/289759 = 0.2777 meV/K per atom, or 3.22 ± 0.05 k. The errors are from the blocks' errors, or from the points' scatter about the line where that is larger. These are means over that range with classical nuclei, and a classical harmonic crystal has exactly 3 k. Here O's order falls from 0.94 to 0.33, so the slopes need not be those of the undisturbed crystal at 300 K.

#### Whether it survives

The last frame of each run was relaxed at 0 K, cell and all. A crystal that only vibrated returns to its starting energy, one that gathered defects ends above it, and an end below it is a lower structure or distortion that this box can hold. The framework counts as standing if the order's mean over the atoms is over 0.2 and some element's is over 0.3.

| T (K) | B order | O order | Sn order | Pb order | Mean order | Relaxed energy (meV/atom) | Relaxed V (Å³/atom) | Atoms off their sites |
| --- | --- | --- | --- | --- | --- | --- | --- | --- |
| 300 | 0.97 | 0.94 | 0.97 | 0.96 | 0.95 | 0.0 | 16.027 | 0 |
| 550 | 0.94 | 0.86 | 0.94 | 0.93 | 0.89 | 0.2 | 16.021 | 0 |
| 800 | 0.91 | 0.79 | 0.92 | 0.91 | 0.84 | 0.0 | 16.025 | 0 |
| 1025 | 0.86 | 0.33 | 0.87 | 0.85 | 0.57 | 0.1 | 15.993 | 108 O |
| 1275 | 0.79 | 0.12 | 0.82 | 0.79 | 0.43 | 9.6 | 15.969 | 1 B, 185 O |

The framework stood for 50 ps at 300, 550, 800, 1025 and 1275 K. Relaxed at 0 K, the last frame from 300, 550 and 800 K returned to the starting structure. That from 1275 K ended 9.6 meV per atom above the starting structure, with 186 atoms more than 0.7 Å from any starting site of their element. That from 1025 K ended level with the starting structure, with 108 atoms more than 0.7 Å from any starting site of their element. O changed place at 1275 K without travelling far, whether by hops, by groups that turn or by a part that slid. Most O atoms were at some time over 1 Å from their first site at 1025 K, though no D was resolved. Wide swings, groups that turn or tilt, and a few hops can each do that.

#### Thermal motion

The atoms' paths were followed over the last 40 ps of each run.

The mean squared displacement of B, in Å²:

| Time (ps) | 300 K | 550 K | 800 K | 1025 K | 1275 K |
| --- | --- | --- | --- | --- | --- |
| 0.05 | 0.022 | 0.041 | 0.060 | 0.079 | 0.099 |
| 0.10 | 0.043 | 0.080 | 0.119 | 0.158 | 0.198 |
| 0.15 | 0.066 | 0.120 | 0.175 | 0.229 | 0.285 |
| 0.25 | 0.089 | 0.162 | 0.238 | 0.317 | 0.409 |
| 0.45 | 0.099 | 0.179 | 0.262 | 0.363 | 0.505 |
| 0.75 | 0.101 | 0.183 | 0.260 | 0.365 | 0.530 |
| 1.35 | 0.083 | 0.152 | 0.221 | 0.318 | 0.475 |
| 2.30 | 0.083 | 0.153 | 0.233 | 0.335 | 0.475 |
| 4.00 | 0.085 | 0.160 | 0.233 | 0.326 | 0.465 |
| 6.00 | 0.089 | 0.162 | 0.244 | 0.328 | 0.471 |
| 8.00 | 0.088 | 0.163 | 0.242 | 0.339 | 0.482 |
| 10.00 | 0.084 | 0.165 | 0.240 | 0.325 | 0.489 |
| 12.00 | 0.090 | 0.154 | 0.239 | 0.334 | 0.496 |
| 14.00 | 0.086 | 0.151 | 0.236 | 0.327 | 0.481 |
| 16.00 | 0.085 | 0.155 | 0.230 | 0.337 | 0.494 |

The mean squared displacement of O, in Å²:

| Time (ps) | 300 K | 550 K | 800 K | 1025 K | 1275 K |
| --- | --- | --- | --- | --- | --- |
| 0.05 | 0.049 | 0.090 | 0.132 | 0.175 | 0.216 |
| 0.10 | 0.099 | 0.183 | 0.275 | 0.368 | 0.466 |
| 0.15 | 0.140 | 0.258 | 0.386 | 0.515 | 0.659 |
| 0.25 | 0.176 | 0.324 | 0.487 | 0.666 | 0.896 |
| 0.45 | 0.198 | 0.351 | 0.519 | 0.747 | 1.092 |
| 0.75 | 0.191 | 0.331 | 0.490 | 0.754 | 1.176 |
| 1.35 | 0.171 | 0.304 | 0.462 | 0.739 | 1.198 |
| 2.30 | 0.168 | 0.305 | 0.478 | 0.789 | 1.288 |
| 4.00 | 0.170 | 0.312 | 0.484 | 0.820 | 1.415 |
| 6.00 | 0.175 | 0.311 | 0.502 | 0.858 | 1.561 |
| 8.00 | 0.174 | 0.316 | 0.506 | 0.902 | 1.691 |
| 10.00 | 0.170 | 0.320 | 0.511 | 0.909 | 1.827 |
| 12.00 | 0.173 | 0.303 | 0.512 | 0.949 | 1.874 |
| 14.00 | 0.172 | 0.303 | 0.519 | 0.968 | 1.943 |
| 16.00 | 0.172 | 0.303 | 0.493 | 0.979 | 1.976 |

The mean squared displacement of Sn, in Å²:

| Time (ps) | 300 K | 550 K | 800 K | 1025 K | 1275 K |
| --- | --- | --- | --- | --- | --- |
| 0.05 | 0.014 | 0.025 | 0.036 | 0.048 | 0.058 |
| 0.10 | 0.041 | 0.075 | 0.110 | 0.145 | 0.179 |
| 0.15 | 0.072 | 0.131 | 0.191 | 0.251 | 0.312 |
| 0.25 | 0.106 | 0.195 | 0.288 | 0.381 | 0.490 |
| 0.45 | 0.111 | 0.192 | 0.281 | 0.378 | 0.527 |
| 0.75 | 0.108 | 0.187 | 0.271 | 0.376 | 0.537 |
| 1.35 | 0.093 | 0.162 | 0.235 | 0.332 | 0.487 |
| 2.30 | 0.093 | 0.165 | 0.248 | 0.346 | 0.481 |
| 4.00 | 0.098 | 0.169 | 0.249 | 0.339 | 0.473 |
| 6.00 | 0.098 | 0.171 | 0.256 | 0.336 | 0.481 |
| 8.00 | 0.101 | 0.168 | 0.258 | 0.352 | 0.467 |
| 10.00 | 0.093 | 0.166 | 0.262 | 0.348 | 0.470 |
| 12.00 | 0.098 | 0.175 | 0.256 | 0.350 | 0.496 |
| 14.00 | 0.097 | 0.160 | 0.237 | 0.331 | 0.495 |
| 16.00 | 0.091 | 0.164 | 0.248 | 0.341 | 0.509 |

The mean squared displacement of Pb, in Å²:

| Time (ps) | 300 K | 550 K | 800 K | 1025 K | 1275 K |
| --- | --- | --- | --- | --- | --- |
| 0.05 | 0.009 | 0.016 | 0.023 | 0.031 | 0.037 |
| 0.10 | 0.030 | 0.055 | 0.080 | 0.106 | 0.129 |
| 0.15 | 0.056 | 0.104 | 0.151 | 0.200 | 0.245 |
| 0.25 | 0.096 | 0.180 | 0.267 | 0.360 | 0.455 |
| 0.45 | 0.122 | 0.218 | 0.321 | 0.444 | 0.612 |
| 0.75 | 0.112 | 0.193 | 0.273 | 0.379 | 0.560 |
| 1.35 | 0.088 | 0.159 | 0.230 | 0.332 | 0.490 |
| 2.30 | 0.090 | 0.161 | 0.247 | 0.354 | 0.487 |
| 4.00 | 0.096 | 0.174 | 0.246 | 0.345 | 0.479 |
| 6.00 | 0.097 | 0.172 | 0.253 | 0.351 | 0.492 |
| 8.00 | 0.098 | 0.173 | 0.257 | 0.358 | 0.495 |
| 10.00 | 0.092 | 0.187 | 0.254 | 0.339 | 0.503 |
| 12.00 | 0.101 | 0.171 | 0.236 | 0.347 | 0.498 |
| 14.00 | 0.096 | 0.174 | 0.244 | 0.346 | 0.513 |
| 16.00 | 0.088 | 0.171 | 0.241 | 0.357 | 0.518 |

U is the variance of an atom's position along one direction, for the atoms that kept to one site, with their mean position over each picosecond within 1 Å of it, and B = 8π²U is the thermal factor that diffraction would measure. Their errors are from the scatter among copies of one site, and from how far the run was off its temperature, and are doubled, since the copies don't move independently. The counts and the furthest move compare an atom's mean position in the last picosecond with that in the first, so they leave out vibration and fast turning. D is a sixth of the slope of the mean squared displacement, between a tenth and four tenths of the run. It is resolved if it's over three times its error, from resampling the atoms, and ten atoms went beyond 2 Å, or if it's over twice its error and five went beyond 6 Å. The element then diffuses if two went beyond 6 Å, and otherwise D is an upper limit. Short of that, it changes place if any atom went beyond 2 Å, and strays if over a quarter of its atoms didn't keep to one site. Otherwise it vibrates, off its site if half its atoms ended over 0.5 Å from any.

| T (K) | Element | Atoms | Kept one site | Median from a site (Å) | U (Å²) | B (Å²) | Over 2 Å | Over 6 Å | Furthest (Å) | D (cm²/s) | Verdict |
| --- | --- | --- | --- | --- | --- | --- | --- | --- | --- | --- | --- |
| 300 | B | 72 | 72 | 0.09 | 0.0142 ± 0.0005 | 1.12 ± 0.04 | 0 | 0 | 0.2 | not resolved | vibrates |
| 300 | O | 216 | 216 | 0.15 | 0.0285 ± 0.0010 | 2.25 ± 0.08 | 0 | 0 | 0.4 | not resolved | vibrates |
| 300 | Sn | 48 | 48 | 0.10 | 0.0157 ± 0.0006 | 1.24 ± 0.05 | 0 | 0 | 0.2 | not resolved | vibrates |
| 300 | Pb | 60 | 60 | 0.10 | 0.0156 ± 0.0006 | 1.23 ± 0.05 | 0 | 0 | 0.2 | not resolved | vibrates |
| 550 | B | 72 | 72 | 0.10 | 0.0261 ± 0.0006 | 2.06 ± 0.04 | 0 | 0 | 0.3 | not resolved | vibrates |
| 550 | O | 216 | 216 | 0.18 | 0.0513 ± 0.0010 | 4.05 ± 0.08 | 0 | 0 | 0.5 | not resolved | vibrates |
| 550 | Sn | 48 | 48 | 0.12 | 0.0279 ± 0.0006 | 2.21 ± 0.05 | 0 | 0 | 0.3 | not resolved | vibrates |
| 550 | Pb | 60 | 60 | 0.13 | 0.0281 ± 0.0007 | 2.22 ± 0.06 | 0 | 0 | 0.3 | not resolved | vibrates |
| 800 | B | 72 | 72 | 0.12 | 0.0385 ± 0.0016 | 3.04 ± 0.13 | 0 | 0 | 0.5 | not resolved | vibrates |
| 800 | O | 216 | 199 | 0.19 | 0.0770 ± 0.0032 | 6.08 ± 0.25 | 3 | 0 | 2.5 | not resolved | changes place |
| 800 | Sn | 48 | 48 | 0.15 | 0.0411 ± 0.0018 | 3.25 ± 0.14 | 0 | 0 | 0.4 | not resolved | vibrates |
| 800 | Pb | 60 | 60 | 0.15 | 0.0411 ± 0.0018 | 3.25 ± 0.14 | 0 | 0 | 0.5 | not resolved | vibrates |
| 1025 | B | 72 | 72 | 0.16 | 0.0554 ± 0.0014 | 4.38 ± 0.11 | 0 | 0 | 0.5 | not resolved | vibrates |
| 1025 | O | 216 | 76 | 0.56 | 0.1090 ± 0.0025 | 8.60 ± 0.19 | 9 | 0 | 2.6 | not resolved | changes place |
| 1025 | Sn | 48 | 48 | 0.22 | 0.0573 ± 0.0015 | 4.53 ± 0.12 | 0 | 0 | 0.5 | not resolved | vibrates |
| 1025 | Pb | 60 | 60 | 0.20 | 0.0584 ± 0.0016 | 4.61 ± 0.12 | 0 | 0 | 0.5 | not resolved | vibrates |
| 1275 | B | 72 | 72 | 0.24 | 0.0805 ± 0.0015 | 6.36 ± 0.12 | 0 | 0 | 0.6 | not resolved | vibrates |
| 1275 | O | 216 | 2 | 0.73 | none | none | 42 | 0 | 2.9 | at most 7.83e-7 ± 9.17e-8 | changes place |
| 1275 | Sn | 48 | 48 | 0.24 | 0.0815 ± 0.0016 | 6.43 ± 0.13 | 0 | 0 | 0.5 | not resolved | vibrates |
| 1275 | Pb | 60 | 60 | 0.22 | 0.0835 ± 0.0019 | 6.59 ± 0.15 | 0 | 0 | 0.6 | not resolved | vibrates |

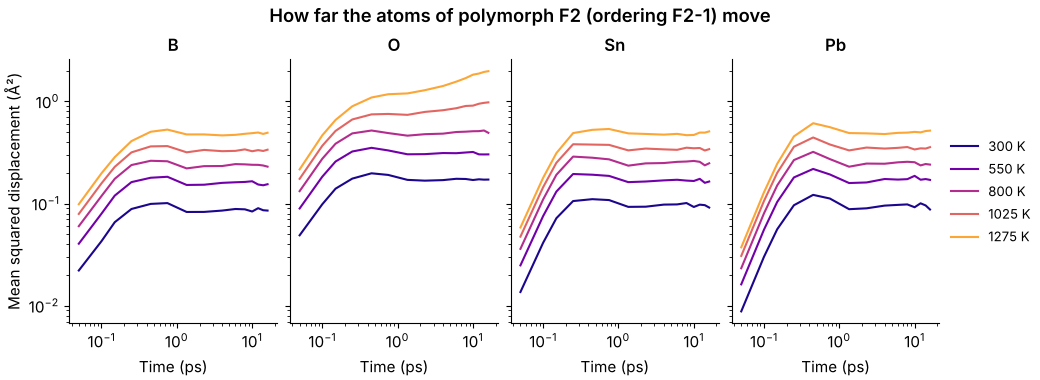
Each element's mean squared displacement against time in polymorph F2 (ordering F2-1), with no defects put in. A level line is bounded motion, such as vibration or a group's turning, and one that keeps rising is hopping, diffusion or the sliding of layers or chains.

#### Radial distributions

g(r) is the density of one element's atoms at a distance r from another's, over their mean density. It was gathered in the mean cell in steps of 0.05 Å, and is printed in steps of 0.1 Å from the first that isn't empty.

At 300 K:

| r (Å) | B–B | B–O | B–Sn | B–Pb | O–O | O–Sn | O–Pb | Sn–Sn | Sn–Pb | Pb–Pb |
| --- | --- | --- | --- | --- | --- | --- | --- | --- | --- | --- |
| 1.25 | 0 | 0.07 | 0 | 0 | 0 | 0 | 0 | 0 | 0 | 0 |
| 1.35 | 0 | 28.43 | 0 | 0 | 0 | 0 | 0 | 0 | 0 | 0 |
| 1.45 | 0 | 8.97 | 0 | 0 | 0 | 0 | 0 | 0 | 0 | 0 |
| 1.55 | 0 | 0 | 0 | 0 | 0 | 0 | 0 | 0 | 0 | 0 |
| 1.65 | 0 | 0 | 0 | 0 | 0 | 0 | 0 | 0 | 0 | 0 |
| 1.75 | 0 | 0 | 0 | 0 | 0 | 0 | 0 | 0 | 0 | 0 |
| 1.85 | 0 | 0 | 0 | 0 | 0 | 0 | 0 | 0 | 0 | 0 |
| 1.95 | 0 | 0 | 0 | 0 | 0 | 1.25 | 0 | 0 | 0 | 0 |
| 2.05 | 0 | 0 | 0 | 0 | 0 | 10.14 | 0.12 | 0 | 0 | 0 |
| 2.15 | 0 | 0 | 0 | 0 | 0 | 4.85 | 2.16 | 0 | 0 | 0 |
| 2.25 | 0 | 0 | 0 | 0 | 0.32 | 0.28 | 3.09 | 0 | 0 | 0 |
| 2.35 | 0 | 0 | 0 | 0 | 4.88 | 0.01 | 2.29 | 0 | 0 | 0 |
| 2.45 | 0 | 0 | 0 | 0 | 3.05 | 0 | 3.01 | 0 | 0 | 0 |
| 2.55 | 0 | 0 | 0 | 0 | 0.10 | 0 | 3.38 | 0 | 0 | 0 |
| 2.65 | 0 | 0 | 0 | 0 | 0.02 | 0 | 2.42 | 0 | 0 | 0 |
| 2.75 | 0 | 0 | 0.03 | 0.01 | 0.22 | 0 | 1.37 | 0 | 0 | 0 |
| 2.85 | 0 | 0 | 0.38 | 0.08 | 0.83 | 0 | 0.69 | 0 | 0 | 0 |
| 2.95 | 0 | 0.01 | 2.58 | 0.64 | 1.45 | 0.01 | 0.45 | 0 | 0 | 0 |
| 3.05 | 0 | 0.04 | 6.96 | 2.57 | 1.61 | 0.05 | 0.47 | 0 | 0 | 0 |
| 3.15 | 0 | 0.11 | 7.76 | 5.89 | 1.48 | 0.15 | 0.80 | 0 | 0 | 0 |
| 3.25 | 0 | 0.22 | 3.71 | 8.01 | 1.35 | 0.35 | 1.05 | 0.01 | 0 | 0 |
| 3.35 | 0 | 0.44 | 0.61 | 7.31 | 1.37 | 0.64 | 1.35 | 0.02 | 0.02 | 0 |
| 3.45 | 0 | 0.83 | 0.02 | 4.61 | 1.42 | 0.88 | 1.53 | 0.07 | 0.10 | 0 |
| 3.55 | 0 | 1.63 | 0 | 1.89 | 1.25 | 1.10 | 1.51 | 0.34 | 0.35 | 0 |
| 3.65 | 0 | 2.55 | 0 | 0.51 | 1.04 | 1.06 | 1.28 | 1.07 | 1.05 | 0.05 |
| 3.75 | 0.01 | 2.25 | 0 | 0.08 | 0.78 | 0.88 | 0.88 | 1.88 | 2.31 | 0.19 |
| 3.85 | 0.05 | 1.22 | 0.01 | 0.01 | 0.60 | 0.65 | 0.56 | 2.45 | 3.83 | 1.17 |
| 3.95 | 0.20 | 0.62 | 0.05 | 0 | 0.49 | 0.68 | 0.35 | 2.36 | 5.59 | 2.98 |
| 4.05 | 0.62 | 0.39 | 0.13 | 0.03 | 0.43 | 1.01 | 0.34 | 1.41 | 5.37 | 3.85 |
| 4.15 | 1.19 | 0.60 | 0.31 | 0.08 | 0.42 | 1.64 | 0.50 | 0.69 | 3.65 | 2.77 |
| 4.25 | 1.86 | 1.13 | 0.55 | 0.20 | 0.41 | 2.01 | 0.96 | 0.21 | 1.56 | 1.15 |
| 4.35 | 2.35 | 1.58 | 1.04 | 0.47 | 0.44 | 1.81 | 1.60 | 0.08 | 0.38 | 0.28 |
| 4.45 | 2.24 | 1.67 | 1.40 | 0.73 | 0.43 | 1.31 | 1.88 | 0.03 | 0.10 | 0.07 |
| 4.55 | 1.63 | 1.59 | 1.76 | 0.90 | 0.44 | 1.16 | 1.83 | 0.18 | 0.04 | 0.07 |
| 4.65 | 1.25 | 1.54 | 2.09 | 0.98 | 0.50 | 1.32 | 1.55 | 0.47 | 0.07 | 0.32 |
| 4.75 | 1.09 | 1.38 | 2.03 | 0.81 | 0.67 | 1.38 | 1.45 | 1.38 | 0.25 | 1.28 |
| 4.85 | 2.49 | 1.16 | 1.63 | 0.57 | 1.14 | 1.41 | 1.45 | 2.89 | 0.53 | 2.69 |
| 4.95 | 5.23 | 1.00 | 1.08 | 0.31 | 1.89 | 1.27 | 1.22 | 4.67 | 0.82 | 3.78 |
| 5.05 | 6.04 | 0.93 | 0.66 | 0.15 | 2.43 | 0.99 | 0.83 | 4.82 | 0.94 | 4.18 |
| 5.15 | 3.44 | 0.88 | 0.28 | 0.07 | 2.27 | 0.66 | 0.47 | 3.89 | 0.95 | 3.27 |
| 5.25 | 1.10 | 0.83 | 0.08 | 0.01 | 1.82 | 0.50 | 0.27 | 2.02 | 0.77 | 1.98 |
| 5.35 | 0.20 | 0.71 | 0.03 | 0.01 | 1.49 | 0.47 | 0.19 | 0.65 | 0.66 | 1.11 |
| 5.45 | 0.05 | 0.70 | 0.03 | 0.01 | 1.27 | 0.58 | 0.22 | 0.18 | 0.54 | 0.62 |
| 5.55 | 0.01 | 0.81 | 0.17 | 0.06 | 1.12 | 0.79 | 0.31 | 0.03 | 0.42 | 0.37 |
| 5.65 | 0 | 1.11 | 0.49 | 0.26 | 1.03 | 1.03 | 0.42 | 0 | 0.23 | 0.18 |
| 5.75 | 0 | 1.40 | 0.92 | 0.74 | 0.91 | 1.21 | 0.54 | 0.01 | 0.12 | 0.09 |
| 5.85 | 0 | 1.50 | 1.38 | 1.43 | 0.85 | 1.44 | 0.57 | 0.03 | 0.09 | 0.02 |
| 5.95 | 0 | 1.32 | 1.43 | 2.11 | 0.75 | 1.42 | 0.61 | 0.18 | 0.21 | 0.01 |

At 550 K:

| r (Å) | B–B | B–O | B–Sn | B–Pb | O–O | O–Sn | O–Pb | Sn–Sn | Sn–Pb | Pb–Pb |
| --- | --- | --- | --- | --- | --- | --- | --- | --- | --- | --- |
| 1.25 | 0 | 0.68 | 0 | 0 | 0 | 0 | 0 | 0 | 0 | 0 |
| 1.35 | 0 | 25.57 | 0 | 0 | 0 | 0 | 0 | 0 | 0 | 0 |
| 1.45 | 0 | 11.31 | 0 | 0 | 0 | 0 | 0 | 0 | 0 | 0 |
| 1.55 | 0 | 0.14 | 0 | 0 | 0 | 0 | 0 | 0 | 0 | 0 |
| 1.65 | 0 | 0 | 0 | 0 | 0 | 0 | 0 | 0 | 0 | 0 |
| 1.75 | 0 | 0 | 0 | 0 | 0 | 0 | 0 | 0 | 0 | 0 |
| 1.85 | 0 | 0 | 0 | 0 | 0 | 0.04 | 0 | 0 | 0 | 0 |
| 1.95 | 0 | 0 | 0 | 0 | 0 | 1.98 | 0 | 0 | 0 | 0 |
| 2.05 | 0 | 0 | 0 | 0 | 0 | 8.12 | 0.28 | 0 | 0 | 0 |
| 2.15 | 0 | 0 | 0 | 0 | 0.01 | 5.32 | 1.99 | 0 | 0 | 0 |
| 2.25 | 0 | 0 | 0 | 0 | 0.68 | 0.97 | 2.94 | 0 | 0 | 0 |
| 2.35 | 0 | 0 | 0 | 0 | 4.17 | 0.10 | 2.83 | 0 | 0 | 0 |
| 2.45 | 0 | 0 | 0 | 0 | 3.20 | 0.01 | 2.72 | 0 | 0 | 0 |
| 2.55 | 0 | 0 | 0 | 0 | 0.35 | 0 | 2.69 | 0 | 0 | 0 |
| 2.65 | 0 | 0 | 0.01 | 0 | 0.11 | 0 | 2.20 | 0 | 0 | 0 |
| 2.75 | 0 | 0 | 0.22 | 0.05 | 0.36 | 0 | 1.56 | 0 | 0 | 0 |
| 2.85 | 0 | 0.02 | 1.10 | 0.37 | 0.84 | 0.03 | 1.02 | 0 | 0 | 0 |
| 2.95 | 0 | 0.04 | 3.18 | 1.33 | 1.30 | 0.06 | 0.83 | 0 | 0 | 0 |
| 3.05 | 0 | 0.09 | 6.13 | 3.18 | 1.49 | 0.13 | 0.76 | 0 | 0 | 0 |
| 3.15 | 0 | 0.17 | 6.40 | 5.48 | 1.47 | 0.30 | 0.91 | 0.02 | 0 | 0 |
| 3.25 | 0 | 0.30 | 3.69 | 6.63 | 1.41 | 0.46 | 1.03 | 0 | 0.02 | 0 |
| 3.35 | 0 | 0.50 | 1.33 | 6.14 | 1.33 | 0.63 | 1.12 | 0.04 | 0.07 | 0 |
| 3.45 | 0 | 0.90 | 0.22 | 4.31 | 1.25 | 0.88 | 1.23 | 0.17 | 0.24 | 0 |
| 3.55 | 0.01 | 1.49 | 0.02 | 2.47 | 1.09 | 0.90 | 1.24 | 0.56 | 0.60 | 0.03 |
| 3.65 | 0.02 | 1.94 | 0 | 1.12 | 0.94 | 0.92 | 1.11 | 0.96 | 1.29 | 0.16 |
| 3.75 | 0.06 | 1.85 | 0.01 | 0.48 | 0.78 | 0.87 | 0.94 | 1.44 | 2.40 | 0.53 |
| 3.85 | 0.15 | 1.31 | 0.01 | 0.17 | 0.66 | 0.83 | 0.72 | 1.85 | 3.56 | 1.32 |
| 3.95 | 0.37 | 0.87 | 0.05 | 0.06 | 0.58 | 0.85 | 0.55 | 1.74 | 4.59 | 2.46 |
| 4.05 | 0.69 | 0.68 | 0.16 | 0.07 | 0.50 | 1.11 | 0.57 | 1.56 | 4.37 | 3.02 |
| 4.15 | 1.17 | 0.89 | 0.37 | 0.15 | 0.47 | 1.44 | 0.65 | 0.92 | 3.42 | 2.57 |
| 4.25 | 1.54 | 1.24 | 0.61 | 0.26 | 0.46 | 1.71 | 1.05 | 0.69 | 2.12 | 1.48 |
| 4.35 | 1.75 | 1.50 | 0.90 | 0.43 | 0.43 | 1.66 | 1.44 | 0.37 | 1.05 | 0.64 |
| 4.45 | 1.81 | 1.60 | 1.27 | 0.57 | 0.46 | 1.34 | 1.71 | 0.33 | 0.46 | 0.36 |
| 4.55 | 1.75 | 1.53 | 1.57 | 0.81 | 0.51 | 1.25 | 1.66 | 0.52 | 0.21 | 0.44 |
| 4.65 | 1.50 | 1.44 | 1.64 | 0.81 | 0.62 | 1.26 | 1.56 | 1.01 | 0.22 | 0.85 |
| 4.75 | 1.85 | 1.26 | 1.76 | 0.71 | 0.88 | 1.30 | 1.41 | 1.86 | 0.29 | 1.66 |
| 4.85 | 3.07 | 1.14 | 1.53 | 0.55 | 1.27 | 1.28 | 1.31 | 2.96 | 0.50 | 2.52 |
| 4.95 | 4.69 | 1.00 | 1.25 | 0.37 | 1.75 | 1.18 | 1.08 | 3.56 | 0.72 | 3.34 |
| 5.05 | 4.86 | 0.93 | 0.84 | 0.26 | 2.09 | 1.02 | 0.87 | 4.05 | 0.80 | 3.18 |
| 5.15 | 3.37 | 0.83 | 0.49 | 0.17 | 2.01 | 0.84 | 0.62 | 3.22 | 0.75 | 2.80 |
| 5.25 | 1.65 | 0.79 | 0.33 | 0.08 | 1.76 | 0.71 | 0.42 | 2.25 | 0.73 | 2.00 |
| 5.35 | 0.57 | 0.77 | 0.19 | 0.05 | 1.49 | 0.62 | 0.31 | 1.13 | 0.58 | 1.39 |
| 5.45 | 0.18 | 0.80 | 0.17 | 0.08 | 1.29 | 0.68 | 0.29 | 0.48 | 0.53 | 0.72 |
| 5.55 | 0.05 | 0.96 | 0.32 | 0.20 | 1.13 | 0.78 | 0.35 | 0.19 | 0.41 | 0.53 |
| 5.65 | 0.04 | 1.16 | 0.62 | 0.43 | 1.03 | 1.00 | 0.40 | 0.07 | 0.36 | 0.28 |
| 5.75 | 0 | 1.34 | 0.93 | 0.88 | 0.96 | 1.12 | 0.49 | 0.04 | 0.27 | 0.20 |
| 5.85 | 0 | 1.40 | 1.16 | 1.37 | 0.87 | 1.24 | 0.55 | 0.12 | 0.29 | 0.10 |
| 5.95 | 0 | 1.24 | 1.09 | 1.75 | 0.81 | 1.27 | 0.60 | 0.28 | 0.43 | 0.09 |

At 800 K:

| r (Å) | B–B | B–O | B–Sn | B–Pb | O–O | O–Sn | O–Pb | Sn–Sn | Sn–Pb | Pb–Pb |
| --- | --- | --- | --- | --- | --- | --- | --- | --- | --- | --- |
| 1.25 | 0 | 1.72 | 0 | 0 | 0 | 0 | 0 | 0 | 0 | 0 |
| 1.35 | 0 | 23.13 | 0 | 0 | 0 | 0 | 0 | 0 | 0 | 0 |
| 1.45 | 0 | 12.23 | 0 | 0 | 0 | 0 | 0 | 0 | 0 | 0 |
| 1.55 | 0 | 0.70 | 0 | 0 | 0 | 0 | 0 | 0 | 0 | 0 |
| 1.65 | 0 | 0.01 | 0 | 0 | 0 | 0 | 0 | 0 | 0 | 0 |
| 1.75 | 0 | 0 | 0 | 0 | 0 | 0 | 0 | 0 | 0 | 0 |
| 1.85 | 0 | 0 | 0 | 0 | 0 | 0.12 | 0 | 0 | 0 | 0 |
| 1.95 | 0 | 0 | 0 | 0 | 0 | 2.49 | 0.01 | 0 | 0 | 0 |
| 2.05 | 0 | 0 | 0 | 0 | 0 | 6.89 | 0.49 | 0 | 0 | 0 |
| 2.15 | 0 | 0 | 0 | 0 | 0.05 | 5.12 | 1.91 | 0 | 0 | 0 |
| 2.25 | 0 | 0 | 0 | 0 | 0.98 | 1.52 | 2.81 | 0 | 0 | 0 |
| 2.35 | 0 | 0 | 0 | 0 | 3.68 | 0.33 | 2.80 | 0 | 0 | 0 |
| 2.45 | 0 | 0 | 0 | 0 | 3.10 | 0.04 | 2.66 | 0 | 0 | 0 |
| 2.55 | 0 | 0 | 0.01 | 0 | 0.68 | 0.03 | 2.48 | 0 | 0 | 0 |
| 2.65 | 0 | 0.01 | 0.09 | 0.02 | 0.22 | 0.01 | 1.96 | 0 | 0 | 0 |
| 2.75 | 0 | 0.01 | 0.45 | 0.18 | 0.50 | 0.03 | 1.60 | 0 | 0 | 0 |
| 2.85 | 0 | 0.04 | 1.62 | 0.63 | 0.86 | 0.06 | 1.23 | 0 | 0 | 0 |
| 2.95 | 0 | 0.08 | 3.24 | 1.85 | 1.21 | 0.11 | 1.06 | 0 | 0 | 0 |
| 3.05 | 0 | 0.14 | 5.06 | 3.44 | 1.38 | 0.22 | 0.97 | 0 | 0 | 0 |
| 3.15 | 0 | 0.21 | 5.62 | 5.12 | 1.38 | 0.30 | 0.95 | 0.01 | 0.03 | 0 |
| 3.25 | 0 | 0.33 | 3.92 | 5.82 | 1.35 | 0.46 | 0.99 | 0.03 | 0.06 | 0 |
| 3.35 | 0 | 0.57 | 1.80 | 5.31 | 1.23 | 0.63 | 1.10 | 0.21 | 0.15 | 0 |
| 3.45 | 0.01 | 0.92 | 0.48 | 4.08 | 1.15 | 0.81 | 1.13 | 0.29 | 0.42 | 0.01 |
| 3.55 | 0.02 | 1.27 | 0.08 | 2.48 | 1.03 | 0.84 | 1.07 | 0.56 | 0.75 | 0.11 |
| 3.65 | 0.05 | 1.56 | 0 | 1.53 | 0.87 | 0.94 | 1.02 | 0.89 | 1.55 | 0.30 |
| 3.75 | 0.13 | 1.58 | 0.01 | 0.75 | 0.81 | 0.87 | 0.91 | 1.23 | 2.38 | 0.73 |
| 3.85 | 0.23 | 1.36 | 0.03 | 0.40 | 0.68 | 0.92 | 0.75 | 1.66 | 3.26 | 1.59 |
| 3.95 | 0.44 | 1.06 | 0.12 | 0.21 | 0.62 | 1.01 | 0.66 | 1.38 | 3.82 | 2.17 |
| 4.05 | 0.71 | 0.99 | 0.24 | 0.16 | 0.58 | 1.14 | 0.66 | 1.59 | 3.73 | 2.38 |
| 4.15 | 1.12 | 1.09 | 0.47 | 0.21 | 0.52 | 1.35 | 0.81 | 1.04 | 3.17 | 2.25 |
| 4.25 | 1.37 | 1.27 | 0.65 | 0.33 | 0.51 | 1.65 | 1.14 | 0.71 | 2.37 | 1.50 |
| 4.35 | 1.59 | 1.45 | 1.00 | 0.42 | 0.52 | 1.56 | 1.42 | 0.54 | 1.44 | 1.09 |
| 4.45 | 1.61 | 1.51 | 1.17 | 0.55 | 0.54 | 1.35 | 1.60 | 0.64 | 0.79 | 0.62 |
| 4.55 | 1.60 | 1.45 | 1.48 | 0.65 | 0.62 | 1.20 | 1.57 | 0.84 | 0.41 | 0.65 |
| 4.65 | 1.77 | 1.35 | 1.53 | 0.64 | 0.77 | 1.20 | 1.48 | 1.39 | 0.41 | 1.11 |
| 4.75 | 2.28 | 1.22 | 1.42 | 0.60 | 0.98 | 1.21 | 1.35 | 2.02 | 0.42 | 1.73 |
| 4.85 | 3.33 | 1.13 | 1.34 | 0.55 | 1.32 | 1.19 | 1.17 | 2.65 | 0.57 | 2.32 |
| 4.95 | 4.12 | 1.03 | 1.18 | 0.44 | 1.63 | 1.12 | 1.05 | 3.23 | 0.60 | 2.89 |
| 5.05 | 4.15 | 0.94 | 0.82 | 0.30 | 1.81 | 1.00 | 0.86 | 3.32 | 0.70 | 2.83 |
| 5.15 | 3.06 | 0.84 | 0.65 | 0.20 | 1.83 | 0.89 | 0.66 | 2.75 | 0.67 | 2.66 |
| 5.25 | 1.97 | 0.82 | 0.48 | 0.16 | 1.66 | 0.80 | 0.54 | 2.20 | 0.58 | 2.03 |
| 5.35 | 0.94 | 0.81 | 0.37 | 0.12 | 1.45 | 0.77 | 0.43 | 1.47 | 0.59 | 1.39 |
| 5.45 | 0.41 | 0.88 | 0.31 | 0.18 | 1.30 | 0.78 | 0.39 | 0.79 | 0.47 | 0.93 |
| 5.55 | 0.18 | 0.99 | 0.48 | 0.31 | 1.17 | 0.89 | 0.38 | 0.36 | 0.42 | 0.60 |
| 5.65 | 0.07 | 1.16 | 0.62 | 0.52 | 1.04 | 0.96 | 0.42 | 0.18 | 0.37 | 0.34 |
| 5.75 | 0.04 | 1.24 | 0.87 | 0.93 | 0.97 | 1.07 | 0.48 | 0.17 | 0.36 | 0.23 |
| 5.85 | 0.01 | 1.28 | 0.94 | 1.23 | 0.92 | 1.17 | 0.51 | 0.19 | 0.41 | 0.20 |
| 5.95 | 0.01 | 1.23 | 1.02 | 1.51 | 0.85 | 1.13 | 0.58 | 0.37 | 0.55 | 0.17 |

At 1025 K:

| r (Å) | B–B | B–O | B–Sn | B–Pb | O–O | O–Sn | O–Pb | Sn–Sn | Sn–Pb | Pb–Pb |
| --- | --- | --- | --- | --- | --- | --- | --- | --- | --- | --- |
| 1.25 | 0 | 2.33 | 0 | 0 | 0 | 0 | 0 | 0 | 0 | 0 |
| 1.35 | 0 | 21.80 | 0 | 0 | 0 | 0 | 0 | 0 | 0 | 0 |
| 1.45 | 0 | 12.53 | 0 | 0 | 0 | 0 | 0 | 0 | 0 | 0 |
| 1.55 | 0 | 1.17 | 0 | 0 | 0 | 0 | 0 | 0 | 0 | 0 |
| 1.65 | 0 | 0.03 | 0 | 0 | 0 | 0 | 0 | 0 | 0 | 0 |
| 1.75 | 0 | 0 | 0 | 0 | 0 | 0 | 0 | 0 | 0 | 0 |
| 1.85 | 0 | 0 | 0 | 0 | 0 | 0.17 | 0 | 0 | 0 | 0 |
| 1.95 | 0 | 0 | 0 | 0 | 0 | 2.68 | 0.04 | 0 | 0 | 0 |
| 2.05 | 0 | 0 | 0 | 0 | 0 | 6.26 | 0.57 | 0 | 0 | 0 |
| 2.15 | 0 | 0 | 0 | 0 | 0.12 | 4.69 | 1.85 | 0 | 0 | 0 |
| 2.25 | 0 | 0 | 0 | 0 | 1.16 | 1.92 | 2.73 | 0 | 0 | 0 |
| 2.35 | 0 | 0 | 0 | 0 | 3.35 | 0.54 | 2.85 | 0 | 0 | 0 |
| 2.45 | 0 | 0.01 | 0 | 0 | 2.95 | 0.15 | 2.61 | 0 | 0 | 0 |
| 2.55 | 0 | 0.01 | 0.03 | 0.01 | 0.95 | 0.04 | 2.34 | 0 | 0 | 0 |
| 2.65 | 0 | 0.01 | 0.19 | 0.09 | 0.41 | 0.04 | 1.83 | 0 | 0 | 0 |
| 2.75 | 0 | 0.03 | 0.74 | 0.33 | 0.60 | 0.06 | 1.60 | 0 | 0 | 0 |
| 2.85 | 0 | 0.06 | 1.73 | 0.97 | 0.85 | 0.09 | 1.37 | 0 | 0 | 0 |
| 2.95 | 0 | 0.11 | 3.57 | 2.21 | 1.15 | 0.16 | 1.16 | 0 | 0 | 0 |
| 3.05 | 0 | 0.18 | 4.56 | 3.57 | 1.31 | 0.24 | 1.10 | 0.01 | 0.01 | 0 |
| 3.15 | 0 | 0.27 | 4.76 | 4.62 | 1.29 | 0.37 | 1.01 | 0.01 | 0.07 | 0 |
| 3.25 | 0 | 0.36 | 3.69 | 5.08 | 1.26 | 0.55 | 1.00 | 0.08 | 0.10 | 0 |
| 3.35 | 0 | 0.59 | 2.15 | 4.77 | 1.17 | 0.60 | 1.04 | 0.19 | 0.26 | 0.01 |
| 3.45 | 0.03 | 0.85 | 0.81 | 3.81 | 1.02 | 0.70 | 1.02 | 0.46 | 0.62 | 0.05 |
| 3.55 | 0.07 | 1.09 | 0.21 | 2.63 | 0.94 | 0.82 | 1.00 | 0.68 | 1.04 | 0.17 |
| 3.65 | 0.08 | 1.39 | 0.07 | 1.70 | 0.88 | 0.90 | 0.89 | 0.87 | 1.71 | 0.51 |
| 3.75 | 0.23 | 1.41 | 0.03 | 1.00 | 0.78 | 0.92 | 0.88 | 1.21 | 2.28 | 0.89 |
| 3.85 | 0.30 | 1.32 | 0.08 | 0.59 | 0.71 | 0.98 | 0.81 | 1.28 | 3.05 | 1.39 |
| 3.95 | 0.51 | 1.24 | 0.18 | 0.41 | 0.66 | 1.05 | 0.75 | 1.35 | 3.41 | 1.98 |
| 4.05 | 0.82 | 1.20 | 0.31 | 0.31 | 0.64 | 1.18 | 0.84 | 1.16 | 3.24 | 2.07 |
| 4.15 | 0.98 | 1.22 | 0.53 | 0.30 | 0.59 | 1.41 | 0.95 | 1.05 | 2.97 | 1.89 |
| 4.25 | 1.28 | 1.32 | 0.74 | 0.36 | 0.60 | 1.52 | 1.20 | 0.80 | 2.08 | 1.52 |
| 4.35 | 1.46 | 1.48 | 0.92 | 0.43 | 0.60 | 1.52 | 1.39 | 0.97 | 1.57 | 1.18 |
| 4.45 | 1.49 | 1.43 | 1.09 | 0.49 | 0.63 | 1.35 | 1.49 | 0.99 | 1.10 | 1.03 |
| 4.55 | 1.67 | 1.39 | 1.24 | 0.54 | 0.74 | 1.18 | 1.48 | 1.38 | 0.69 | 1.10 |
| 4.65 | 1.85 | 1.29 | 1.37 | 0.59 | 0.85 | 1.08 | 1.39 | 1.51 | 0.62 | 1.39 |
| 4.75 | 2.50 | 1.16 | 1.32 | 0.53 | 1.06 | 1.06 | 1.23 | 2.02 | 0.51 | 1.76 |
| 4.85 | 3.13 | 1.10 | 1.21 | 0.44 | 1.30 | 1.12 | 1.15 | 2.49 | 0.54 | 2.32 |
| 4.95 | 3.67 | 0.99 | 1.10 | 0.40 | 1.50 | 1.07 | 0.97 | 2.62 | 0.59 | 2.52 |
| 5.05 | 3.68 | 0.95 | 0.87 | 0.32 | 1.63 | 1.02 | 0.84 | 2.73 | 0.61 | 2.47 |
| 5.15 | 2.98 | 0.87 | 0.73 | 0.28 | 1.65 | 0.95 | 0.68 | 2.49 | 0.62 | 2.30 |
| 5.25 | 2.05 | 0.85 | 0.59 | 0.22 | 1.56 | 0.87 | 0.60 | 2.12 | 0.60 | 1.90 |
| 5.35 | 1.25 | 0.86 | 0.49 | 0.22 | 1.43 | 0.88 | 0.49 | 1.49 | 0.51 | 1.40 |
| 5.45 | 0.65 | 0.93 | 0.51 | 0.28 | 1.31 | 0.89 | 0.46 | 1.03 | 0.47 | 1.06 |
| 5.55 | 0.28 | 1.00 | 0.60 | 0.43 | 1.19 | 0.93 | 0.44 | 0.67 | 0.42 | 0.70 |
| 5.65 | 0.16 | 1.13 | 0.65 | 0.64 | 1.07 | 0.98 | 0.46 | 0.36 | 0.40 | 0.47 |
| 5.75 | 0.08 | 1.20 | 0.82 | 0.92 | 1.03 | 1.06 | 0.51 | 0.33 | 0.39 | 0.27 |
| 5.85 | 0.04 | 1.23 | 0.91 | 1.18 | 0.91 | 1.06 | 0.54 | 0.34 | 0.52 | 0.26 |
| 5.95 | 0.03 | 1.22 | 0.88 | 1.33 | 0.89 | 1.09 | 0.62 | 0.47 | 0.64 | 0.23 |

At 1275 K:

| r (Å) | B–B | B–O | B–Sn | B–Pb | O–O | O–Sn | O–Pb | Sn–Sn | Sn–Pb | Pb–Pb |
| --- | --- | --- | --- | --- | --- | --- | --- | --- | --- | --- |
| 1.15 | 0 | 0.01 | 0 | 0 | 0 | 0 | 0 | 0 | 0 | 0 |
| 1.25 | 0 | 3.11 | 0 | 0 | 0 | 0 | 0 | 0 | 0 | 0 |
| 1.35 | 0 | 20.57 | 0 | 0 | 0 | 0 | 0 | 0 | 0 | 0 |
| 1.45 | 0 | 12.72 | 0 | 0 | 0 | 0 | 0 | 0 | 0 | 0 |
| 1.55 | 0 | 1.91 | 0 | 0 | 0 | 0 | 0 | 0 | 0 | 0 |
| 1.65 | 0 | 0.11 | 0 | 0 | 0 | 0 | 0 | 0 | 0 | 0 |
| 1.75 | 0 | 0.01 | 0 | 0 | 0 | 0 | 0 | 0 | 0 | 0 |
| 1.85 | 0 | 0 | 0 | 0 | 0 | 0.27 | 0 | 0 | 0 | 0 |
| 1.95 | 0 | 0 | 0 | 0 | 0 | 2.87 | 0.07 | 0 | 0 | 0 |
| 2.05 | 0 | 0 | 0 | 0 | 0 | 5.75 | 0.71 | 0 | 0 | 0 |
| 2.15 | 0 | 0 | 0 | 0 | 0.16 | 4.35 | 1.82 | 0 | 0 | 0 |
| 2.25 | 0 | 0 | 0 | 0 | 1.32 | 2.20 | 2.55 | 0 | 0 | 0 |
| 2.35 | 0 | 0 | 0 | 0 | 3.10 | 0.77 | 2.86 | 0 | 0 | 0 |
| 2.45 | 0 | 0 | 0 | 0.02 | 2.90 | 0.30 | 2.50 | 0 | 0 | 0 |
| 2.55 | 0 | 0.01 | 0.08 | 0.03 | 1.24 | 0.12 | 2.22 | 0 | 0 | 0 |
| 2.65 | 0 | 0.03 | 0.37 | 0.22 | 0.58 | 0.07 | 1.98 | 0 | 0 | 0 |
| 2.75 | 0 | 0.05 | 0.87 | 0.68 | 0.68 | 0.10 | 1.60 | 0 | 0 | 0 |
| 2.85 | 0 | 0.08 | 1.99 | 1.34 | 0.87 | 0.12 | 1.40 | 0 | 0 | 0 |
| 2.95 | 0 | 0.12 | 3.05 | 2.32 | 1.05 | 0.18 | 1.21 | 0 | 0 | 0 |
| 3.05 | 0 | 0.17 | 4.31 | 3.50 | 1.11 | 0.28 | 1.15 | 0 | 0.01 | 0 |
| 3.15 | 0.01 | 0.25 | 4.55 | 4.01 | 1.18 | 0.37 | 1.05 | 0.05 | 0.04 | 0 |
| 3.25 | 0.02 | 0.37 | 3.66 | 4.52 | 1.07 | 0.46 | 1.02 | 0.12 | 0.20 | 0.01 |
| 3.35 | 0.03 | 0.53 | 2.32 | 4.27 | 1.04 | 0.58 | 0.97 | 0.21 | 0.31 | 0.05 |
| 3.45 | 0.04 | 0.74 | 1.09 | 3.60 | 0.96 | 0.70 | 0.94 | 0.32 | 0.63 | 0.16 |
| 3.55 | 0.08 | 0.97 | 0.38 | 2.59 | 0.87 | 0.76 | 0.90 | 0.57 | 1.10 | 0.26 |
| 3.65 | 0.16 | 1.10 | 0.13 | 1.80 | 0.82 | 0.84 | 0.91 | 0.89 | 1.68 | 0.64 |
| 3.75 | 0.23 | 1.27 | 0.08 | 1.26 | 0.78 | 0.93 | 0.85 | 1.07 | 2.23 | 0.96 |
| 3.85 | 0.37 | 1.33 | 0.14 | 0.89 | 0.71 | 1.00 | 0.87 | 1.08 | 2.78 | 1.50 |
| 3.95 | 0.53 | 1.37 | 0.18 | 0.60 | 0.72 | 1.11 | 0.82 | 1.08 | 2.79 | 1.57 |
| 4.05 | 0.64 | 1.44 | 0.29 | 0.49 | 0.69 | 1.27 | 0.93 | 1.16 | 2.86 | 1.84 |
| 4.15 | 0.87 | 1.42 | 0.50 | 0.38 | 0.70 | 1.37 | 1.08 | 1.16 | 2.62 | 1.63 |
| 4.25 | 0.93 | 1.45 | 0.63 | 0.40 | 0.71 | 1.49 | 1.25 | 1.10 | 2.22 | 1.72 |
| 4.35 | 1.25 | 1.41 | 0.82 | 0.41 | 0.74 | 1.44 | 1.37 | 1.13 | 1.77 | 1.37 |
| 4.45 | 1.46 | 1.37 | 0.94 | 0.46 | 0.78 | 1.28 | 1.44 | 1.28 | 1.37 | 1.39 |
| 4.55 | 1.79 | 1.25 | 1.14 | 0.49 | 0.87 | 1.13 | 1.40 | 1.40 | 0.99 | 1.38 |
| 4.65 | 2.19 | 1.22 | 1.15 | 0.51 | 0.99 | 1.03 | 1.28 | 1.81 | 0.81 | 1.59 |
| 4.75 | 2.51 | 1.12 | 1.20 | 0.46 | 1.13 | 1.09 | 1.16 | 2.10 | 0.72 | 1.81 |
| 4.85 | 3.09 | 1.06 | 1.18 | 0.43 | 1.27 | 1.05 | 1.06 | 2.33 | 0.66 | 2.01 |
| 4.95 | 3.23 | 1.01 | 1.05 | 0.42 | 1.39 | 1.00 | 0.96 | 2.53 | 0.52 | 2.24 |
| 5.05 | 3.16 | 0.93 | 0.95 | 0.38 | 1.45 | 1.00 | 0.87 | 2.26 | 0.57 | 2.09 |
| 5.15 | 2.89 | 0.90 | 0.82 | 0.39 | 1.48 | 0.97 | 0.73 | 2.35 | 0.50 | 1.94 |
| 5.25 | 2.21 | 0.88 | 0.77 | 0.34 | 1.42 | 0.95 | 0.63 | 1.93 | 0.52 | 1.76 |
| 5.35 | 1.62 | 0.90 | 0.73 | 0.36 | 1.31 | 0.91 | 0.59 | 1.54 | 0.51 | 1.39 |
| 5.45 | 0.95 | 0.96 | 0.67 | 0.45 | 1.20 | 0.97 | 0.53 | 1.23 | 0.47 | 1.15 |
| 5.55 | 0.57 | 1.00 | 0.74 | 0.55 | 1.13 | 0.94 | 0.52 | 0.87 | 0.52 | 0.86 |
| 5.65 | 0.28 | 1.07 | 0.75 | 0.64 | 1.06 | 0.98 | 0.52 | 0.55 | 0.44 | 0.64 |
| 5.75 | 0.16 | 1.17 | 0.76 | 0.92 | 1.00 | 1.01 | 0.54 | 0.47 | 0.44 | 0.49 |
| 5.85 | 0.10 | 1.21 | 0.75 | 1.00 | 0.96 | 1.04 | 0.57 | 0.39 | 0.56 | 0.35 |
| 5.95 | 0.11 | 1.23 | 0.84 | 1.13 | 0.92 | 1.07 | 0.63 | 0.47 | 0.76 | 0.35 |

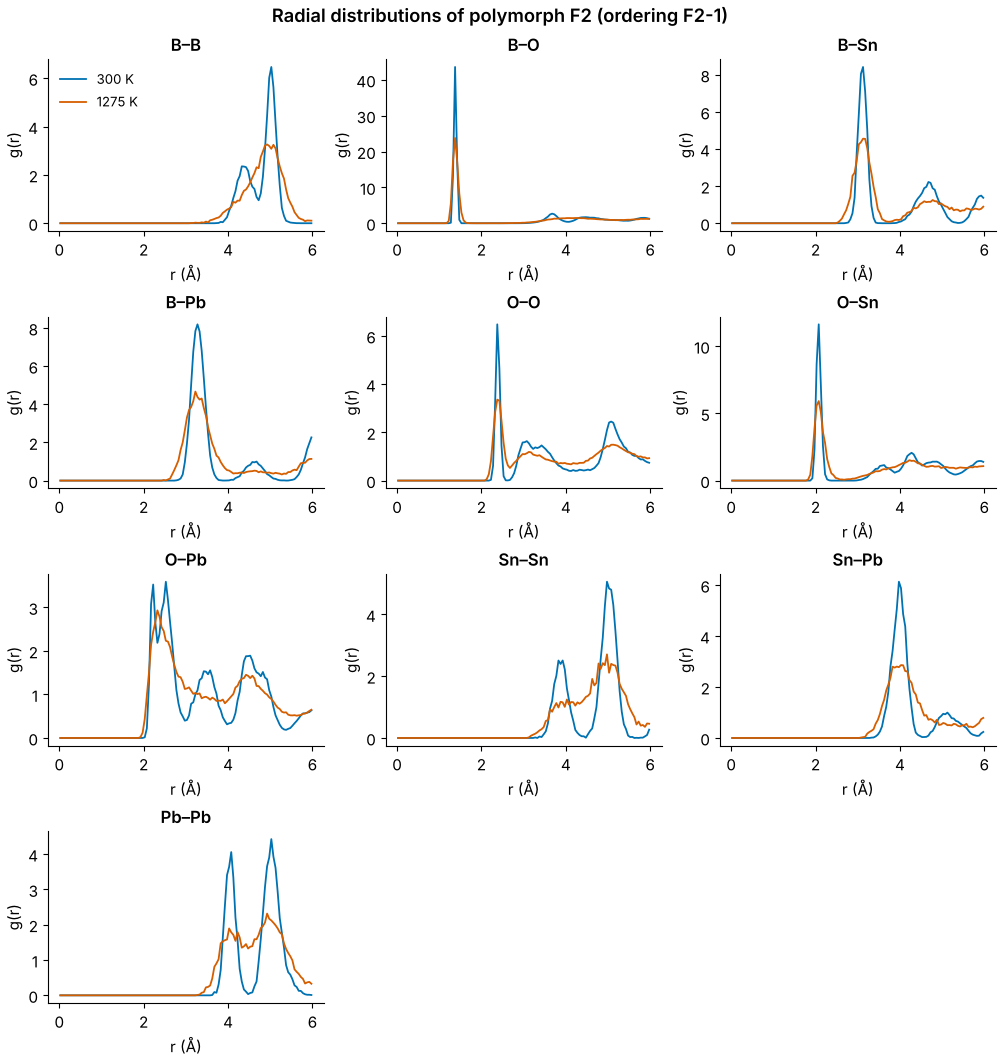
The radial distribution of each pair of elements in polymorph F2 (ordering F2-1), at 300 and 1275 K.

The number of neighbours is the integral of 4πr²ρ g(r) out to the minimum after the first peak, on the finer steps. A peak under 0.8 doesn't count, and a pair is left out unless g(r), smoothed, then falls to under 1 and under 0.6 of the peak within the range gathered.

| T (K) | Pair | Peak (Å) | Height | Minimum (Å) | Of the second round the first | Of the first round the second |
| --- | --- | --- | --- | --- | --- | --- |
| 300 | B–O | 1.38 | 43.6 | 1.65 | 3.00 | 1.00 |
| 550 | B–O | 1.38 | 34.4 | 1.75 | 3.00 | 1.00 |
| 800 | B–O | 1.38 | 29.2 | 1.80 | 3.00 | 1.00 |
| 1025 | B–O | 1.38 | 26.4 | 1.90 | 3.00 | 1.00 |
| 1275 | B–O | 1.38 | 23.8 | 1.95 | 3.00 | 1.00 |
| 300 | B–Sn | 3.12 | 8.4 | 3.70 | 2.00 | 3.00 |
| 550 | B–Sn | 3.12 | 6.8 | 3.70 | 2.00 | 3.00 |
| 800 | B–Sn | 3.12 | 5.7 | 3.70 | 2.00 | 3.00 |
| 1025 | B–Sn | 3.12 | 4.8 | 3.75 | 2.01 | 3.01 |
| 1275 | B–Sn | 3.12 | 4.6 | 3.75 | 2.00 | 3.00 |
| 300 | B–Pb | 3.28 | 8.2 | 3.95 | 4.00 | 4.80 |
| 550 | B–Pb | 3.28 | 6.8 | 4.00 | 4.00 | 4.80 |
| 800 | B–Pb | 3.28 | 6.0 | 5.35 | 5.31 | 6.38 |
| 1025 | B–Pb | 3.28 | 5.1 | 5.35 | 5.30 | 6.36 |
| 1275 | B–Pb | 3.23 | 4.7 | 5.30 | 5.25 | 6.30 |
| 300 | O–O | 2.38 | 6.5 | 2.65 | 2.00 | 2.00 |
| 550 | O–O | 2.38 | 5.1 | 2.65 | 2.02 | 2.02 |
| 800 | O–O | 2.38 | 4.2 | 2.70 | 2.08 | 2.08 |
| 1025 | O–O | 2.38 | 3.8 | 2.70 | 2.14 | 2.14 |
| 1275 | O–O | 2.38 | 3.4 | 2.70 | 2.19 | 2.19 |
| 300 | O–Sn | 2.08 | 11.6 | 2.50 | 0.67 | 3.00 |
| 550 | O–Sn | 2.08 | 8.9 | 2.65 | 0.67 | 3.00 |
| 800 | O–Sn | 2.08 | 7.3 | 2.65 | 0.67 | 3.00 |
| 1025 | O–Sn | 2.08 | 6.5 | 2.65 | 0.67 | 3.00 |
| 1275 | O–Sn | 2.08 | 5.9 | 2.70 | 0.67 | 3.02 |
| 300 | O–Pb | 2.53 | 3.6 | 3.00 | 1.35 | 4.87 |
| 550 | O–Pb | 2.23 | 2.9 | 3.05 | 1.40 | 5.04 |
| 800 | O–Pb | 2.27 | 2.9 | 4.05 | 2.76 | 9.92 |
| 1025 | O–Pb | 2.27 | 3.0 | 3.95 | 2.60 | 9.37 |
| 1275 | O–Pb | 2.33 | 2.9 | 3.95 | 2.54 | 9.16 |
| 300 | Sn–Sn | 3.93 | 2.5 | 4.45 | 1.50 | 1.50 |
| 550 | Sn–Sn | 3.88 | 2.1 | 4.45 | 1.49 | 1.49 |
| 800 | Sn–Sn | 3.83 | 1.7 | 4.40 | 1.43 | 1.43 |
| 300 | Sn–Pb | 3.98 | 6.1 | 4.60 | 4.51 | 3.60 |
| 550 | Sn–Pb | 3.98 | 4.7 | 4.65 | 4.53 | 3.62 |
| 800 | Sn–Pb | 3.93 | 3.9 | 5.75 | 6.31 | 5.05 |
| 1025 | Sn–Pb | 3.93 | 3.4 | 5.70 | 6.20 | 4.96 |
| 1275 | Sn–Pb | 4.03 | 2.9 | 5.75 | 6.18 | 4.95 |
| 300 | Pb–Pb | 4.08 | 4.1 | 4.50 | 2.40 | 2.40 |
| 550 | Pb–Pb | 4.03 | 3.0 | 4.50 | 2.41 | 2.41 |
| 800 | Pb–Pb | 4.03 | 2.4 | 4.50 | 2.43 | 2.43 |

#### Vibrational spectra

Each element's spectrum is the power of the Fourier transform of its velocities, in overlapping windows of 4 ps, with the frequencies corrected for the time step. For comparison the 1188 harmonic modes of the same box were found at 0 K by finite displacements, up to 40.1 THz, and none is imaginary beyond 0.3i THz. The difference between the two is from expansion and anharmonic motion.

The spectrum of B in 1/THz, smoothed by a Gaussian of σ = 0.45 THz, up to 46.1 THz and without the empty rows:

| THz | Harmonic | 300 K | 550 K | 800 K | 1025 K | 1275 K |
| --- | --- | --- | --- | --- | --- | --- |
| 0.38 | 0.003 | 0.004 | 0.004 | 0.004 | 0.004 | 0.005 |
| 1.12 | 0.010 | 0.011 | 0.011 | 0.011 | 0.012 | 0.013 |
| 1.88 | 0.015 | 0.016 | 0.017 | 0.017 | 0.018 | 0.017 |
| 2.62 | 0.019 | 0.019 | 0.019 | 0.018 | 0.018 | 0.017 |
| 3.38 | 0.016 | 0.015 | 0.015 | 0.015 | 0.016 | 0.015 |
| 4.12 | 0.013 | 0.014 | 0.014 | 0.014 | 0.016 | 0.015 |
| 4.88 | 0.013 | 0.013 | 0.014 | 0.014 | 0.016 | 0.016 |
| 5.62 | 0.015 | 0.015 | 0.015 | 0.015 | 0.016 | 0.017 |
| 6.38 | 0.012 | 0.013 | 0.013 | 0.014 | 0.015 | 0.016 |
| 7.12 | 0.004 | 0.008 | 0.010 | 0.012 | 0.014 | 0.015 |
| 7.88 | 0.008 | 0.011 | 0.013 | 0.015 | 0.015 | 0.016 |
| 8.62 | 0.019 | 0.019 | 0.018 | 0.018 | 0.017 | 0.016 |
| 9.38 | 0.024 | 0.025 | 0.022 | 0.020 | 0.019 | 0.016 |
| 10.12 | 0.026 | 0.028 | 0.023 | 0.020 | 0.018 | 0.016 |
| 10.88 | 0.027 | 0.025 | 0.021 | 0.017 | 0.016 | 0.014 |
| 11.62 | 0.021 | 0.018 | 0.015 | 0.013 | 0.012 | 0.011 |
| 12.38 | 0.012 | 0.011 | 0.009 | 0.008 | 0.008 | 0.008 |
| 13.12 | 0.003 | 0.004 | 0.005 | 0.005 | 0.005 | 0.005 |
| 13.88 | 0.000 | 0.002 | 0.003 | 0.003 | 0.004 | 0.004 |
| 14.62 | 0.000 | 0.001 | 0.002 | 0.003 | 0.004 | 0.004 |
| 15.38 | 0.000 | 0.001 | 0.002 | 0.004 | 0.005 | 0.006 |
| 16.12 | 0.001 | 0.003 | 0.004 | 0.006 | 0.008 | 0.010 |
| 16.88 | 0.011 | 0.008 | 0.010 | 0.012 | 0.014 | 0.015 |
| 17.62 | 0.017 | 0.021 | 0.020 | 0.020 | 0.020 | 0.019 |
| 18.38 | 0.018 | 0.026 | 0.022 | 0.019 | 0.018 | 0.017 |
| 19.12 | 0.023 | 0.016 | 0.014 | 0.013 | 0.014 | 0.015 |
| 19.88 | 0.009 | 0.008 | 0.009 | 0.011 | 0.014 | 0.017 |
| 20.62 | 0.002 | 0.010 | 0.015 | 0.023 | 0.033 | 0.044 |
| 21.38 | 0.062 | 0.082 | 0.104 | 0.118 | 0.130 | 0.134 |
| 22.12 | 0.213 | 0.185 | 0.178 | 0.138 | 0.121 | 0.103 |
| 22.88 | 0.058 | 0.049 | 0.041 | 0.029 | 0.027 | 0.026 |
| 23.62 | 0.001 | 0.004 | 0.006 | 0.007 | 0.009 | 0.011 |
| 24.38 | 0.000 | 0.002 | 0.003 | 0.004 | 0.006 | 0.007 |
| 25.12 | 0.000 | 0.001 | 0.002 | 0.003 | 0.005 | 0.006 |
| 25.88 | 0.000 | 0.001 | 0.002 | 0.003 | 0.004 | 0.005 |
| 26.62 | 0.000 | 0.001 | 0.002 | 0.003 | 0.004 | 0.005 |
| 27.38 | 0.000 | 0.001 | 0.002 | 0.003 | 0.004 | 0.006 |
| 28.12 | 0.001 | 0.001 | 0.002 | 0.003 | 0.004 | 0.006 |
| 28.88 | 0.002 | 0.001 | 0.002 | 0.003 | 0.005 | 0.007 |
| 29.62 | 0.000 | 0.001 | 0.002 | 0.004 | 0.006 | 0.008 |
| 30.38 | 0.000 | 0.001 | 0.003 | 0.005 | 0.007 | 0.010 |
| 31.12 | 0.000 | 0.002 | 0.003 | 0.006 | 0.009 | 0.014 |
| 31.88 | 0.000 | 0.002 | 0.004 | 0.009 | 0.013 | 0.020 |
| 32.62 | 0.000 | 0.003 | 0.007 | 0.014 | 0.020 | 0.030 |
| 33.38 | 0.000 | 0.005 | 0.012 | 0.024 | 0.032 | 0.042 |
| 34.12 | 0.000 | 0.010 | 0.022 | 0.044 | 0.051 | 0.056 |
| 34.88 | 0.004 | 0.026 | 0.048 | 0.074 | 0.072 | 0.066 |
| 35.62 | 0.061 | 0.080 | 0.096 | 0.098 | 0.083 | 0.069 |
| 36.38 | 0.145 | 0.139 | 0.115 | 0.099 | 0.080 | 0.068 |
| 37.12 | 0.122 | 0.125 | 0.099 | 0.084 | 0.069 | 0.059 |
| 37.88 | 0.111 | 0.095 | 0.079 | 0.067 | 0.057 | 0.049 |
| 38.62 | 0.098 | 0.071 | 0.060 | 0.048 | 0.043 | 0.038 |
| 39.38 | 0.075 | 0.044 | 0.038 | 0.031 | 0.027 | 0.026 |
| 40.12 | 0.035 | 0.019 | 0.018 | 0.017 | 0.016 | 0.016 |
| 40.88 | 0.003 | 0.007 | 0.008 | 0.008 | 0.009 | 0.010 |
| 41.62 | 0.000 | 0.003 | 0.004 | 0.005 | 0.006 | 0.006 |
| 42.38 | 0.000 | 0.001 | 0.002 | 0.003 | 0.004 | 0.004 |
| 43.12 | 0.000 | 0.001 | 0.001 | 0.002 | 0.003 | 0.003 |
| 43.88 | 0.000 | 0.000 | 0.001 | 0.002 | 0.002 | 0.003 |
| 44.62 | 0.000 | 0.000 | 0.001 | 0.001 | 0.002 | 0.002 |
| 45.38 | 0.000 | 0.001 | 0.001 | 0.001 | 0.001 | 0.001 |
| 46.12 | 0.000 | 0.000 | 0.001 | 0.001 | 0.001 | 0.001 |

The spectrum of O in 1/THz, smoothed by a Gaussian of σ = 0.45 THz, up to 46.1 THz and without the empty rows:

| THz | Harmonic | 300 K | 550 K | 800 K | 1025 K | 1275 K |
| --- | --- | --- | --- | --- | --- | --- |
| 0.38 | 0.007 | 0.010 | 0.010 | 0.010 | 0.012 | 0.016 |
| 1.12 | 0.028 | 0.032 | 0.035 | 0.034 | 0.037 | 0.042 |
| 1.88 | 0.048 | 0.050 | 0.055 | 0.057 | 0.059 | 0.060 |
| 2.62 | 0.059 | 0.061 | 0.065 | 0.066 | 0.066 | 0.064 |
| 3.38 | 0.069 | 0.064 | 0.067 | 0.066 | 0.066 | 0.064 |
| 4.12 | 0.069 | 0.064 | 0.066 | 0.065 | 0.068 | 0.065 |
| 4.88 | 0.064 | 0.058 | 0.061 | 0.061 | 0.064 | 0.064 |
| 5.62 | 0.061 | 0.058 | 0.058 | 0.059 | 0.060 | 0.060 |
| 6.38 | 0.048 | 0.048 | 0.046 | 0.047 | 0.051 | 0.051 |
| 7.12 | 0.013 | 0.025 | 0.032 | 0.039 | 0.044 | 0.046 |
| 7.88 | 0.022 | 0.030 | 0.038 | 0.043 | 0.045 | 0.046 |
| 8.62 | 0.053 | 0.051 | 0.050 | 0.050 | 0.048 | 0.045 |
| 9.38 | 0.064 | 0.065 | 0.058 | 0.053 | 0.049 | 0.043 |
| 10.12 | 0.065 | 0.068 | 0.058 | 0.050 | 0.045 | 0.040 |
| 10.88 | 0.062 | 0.057 | 0.047 | 0.041 | 0.037 | 0.034 |
| 11.62 | 0.046 | 0.037 | 0.033 | 0.029 | 0.027 | 0.026 |
| 12.38 | 0.024 | 0.018 | 0.018 | 0.017 | 0.018 | 0.018 |
| 13.12 | 0.004 | 0.007 | 0.009 | 0.011 | 0.012 | 0.013 |
| 13.88 | 0.000 | 0.003 | 0.006 | 0.008 | 0.010 | 0.011 |
| 14.62 | 0.000 | 0.003 | 0.005 | 0.007 | 0.010 | 0.012 |
| 15.38 | 0.000 | 0.003 | 0.007 | 0.010 | 0.014 | 0.018 |
| 16.12 | 0.004 | 0.008 | 0.013 | 0.020 | 0.025 | 0.030 |
| 16.88 | 0.038 | 0.028 | 0.034 | 0.041 | 0.046 | 0.047 |
| 17.62 | 0.059 | 0.071 | 0.068 | 0.066 | 0.061 | 0.055 |
| 18.38 | 0.057 | 0.084 | 0.070 | 0.058 | 0.050 | 0.044 |
| 19.12 | 0.075 | 0.049 | 0.038 | 0.033 | 0.030 | 0.028 |
| 19.88 | 0.029 | 0.017 | 0.017 | 0.017 | 0.017 | 0.017 |
| 20.62 | 0.001 | 0.007 | 0.009 | 0.010 | 0.012 | 0.012 |
| 21.38 | 0.006 | 0.010 | 0.014 | 0.016 | 0.017 | 0.018 |
| 22.12 | 0.023 | 0.020 | 0.020 | 0.017 | 0.015 | 0.014 |
| 22.88 | 0.007 | 0.006 | 0.006 | 0.005 | 0.005 | 0.006 |
| 23.62 | 0.000 | 0.001 | 0.002 | 0.002 | 0.003 | 0.004 |
| 24.38 | 0.000 | 0.001 | 0.001 | 0.002 | 0.003 | 0.004 |
| 25.12 | 0.000 | 0.001 | 0.002 | 0.003 | 0.004 | 0.005 |
| 25.88 | 0.000 | 0.001 | 0.003 | 0.005 | 0.006 | 0.010 |
| 26.62 | 0.000 | 0.003 | 0.007 | 0.012 | 0.016 | 0.021 |
| 27.38 | 0.006 | 0.018 | 0.028 | 0.034 | 0.034 | 0.035 |
| 28.12 | 0.056 | 0.056 | 0.054 | 0.047 | 0.036 | 0.030 |
| 28.88 | 0.072 | 0.048 | 0.033 | 0.026 | 0.019 | 0.016 |
| 29.62 | 0.012 | 0.013 | 0.010 | 0.009 | 0.008 | 0.008 |
| 30.38 | 0.000 | 0.003 | 0.003 | 0.004 | 0.004 | 0.005 |
| 31.12 | 0.000 | 0.001 | 0.002 | 0.002 | 0.003 | 0.004 |
| 31.88 | 0.000 | 0.001 | 0.001 | 0.002 | 0.003 | 0.004 |
| 32.62 | 0.000 | 0.001 | 0.001 | 0.002 | 0.003 | 0.005 |
| 33.38 | 0.000 | 0.001 | 0.002 | 0.003 | 0.004 | 0.006 |
| 34.12 | 0.000 | 0.001 | 0.003 | 0.005 | 0.006 | 0.007 |
| 34.88 | 0.000 | 0.003 | 0.006 | 0.009 | 0.008 | 0.008 |
| 35.62 | 0.007 | 0.009 | 0.011 | 0.011 | 0.010 | 0.008 |
| 36.38 | 0.017 | 0.015 | 0.013 | 0.012 | 0.009 | 0.008 |
| 37.12 | 0.014 | 0.014 | 0.012 | 0.010 | 0.008 | 0.007 |
| 37.88 | 0.013 | 0.011 | 0.010 | 0.008 | 0.007 | 0.006 |
| 38.62 | 0.012 | 0.009 | 0.008 | 0.006 | 0.006 | 0.005 |
| 39.38 | 0.010 | 0.006 | 0.005 | 0.004 | 0.004 | 0.004 |
| 40.12 | 0.005 | 0.002 | 0.003 | 0.002 | 0.002 | 0.002 |
| 40.88 | 0.000 | 0.001 | 0.001 | 0.001 | 0.001 | 0.002 |
| 41.62 | 0.000 | 0.000 | 0.001 | 0.001 | 0.001 | 0.001 |
| 42.38 | 0.000 | 0.000 | 0.000 | 0.000 | 0.001 | 0.001 |
| 43.12 | 0.000 | 0.000 | 0.000 | 0.000 | 0.000 | 0.001 |

The spectrum of Sn in 1/THz, smoothed by a Gaussian of σ = 0.45 THz, up to 46.1 THz and without the empty rows:

| THz | Harmonic | 300 K | 550 K | 800 K | 1025 K | 1275 K |
| --- | --- | --- | --- | --- | --- | --- |
| 0.38 | 0.040 | 0.050 | 0.047 | 0.047 | 0.049 | 0.060 |
| 1.12 | 0.153 | 0.159 | 0.172 | 0.176 | 0.178 | 0.196 |
| 1.88 | 0.273 | 0.270 | 0.282 | 0.293 | 0.297 | 0.295 |
| 2.62 | 0.277 | 0.280 | 0.269 | 0.264 | 0.258 | 0.240 |
| 3.38 | 0.174 | 0.159 | 0.153 | 0.143 | 0.139 | 0.134 |
| 4.12 | 0.092 | 0.077 | 0.078 | 0.074 | 0.076 | 0.074 |
| 4.88 | 0.034 | 0.036 | 0.041 | 0.044 | 0.048 | 0.050 |
| 5.62 | 0.028 | 0.032 | 0.035 | 0.038 | 0.040 | 0.042 |
| 6.38 | 0.028 | 0.029 | 0.029 | 0.030 | 0.032 | 0.033 |
| 7.12 | 0.007 | 0.015 | 0.020 | 0.024 | 0.027 | 0.028 |
| 7.88 | 0.008 | 0.017 | 0.021 | 0.025 | 0.026 | 0.027 |
| 8.62 | 0.032 | 0.029 | 0.028 | 0.029 | 0.027 | 0.026 |
| 9.38 | 0.042 | 0.038 | 0.033 | 0.031 | 0.028 | 0.026 |
| 10.12 | 0.036 | 0.041 | 0.035 | 0.031 | 0.027 | 0.024 |
| 10.88 | 0.036 | 0.036 | 0.031 | 0.027 | 0.023 | 0.021 |
| 11.62 | 0.030 | 0.026 | 0.021 | 0.018 | 0.016 | 0.015 |
| 12.38 | 0.017 | 0.012 | 0.011 | 0.010 | 0.009 | 0.009 |
| 13.12 | 0.003 | 0.004 | 0.004 | 0.005 | 0.005 | 0.005 |
| 13.88 | 0.000 | 0.001 | 0.002 | 0.002 | 0.003 | 0.003 |
| 14.62 | 0.000 | 0.001 | 0.001 | 0.001 | 0.002 | 0.002 |
| 15.38 | 0.000 | 0.000 | 0.001 | 0.001 | 0.001 | 0.001 |
| 16.12 | 0.000 | 0.000 | 0.001 | 0.001 | 0.001 | 0.001 |
| 16.88 | 0.001 | 0.001 | 0.001 | 0.002 | 0.002 | 0.002 |
| 17.62 | 0.003 | 0.003 | 0.003 | 0.003 | 0.003 | 0.002 |
| 18.38 | 0.004 | 0.005 | 0.004 | 0.003 | 0.003 | 0.003 |
| 19.12 | 0.005 | 0.004 | 0.003 | 0.002 | 0.002 | 0.002 |
| 19.88 | 0.002 | 0.002 | 0.002 | 0.002 | 0.001 | 0.001 |
| 20.62 | 0.000 | 0.001 | 0.001 | 0.001 | 0.001 | 0.001 |
| 21.38 | 0.000 | 0.000 | 0.001 | 0.001 | 0.001 | 0.001 |
| 22.12 | 0.000 | 0.000 | 0.001 | 0.001 | 0.001 | 0.001 |
| 28.12 | 0.001 | 0.001 | 0.001 | 0.001 | 0.001 | 0.001 |
| 28.88 | 0.001 | 0.001 | 0.001 | 0.001 | 0.000 | 0.000 |

The spectrum of Pb in 1/THz, smoothed by a Gaussian of σ = 0.45 THz, up to 46.1 THz and without the empty rows:

| THz | Harmonic | 300 K | 550 K | 800 K | 1025 K | 1275 K |
| --- | --- | --- | --- | --- | --- | --- |
| 0.38 | 0.087 | 0.110 | 0.104 | 0.108 | 0.112 | 0.136 |
| 1.12 | 0.295 | 0.304 | 0.323 | 0.344 | 0.351 | 0.373 |
| 1.88 | 0.358 | 0.359 | 0.378 | 0.378 | 0.386 | 0.367 |
| 2.62 | 0.299 | 0.284 | 0.266 | 0.245 | 0.232 | 0.211 |
| 3.38 | 0.154 | 0.134 | 0.124 | 0.113 | 0.107 | 0.099 |
| 4.12 | 0.056 | 0.049 | 0.048 | 0.048 | 0.046 | 0.045 |
| 4.88 | 0.017 | 0.019 | 0.021 | 0.023 | 0.023 | 0.023 |
| 5.62 | 0.011 | 0.012 | 0.012 | 0.014 | 0.014 | 0.014 |
| 6.38 | 0.006 | 0.007 | 0.008 | 0.009 | 0.010 | 0.010 |
| 7.12 | 0.002 | 0.004 | 0.006 | 0.007 | 0.008 | 0.008 |
| 7.88 | 0.005 | 0.006 | 0.006 | 0.007 | 0.007 | 0.007 |
| 8.62 | 0.008 | 0.009 | 0.007 | 0.007 | 0.007 | 0.006 |
| 9.38 | 0.008 | 0.008 | 0.007 | 0.006 | 0.006 | 0.005 |
| 10.12 | 0.007 | 0.006 | 0.005 | 0.005 | 0.005 | 0.004 |
| 10.88 | 0.005 | 0.004 | 0.004 | 0.004 | 0.003 | 0.003 |
| 11.62 | 0.002 | 0.002 | 0.002 | 0.002 | 0.002 | 0.002 |
| 12.38 | 0.001 | 0.001 | 0.001 | 0.001 | 0.001 | 0.001 |
| 13.12 | 0.000 | 0.001 | 0.001 | 0.001 | 0.001 | 0.001 |
| 13.88 | 0.000 | 0.000 | 0.000 | 0.000 | 0.001 | 0.001 |
| 17.62 | 0.000 | 0.001 | 0.001 | 0.001 | 0.001 | 0.000 |
| 18.38 | 0.000 | 0.001 | 0.001 | 0.001 | 0.000 | 0.000 |
| 19.12 | 0.001 | 0.000 | 0.000 | 0.000 | 0.000 | 0.000 |

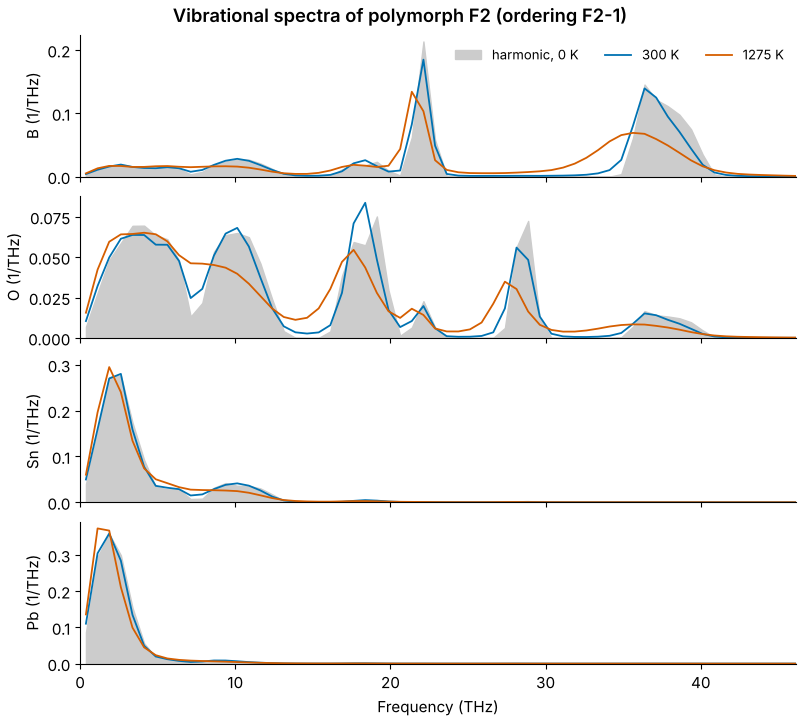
Each element's vibrational spectrum in polymorph F2 (ordering F2-1), from its velocities at 300 and 1275 K, over the harmonic spectrum of the same box at 0 K (grey). Each curve has an area of 1.

Each element's mean frequency is the first moment of its spectrum before smoothing, from 0.2 THz to a quarter above the highest harmonic mode. Broad tails count in it, so it can rise while the peaks fall. The table has it in THz, with the error from the scatter between parts of the run, and its change from the harmonic one.

| Element | Harmonic | 300 K | 550 K | 800 K | 1025 K | 1275 K |
| --- | --- | --- | --- | --- | --- | --- |
| B | 26.60 | 26.05 ± 0.10 (−2.1%) | 25.85 ± 0.21 (−2.8%) | 25.92 ± 0.06 (−2.5%) | 25.36 ± 0.14 (−4.7%) | 25.21 ± 0.11 (−5.2%) |
| O | 13.58 | 13.40 ± 0.06 (−1.3%) | 13.19 ± 0.05 (−2.8%) | 13.16 ± 0.04 (−3.1%) | 12.84 ± 0.13 (−5.4%) | 12.84 ± 0.08 (−5.4%) |
| Sn | 4.05 | 4.05 ± 0.08 (−0.0%) | 3.95 ± 0.01 (−2.5%) | 3.91 ± 0.05 (−3.5%) | 3.84 ± 0.02 (−5.2%) | 3.78 ± 0.02 (−6.8%) |
| Pb | 2.38 | 2.35 ± 0.03 (−1.3%) | 2.32 ± 0.02 (−2.7%) | 2.30 ± 0.01 (−3.5%) | 2.27 ± 0.04 (−4.5%) | 2.20 ± 0.01 (−7.6%) |

### Over the orderings

Averaged over these orderings, with their spread and their mean error in quadrature, the volume at 300 K is 16.281 ± 0.024 Å³ per atom, the volume's expansion is 35 ± 8 × 10⁻⁶/K and the heat capacity is 3.24 ± 0.05 k per atom.

## NMR shieldings of Sn4B6Pb5O18, polymorph F2

A magnetic field drives currents in the electrons, whose own field at a nucleus is −σB. The shielding tensor σ has principal values σ₁₁ ≤ σ₂₂ ≤ σ₃₃. Their mean is the isotropic shielding, which places a line under fast spinning. The span σ₃₃ − σ₁₁ and the skew, 3(mean − σ₂₂)/span, give the shape of a powder's line at rest. A spectrum shows shifts and not shieldings, δ = σ(reference) − σ, so each reference here is calculated too.

VASP finds the currents by linear response with gauge-including projectors (GIPAW), at a cutoff of 600 eV and with scalar relativity. It has that response neither for hybrids nor with the kinetic-energy density, so the functional is r²SCAN-L, the form of r²SCAN that takes the density's Laplacian in its place, on the structures as r²SCAN+rVV10 relaxed them. Its gaps are too narrow, which tends to stretch the differences between sites. The k-meshes are moved off Γ, which makes them converge faster, and each crystal is run on two. Their difference is the error bar, which leaves out the functional's error, vibrations and spin–orbit coupling. That last omission matters at and beside Sn, Pb.

VASP lists each atom's tensor without and with the field of the sample's own magnetisation. The first is used here, and that field is added for a sphere from the valence electrons' susceptibility, since spherical cores add nothing to another nucleus's isotropic shielding. VASP has two approximations to that susceptibility, and this is the one called vGv, whereas its own second column takes pGv. The tensors are then averaged over the crystal's symmetry, of which VASP may use only a part.

Orderings of polymorph F2: F2-6, P1, 33 atoms, standing for orderings with 44% of the polymorph's weight at 300 K; F2-1, P1, 33 atoms, standing for orderings with 29% of the polymorph's weight at 300 K. Taken as metals: Pb, Sn.

For reference, B4PbO7, SnO2, Pb and Sn are relaxed in the same way and put through the same calculation. They made up the lowest mixture of competing phases at 0 K in the learned potential of the structure search. DFT may favour another mixture, so a sample that split could hold other phases, with other spectra.

### Sn4B6Pb5O18, polymorph F2, ordering F2-6

Within 0.02 Å its space group is P1, and its cell of 33 atoms has these vectors in Å, which fix x, y and z: a₁ = (5.0572, 0.0000, 0.0000); a₂ = (2.4120, 8.0926, 0.0000); a₃ = (2.4370, 2.3266, 12.8812). Each atom's number in VASP's tables for this cell (a supercell has its own), its site and its fractional coordinates are:

```
  1 B1    0.42984 0.78635 0.45282
  2 B2    0.68374 0.20781 0.52248
  3 B3    0.10193 0.79668 0.12269
  4 B4    0.36427 0.18468 0.19046
  5 B5    0.76077 0.78473 0.78949
  6 B6    0.05827 0.19212 0.85323
  7 O1    0.39067 0.75202 0.36179
  8 O2    0.77066 0.19743 0.61690
  9 O3    0.89393 0.80197 0.20623
 10 O4    0.35092 0.82444 0.13387
 11 O5    0.78971 0.21594 0.83504
 12 O6    0.27545 0.18782 0.77377
 13 O7    0.05231 0.76732 0.03194
 14 O8    0.44384 0.15778 0.28822
 15 O9    0.01361 0.79539 0.80788
 16 O10   0.55105 0.77847 0.87112
 17 O11   0.41555 0.20158 0.52050
 18 O12   0.85852 0.22245 0.43169
 19 O13   0.71459 0.79184 0.68983
 20 O14   0.10922 0.16315 0.95467
 21 O15   0.68024 0.80254 0.46936
 22 O16   0.20334 0.81311 0.52905
 23 O17   0.08557 0.21136 0.18494
 24 O18   0.55579 0.18461 0.10300
 25 Sn1   0.53614 0.35028 0.72201
 26 Sn2   0.61657 0.65321 0.23484
 27 Sn3   0.26531 0.63621 0.91398
 28 Sn4   0.93964 0.65288 0.57703
 29 Pb1   0.57927 0.00092 0.98008
 30 Pb2   0.19933 0.35395 0.38605
 31 Pb3   0.23251 0.99706 0.65352
 32 Pb4   0.85079 0.35079 0.05417
 33 Pb5   0.90878 0.00176 0.32334
```

| Site | Atoms in the cell | Neighbours (within 1.2 times either atom's nearest, as they are or scaled by covalent radii, with no atom but hydrogen between; a cation among anions lists only those) |
| --- | --- | --- |
| B1 | 1 | 3 O at 1.37–1.39 Å |
| B2 | 1 | 3 O at 1.37–1.38 Å |
| B3 | 1 | 3 O at 1.36–1.38 Å |
| B4 | 1 | 3 O at 1.37–1.38 Å |
| B5 | 1 | 3 O at 1.37 Å |
| B6 | 1 | 3 O at 1.37 Å |
| O1 | 1 | 1 B at 1.37 Å; 1 Sn at 2.06 Å; 1 Pb at 2.77 Å |
| O2 | 1 | 1 B at 1.38 Å; 1 Sn at 2.08 Å; 1 Pb at 2.52 Å |
| O3 | 1 | 1 B at 1.38 Å; 1 Sn at 2.07 Å; 1 Pb at 2.56 Å |
| O4 | 1 | 1 B at 1.38 Å; 1 Sn at 2.10 Å; 1 Pb at 2.55 Å |
| O5 | 1 | 1 B at 1.37 Å; 1 Sn at 2.08 Å; 1 Pb at 2.64 Å |
| O6 | 1 | 1 B at 1.38 Å; 1 Sn at 2.09 Å; 1 Pb at 2.58 Å |
| O7 | 1 | 1 B at 1.36 Å; 1 Sn at 2.08 Å; 1 Pb at 2.72 Å |
| O8 | 1 | 1 B at 1.38 Å; 2 Pb at 2.27–2.42 Å |
| O9 | 1 | 1 B at 1.38 Å; 1 Sn at 2.07 Å; 1 Pb at 2.66 Å |
| O10 | 1 | 1 B at 1.38 Å; 1 Sn at 2.06 Å; 1 Pb at 2.66 Å |
| O11 | 1 | 1 B at 1.38 Å; 2 Pb at 2.23–2.44 Å |
| O12 | 1 | 1 B at 1.37 Å; 2 Pb at 2.23–2.53 Å |
| O13 | 1 | 1 B at 1.37 Å; 1 Sn at 2.08 Å; 1 Pb at 2.61 Å |
| O14 | 1 | 1 B at 1.38 Å; 2 Pb at 2.25–2.42 Å |
| O15 | 1 | 1 B at 1.37 Å; 1 Sn at 2.08 Å; 1 Pb at 2.61 Å |
| O16 | 1 | 1 B at 1.39 Å; 1 Sn at 2.09 Å; 1 Pb at 2.56 Å |
| O17 | 1 | 1 B at 1.38 Å; 2 Pb at 2.21–2.49 Å |
| O18 | 1 | 1 B at 1.37 Å; 2 Pb at 2.25–2.46 Å |
| Sn1 | 1 | 3 O at 2.08–2.09 Å |
| Sn2 | 1 | 3 O at 2.06–2.10 Å |
| Sn3 | 1 | 3 O at 2.06–2.08 Å |
| Sn4 | 1 | 3 O at 2.08–2.09 Å |
| Pb1 | 1 | 6 O at 2.42–2.72 Å |
| Pb2 | 1 | 3 O at 2.23–2.27 Å |
| Pb3 | 1 | 6 O at 2.44–2.66 Å |
| Pb4 | 1 | 3 O at 2.21–2.25 Å |
| Pb5 | 1 | 6 O at 2.42–2.77 Å |

The main mesh makes the crystal repeat after at least 16.9 Å, with 16 k-points. On it r²SCAN-L's least direct gap is 2.74 eV. VASP's susceptibility, in 10⁻⁶ cm³ per mole of cells, and its tensors, in ppm, are:

```
Approximate magnetic susceptibility, vGv (10^-6 cm^3/mole)
     1       -264.571259         -0.850241         -1.224583
     2         -0.807806       -274.285863          3.247045
     3         -1.176199          2.911823       -262.944453

CSA tensor (J. Mason, Solid State Nucl. Magn. Reson. 2, 285 (1993))
  for chemical shielding  (including the isotropic core contribution)
  BDIR labels direction of applied magnetic field (i.e. B0)
  For BDIR==1, B0 along x-axis, etc.
  Induced field listed along cartesian directions for each BDIR
 ------------------------------------------------------------------------------------------
                 EXCLUDING G=0 CONTRIBUTION              INCLUDING G=0 CONTRIBUTION
 ------------------------------------------------------------------------------------------
  ion  BDIR            X           Y           Z                X           Y           Z
          (   iso_shield        span        skew ) (   iso_shield        span        skew )
 ------------------------------------------------------------------------------------------
    1     1      77.2682      0.0448      0.7662          86.9442      0.0254      0.7293
          2       2.1796     73.5009     -0.3103           2.1709     83.2234     -0.3591
          3       5.0565      1.2703     78.2276           5.1220      1.1721     87.8629
          (      76.3322      7.6924      0.5314 ) (      86.0102      7.6336      0.5366 )
    2     1      75.2025     -0.4569     -5.2380          84.8785     -0.4763     -5.2750
          2      -0.4361     73.6121      0.5814          -0.4448     83.3345      0.5326
          3      -1.0404      0.5096     75.7735          -0.9748      0.4113     85.4088
          (      74.8627      6.4022      0.6308 ) (      84.5406      6.3589      0.6096 )
    3     1      76.7095     -0.5169      0.2899          86.3856     -0.5363      0.2529
          2       0.3317     73.5187      0.2289           0.3229     83.2412      0.1800
          3       3.8328      1.4264     78.0492           3.8983      1.3282     87.6845
          (      76.0925      6.3158      0.3413 ) (      85.7704      6.2222      0.3647 )
    4     1      76.6430      0.2703     -3.4817          86.3191      0.2508     -3.5186
          2       0.3519     73.2616      1.6151           0.3432     82.9840      1.5663
          3      -0.1219      0.5736     75.2734          -0.0563      0.4754     84.9087
          (      75.0593      5.4309      0.1564 ) (      84.7373      5.3073      0.1917 )
    5     1      76.9752     -0.2077     -2.4340          86.6513     -0.2271     -2.4709
          2       0.5323     72.4803      0.5572           0.5235     82.2028      0.5084
          3       2.9255      1.0944     78.0048           2.9911      0.9962     87.6401
          (      75.8201      5.8284     -0.5660 ) (      85.4981      5.7111     -0.5722 )
    6     1      76.2468      0.3714     -2.0671          85.9229      0.3520     -2.1041
          2       1.2435     72.3110      1.5145           1.2348     82.0335      1.4657
          3       2.5776      0.9246     77.5301           2.6432      0.8264     87.1654
          (      75.3626      5.9999     -0.4475 ) (      85.0406      5.8644     -0.4521 )
    7     1      49.7321     -1.7094     44.9369          59.4081     -1.7288     44.9000
          2      -7.7210    165.7180      5.6001          -7.7297    175.4404      5.5513
          3      18.2591     17.3039     91.9952          18.3246     17.2057    101.6305
          (     102.4818    135.2931     -0.1185 ) (     112.1597    135.3334     -0.1184 )
    8     1      66.1708     -8.5327     36.6491          75.8469     -8.5521     36.6121
          2     -15.7914    184.5732    -10.6474         -15.8001    194.2957    -10.6962
          3      29.9898     19.6839     68.1877          30.0554     19.5857     77.8230
          (     106.3106    152.9091      0.1199 ) (     115.9885    152.9832      0.1202 )
    9     1      48.6175     27.9383     -7.3048          58.2936     27.9189     -7.3417
          2       6.3710    143.0657    -28.9775           6.3622    152.7881    -29.0263
          3     -34.0510    -32.7717     91.3083         -33.9854    -32.8699    100.9436
          (      94.3305    122.6955      0.3441 ) (     104.0084    122.7630      0.3459 )
   10     1     101.0002    -36.9662     -2.7755         110.6763    -36.9856     -2.8124
          2     -19.1340    172.0513    -56.7523         -19.1427    181.7738    -56.8011
          3      -9.6696    -55.1777     55.7996          -9.6040    -55.2759     65.4349
          (     109.6170    170.9912      0.1839 ) (     119.2950    171.1522      0.1839 )
   11     1     109.5179    -16.9265     15.0882         119.1939    -16.9459     15.0513
          2       7.7947    154.6717    -25.3410           7.7859    164.3942    -25.3898
          3     -12.4187    -37.8925     37.8998         -12.3532    -37.9908     47.5351
          (     100.6965    133.2158     -0.1892 ) (     110.3744    133.3650     -0.1889 )
   12     1      48.6566     50.3395    -19.9455          58.3327     50.3201    -19.9825
          2      28.1560    182.4725     -4.5966          28.1473    192.1949     -4.6454
          3     -32.1286    -19.9476     95.3296         -32.0630    -20.0458    104.9649
          (     108.8195    166.3235      0.1695 ) (     118.4975    166.3580      0.1708 )
   13     1      49.3278     -3.4174     39.5492          59.0038     -3.4368     39.5122
          2     -13.5606    172.2661      8.5803         -13.5693    181.9885      8.5315
          3      26.1684     17.1570     75.0040          26.2340     17.0588     84.6393
          (      98.8659    148.5972      0.0375 ) (     108.5439    148.6464      0.0376 )
   14     1      55.7204      1.5961     39.6672          65.3965      1.5767     39.6302
          2      -5.3546    165.6786    -11.2883          -5.3633    175.4011    -11.3371
          3      29.6547     19.7357     64.1057          29.7202     19.6375     73.7410
          (      95.1682    140.9822      0.0084 ) (     104.8462    141.0526      0.0085 )
   15     1      98.1307    -30.9688      1.3688         107.8068    -30.9882      1.3319
          2      -8.6677    162.7257    -40.7492          -8.6764    172.4481    -40.7980
          3     -19.3441    -45.2355     40.5871         -19.2785    -45.3338     50.2224
          (     100.4812    155.5640      0.0519 ) (     110.1591    155.7172      0.0521 )
   16     1      52.1153     35.1324    -16.8847          61.7914     35.1130    -16.9217
          2      16.4631    171.4098    -19.4969          16.4544    181.1322    -19.5458
          3     -39.5127    -28.3790     97.7137         -39.4471    -28.4772    107.3490
          (     107.0796    149.4686      0.1968 ) (     116.7575    149.5246      0.1983 )
   17     1      75.5836    -20.9952     14.4187          85.2596    -21.0146     14.3818
          2      -6.4988    137.9997    -31.0776          -6.5075    147.7221    -31.1264
          3      -5.8070    -39.5549     42.7065          -5.7414    -39.6531     52.3418
          (      85.4299    121.3192      0.3103 ) (      95.1079    121.4804      0.3100 )
   18     1      49.3078     20.0685    -29.0190          58.9838     20.0491    -29.0560
          2       0.6026    151.0141     -7.6940           0.5939    160.7366     -7.7428
          3     -36.5898    -17.1123     66.4178         -36.5243    -17.2105     76.0531
          (      88.9132    131.1669      0.0288 ) (      98.5912    131.2322      0.0301 )
   19     1      63.5710     -9.4283     49.4581          73.2470     -9.4477     49.4212
          2     -19.1982    181.8409     -1.4583         -19.2069    191.5633     -1.5072
          3      28.0931     24.7492     73.9992          28.1587     24.6509     83.6345
          (     106.4704    156.5914     -0.0275 ) (     116.1483    156.6508     -0.0272 )
   20     1      50.5501      0.2661     32.9154          60.2262      0.2467     32.8784
          2      -2.4107    163.2655      1.2812          -2.4194    172.9879      1.2323
          3      17.3422     25.1637     55.4668          17.4077     25.0654     65.1021
          (      89.7608    137.8346      0.2708 ) (      99.4388    137.8883      0.2706 )
   21     1      98.1938    -36.0259      1.2590         107.8699    -36.0453      1.2220
          2     -15.7274    161.6110    -59.6642         -15.7361    171.3335    -59.7130
          3      -3.6148    -61.7948     64.1034          -3.5492    -61.8930     73.7387
          (     107.9694    163.5355      0.2337 ) (     117.6474    163.7031      0.2336 )
   22     1      40.4004     33.9767    -16.7330          50.0765     33.9573    -16.7699
          2       8.4372    158.3560    -21.7413           8.4285    168.0785    -21.7901
          3     -32.1246    -39.3725    101.3389         -32.0590    -39.4707    110.9742
          (     100.0318    146.9928      0.1797 ) (     109.7097    147.0575      0.1813 )
   23     1      90.3275    -10.0557     17.5112         100.0036    -10.0751     17.4743
          2       0.4319    135.3761    -22.8582           0.4232    145.0986    -22.9070
          3      -5.6592    -41.3305     36.7664          -5.5936    -41.4287     46.4017
          (      87.4900    118.6754     -0.0610 ) (      97.1680    118.8326     -0.0608 )
   24     1      43.4808     43.4443    -24.9111          53.1568     43.4249    -24.9481
          2      22.4196    166.2651      5.3636          22.4109    175.9876      5.3148
          3     -28.2121    -12.0672     72.8350         -28.1465    -12.1655     82.4703
          (      94.1936    152.8511      0.1917 ) (     103.8716    152.8779      0.1930 )
   25     1    3045.1187    -24.7615     89.8477        3054.7948    -24.7809     89.8108
          2     -74.4232   3578.0568   -117.2741         -74.4319   3587.7792   -117.3229
          3     -99.0141   -117.0202   3074.8430         -98.9485   -117.1184   3084.4783
          (    3232.6728    578.6104      0.8919 ) (    3242.3508    578.7060      0.8920 )
   26     1    2995.6586     15.9701    109.0868        3005.3346     15.9507    109.0499
          2     -25.7221   3530.4520     61.0202         -25.7308   3540.1744     60.9714
          3     -86.3253     15.3241   2958.6750         -86.2598     15.2259   2968.3103
          (    3161.5952    580.0781      0.8418 ) (    3171.2731    580.1506      0.8417 )
   27     1    3021.6505     40.3351    120.2600        3031.3266     40.3157    120.2230
          2     -15.9781   3547.9409    -88.1605         -15.9868   3557.6634    -88.2093
          3    -106.2201   -114.0985   3028.3244        -106.1545   -114.1968   3037.9597
          (    3199.3053    562.7159      0.9220 ) (    3208.9832    562.8456      0.9219 )
   28     1    3016.0449    -12.9383    101.2864        3025.7209    -12.9577    101.2495
          2     -44.1438   3586.9536    -79.2941         -44.1526   3596.6761    -79.3429
          3     -98.3586    -64.0591   3018.4772         -98.2930    -64.1573   3028.1125
          (    3207.1586    588.4028      0.9778 ) (    3216.8365    588.5125      0.9777 )
   29     1    8769.4182    -99.1837    -95.7252        8779.0943    -99.2031    -95.7621
          2     -57.2967   8938.9159     13.4109         -57.3054   8948.6383     13.3621
          3      75.0897      1.1952   8705.3164          75.1552      1.0970   8714.9517
          (    8804.5502    266.4023      0.7248 ) (    8814.2281    266.4849      0.7246 )
   30     1    7529.2866     99.0332    144.3787        7538.9626     99.0138    144.3417
          2      92.3453   8117.9409   -209.3545          92.3366   8127.6633   -209.4033
          3    -232.6093   -240.5472   7656.8582        -232.5438   -240.6454   7666.4935
          (    7768.0285    712.4792      0.8518 ) (    7777.7065    712.5486      0.8521 )
   31     1    8715.5142     31.5648    -90.6553        8725.1903     31.5454    -90.6923
          2      55.1402   8937.6043    -70.0652          55.1315   8947.3268    -70.1140
          3      71.5063    -54.8533   8813.6903          71.5719    -54.9515   8823.3256
          (    8822.2696    263.8051      0.3851 ) (    8831.9475    263.8763      0.3859 )
   32     1    7612.6468    -20.0674    235.8765        7622.3228    -20.0868    235.8396
          2     -81.6006   8061.7969   -315.5320         -81.6093   8071.5193   -315.5808
          3    -150.4235   -267.5855   7674.2190        -150.3579   -267.6838   7683.8543
          (    7782.8875    709.1234      0.7407 ) (    7792.5655    709.2970      0.7406 )
   33     1    8770.8151    -55.3909    -90.4061        8780.4912    -55.4103    -90.4431
          2     -47.1423   8906.3099    -65.2647         -47.1510   8916.0324    -65.3135
          3      61.8300    -78.9956   8710.5889          61.8955    -79.0938   8720.2242
          (    8795.9047    264.9650      0.3016 ) (    8805.5826    265.1138      0.3016 )
```

The susceptibility's mean is -267.3. For a cell of 527.2 Å³ that is -0.842×10⁻⁶ by volume, so the sample's own field adds −(8π/3) × (-0.842) = 7.05 ppm. Atom 1's tensor without that term has the diagonal 77.27, 73.50, 78.23, whose mean is 76.33. With the term, and averaged over like atoms, B1 has 83.39 ppm. Like atoms differ by at most 0.00 ppm before they are averaged.

| Site | σ₁₁ | σ₂₂ | σ₃₃ | Isotropic |
| --- | --- | --- | --- | --- |
| B1 | 80.3 | 82.0 | 87.8 | 83.4 |
| B2 | 79.3 | 80.8 | 85.6 | 81.9 |
| B3 | 80.5 | 82.3 | 86.6 | 83.1 |
| B4 | 79.7 | 81.8 | 84.8 | 82.1 |
| B5 | 79.6 | 83.9 | 85.1 | 82.9 |
| B6 | 79.2 | 83.2 | 84.9 | 82.4 |
| O1 | 39.1 | 114.8 | 174.7 | 109.5 |
| O2 | 39.9 | 107.2 | 193.1 | 113.4 |
| O3 | 47.0 | 87.2 | 169.9 | 101.4 |
| O4 | 36.3 | 106.1 | 207.6 | 116.7 |
| O5 | 36.8 | 116.1 | 170.4 | 107.7 |
| O6 | 37.4 | 106.3 | 203.9 | 115.9 |
| O7 | 32.4 | 104.0 | 181.3 | 105.9 |
| O8 | 31.8 | 101.8 | 173.1 | 102.2 |
| O9 | 31.0 | 104.8 | 186.9 | 107.5 |
| O10 | 44.3 | 104.2 | 194.0 | 114.1 |
| O11 | 38.0 | 79.9 | 159.6 | 92.5 |
| O12 | 31.0 | 94.6 | 162.4 | 96.0 |
| O13 | 34.4 | 114.9 | 191.3 | 113.5 |
| O14 | 34.0 | 84.3 | 172.1 | 96.8 |
| O15 | 39.5 | 102.2 | 203.3 | 115.0 |
| O16 | 37.9 | 98.1 | 185.2 | 107.1 |
| O17 | 33.9 | 96.9 | 152.9 | 94.5 |
| O18 | 29.7 | 91.3 | 182.7 | 101.2 |
| Sn1 | 3036.4 | 3067.6 | 3615.2 | 3239.7 |
| Sn2 | 2959.9 | 3005.8 | 3540.2 | 3168.6 |
| Sn3 | 3011.3 | 3033.4 | 3574.4 | 3206.4 |
| Sn4 | 3015.8 | 3022.3 | 3604.5 | 3214.2 |
| Pb1 | 8710.5 | 8747.2 | 8977.1 | 8811.6 |
| Pb2 | 7519.9 | 7572.6 | 8232.7 | 7775.1 |
| Pb3 | 8714.3 | 8795.3 | 8978.4 | 8829.3 |
| Pb4 | 7522.8 | 7614.8 | 8232.2 | 7789.9 |
| Pb5 | 8683.7 | 8776.2 | 8948.9 | 8803.0 |

The coarser mesh makes the crystal repeat after at least 13.3 Å, with 6 k-points. On it r²SCAN-L's least direct gap is 2.63 eV. VASP's susceptibility, in 10⁻⁶ cm³ per mole of cells, and its tensors, in ppm, are:

```
Approximate magnetic susceptibility, vGv (10^-6 cm^3/mole)
     1       -267.164065         -3.654439          2.475578
     2         -3.658134       -258.960985          0.055045
     3          3.033134         -0.094033       -257.048492

CSA tensor (J. Mason, Solid State Nucl. Magn. Reson. 2, 285 (1993))
  for chemical shielding  (including the isotropic core contribution)
  BDIR labels direction of applied magnetic field (i.e. B0)
  For BDIR==1, B0 along x-axis, etc.
  Induced field listed along cartesian directions for each BDIR
 ------------------------------------------------------------------------------------------
                 EXCLUDING G=0 CONTRIBUTION              INCLUDING G=0 CONTRIBUTION
 ------------------------------------------------------------------------------------------
  ion  BDIR            X           Y           Z                X           Y           Z
          (   iso_shield        span        skew ) (   iso_shield        span        skew )
 ------------------------------------------------------------------------------------------
    1     1      77.5826     -0.3854      0.2878          87.3703     -0.2904      0.1126
          2       2.0543     73.2459     -1.3427           2.0833     82.6137     -1.3118
          3       4.9869      1.1456     77.7916           4.9450      1.1374     87.3033
          (      76.2067      7.3706      0.3835 ) (      85.7625      7.5392      0.3024 )
    2     1      75.3984     -0.2203     -6.2612          85.1861     -0.1254     -6.4364
          2      -0.6976     74.2727     -0.0649          -0.6686     83.6405     -0.0340
          3      -1.4237      0.1262     75.2721          -1.4655      0.1179     84.7839
          (      74.9811      7.7428      0.2716 ) (      84.5368      7.9536      0.3367 )
    3     1      77.8045     -0.8559     -0.7880          87.5922     -0.7609     -0.9632
          2       0.3797     73.3983     -0.8078           0.4086     82.7661     -0.7769
          3       3.6599      1.3463     77.8470           3.6180      1.3381     87.3587
          (      76.3499      5.9062     -0.0417 ) (      85.9057      6.0743     -0.1326 )
    4     1      76.5550      0.2881     -4.8469          86.3428      0.3831     -5.0222
          2       0.5953     73.6891      1.0070           0.6243     83.0569      1.0379
          3      -0.1358      0.5207     75.2653          -0.1777      0.5125     84.7770
          (      75.1698      5.8667      0.3922 ) (      84.7255      6.2540      0.4061 )
    5     1      77.4408     -0.2717     -3.4611          87.2286     -0.1767     -3.6364
          2       0.3875     72.6007     -0.1356           0.4165     81.9686     -0.1047
          3       2.9897      0.8252     77.9753           2.9478      0.8170     87.4870
          (      76.0056      5.5036     -0.7372 ) (      85.5614      5.7926     -0.7491 )
    6     1      76.2997      0.3051     -3.1165          86.0874      0.4001     -3.2917
          2       1.1222     72.8418      0.3308           1.1512     82.2096      0.3617
          3       2.4661      0.9199     76.7478           2.4243      0.9117     86.2595
          (      75.2964      4.3449     -0.7375 ) (      84.8522      4.6719     -0.7352 )
    7     1      57.1719     -6.0681     57.6964          66.9597     -5.9731     57.5212
          2      -2.8612    164.4793     17.5749          -2.8323    173.8471     17.6058
          3      14.4389     16.8801     92.1437          14.3970     16.8718    101.6554
          (     104.5983    135.2261     -0.1643 ) (     114.1541    134.8005     -0.1630 )
    8     1      68.2135    -19.0265     60.3996          78.0013    -18.9315     60.2244
          2      -8.3978    169.7424     10.0633          -8.3689    179.1102     10.0942
          3      26.9855     23.5290     62.6721          26.9436     23.5208     72.1838
          (     100.2093    154.3050     -0.1746 ) (     109.7651    153.9222     -0.1749 )
    9     1      49.6592     18.0057     -6.5737          59.4469     18.1007     -6.7489
          2      11.6244    138.9634    -36.1266          11.6534    148.3313    -36.0957
          3     -29.1299    -33.8640     87.1073         -29.1718    -33.8722     96.6190
          (      91.9100    118.1908      0.4919 ) (     101.4657    117.9591      0.4931 )
   10     1      99.0355    -44.2840     -1.1733         108.8232    -44.1890     -1.3485
          2     -14.5534    178.0319    -56.3218         -14.5244    187.3998    -56.2909
          3      -6.9943    -51.3771     59.5839          -7.0361    -51.3853     69.0956
          (     112.2171    169.9985      0.2844 ) (     121.7729    169.8759      0.2798 )
   11     1      99.3946    -23.5361     12.6115         109.1824    -23.4411     12.4363
          2      16.9333    157.7312    -22.4930          16.9623    167.0991    -22.4621
          3       0.7948    -32.0249     39.6469           0.7529    -32.0332     49.1586
          (      98.9243    130.9154     -0.0149 ) (     108.4800    130.7471     -0.0200 )
   12     1      50.0639     44.4451    -19.7470          59.8516     44.5401    -19.9223
          2      37.5546    178.7652    -10.6330          37.5836    188.1330    -10.6021
          3     -31.8285    -18.6271     94.0653         -31.8704    -18.6354    103.5770
          (     107.6314    164.2835      0.2020 ) (     117.1872    164.0940      0.2021 )
   13     1      59.1184     -6.4292     53.8264          68.9061     -6.3342     53.6511
          2      -7.8844    172.7236     14.2472          -7.8554    182.0915     14.2781
          3      22.9368     17.3040     75.5079          22.8949     17.2958     85.0196
          (     102.4500    148.8120     -0.0655 ) (     112.0057    148.3997     -0.0647 )
   14     1      54.6363    -13.0687     74.2162          64.4240    -12.9737     74.0410
          2      -4.9554    152.2069     13.0718          -4.9264    161.5748     13.1027
          3      28.7722     22.5859     61.9967          28.7303     22.5776     71.5084
          (      89.6133    151.3032     -0.3828 ) (      99.1691    150.9132     -0.3831 )
   15     1     100.1502    -35.5046      4.2381         109.9379    -35.4096      4.0629
          2      -9.4399    165.3987    -40.2968          -9.4109    174.7665    -40.2660
          3     -15.6997    -42.1962     42.3795         -15.7415    -42.2044     51.8913
          (     102.6428    155.0051      0.1013 ) (     112.1986    154.8753      0.0962 )
   16     1      50.9080     30.9311    -14.9751          60.6957     31.0260    -15.1503
          2      26.4415    167.0916    -30.7938          26.4705    176.4594    -30.7629
          3     -37.1089    -29.3736     94.5668         -37.1507    -29.3819    104.0785
          (     104.1888    150.3682      0.3238 ) (     113.7446    150.1649      0.3243 )
   17     1      65.0873    -27.5776     15.2778          74.8750    -27.4826     15.1026
          2       3.6671    153.8706    -26.3080           3.6960    163.2385    -26.2771
          3      15.7484    -23.8986     46.7087          15.7065    -23.9069     56.2205
          (      88.5555    126.3702      0.4790 ) (      98.1113    126.0947      0.4771 )
   18     1      46.3721     14.2548    -26.9450          56.1599     14.3498    -27.1203
          2       2.4232    154.1689    -11.6537           2.4522    163.5367    -11.6228
          3     -37.6901    -13.6888     70.7069         -37.7320    -13.6970     80.2186
          (      90.4160    133.7204      0.0202 ) (      99.9717    133.5205      0.0176 )
   19     1      65.4676    -14.4508     60.5720          75.2553    -14.3558     60.3968
          2     -15.5984    176.9601     10.0019         -15.5694    186.3280     10.0328
          3      28.3048     28.0694     77.9880          28.2629     28.0612     87.4998
          (     106.8053    157.8064     -0.1805 ) (     116.3610    157.4001     -0.1803 )
   20     1      50.5452     -8.1357     43.8003          60.3330     -8.0407     43.6251
          2      -1.5126    159.7685      5.3059          -1.4836    169.1363      5.3368
          3      16.0656     29.9603     53.8869          16.0237     29.9520     63.3986
          (      88.0669    142.1616      0.1469 ) (      97.6226    141.7728      0.1479 )
   21     1      95.5461    -42.3230      2.5802         105.3338    -42.2280      2.4050
          2     -12.0356    164.4545    -59.6239         -12.0066    173.8223    -59.5930
          3       2.5274    -57.0526     66.2885           2.4855    -57.0608     75.8002
          (     108.7630    160.5239      0.3390 ) (     118.3188    160.4063      0.3341 )
   22     1      42.5709     22.6987    -12.0717          52.3587     22.7937    -12.2469
          2      15.6351    152.4405    -29.2829          15.6641    161.8084    -29.2520
          3     -25.0330    -41.1803     97.8817         -25.0749    -41.1885    107.3935
          (      97.6311    138.3982      0.3378 ) (     107.1868    138.1337      0.3393 )
   23     1      79.6599    -16.2630     17.6566          89.4476    -16.1680     17.4814
          2      -1.0752    135.9947    -20.4498          -1.0462    145.3625    -20.4189
          3       8.4700    -35.4670     35.4905           8.4282    -35.4752     45.0022
          (      83.7150    119.2087      0.1023 ) (      93.2708    119.0086      0.0974 )
   24     1      41.5680     35.2685    -26.1486          51.3557     35.3635    -26.3238
          2      29.3442    165.5665     -2.0133          29.3732    174.9343     -1.9824
          3     -22.8227    -15.6850     65.4254         -22.8646    -15.6932     74.9371
          (      90.8533    153.0489      0.3156 ) (     100.4090    152.8723      0.3146 )
   25     1    3033.8704    -27.8224     82.0476        3043.6581    -27.7274     81.8724
          2     -52.4337   3574.9017   -119.5428         -52.4047   3584.2695   -119.5119
          3     -98.0713   -117.8637   3063.2111         -98.1131   -117.8719   3072.7228
          (    3223.9944    586.0254      0.8862 ) (    3233.5502    585.8017      0.8857 )
   26     1    2967.0463     13.0349    117.5390        2976.8340     13.1299    117.3637
          2     -15.9515   3529.1139     59.7886         -15.9225   3538.4817     59.8195
          3     -83.3110     16.0927   2959.6785         -83.3529     16.0845   2969.1902
          (    3151.9462    587.3970      0.8783 ) (    3161.5020    587.0494      0.8787 )
   27     1    3001.0957     41.3838    121.7457        3010.8834     41.4787    121.5704
          2      -8.6429   3544.1041    -90.9783          -8.6139   3553.4719    -90.9474
          3    -106.8998   -115.5338   3023.8564        -106.9417   -115.5421   3033.3682
          (    3189.6854    572.3196      0.9266 ) (    3199.2412    571.9311      0.9274 )
   28     1    2994.5002    -12.2925    103.1904        3004.2879    -12.1976    103.0152
          2     -34.0853   3579.1093    -77.1359         -34.0564   3588.4771    -77.1051
          3     -92.9231    -61.8491   3018.3159         -92.9650    -61.8574   3027.8276
          (    3197.3085    595.2883      0.9432 ) (    3206.8642    594.8356      0.9443 )
   29     1    8766.1746    -88.0549    -92.4245        8775.9623    -87.9600    -92.5998
          2     -62.5122   8937.3135     10.2788         -62.4832   8946.6813     10.3097
          3      81.3342     -1.1745   8708.6974          81.2923     -1.1827   8718.2091
          (    8804.0618    257.7520      0.7665 ) (    8813.6176    257.6435      0.7641 )
   30     1    7518.1675    105.1010    144.2040        7527.9552    105.1960    144.0288
          2     135.2160   8114.4454   -215.5188         135.2450   8123.8132   -215.4879
          3    -225.5893   -238.5068   7655.6516        -225.6312   -238.5151   7665.1633
          (    7762.7548    735.5674      0.8137 ) (    7772.3106    735.2405      0.8144 )
   31     1    8699.3259     58.7344    -88.0350        8709.1136     58.8294    -88.2102
          2      37.3620   8932.5084    -84.8678          37.3910   8941.8762    -84.8369
          3      82.5981    -85.4648   8814.4823          82.5563    -85.4730   8823.9941
          (    8815.4389    296.0372      0.4144 ) (    8824.9946    295.7061      0.4156 )
   32     1    7623.0876    -24.0508    220.1117        7632.8754    -23.9558    219.9365
          2     -27.2397   8064.4884   -319.7714         -27.2107   8073.8562   -319.7405
          3    -153.1641   -267.7723   7656.2510        -153.2059   -267.7806   7665.7628
          (    7781.2757    720.5090      0.6580 ) (    7790.8314    720.3700      0.6572 )
   33     1    8761.9221    -35.6590   -102.4532        8771.7098    -35.5641   -102.6284
          2     -54.3770   8907.1620    -82.6444         -54.3481   8916.5298    -82.6135
          3      65.3504    -88.8873   8717.1027          65.3086    -88.8956   8726.6145
          (    8795.3956    275.9364      0.2977 ) (    8804.9513    275.8081      0.2949 )
```

The susceptibility's mean is -261.1. For a cell of 527.2 Å³ that is -0.822×10⁻⁶ by volume, so the sample's own field adds −(8π/3) × (-0.822) = 6.89 ppm. Atom 1's tensor without that term has the diagonal 77.58, 73.25, 77.79, whose mean is 76.21. With the term, and averaged over like atoms, B1 has 83.10 ppm. Like atoms differ by at most 0.00 ppm before they are averaged.

| Site | σ₁₁ | σ₂₂ | σ₃₃ | Isotropic |
| --- | --- | --- | --- | --- |
| B1 | 79.8 | 82.3 | 87.2 | 83.1 |
| B2 | 78.3 | 81.1 | 86.2 | 81.9 |
| B3 | 80.2 | 83.4 | 86.1 | 83.2 |
| B4 | 79.4 | 81.3 | 85.5 | 82.1 |
| B5 | 79.4 | 84.3 | 85.0 | 82.9 |
| B6 | 79.4 | 83.3 | 83.8 | 82.2 |
| O1 | 40.3 | 118.8 | 175.3 | 111.5 |
| O2 | 25.6 | 116.0 | 179.7 | 107.1 |
| O3 | 49.5 | 79.4 | 167.6 | 98.8 |
| O4 | 42.1 | 103.2 | 212.1 | 119.1 |
| O5 | 39.9 | 106.6 | 170.9 | 105.8 |
| O6 | 37.9 | 103.4 | 202.2 | 114.5 |
| O7 | 33.4 | 112.5 | 182.1 | 109.3 |
| O8 | 11.3 | 115.7 | 162.4 | 96.5 |
| O9 | 34.5 | 104.5 | 189.6 | 109.5 |
| O10 | 44.1 | 94.8 | 194.4 | 111.1 |
| O11 | 42.3 | 75.4 | 168.6 | 95.4 |
| O12 | 30.9 | 96.4 | 164.6 | 97.3 |
| O13 | 30.2 | 123.1 | 187.8 | 113.7 |
| O14 | 27.5 | 87.9 | 169.5 | 95.0 |
| O15 | 44.4 | 97.7 | 204.9 | 115.7 |
| O16 | 43.2 | 88.9 | 181.5 | 104.5 |
| O17 | 33.0 | 86.7 | 152.1 | 90.6 |
| O18 | 29.3 | 81.6 | 182.3 | 97.7 |
| Sn1 | 3024.4 | 3057.8 | 3610.4 | 3230.9 |
| Sn2 | 2951.2 | 2986.9 | 3538.5 | 3158.8 |
| Sn3 | 2998.9 | 3019.8 | 3571.1 | 3196.6 |
| Sn4 | 3000.3 | 3016.9 | 3595.4 | 3204.2 |
| Pb1 | 8714.9 | 8745.3 | 8972.7 | 8811.0 |
| Pb2 | 7501.7 | 7570.0 | 8237.2 | 7769.6 |
| Pb3 | 8694.9 | 8781.3 | 8990.8 | 8822.3 |
| Pb4 | 7506.8 | 7630.3 | 8227.4 | 7788.2 |
| Pb5 | 8677.9 | 8775.1 | 8953.8 | 8802.3 |

| Site | Atoms | Isotropic shielding (ppm) | Span (ppm) | Skew |
| --- | --- | --- | --- | --- |
| B1 | 1 | 83.4 ± 0.3 | 7.5 ± 0.1 | +0.56 |
| B2 | 1 | 81.9 ± <0.1 | 6.3 ± 1.6 | +0.54 |
| B3 | 1 | 83.1 ± 0.1 | 6.0 ± 0.1 | +0.42 |
| B4 | 1 | 82.1 ± 0.1 | 5.2 ± 1.0 | +0.18 |
| B5 | 1 | 82.9 ± <0.1 | 5.5 ± <0.1 | -0.55 |
| B6 | 1 | 82.4 ± 0.2 | 5.7 ± 1.2 | -0.43 |
| O1 | 1 | 109.5 ± 2.0 | 135.5 ± 0.5 | -0.12 |
| O2 | 1 | 113.4 ± 6.3 | 153.2 ± 0.9 | +0.12 |
| O3 | 1 | 101.4 ± 2.6 | 122.9 ± 4.8 | +0.35 |
| O4 | 1 | 116.7 ± 2.4 | 171.3 ± 1.3 | +0.18 |
| O5 | 1 | 107.7 ± 1.9 | 133.6 ± 2.6 | -0.19 |
| O6 | 1 | 115.9 ± 1.4 | 166.6 ± 2.3 | +0.17 |
| O7 | 1 | 105.9 ± 3.4 | 148.9 ± 0.2 | +0.04 |
| O8 | 1 | 102.2 ± 5.7 | 141.3 ± 9.8 | +0.01 |
| O9 | 1 | 107.5 ± 2.0 | 155.9 ± 0.9 | +0.05 |
| O10 | 1 | 114.1 ± 3.1 | 149.7 ± 0.6 | +0.20 |
| O11 | 1 | 92.5 ± 3.0 | 121.6 ± 4.7 | +0.31 |
| O12 | 1 | 96.0 ± 1.3 | 131.4 ± 2.3 | +0.03 |
| O13 | 1 | 113.5 ± 0.2 | 156.9 ± 0.7 | -0.03 |
| O14 | 1 | 96.8 ± 1.9 | 138.1 ± 3.9 | +0.27 |
| O15 | 1 | 115.0 ± 0.6 | 163.8 ± 3.3 | +0.23 |
| O16 | 1 | 107.1 ± 2.6 | 147.2 ± 8.9 | +0.18 |
| O17 | 1 | 94.5 ± 3.9 | 119.0 ± 0.2 | -0.06 |
| O18 | 1 | 101.2 ± 3.5 | 153.1 ± <0.1 | +0.19 |
| Sn1 | 1 | 3239.7 ± 8.8 | 578.9 ± 7.1 | +0.89 |
| Sn2 | 1 | 3168.6 ± 9.8 | 580.4 ± 6.9 | +0.84 |
| Sn3 | 1 | 3206.4 ± 9.8 | 563.1 ± 9.1 | +0.92 |
| Sn4 | 1 | 3214.2 ± 10.0 | 588.7 ± 6.3 | +0.98 |
| Pb1 | 1 | 8811.6 ± 0.7 | 266.6 ± 8.9 | +0.72 |
| Pb2 | 1 | 7775.1 ± 5.4 | 712.7 ± 22.7 | +0.85 |
| Pb3 | 1 | 8829.3 ± 7.0 | 264.1 ± 31.8 | +0.39 |
| Pb4 | 1 | 7789.9 ± 1.8 | 709.4 ± 11.1 | +0.74 |
| Pb5 | 1 | 8803.0 ± 0.7 | 265.2 ± 10.7 | +0.30 |

### Sn4B6Pb5O18, polymorph F2, ordering F2-1

Within 0.02 Å its space group is P1, and its cell of 33 atoms has these vectors in Å, which fix x, y and z: a₁ = (5.0458, 0.0000, 0.0000); a₂ = (2.4087, 8.1046, 0.0000); a₃ = (2.4310, 2.3823, 12.8410). Each atom's number in VASP's tables for this cell (a supercell has its own), its site and its fractional coordinates are:

```
  1 B1    0.70030 0.19484 0.54442
  2 B2    0.38946 0.80725 0.47890
  3 B3    0.01166 0.21160 0.87729
  4 B4    0.76214 0.80829 0.81172
  5 B5    0.32708 0.21204 0.20920
  6 B6    0.09612 0.78308 0.15042
  7 O1    0.49879 0.23882 0.62503
  8 O2    0.54211 0.82024 0.38165
  9 O3    0.90007 0.21671 0.78932
 10 O4    0.29566 0.18572 0.87051
 11 O5    0.81402 0.79403 0.16401
 12 O6    0.23006 0.75188 0.23578
 13 O7    0.83843 0.22834 0.96941
 14 O8    0.86939 0.84140 0.70736
 15 O9    0.60527 0.20921 0.19201
 16 O10   0.20044 0.19823 0.12818
 17 O11   0.11121 0.80900 0.48742
 18 O12   0.50497 0.79538 0.56682
 19 O13   0.17708 0.21695 0.30535
 20 O14   0.23138 0.81148 0.05023
 21 O15   0.97820 0.17908 0.54560
 22 O16   0.60998 0.17087 0.45804
 23 O17   0.51353 0.76674 0.83507
 24 O18   0.90387 0.82722 0.88565
 25 Sn1   0.61876 0.64579 0.28294
 26 Sn2   0.89812 0.67495 0.60920
 27 Sn3   0.82464 0.36185 0.08483
 28 Sn4   0.25055 0.65502 0.94764
 29 Pb1   0.48580 0.37581 0.75187
 30 Pb2   0.55137 0.01062 0.01448
 31 Pb3   0.89085 0.00773 0.33571
 32 Pb4   0.19828 0.35242 0.42875
 33 Pb5   0.22010 0.01428 0.68883
```

| Site | Atoms in the cell | Neighbours (within 1.2 times either atom's nearest, as they are or scaled by covalent radii, with no atom but hydrogen between; a cation among anions lists only those) |
| --- | --- | --- |
| B1 | 1 | 3 O at 1.37–1.38 Å |
| B2 | 1 | 3 O at 1.37–1.38 Å |
| B3 | 1 | 3 O at 1.37 Å |
| B4 | 1 | 3 O at 1.36–1.39 Å |
| B5 | 1 | 3 O at 1.36–1.39 Å |
| B6 | 1 | 3 O at 1.36–1.38 Å |
| O1 | 1 | 1 B at 1.37 Å; 1 Pb at 2.23 Å; 1 Pb at 2.58 Å |
| O2 | 1 | 1 B at 1.38 Å; 1 Sn at 2.10 Å; 1 Pb at 2.60 Å |
| O3 | 1 | 1 B at 1.37 Å; 2 Pb at 2.21–2.45 Å |
| O4 | 1 | 1 B at 1.38 Å; 2 Pb at 2.28–2.46 Å |
| O5 | 1 | 1 B at 1.38 Å; 1 Sn at 2.07 Å; 1 Pb at 2.65 Å |
| O6 | 1 | 1 B at 1.36 Å; 1 Sn at 2.06 Å; 1 Pb at 2.78 Å |
| O7 | 1 | 1 B at 1.38 Å; 1 Sn at 2.08 Å; 1 Pb at 2.56 Å |
| O8 | 1 | 1 B at 1.39 Å; 1 Sn at 2.08 Å; 1 Pb at 2.55 Å |
| O9 | 1 | 1 B at 1.37 Å; 1 Sn at 2.08 Å; 1 Pb at 2.60 Å |
| O10 | 1 | 1 B at 1.39 Å; 1 Sn at 2.09 Å; 1 Pb at 2.54 Å |
| O11 | 1 | 1 B at 1.38 Å; 1 Sn at 2.07 Å; 1 Pb at 2.52 Å |
| O12 | 1 | 1 B at 1.37 Å; 1 Sn at 2.07 Å; 1 Pb at 2.66 Å |
| O13 | 1 | 1 B at 1.36 Å; 2 Pb at 2.23–2.51 Å |
| O14 | 1 | 1 B at 1.38 Å; 1 Sn at 2.07 Å; 1 Pb at 2.56 Å |
| O15 | 1 | 1 B at 1.37 Å; 2 Pb at 2.25–2.40 Å |
| O16 | 1 | 1 B at 1.38 Å; 2 Pb at 2.24–2.37 Å |
| O17 | 1 | 1 B at 1.36 Å; 1 Sn at 2.06 Å; 1 Pb at 2.79 Å |
| O18 | 1 | 1 B at 1.38 Å; 1 Sn at 2.10 Å; 1 Pb at 2.65 Å |
| Sn1 | 1 | 3 O at 2.06–2.10 Å |
| Sn2 | 1 | 3 O at 2.07–2.08 Å |
| Sn3 | 1 | 3 O at 2.08–2.09 Å |
| Sn4 | 1 | 3 O at 2.06–2.10 Å |
| Pb1 | 1 | 3 O at 2.21–2.28 Å |
| Pb2 | 1 | 6 O at 2.46–2.65 Å |
| Pb3 | 1 | 6 O at 2.37–2.78 Å |
| Pb4 | 1 | 3 O at 2.23–2.25 Å |
| Pb5 | 1 | 6 O at 2.40–2.79 Å |

The main mesh makes the crystal repeat after at least 16.9 Å, with 16 k-points. On it r²SCAN-L's least direct gap is 2.64 eV. VASP's susceptibility, in 10⁻⁶ cm³ per mole of cells, and its tensors, in ppm, are:

```
Approximate magnetic susceptibility, vGv (10^-6 cm^3/mole)
     1       -261.483298          1.776575          1.594657
     2          1.966668       -275.324620         -0.263942
     3          1.946676         -0.386457       -261.805810

CSA tensor (J. Mason, Solid State Nucl. Magn. Reson. 2, 285 (1993))
  for chemical shielding  (including the isotropic core contribution)
  BDIR labels direction of applied magnetic field (i.e. B0)
  For BDIR==1, B0 along x-axis, etc.
  Induced field listed along cartesian directions for each BDIR
 ------------------------------------------------------------------------------------------
                 EXCLUDING G=0 CONTRIBUTION              INCLUDING G=0 CONTRIBUTION
 ------------------------------------------------------------------------------------------
  ion  BDIR            X           Y           Z                X           Y           Z
          (   iso_shield        span        skew ) (   iso_shield        span        skew )
 ------------------------------------------------------------------------------------------
    1     1      78.1223     -0.0877     -1.0075          87.7975     -0.0840     -0.9842
          2      -0.9515     72.9161     -1.7596          -0.9672     82.7358     -1.7038
          3      -3.3355     -0.0621     74.0216          -3.4034     -0.0800     83.7239
          (      75.0200      7.1066      0.4115 ) (      84.7524      7.0344      0.4157 )
    2     1      75.8887      0.4281      2.4618          85.5639      0.4318      2.4851
          2       0.3722     74.2869      1.5516           0.3565     84.1066      1.6074
          3      -0.9803      1.1116     78.7866          -1.0482      1.0937     88.4890
          (      76.3207      5.4432      0.3348 ) (      86.0531      5.3504      0.3661 )
    3     1      77.9900      1.3135      2.8269          87.6652      1.3172      2.8502
          2       0.3494     72.5849     -0.3808           0.3337     82.4046     -0.3250
          3      -1.5794      0.1741     73.9069          -1.6474      0.1562     83.6092
          (      74.8273      5.7665      0.5087 ) (      84.5597      5.6167      0.5376 )
    4     1      81.9622      1.1951      2.5970          91.6375      1.1988      2.6203
          2       0.2166     72.8723      2.3579           0.2009     82.6920      2.4137
          3      -0.7914     -0.2782     73.9511          -0.8593     -0.2960     83.6534
          (      76.2619      9.8972      0.5608 ) (      85.9943      9.7979      0.5592 )
    5     1      73.8693     -0.5122     -2.0291          83.5445     -0.5085     -2.0058
          2      -2.4003     72.4129      0.4778          -2.4160     82.2326      0.5337
          3      -6.8906      1.1305     79.5648          -6.9585      1.1127     89.2671
          (      75.2823     11.3593      0.6600 ) (      85.0147     11.3736      0.6503 )
    6     1      75.5724     -0.4311      5.1895          85.2476     -0.4274      5.2128
          2       0.0442     73.1902      1.2992           0.0285     83.0099      1.3551
          3      -0.4951      1.5030     77.6924          -0.5631      1.4852     87.3948
          (      75.4850      6.9182      0.3936 ) (      85.2174      6.8295      0.3958 )
    7     1      30.8240      7.0263    -33.4628          40.4993      7.0300    -33.4395
          2       7.4873    146.4247     -8.9851           7.4716    156.2444     -8.9292
          3     -15.5136      6.8302     86.3655         -15.5816      6.8123     96.0679
          (      87.8714    125.7596     -0.1789 ) (      97.6038    125.9117     -0.1784 )
    8     1      58.9306     -7.6386    -31.5676          68.6058     -7.6349    -31.5443
          2       2.6087    191.8709     -6.6181           2.5930    201.6906     -6.5623
          3     -32.2967     14.7834     58.9974         -32.3646     14.7656     68.6997
          (     103.2663    165.0691      0.2287 ) (     112.9987    165.2240      0.2289 )
    9     1      43.9495    -24.4676     13.0890          53.6248    -24.4639     13.1123
          2       3.4848    139.9405    -20.6605           3.4691    149.7602    -20.6047
          3      29.5994    -26.0291     71.0195          29.5315    -26.0469     80.7219
          (      84.9698    117.5329      0.3044 ) (      94.7023    117.6236      0.3049 )
   10     1      85.8158     30.2176      5.5306          95.4910     30.2213      5.5539
          2      -3.5087    156.8015    -48.4742          -3.5243    166.6212    -48.4184
          3      17.9971    -53.5932     39.6848          17.9292    -53.6110     49.3871
          (      94.1007    159.7412      0.1027 ) (     103.8331    159.7965      0.1039 )
   11     1      92.6600     33.0408    -10.8944         102.3353     33.0445    -10.8711
          2      15.0206    154.2310    -19.9660          15.0049    164.0507    -19.9102
          3      17.4667    -31.3977     49.9584          17.3987    -31.4155     59.6607
          (      98.9498    124.8138      0.2790 ) (     108.6822    124.8820      0.2802 )
   12     1      59.0035    -26.0610     32.3531          68.6787    -26.0573     32.3764
          2     -13.5520    168.1057     -5.8485         -13.5677    177.9254     -5.7927
          3      46.5411    -15.5481     92.1143          46.4731    -15.5659    101.8166
          (     106.4078    143.8362     -0.1068 ) (     116.1403    143.9315     -0.1060 )
   13     1      68.6171      9.9824    -44.4426          78.2923      9.9861    -44.4193
          2      16.1233    179.7110    -10.4583          16.1076    189.5307    -10.4025
          3     -26.0168     15.8543     83.2130         -26.0847     15.8365     92.9153
          (     110.5137    142.3055     -0.0177 ) (     120.2461    142.4572     -0.0174 )
   14     1      60.4212    -13.6068    -41.9737          70.0964    -13.6031    -41.9504
          2      -5.8829    174.4494     14.5297          -5.8986    184.2691     14.5855
          3     -15.0724     28.3348     70.6839         -15.1403     28.3170     80.3862
          (     101.8515    144.4313      0.2755 ) (     111.5839    144.5893      0.2756 )
   15     1     100.0788     25.8557      0.8875         109.7540     25.8594      0.9108
          2      -7.1233    159.8957    -42.1311          -7.1390    169.7154    -42.0753
          3      11.1340    -49.7813     47.1690          11.0661    -49.7991     56.8714
          (     102.3812    147.1624      0.0368 ) (     112.1136    147.2237      0.0380 )
   16     1      44.2746    -34.9454     17.5071          53.9498    -34.9417     17.5304
          2      -7.3221    172.2843     -6.8457          -7.3377    182.1039     -6.7899
          3      32.6194    -23.6729    101.8367          32.5515    -23.6907    111.5391
          (     106.1318    147.1904      0.0320 ) (     115.8643    147.2983      0.0325 )
   17     1     104.5537     30.0372    -11.9462         114.2290     30.0409    -11.9229
          2      22.3617    155.8533    -34.5825          22.3460    165.6730    -34.5267
          3      11.7937    -41.1927     58.8539          11.7258    -41.2105     68.5562
          (     106.4203    132.8907      0.2048 ) (     116.1527    132.9410      0.2060 )
   18     1      45.9600    -28.2729     25.1464          55.6353    -28.2692     25.1697
          2     -17.0271    162.4923    -10.6404         -17.0428    172.3120    -10.5846
          3      40.7421    -20.9001     96.8903          40.6742    -20.9180    106.5927
          (     101.7809    145.0177     -0.0370 ) (     111.5133    145.1129     -0.0365 )
   19     1      35.4182      7.3563    -36.4758          45.0935      7.3600    -36.4525
          2       6.6876    155.7551     -3.3226           6.6719    165.5748     -3.2668
          3     -13.1807     17.2504     69.7948         -13.2486     17.2326     79.4972
          (      86.9894    134.7941      0.0957 ) (      96.7218    134.9519      0.0960 )
   20     1      70.9512     14.9503    -29.5273          80.6265     14.9540    -29.5040
          2      22.9651    195.8425     11.8606          22.9494    205.6622     11.9164
          3     -26.1452     29.6645     65.7051         -26.2131     29.6467     75.4075
          (     110.8330    165.3301      0.2639 ) (     120.5654    165.4797      0.2641 )
   21     1      94.3388     25.9553     -7.6423         104.0141     25.9590     -7.6190
          2      12.9650    158.8561    -61.4821          12.9493    168.6758    -61.4262
          3      -2.7537    -66.0524     70.0855          -2.8216    -66.0702     79.7878
          (     107.7601    159.5430      0.3174 ) (     117.4926    159.5733      0.3184 )
   22     1      39.9583    -27.4595     12.7222          49.6335    -27.4558     12.7455
          2      -5.1671    131.8900    -14.7040          -5.1828    141.7096    -14.6482
          3      22.2114    -23.0694     83.4704          22.1434    -23.0872     93.1728
          (      85.1062    109.9151      0.1493 ) (      94.8386    110.0121      0.1495 )
   23     1     106.7382     18.0688    -23.7651         116.4134     18.0725    -23.7418
          2       4.0860    150.8607    -26.1800           4.0703    160.6804    -26.1241
          3       0.7455    -39.8654     38.5584           0.6776    -39.8832     48.2607
          (      98.7191    134.5195     -0.1235 ) (     108.4515    134.5995     -0.1225 )
   24     1      38.7319    -59.8350     23.4441          48.4071    -59.8313     23.4674
          2     -46.5156    182.3958     -3.0248         -46.5313    192.2155     -2.9689
          3      26.9472    -20.6160     86.8528          26.8793    -20.6338     96.5551
          (     102.6601    187.8302      0.2097 ) (     112.3926    187.9331      0.2100 )
   25     1    2993.4519    -85.8238    -87.7817        3003.1272    -85.8201    -87.7584
          2     -57.6367   3486.8868   -187.1962         -57.6524   3496.7064   -187.1403
          3     111.9618   -187.7719   3069.1141         111.8939   -187.7897   3078.8164
          (    3183.1509    592.2023      0.8946 ) (    3192.8833    592.3141      0.8944 )
   26     1    2951.8550    -60.6079    -84.6533        2961.5302    -60.6042    -84.6300
          2     -36.4928   3489.9042   -124.2056         -36.5085   3499.7239   -124.1498
          3     129.6603   -133.9642   3016.9601         129.5923   -133.9820   3026.6625
          (    3152.9064    583.0202      0.8566 ) (    3162.6389    583.1349      0.8565 )
   27     1    3042.9454      3.4065    -89.5497        3052.6207      3.4102    -89.5264
          2      46.3989   3596.4424    -73.1758          46.3832   3606.2621    -73.1200
          3     104.6894    -47.7683   3039.2668         104.6215    -47.7861   3048.9691
          (    3226.2182    577.7563      0.9228 ) (    3235.9506    577.8499      0.9230 )
   28     1    3058.7433     51.6095    -86.3577        3068.4185     51.6133    -86.3344
          2      97.2005   3568.7313   -129.7255          97.1849   3578.5510   -129.6696
          3      92.3812    -98.9930   3077.4234          92.3132    -99.0108   3087.1258
          (    3234.9660    571.8193      0.8677 ) (    3244.6984    571.8999      0.8679 )
   29     1    7542.9417    -72.6751   -190.2073        7552.6169    -72.6714   -190.1840
          2      -0.5951   8183.5118     85.2642          -0.6108   8193.3315     85.3200
          3     204.1681     20.9253   7568.0409         204.1001     20.9075   7577.7432
          (    7764.8315    652.9417      0.9074 ) (    7774.5639    653.0721      0.9075 )
   30     1    8720.7499    -37.1249     91.1921        8730.4251    -37.1212     91.2154
          2     -77.5153   8907.0454    -88.0114         -77.5310   8916.8650    -87.9556
          3     -81.6754    -60.0721   8808.0126         -81.7433    -60.0899   8817.7150
          (    8811.9360    256.8778      0.4226 ) (    8821.6684    256.9694      0.4223 )
   31     1    8694.6861     39.5429     37.3077        8704.3613     39.5466     37.3310
          2     -18.9650   8928.7334     90.2247         -18.9806   8938.5531     90.2806
          3    -120.1287     78.9557   8732.9853        -120.1966     78.9379   8742.6876
          (    8785.4682    304.7963      0.4418 ) (    8795.2007    304.9453      0.4418 )
   32     1    7694.5473     72.3644   -246.2778        7704.2225     72.3681   -246.2545
          2     154.1620   8274.7521    -43.0747         154.1463   8284.5718    -43.0189
          3      72.6591    -43.1771   7567.4656          72.5912    -43.1949   7577.1679
          (    7845.5883    777.6094      0.5124 ) (    7855.3208    777.7405      0.5124 )
   33     1    8761.4358    -68.1689     95.8587        8771.1110    -68.1652     95.8820
          2     -63.6866   8939.9727    -75.5747         -63.7023   8949.7924    -75.5189
          3     -54.7226    -46.6893   8721.0040         -54.7906    -46.7071   8730.7064
          (    8807.4708    273.0693      0.7442 ) (    8817.2033    273.1396      0.7445 )
```

The susceptibility's mean is -266.2. For a cell of 525.1 Å³ that is -0.842×10⁻⁶ by volume, so the sample's own field adds −(8π/3) × (-0.842) = 7.05 ppm. Atom 1's tensor without that term has the diagonal 78.12, 72.92, 74.02, whose mean is 75.02. With the term, and averaged over like atoms, B1 has 82.07 ppm. Like atoms differ by at most 0.00 ppm before they are averaged.

| Site | σ₁₁ | σ₂₂ | σ₃₃ | Isotropic |
| --- | --- | --- | --- | --- |
| B1 | 79.0 | 81.2 | 86.0 | 82.1 |
| B2 | 81.2 | 82.7 | 86.3 | 83.4 |
| B3 | 79.7 | 80.8 | 85.1 | 81.9 |
| B4 | 79.4 | 81.5 | 89.0 | 83.3 |
| B5 | 77.8 | 80.0 | 89.2 | 82.3 |
| B6 | 79.6 | 81.7 | 86.3 | 82.5 |
| O1 | 28.1 | 102.3 | 154.3 | 94.9 |
| O2 | 33.9 | 97.7 | 199.4 | 110.3 |
| O3 | 39.1 | 80.0 | 157.0 | 92.0 |
| O4 | 24.0 | 95.5 | 183.9 | 101.2 |
| O5 | 49.3 | 94.3 | 174.4 | 106.0 |
| O6 | 38.9 | 118.5 | 183.0 | 113.5 |
| O7 | 45.8 | 118.3 | 188.5 | 117.6 |
| O8 | 43.2 | 95.6 | 188.0 | 108.9 |
| O9 | 36.7 | 107.5 | 184.1 | 109.4 |
| O10 | 40.3 | 111.5 | 187.8 | 113.2 |
| O11 | 51.5 | 104.3 | 184.6 | 113.5 |
| O12 | 35.3 | 110.5 | 180.6 | 108.8 |
| O13 | 28.6 | 89.7 | 163.8 | 94.0 |
| O14 | 42.3 | 103.3 | 208.0 | 117.9 |
| O15 | 43.5 | 97.8 | 203.2 | 114.8 |
| O16 | 39.8 | 86.6 | 150.0 | 92.2 |
| O17 | 35.6 | 111.2 | 170.4 | 105.8 |
| O18 | 22.3 | 96.5 | 210.4 | 109.7 |
| Sn1 | 2982.2 | 3013.6 | 3574.8 | 3190.2 |
| Sn2 | 2951.6 | 2993.4 | 3534.9 | 3160.0 |
| Sn3 | 3033.2 | 3055.4 | 3611.2 | 3233.3 |
| Sn4 | 3038.8 | 3076.5 | 3610.8 | 3242.0 |
| Pb1 | 7544.1 | 7574.2 | 8197.3 | 7771.9 |
| Pb2 | 8708.5 | 8782.8 | 8965.7 | 8819.0 |
| Pb3 | 8662.4 | 8747.6 | 8967.6 | 8792.5 |
| Pb4 | 7530.1 | 7719.8 | 8308.1 | 7852.6 |
| Pb5 | 8711.8 | 8746.7 | 8985.1 | 8814.5 |

The coarser mesh makes the crystal repeat after at least 13.3 Å, with 6 k-points. On it r²SCAN-L's least direct gap is 2.54 eV. VASP's susceptibility, in 10⁻⁶ cm³ per mole of cells, and its tensors, in ppm, are:

```
Approximate magnetic susceptibility, vGv (10^-6 cm^3/mole)
     1       -261.812500         -4.842788          3.980089
     2         -4.828190       -256.537604         -0.388172
     3          4.046298          0.057018       -257.999563

CSA tensor (J. Mason, Solid State Nucl. Magn. Reson. 2, 285 (1993))
  for chemical shielding  (including the isotropic core contribution)
  BDIR labels direction of applied magnetic field (i.e. B0)
  For BDIR==1, B0 along x-axis, etc.
  Induced field listed along cartesian directions for each BDIR
 ------------------------------------------------------------------------------------------
                 EXCLUDING G=0 CONTRIBUTION              INCLUDING G=0 CONTRIBUTION
 ------------------------------------------------------------------------------------------
  ion  BDIR            X           Y           Z                X           Y           Z
          (   iso_shield        span        skew ) (   iso_shield        span        skew )
 ------------------------------------------------------------------------------------------
    1     1      78.1381     -0.4724     -0.7489          87.8208     -0.2919     -0.8139
          2      -0.2170     72.9684     -1.4556          -0.0879     82.2918     -1.3929
          3      -3.5036     -0.2049     73.7792          -3.6263     -0.2378     83.3314
          (      74.9619      6.9617      0.4833 ) (      84.4814      7.2108      0.5403 )
    2     1      76.0251      0.2047      2.0916          85.7078      0.3852      2.0266
          2       0.7097     74.4491      1.3908           0.8389     83.7725      1.4534
          3      -0.9295      1.0474     78.5401          -1.0522      1.0146     88.0923
          (      76.3381      4.9621      0.2565 ) (      85.8575      5.2109      0.1121 )
    3     1      78.0343      0.6785      2.5399          87.7171      0.8590      2.4749
          2       0.8002     72.5494     -0.5831           0.9294     81.8729     -0.5204
          3      -1.5501      0.1185     73.6030          -1.6729      0.0856     83.1551
          (      74.7289      5.8005      0.5684 ) (      84.2484      6.1919      0.5181 )
    4     1      82.3285      0.7638      2.1274          92.0112      0.9443      2.0624
          2       0.4315     73.2808      1.9907           0.5606     82.6042      2.0534
          3      -0.9064     -0.3530     73.6225          -1.0291     -0.3859     83.1746
          (      76.4106      9.8037      0.6767 ) (      85.9300     10.1110      0.6668 )
    5     1      74.2589     -1.4605     -2.4287          83.9417     -1.2801     -2.4937
          2      -1.4693     72.4610      0.2197          -1.3401     81.7844      0.2824
          3      -7.1922      1.2303     79.2892          -7.3149      1.1975     88.8414
          (      75.3364     11.5727      0.6597 ) (      84.8558     11.5834      0.7233 )
    6     1      76.0829     -0.5750      4.7400          85.7657     -0.3946      4.6750
          2       0.5103     73.0534      1.1521           0.6395     82.3768      1.2148
          3      -0.4793      1.4691     77.1832          -0.6020      1.4362     86.7354
          (      75.4399      6.4819      0.3058 ) (      84.9593      6.6054      0.2614 )
    7     1      15.6861      1.4985    -17.9470          25.3689      1.6789    -18.0120
          2      -3.2135    140.0792     -2.4529          -3.0843    149.4026     -2.3902
          3     -15.5205     13.8345     90.6410         -15.6432     13.8016    100.1931
          (      82.1354    128.6695     -0.2649 ) (      91.6549    128.3560     -0.2674 )
    8     1      54.5371    -10.8012    -20.9124          64.2198    -10.6207    -20.9774
          2       5.0625    194.9837    -12.1314           5.1917    204.3071    -12.0688
          3     -34.5856     17.5470     61.4188         -34.7083     17.5141     70.9710
          (     103.6465    165.1102      0.3243 ) (     113.1660    164.8945      0.3213 )
    9     1      44.6329    -28.6779     12.2280          54.3157    -28.4974     12.1630
          2       5.4455    141.5584    -19.6824           5.5747    150.8818    -19.6198
          3      30.8012    -28.5341     68.5763          30.6784    -28.5670     78.1284
          (      84.9225    119.7604      0.3452 ) (      94.4420    119.3254      0.3458 )
   10     1      84.3649     31.2336      5.8384          94.0477     31.4140      5.7734
          2      -3.6895    163.4528    -46.6004          -3.5604    172.7762    -46.5377
          3       8.7245    -50.5349     43.6319           8.6017    -50.5678     53.1841
          (      97.1499    157.6101      0.2232 ) (     106.6693    157.4390      0.2214 )
   11     1      94.4333     33.8385    -11.5528         104.1161     34.0189    -11.6178
          2       8.9037    164.7234    -13.9864           9.0328    174.0468    -13.9237
          3       5.9570    -25.3861     57.2862           5.8342    -25.4190     66.8384
          (     105.4810    120.2746      0.4202 ) (     115.0004    120.1564      0.4193 )
   12     1      66.9906    -27.5742     30.8371          76.6733    -27.3937     30.7721
          2     -11.1449    174.6220    -10.6780         -11.0157    183.9454    -10.6154
          3      46.5208    -15.5320     94.7292          46.3980    -15.5649    104.2814
          (     112.1139    143.6975     -0.0428 ) (     121.6334    143.2255     -0.0435 )
   13     1      59.5870      7.0109    -37.7359          69.2698      7.1913    -37.8009
          2      15.9660    176.9010    -13.0033          16.0952    186.2244    -12.9406
          3     -25.2165     20.2442     83.5413         -25.3392     20.2114     93.0934
          (     106.6764    141.0813      0.0341 ) (     116.1959    140.9079      0.0309 )
   14     1      59.2557    -17.5363    -36.0892          68.9384    -17.3558    -36.1542
          2      -1.2122    180.5958      4.6322          -1.0831    189.9192      4.6949
          3     -15.4647     32.1229     73.9371         -15.5874     32.0900     83.4893
          (     104.5962    145.4834      0.3235 ) (     114.1156    145.2594      0.3200 )
   15     1      94.7919     27.4449      0.7558         104.4746     27.6253      0.6908
          2      -4.2023    162.9473    -43.0137          -4.0731    172.2707    -42.9511
          3       8.4768    -50.4398     49.8781           8.3540    -50.4727     59.4303
          (     102.5391    148.8190      0.1547 ) (     112.0585    148.6555      0.1526 )
   16     1      37.2124    -39.9074     20.0796          46.8952    -39.7269     20.0146
          2      -5.2576    173.9991     -0.4632          -5.1285    183.3225     -0.4005
          3      31.5769    -26.6424     95.9334          31.4542    -26.6752    105.4856
          (     102.3816    155.7681      0.0425 ) (     111.9011    155.2917      0.0425 )
   17     1     102.0890     32.7343    -10.3364         111.7717     32.9147    -10.4014
          2      15.8995    161.5038    -34.4070          16.0286    170.8272    -34.3444
          3       3.1406    -36.5964     61.8310           3.0178    -36.6293     71.3831
          (     108.4746    130.2401      0.3127 ) (     117.9940    130.1606      0.3123 )
   18     1      49.4796    -32.0967     20.1738          59.1624    -31.9162     20.1088
          2     -14.3151    166.0310    -14.5571         -14.1859    175.3544    -14.4944
          3      40.9824    -20.7565     98.2523          40.8596    -20.7894    107.8045
          (     104.5876    144.3451      0.0385 ) (     114.1071    143.8648      0.0384 )
   19     1      24.6190      5.5811    -28.1418          34.3017      5.7615    -28.2068
          2       8.6674    154.4938     -6.9272           8.7965    163.8172     -6.8645
          3      -9.1605     20.7179     70.2866          -9.2832     20.6850     79.8387
          (      83.1331    137.9274      0.1394 ) (      92.6526    137.6819      0.1372 )
   20     1      67.8707     11.4208    -24.7055          77.5534     11.6013    -24.7705
          2      27.6462    200.5124      3.8292          27.7753    209.8358      3.8918
          3     -25.4772     32.1652     63.3342         -25.5999     32.1323     72.8864
          (     110.5724    168.6712      0.3525 ) (     120.0919    168.5632      0.3493 )
   21     1      90.6641     31.2722     -7.7138         100.3468     31.4527     -7.7788
          2      13.6880    154.2567    -63.9119          13.8172    163.5801    -63.8492
          3      -7.0134    -67.1305     70.6174          -7.1361    -67.1634     80.1696
          (     105.1794    160.9882      0.3602 ) (     114.6988    160.9314      0.3590 )
   22     1      33.3989    -43.2077     12.9141          43.0817    -43.0272     12.8491
          2      -8.0810    125.1272    -13.2877          -7.9519    134.4506    -13.2251
          3      23.5108    -23.1434     78.4540          23.3880    -23.1763     88.0061
          (      78.9933    116.6707      0.1388 ) (      88.5128    116.1843      0.1393 )
   23     1     104.7564     18.3656    -23.1391         114.4392     18.5461    -23.2041
          2       8.3511    150.2477    -27.5040           8.4803    159.5711    -27.4413
          3      -1.0575    -41.1231     37.8360          -1.1802    -41.1560     47.3882
          (      97.6134    136.9660     -0.0787 ) (     107.1328    136.8790     -0.0799 )
   24     1      44.2706    -60.2633     29.1254          53.9534    -60.0828     29.0604
          2     -43.4480    184.9367     -7.2580         -43.3189    194.2601     -7.1954
          3      24.2070    -20.5953     84.3493          24.0843    -20.6281     93.9015
          (     104.5189    185.8032      0.2735 ) (     114.0383    185.2918      0.2741 )
   25     1    2983.3726    -77.7354    -84.1162        2993.0553    -77.5549    -84.1812
          2     -41.8676   3481.3667   -203.0958         -41.7384   3490.6901   -203.0331
          3     113.6158   -190.8650   3068.4238         113.4930   -190.8979   3077.9759
          (    3177.7210    593.9338      0.9289 ) (    3187.2405    593.5966      0.9290 )
   26     1    2941.2453    -53.0701    -72.4451        2950.9281    -52.8897    -72.5101
          2     -12.1933   3482.4540   -121.5523         -12.0641   3491.7774   -121.4896
          3     123.1352   -131.0101   3010.1111         123.0125   -131.0430   3019.6633
          (    3144.6035    583.8601      0.8226 ) (    3154.1229    583.4479      0.8232 )
   27     1    3037.0339      9.8186    -76.7802        3046.7167      9.9991    -76.8452
          2      65.5770   3595.9361    -79.1196          65.7061   3605.2596    -79.0569
          3      96.3112    -51.9348   3040.8424          96.1885    -51.9677   3050.3946
          (    3224.6042    585.9750      0.9041 ) (    3234.1236    585.6425      0.9045 )
   28     1    3053.0549     57.2366    -88.3351        3062.7377     57.4171    -88.4001
          2     125.2160   3556.7453   -150.2279         125.3452   3566.0687   -150.1653
          3      90.3893   -102.9475   3072.4809          90.2666   -102.9803   3082.0331
          (    3227.4270    584.4836      0.8460 ) (    3236.9465    584.2422      0.8463 )
   29     1    7554.6742    -73.7021   -160.1765        7564.3570    -73.5216   -160.2415
          2      11.0692   8173.9614     89.8968          11.1984   8183.2848     89.9595
          3     186.8524      9.8681   7549.4795         186.7297      9.8352   7559.0317
          (    7759.3717    646.2287      0.8996 ) (    7768.8911    645.8370      0.9001 )
   30     1    8710.4031    -33.1299     99.0843        8720.0859    -32.9494     99.0193
          2     -71.0177   8873.3496    -94.0795         -70.8885   8882.6731    -94.0168
          3     -77.9612    -68.0877   8811.8041         -78.0839    -68.1206   8821.3563
          (    8798.5190    246.5035      0.4393 ) (    8808.0384    246.1091      0.4399 )
   31     1    8697.0396     67.4321     35.5647        8706.7224     67.6125     35.4997
          2     -21.3453   8903.2719     90.4545         -21.2161   8912.5953     90.5171
          3    -114.6427     72.3107   8741.3408        -114.7654     72.2778   8750.8930
          (    8780.5508    280.7215      0.3495 ) (    8790.0702    280.6386      0.3474 )
   32     1    7683.0376     79.3293   -236.7836        7692.7204     79.5098   -236.8486
          2     169.2224   8267.7503    -28.6890         169.3516   8277.0737    -28.6264
          3      67.2890    -50.0681   7555.7550          67.1663    -50.1010   7565.3072
          (    7835.5143    784.4685      0.5318 ) (    7845.0337    784.3745      0.5313 )
   33     1    8753.2371    -50.4915     99.3024        8762.9199    -50.3110     99.2374
          2     -68.3928   8914.2661    -73.8156         -68.2636   8923.5895    -73.7530
          3     -46.8520    -46.9179   8732.7603         -46.9747    -46.9508   8742.3125
          (    8800.0878    241.5660      0.8060 ) (    8809.6073    241.2293      0.8050 )
```

The susceptibility's mean is -258.8. For a cell of 525.1 Å³ that is -0.818×10⁻⁶ by volume, so the sample's own field adds −(8π/3) × (-0.818) = 6.86 ppm. Atom 1's tensor without that term has the diagonal 78.14, 72.97, 73.78, whose mean is 74.96. With the term, and averaged over like atoms, B1 has 81.82 ppm. Like atoms differ by at most 0.00 ppm before they are averaged.

| Site | σ₁₁ | σ₂₂ | σ₃₃ | Isotropic |
| --- | --- | --- | --- | --- |
| B1 | 78.9 | 80.6 | 86.0 | 81.8 |
| B2 | 80.8 | 82.9 | 85.8 | 83.2 |
| B3 | 79.2 | 80.5 | 85.1 | 81.6 |
| B4 | 79.4 | 81.0 | 89.4 | 83.3 |
| B5 | 77.7 | 79.5 | 89.3 | 82.2 |
| B6 | 79.4 | 81.7 | 85.8 | 82.3 |
| O1 | 19.0 | 100.4 | 147.6 | 89.0 |
| O2 | 36.8 | 92.8 | 201.9 | 110.5 |
| O3 | 38.9 | 78.0 | 158.4 | 91.8 |
| O4 | 31.1 | 92.3 | 188.7 | 104.0 |
| O5 | 60.6 | 95.5 | 180.9 | 112.3 |
| O6 | 46.3 | 121.0 | 189.7 | 119.0 |
| O7 | 43.7 | 112.0 | 184.8 | 113.5 |
| O8 | 46.5 | 95.9 | 192.0 | 111.5 |
| O9 | 38.8 | 101.8 | 187.6 | 109.4 |
| O10 | 32.6 | 107.0 | 188.1 | 109.2 |
| O11 | 57.0 | 101.7 | 187.3 | 115.3 |
| O12 | 40.4 | 109.5 | 184.4 | 111.4 |
| O13 | 24.2 | 83.6 | 162.1 | 90.0 |
| O14 | 42.9 | 97.7 | 211.6 | 117.4 |
| O15 | 41.2 | 92.7 | 202.2 | 112.0 |
| O16 | 30.4 | 80.4 | 146.8 | 85.8 |
| O17 | 34.2 | 108.1 | 171.2 | 104.5 |
| O18 | 27.1 | 94.4 | 212.6 | 111.4 |
| Sn1 | 2979.6 | 3000.7 | 3573.4 | 3184.6 |
| Sn2 | 2939.7 | 2991.3 | 3523.4 | 3151.5 |
| Sn3 | 3026.9 | 3054.8 | 3612.7 | 3231.5 |
| Sn4 | 3024.5 | 3069.4 | 3608.9 | 3234.3 |
| Pb1 | 7540.1 | 7572.4 | 8186.2 | 7766.2 |
| Pb2 | 8700.3 | 8769.3 | 8946.6 | 8805.4 |
| Pb3 | 8663.3 | 8754.9 | 8944.1 | 8787.4 |
| Pb4 | 7519.6 | 7703.4 | 8304.1 | 7842.4 |
| Pb5 | 8718.7 | 8742.1 | 8960.0 | 8806.9 |

| Site | Atoms | Isotropic shielding (ppm) | Span (ppm) | Skew |
| --- | --- | --- | --- | --- |
| B1 | 1 | 82.1 ± 0.3 | 7.0 ± 0.1 | +0.39 |
| B2 | 1 | 83.4 ± 0.2 | 5.1 ± 0.1 | +0.42 |
| B3 | 1 | 81.9 ± 0.3 | 5.4 ± 0.6 | +0.60 |
| B4 | 1 | 83.3 ± <0.1 | 9.6 ± 0.3 | +0.57 |
| B5 | 1 | 82.3 ± 0.1 | 11.4 ± 0.2 | +0.62 |
| B6 | 1 | 82.5 ± 0.2 | 6.7 ± 0.2 | +0.39 |
| O1 | 1 | 94.9 ± 5.9 | 126.1 ± 2.4 | -0.18 |
| O2 | 1 | 110.3 ± 0.2 | 165.5 ± 0.4 | +0.23 |
| O3 | 1 | 92.0 ± 0.2 | 117.8 ± 1.7 | +0.31 |
| O4 | 1 | 101.2 ± 2.9 | 160.0 ± 2.4 | +0.11 |
| O5 | 1 | 106.0 ± 6.3 | 125.1 ± 4.7 | +0.28 |
| O6 | 1 | 113.5 ± 5.5 | 144.1 ± 0.7 | -0.10 |
| O7 | 1 | 117.6 ± 4.0 | 142.7 ± 1.6 | -0.02 |
| O8 | 1 | 108.9 ± 2.5 | 144.8 ± 0.6 | +0.28 |
| O9 | 1 | 109.4 ± <0.1 | 147.4 ± 1.4 | +0.04 |
| O10 | 1 | 113.2 ± 3.9 | 147.5 ± 8.0 | +0.03 |
| O11 | 1 | 113.5 ± 1.9 | 133.1 ± 2.8 | +0.21 |
| O12 | 1 | 108.8 ± 2.6 | 145.3 ± 1.3 | -0.03 |
| O13 | 1 | 94.0 ± 4.1 | 135.2 ± 2.7 | +0.10 |
| O14 | 1 | 117.9 ± 0.5 | 165.7 ± 3.1 | +0.26 |
| O15 | 1 | 114.8 ± 2.8 | 159.7 ± 1.3 | +0.32 |
| O16 | 1 | 92.2 ± 6.3 | 110.2 ± 6.2 | +0.15 |
| O17 | 1 | 105.8 ± 1.3 | 134.8 ± 2.2 | -0.12 |
| O18 | 1 | 109.7 ± 1.7 | 188.1 ± 2.7 | +0.21 |
| Sn1 | 1 | 3190.2 ± 5.6 | 592.5 ± 1.3 | +0.89 |
| Sn2 | 1 | 3160.0 ± 8.5 | 583.3 ± 0.3 | +0.86 |
| Sn3 | 1 | 3233.3 ± 1.8 | 578.1 ± 7.8 | +0.92 |
| Sn4 | 1 | 3242.0 ± 7.7 | 572.1 ± 12.3 | +0.87 |
| Pb1 | 1 | 7771.9 ± 5.7 | 653.3 ± 7.3 | +0.91 |
| Pb2 | 1 | 8819.0 ± 13.6 | 257.2 ± 10.9 | +0.42 |
| Pb3 | 1 | 8792.5 ± 5.1 | 305.1 ± 24.3 | +0.44 |
| Pb4 | 1 | 7852.6 ± 10.3 | 778.0 ± 6.6 | +0.51 |
| Pb5 | 1 | 8814.5 ± 7.6 | 273.4 ± 32.0 | +0.74 |

### B4PbO7, a competing phase

Within 0.02 Å its space group is Pmn21, and its cell of 24 atoms has these vectors in Å, which fix x, y and z: a₁ = (0.0000, 0.0000, 4.2370); a₂ = (0.0000, 4.4459, 0.0000); a₃ = (-10.8126, 0.0000, 0.0000). Each atom's number in VASP's tables for this cell (a supercell has its own), its site and its fractional coordinates are:

```
  1 B1    0.00230 0.32258 0.74861
  2 B1    0.50230 0.67742 0.75139
  3 B2    0.97579 0.82622 0.87812
  4 B2    0.47579 0.17378 0.62188
  5 B2    0.47579 0.17378 0.37812
  6 B2    0.97579 0.82622 0.12188
  7 B1    0.50230 0.67742 0.24861
  8 B1    0.00230 0.32258 0.25139
  9 O1    0.55047 0.85960 0.64359
 10 O2    0.64217 0.77212 0.86361
 11 O2    0.14217 0.22788 0.63639
 12 O2    0.14217 0.22788 0.36361
 13 O3    0.14682 0.62961 0.22050
 14 O3    0.64682 0.37038 0.27950
 15 O3    0.64682 0.37038 0.72050
 16 O3    0.14682 0.62961 0.77950
 17 O1    0.05047 0.14040 0.14359
 18 O1    0.55047 0.85960 0.35641
 19 O4    0.08361 0.73289 0.00000
 20 O4    0.58361 0.26711 0.50000
 21 O2    0.64217 0.77212 0.13639
 22 O1    0.05047 0.14040 0.85641
 23 Pb1   0.47549 0.30219 0.00000
 24 Pb1   0.97549 0.69781 0.50000
```

| Site | Atoms in the cell | Neighbours (within 1.2 times either atom's nearest, as they are or scaled by covalent radii, with no atom but hydrogen between; a cation among anions lists only those) |
| --- | --- | --- |
| B1 | 4 | 4 O at 1.41–1.55 Å |
| B2 | 4 | 4 O at 1.44–1.56 Å |
| O1 | 4 | 2 B at 1.43–1.45 Å; 1 Pb at 2.48 Å; 1 Pb at 2.98 Å |
| O2 | 4 | 2 B at 1.41–1.44 Å; 2 Pb at 2.65–2.87 Å |
| O3 | 4 | 3 B at 1.53–1.56 Å |
| O4 | 2 | 2 B at 1.46 Å; 1 Pb at 2.53 Å |
| Pb1 | 2 | 9 O at 2.48–2.98 Å |

The main mesh makes the crystal repeat after at least 26.7 Å, with 126 k-points. On it r²SCAN-L's least direct gap is 5.35 eV. VASP's susceptibility, in 10⁻⁶ cm³ per mole of cells, and its tensors, in ppm, are:

```
Approximate magnetic susceptibility, vGv (10^-6 cm^3/mole)
     1       -155.474767          0.000000          0.000000
     2          0.000000       -156.506452          0.000000
     3          0.000000          0.000000       -155.356581

CSA tensor (J. Mason, Solid State Nucl. Magn. Reson. 2, 285 (1993))
  for chemical shielding  (including the isotropic core contribution)
  BDIR labels direction of applied magnetic field (i.e. B0)
  For BDIR==1, B0 along x-axis, etc.
  Induced field listed along cartesian directions for each BDIR
 ------------------------------------------------------------------------------------------
                 EXCLUDING G=0 CONTRIBUTION              INCLUDING G=0 CONTRIBUTION
 ------------------------------------------------------------------------------------------
  ion  BDIR            X           Y           Z                X           Y           Z
          (   iso_shield        span        skew ) (   iso_shield        span        skew )
 ------------------------------------------------------------------------------------------
    1     1      97.5841      1.3258      1.7970         110.4325      1.3258      1.7970
          2       5.1636     84.3768     -2.7519           5.1636     97.2572     -2.7519
          3       5.2524     -1.3041     84.2986           5.2524     -1.3041     97.1300
          (      88.7531     18.0307      0.3974 ) (     101.6065     18.0251      0.3969 )
    2     1      97.5841      1.3258     -1.7970         110.4325      1.3258     -1.7970
          2       5.1636     84.3768      2.7519           5.1636     97.2572      2.7519
          3      -5.2524      1.3041     84.2986          -5.2524      1.3041     97.1300
          (      88.7531     18.0307      0.3974 ) (     101.6065     18.0251      0.3969 )
    3     1      89.9341      5.3792     -5.4194         102.7825      5.3792     -5.4194
          2       2.0539     89.6497      2.0847           2.0539    102.5301      2.0847
          3      -1.5725      1.8064     90.5465          -1.5725      1.8064    103.3778
          (      90.0434     10.3917     -0.5806 ) (     102.8968     10.3861     -0.5817 )
    4     1      89.9341      5.3792      5.4194         102.7825      5.3792      5.4194
          2       2.0539     89.6497     -2.0847           2.0539    102.5301     -2.0847
          3       1.5725     -1.8064     90.5465           1.5725     -1.8064    103.3778
          (      90.0434     10.3917     -0.5806 ) (     102.8968     10.3861     -0.5817 )
    5     1      89.9341     -5.3792     -5.4194         102.7825     -5.3792     -5.4194
          2      -2.0539     89.6497     -2.0847          -2.0539    102.5301     -2.0847
          3      -1.5725     -1.8064     90.5465          -1.5725     -1.8064    103.3778
          (      90.0434     10.3917     -0.5806 ) (     102.8968     10.3861     -0.5817 )
    6     1      89.9341     -5.3792      5.4194         102.7825     -5.3792      5.4194
          2      -2.0539     89.6497      2.0847          -2.0539    102.5301      2.0847
          3       1.5725      1.8064     90.5465           1.5725      1.8064    103.3778
          (      90.0434     10.3917     -0.5806 ) (     102.8968     10.3861     -0.5817 )
    7     1      97.5841     -1.3258      1.7970         110.4325     -1.3258      1.7970
          2      -5.1636     84.3768      2.7519          -5.1636     97.2572      2.7519
          3       5.2524      1.3041     84.2986           5.2524      1.3041     97.1300
          (      88.7531     18.0307      0.3974 ) (     101.6065     18.0251      0.3969 )
    8     1      97.5841     -1.3258     -1.7970         110.4325     -1.3258     -1.7970
          2      -5.1636     84.3768     -2.7519          -5.1636     97.2572     -2.7519
          3      -5.2524     -1.3041     84.2986          -5.2524     -1.3041     97.1300
          (      88.7531     18.0307      0.3974 ) (     101.6065     18.0251      0.3969 )
    9     1     155.5298     -6.3190      0.9755         168.3782     -6.3190      0.9755
          2     -10.2621    146.8779     -7.5930         -10.2621    159.7583     -7.5930
          3       6.6983    -12.9405    180.0264           6.6983    -12.9405    192.8578
          (     160.8114     43.6763      0.2184 ) (     173.6648     43.6404      0.2187 )
   10     1     163.8197      1.9759     14.2564         176.6681      1.9759     14.2564
          2       5.4650    188.9984    -12.1730           5.4650    201.8788    -12.1730
          3      16.8966     -8.9649    164.9347          16.8966     -8.9649    177.7661
          (     172.5843     46.7753     -0.3595 ) (     185.4377     46.8061     -0.3588 )
   11     1     163.8197      1.9759    -14.2564         176.6681      1.9759    -14.2564
          2       5.4650    188.9984     12.1730           5.4650    201.8788     12.1730
          3     -16.8966      8.9649    164.9347         -16.8966      8.9649    177.7661
          (     172.5843     46.7753     -0.3595 ) (     185.4377     46.8061     -0.3588 )
   12     1     163.8197     -1.9759     14.2564         176.6681     -1.9759     14.2564
          2      -5.4650    188.9984     12.1730          -5.4650    201.8788     12.1730
          3      16.8966      8.9649    164.9347          16.8966      8.9649    177.7661
          (     172.5843     46.7753     -0.3595 ) (     185.4377     46.8061     -0.3588 )
   13     1     173.6528      1.9979      3.0562         186.5012      1.9979      3.0562
          2      -0.5038    182.8681     -1.2882          -0.5038    195.7485     -1.2882
          3      -0.4412      4.0189    172.4255          -0.4412      4.0189    185.2569
          (     176.3155     11.5899      0.5288 ) (     189.1689     11.6331      0.5290 )
   14     1     173.6528      1.9979     -3.0562         186.5012      1.9979     -3.0562
          2      -0.5038    182.8681      1.2882          -0.5038    195.7485      1.2882
          3       0.4412     -4.0189    172.4255           0.4412     -4.0189    185.2569
          (     176.3155     11.5899      0.5288 ) (     189.1689     11.6331      0.5290 )
   15     1     173.6528     -1.9979      3.0562         186.5012     -1.9979      3.0562
          2       0.5038    182.8681      1.2882           0.5038    195.7485      1.2882
          3      -0.4412     -4.0189    172.4255          -0.4412     -4.0189    185.2569
          (     176.3155     11.5899      0.5288 ) (     189.1689     11.6331      0.5290 )
   16     1     173.6528     -1.9979     -3.0562         186.5012     -1.9979     -3.0562
          2       0.5038    182.8681     -1.2882           0.5038    195.7485     -1.2882
          3       0.4412      4.0189    172.4255           0.4412      4.0189    185.2569
          (     176.3155     11.5899      0.5288 ) (     189.1689     11.6331      0.5290 )
   17     1     155.5298      6.3190      0.9755         168.3782      6.3190      0.9755
          2      10.2621    146.8779      7.5930          10.2621    159.7583      7.5930
          3       6.6983     12.9405    180.0264           6.6983     12.9405    192.8578
          (     160.8114     43.6763      0.2184 ) (     173.6648     43.6404      0.2187 )
   18     1     155.5298      6.3190     -0.9755         168.3782      6.3190     -0.9755
          2      10.2621    146.8779     -7.5930          10.2621    159.7583     -7.5930
          3      -6.6983    -12.9405    180.0264          -6.6983    -12.9405    192.8578
          (     160.8114     43.6763      0.2184 ) (     173.6648     43.6404      0.2187 )
   19     1     148.9780      0.0000      0.0000         161.8265      0.0000      0.0000
          2       0.0000    190.4990    -16.4855           0.0000    203.3794    -16.4855
          3       0.0000    -18.5144    177.8596           0.0000    -18.5144    190.6910
          (     172.4456     53.8074      0.3832 ) (     185.2990     53.8232      0.3834 )
   20     1     148.9780      0.0000      0.0000         161.8265      0.0000      0.0000
          2       0.0000    190.4990     16.4855           0.0000    203.3794     16.4855
          3       0.0000     18.5144    177.8596           0.0000     18.5144    190.6910
          (     172.4456     53.8074      0.3832 ) (     185.2990     53.8232      0.3834 )
   21     1     163.8197     -1.9759    -14.2564         176.6681     -1.9759    -14.2564
          2      -5.4650    188.9984    -12.1730          -5.4650    201.8788    -12.1730
          3     -16.8966     -8.9649    164.9347         -16.8966     -8.9649    177.7661
          (     172.5843     46.7753     -0.3595 ) (     185.4377     46.8061     -0.3588 )
   22     1     155.5298     -6.3190     -0.9755         168.3782     -6.3190     -0.9755
          2     -10.2621    146.8779      7.5930         -10.2621    159.7583      7.5930
          3      -6.6983     12.9405    180.0264          -6.6983     12.9405    192.8578
          (     160.8114     43.6763      0.2184 ) (     173.6648     43.6404      0.2187 )
   23     1    9274.6168      0.0000      0.0000        9287.4652      0.0000      0.0000
          2       0.0000   9197.0460      5.7381           0.0000   9209.9264      5.7381
          3       0.0000    -15.9088   9430.9294           0.0000    -15.9088   9443.7608
          (    9300.8641    234.1044      0.3364 ) (    9313.7175    234.0555      0.3365 )
   24     1    9274.6168      0.0000      0.0000        9287.4652      0.0000      0.0000
          2       0.0000   9197.0460     -5.7381           0.0000   9209.9264     -5.7381
          3       0.0000     15.9088   9430.9294           0.0000     15.9088   9443.7608
          (    9300.8641    234.1044      0.3364 ) (    9313.7175    234.0555      0.3365 )
```

The susceptibility's mean is -155.8. For a cell of 203.7 Å³ that is -1.270×10⁻⁶ by volume, so the sample's own field adds −(8π/3) × (-1.270) = 10.64 ppm. Atom 1's tensor without that term has the diagonal 97.58, 84.38, 84.30, whose mean is 88.75. With the term, and averaged over like atoms, B1 has 99.39 ppm. Like atoms differ by at most 0.00 ppm before they are averaged.

| Site | σ₁₁ | σ₂₂ | σ₃₃ | Isotropic |
| --- | --- | --- | --- | --- |
| B1 | 91.6 | 97.0 | 109.6 | 99.4 |
| B2 | 94.5 | 102.7 | 104.9 | 100.7 |
| O1 | 151.2 | 168.3 | 194.9 | 171.5 |
| O2 | 157.0 | 188.8 | 203.8 | 183.2 |
| O3 | 182.2 | 184.9 | 193.8 | 187.0 |
| O4 | 159.6 | 176.2 | 213.4 | 183.1 |
| Pb1 | 9207.6 | 9285.2 | 9441.7 | 9311.5 |

The coarser mesh makes the crystal repeat after at least 21.2 Å, with 50 k-points. On it r²SCAN-L's least direct gap is 5.44 eV. VASP's susceptibility, in 10⁻⁶ cm³ per mole of cells, and its tensors, in ppm, are:

```
Approximate magnetic susceptibility, vGv (10^-6 cm^3/mole)
     1       -154.456179          0.000000          0.000000
     2          0.000000       -155.786301          0.000000
     3          0.000000          0.000000       -154.477794

CSA tensor (J. Mason, Solid State Nucl. Magn. Reson. 2, 285 (1993))
  for chemical shielding  (including the isotropic core contribution)
  BDIR labels direction of applied magnetic field (i.e. B0)
  For BDIR==1, B0 along x-axis, etc.
  Induced field listed along cartesian directions for each BDIR
 ------------------------------------------------------------------------------------------
                 EXCLUDING G=0 CONTRIBUTION              INCLUDING G=0 CONTRIBUTION
 ------------------------------------------------------------------------------------------
  ion  BDIR            X           Y           Z                X           Y           Z
          (   iso_shield        span        skew ) (   iso_shield        span        skew )
 ------------------------------------------------------------------------------------------
    1     1      97.5819      1.3269      1.7953         110.3488      1.3269      1.7953
          2       5.1617     84.3744     -2.7536           5.1617     97.1830     -2.7536
          3       5.2523     -1.3055     84.2965           5.2523     -1.3055     97.0461
          (      88.7509     18.0311      0.3971 ) (     101.5259     18.0216      0.3964 )
    2     1      97.5819      1.3269     -1.7953         110.3488      1.3269     -1.7953
          2       5.1617     84.3744      2.7536           5.1617     97.1830      2.7536
          3      -5.2523      1.3055     84.2965          -5.2523      1.3055     97.0461
          (      88.7509     18.0311      0.3971 ) (     101.5259     18.0216      0.3964 )
    3     1      89.9356      5.3808     -5.4200         102.7025      5.3808     -5.4200
          2       2.0552     89.6497      2.0846           2.0552    102.4583      2.0846
          3      -1.5706      1.8068     90.5476          -1.5706      1.8068    103.2972
          (      90.0443     10.3929     -0.5805 ) (     102.8193     10.3857     -0.5822 )
    4     1      89.9356      5.3808      5.4200         102.7025      5.3808      5.4200
          2       2.0552     89.6497     -2.0846           2.0552    102.4583     -2.0846
          3       1.5706     -1.8068     90.5476           1.5706     -1.8068    103.2972
          (      90.0443     10.3929     -0.5805 ) (     102.8193     10.3857     -0.5822 )
    5     1      89.9356     -5.3808     -5.4200         102.7025     -5.3808     -5.4200
          2      -2.0552     89.6497     -2.0846          -2.0552    102.4583     -2.0846
          3      -1.5706     -1.8068     90.5476          -1.5706     -1.8068    103.2972
          (      90.0443     10.3929     -0.5805 ) (     102.8193     10.3857     -0.5822 )
    6     1      89.9356     -5.3808      5.4200         102.7025     -5.3808      5.4200
          2      -2.0552     89.6497      2.0846          -2.0552    102.4583      2.0846
          3       1.5706      1.8068     90.5476           1.5706      1.8068    103.2972
          (      90.0443     10.3929     -0.5805 ) (     102.8193     10.3857     -0.5822 )
    7     1      97.5819     -1.3269      1.7953         110.3488     -1.3269      1.7953
          2      -5.1617     84.3744      2.7536          -5.1617     97.1830      2.7536
          3       5.2523      1.3055     84.2965           5.2523      1.3055     97.0461
          (      88.7509     18.0311      0.3971 ) (     101.5259     18.0216      0.3964 )
    8     1      97.5819     -1.3269     -1.7953         110.3488     -1.3269     -1.7953
          2      -5.1617     84.3744     -2.7536          -5.1617     97.1830     -2.7536
          3      -5.2523     -1.3055     84.2965          -5.2523     -1.3055     97.0461
          (      88.7509     18.0311      0.3971 ) (     101.5259     18.0216      0.3964 )
    9     1     155.5562     -6.3057      0.9663         168.3230     -6.3057      0.9663
          2     -10.2362    146.9151     -7.5908         -10.2362    159.7237     -7.5908
          3       6.7068    -12.9591    180.0354           6.7068    -12.9591    192.7850
          (     160.8356     43.6441      0.2194 ) (     173.6106     43.6014      0.2199 )
   10     1     163.8354      1.9797     14.2398         176.6023      1.9797     14.2398
          2       5.4829    189.0196    -12.1706           5.4829    201.8282    -12.1706
          3      16.9052     -8.9701    164.8813          16.9052     -8.9701    177.6309
          (     172.5788     46.8018     -0.3592 ) (     185.3538     46.8403     -0.3583 )
   11     1     163.8354      1.9797    -14.2398         176.6023      1.9797    -14.2398
          2       5.4829    189.0196     12.1706           5.4829    201.8282     12.1706
          3     -16.9052      8.9701    164.8813         -16.9052      8.9701    177.6309
          (     172.5788     46.8018     -0.3592 ) (     185.3538     46.8403     -0.3583 )
   12     1     163.8354     -1.9797     14.2398         176.6023     -1.9797     14.2398
          2      -5.4829    189.0196     12.1706          -5.4829    201.8282     12.1706
          3      16.9052      8.9701    164.8813          16.9052      8.9701    177.6309
          (     172.5788     46.8018     -0.3592 ) (     185.3538     46.8403     -0.3583 )
   13     1     173.6705      2.0005      3.0476         186.4373      2.0005      3.0476
          2      -0.4935    182.8798     -1.2997          -0.4935    195.6884     -1.2997
          3      -0.4448      4.0244    172.4561          -0.4448      4.0244    185.2057
          (     176.3355     11.5689      0.5312 ) (     189.1105     11.6217      0.5317 )
   14     1     173.6705      2.0005     -3.0476         186.4373      2.0005     -3.0476
          2      -0.4935    182.8798      1.2997          -0.4935    195.6884      1.2997
          3       0.4448     -4.0244    172.4561           0.4448     -4.0244    185.2057
          (     176.3355     11.5689      0.5312 ) (     189.1105     11.6217      0.5317 )
   15     1     173.6705     -2.0005      3.0476         186.4373     -2.0005      3.0476
          2       0.4935    182.8798      1.2997           0.4935    195.6884      1.2997
          3      -0.4448     -4.0244    172.4561          -0.4448     -4.0244    185.2057
          (     176.3355     11.5689      0.5312 ) (     189.1105     11.6217      0.5317 )
   16     1     173.6705     -2.0005     -3.0476         186.4373     -2.0005     -3.0476
          2       0.4935    182.8798     -1.2997           0.4935    195.6884     -1.2997
          3       0.4448      4.0244    172.4561           0.4448      4.0244    185.2057
          (     176.3355     11.5689      0.5312 ) (     189.1105     11.6217      0.5317 )
   17     1     155.5562      6.3057      0.9663         168.3230      6.3057      0.9663
          2      10.2362    146.9151      7.5908          10.2362    159.7237      7.5908
          3       6.7068     12.9591    180.0354           6.7068     12.9591    192.7850
          (     160.8356     43.6441      0.2194 ) (     173.6106     43.6014      0.2199 )
   18     1     155.5562      6.3057     -0.9663         168.3230      6.3057     -0.9663
          2      10.2362    146.9151     -7.5908          10.2362    159.7237     -7.5908
          3      -6.7068    -12.9591    180.0354          -6.7068    -12.9591    192.7850
          (     160.8356     43.6441      0.2194 ) (     173.6106     43.6014      0.2199 )
   19     1     148.9346      0.0000      0.0000         161.7015      0.0000      0.0000
          2       0.0000    190.5138    -16.4826           0.0000    203.3224    -16.4826
          3       0.0000    -18.4953    177.8481           0.0000    -18.4953    190.5977
          (     172.4322     53.8465      0.3817 ) (     185.2072     53.8689      0.3819 )
   20     1     148.9346      0.0000      0.0000         161.7015      0.0000      0.0000
          2       0.0000    190.5138     16.4826           0.0000    203.3224     16.4826
          3       0.0000     18.4953    177.8481           0.0000     18.4953    190.5977
          (     172.4322     53.8465      0.3817 ) (     185.2072     53.8689      0.3819 )
   21     1     163.8354     -1.9797    -14.2398         176.6023     -1.9797    -14.2398
          2      -5.4829    189.0196    -12.1706          -5.4829    201.8282    -12.1706
          3     -16.9052     -8.9701    164.8813         -16.9052     -8.9701    177.6309
          (     172.5788     46.8018     -0.3592 ) (     185.3538     46.8403     -0.3583 )
   22     1     155.5562     -6.3057     -0.9663         168.3230     -6.3057     -0.9663
          2     -10.2362    146.9151      7.5908         -10.2362    159.7237      7.5908
          3      -6.7068     12.9591    180.0354          -6.7068     12.9591    192.7850
          (     160.8356     43.6441      0.2194 ) (     173.6106     43.6014      0.2199 )
   23     1    9274.6694      0.0000      0.0000        9287.4363      0.0000      0.0000
          2       0.0000   9197.2822      5.8376           0.0000   9210.0908      5.8376
          3       0.0000    -15.8888   9430.9798           0.0000    -15.8888   9443.7294
          (    9300.9772    233.9137      0.3374 ) (    9313.7522    233.8547      0.3376 )
   24     1    9274.6694      0.0000      0.0000        9287.4363      0.0000      0.0000
          2       0.0000   9197.2822     -5.8376           0.0000   9210.0908     -5.8376
          3       0.0000     15.8888   9430.9798           0.0000     15.8888   9443.7294
          (    9300.9772    233.9137      0.3374 ) (    9313.7522    233.8547      0.3376 )
```

The susceptibility's mean is -154.9. For a cell of 203.7 Å³ that is -1.263×10⁻⁶ by volume, so the sample's own field adds −(8π/3) × (-1.263) = 10.58 ppm. Atom 1's tensor without that term has the diagonal 97.58, 84.37, 84.30, whose mean is 88.75. With the term, and averaged over like atoms, B1 has 99.33 ppm. Like atoms differ by at most 0.00 ppm before they are averaged.

| Site | σ₁₁ | σ₂₂ | σ₃₃ | Isotropic |
| --- | --- | --- | --- | --- |
| B1 | 91.5 | 97.0 | 109.5 | 99.3 |
| B2 | 94.4 | 102.7 | 104.8 | 100.6 |
| O1 | 151.2 | 168.2 | 194.8 | 171.4 |
| O2 | 156.9 | 188.7 | 203.8 | 183.2 |
| O3 | 182.1 | 184.8 | 193.8 | 186.9 |
| O4 | 159.5 | 176.2 | 213.4 | 183.0 |
| Pb1 | 9207.8 | 9285.2 | 9441.6 | 9311.6 |

| Site | Atoms | Isotropic shielding (ppm) | Span (ppm) | Skew |
| --- | --- | --- | --- | --- |
| B1 | 4 | 99.4 ± 0.1 | 18.0 ± <0.1 | +0.40 |
| B2 | 4 | 100.7 ± 0.1 | 10.4 ± <0.1 | -0.58 |
| O1 | 4 | 171.5 ± <0.1 | 43.6 ± <0.1 | +0.22 |
| O2 | 4 | 183.2 ± 0.1 | 46.8 ± <0.1 | -0.36 |
| O3 | 4 | 187.0 ± <0.1 | 11.7 ± <0.1 | +0.53 |
| O4 | 2 | 183.1 ± 0.1 | 53.9 ± 0.1 | +0.38 |
| Pb1 | 2 | 9311.5 ± 0.1 | 234.0 ± 0.2 | +0.34 |

### SnO2, a competing phase

Within 0.02 Å its space group is P42/mnm, and its cell of 6 atoms has these vectors in Å, which fix x, y and z: a₁ = (0.0000, 0.0000, 3.2004); a₂ = (4.7469, 0.0000, 0.0000); a₃ = (0.0000, 4.7469, 0.0000). Each atom's number in VASP's tables for this cell (a supercell has its own), its site and its fractional coordinates are:

```
  1 O1    0.50000 0.19420 0.80580
  2 O1    0.50000 0.80580 0.19420
  3 O1    0.00000 0.30580 0.30580
  4 O1    0.00000 0.69420 0.69420
  5 Sn1   0.50000 0.50000 0.50000
  6 Sn1   0.00000 0.00000 0.00000
```

| Site | Atoms in the cell | Neighbours (within 1.2 times either atom's nearest, as they are or scaled by covalent radii, with no atom but hydrogen between; a cation among anions lists only those) |
| --- | --- | --- |
| O1 | 4 | 3 Sn at 2.05–2.06 Å |
| Sn1 | 2 | 6 O at 2.05–2.06 Å |

The main mesh makes the crystal repeat after at least 47.5 Å, with 1500 k-points. On it r²SCAN-L's least direct gap is 1.66 eV. VASP's susceptibility, in 10⁻⁶ cm³ per mole of cells, and its tensors, in ppm, are:

```
Approximate magnetic susceptibility, vGv (10^-6 cm^3/mole)
     1        -50.304656          0.000000          0.000000
     2          0.000000        -50.304656          0.000000
     3          0.000000          0.000000        -50.660452

CSA tensor (J. Mason, Solid State Nucl. Magn. Reson. 2, 285 (1993))
  for chemical shielding  (including the isotropic core contribution)
  BDIR labels direction of applied magnetic field (i.e. B0)
  For BDIR==1, B0 along x-axis, etc.
  Induced field listed along cartesian directions for each BDIR
 ------------------------------------------------------------------------------------------
                 EXCLUDING G=0 CONTRIBUTION              INCLUDING G=0 CONTRIBUTION
 ------------------------------------------------------------------------------------------
  ion  BDIR            X           Y           Z                X           Y           Z
          (   iso_shield        span        skew ) (   iso_shield        span        skew )
 ------------------------------------------------------------------------------------------
    1     1     129.0619    -44.5341      0.0000         140.6489    -44.5341      0.0000
          2     -44.5341    129.0619     -0.0000         -44.5341    140.6489     -0.0000
          3       0.0000     -0.0000    144.9468           0.0000     -0.0000    156.4839
          (     134.3569     89.0682     -0.3567 ) (     145.9273     89.0682     -0.3556 )
    2     1     129.0619    -44.5341      0.0000         140.6489    -44.5341      0.0000
          2     -44.5341    129.0619     -0.0000         -44.5341    140.6489     -0.0000
          3       0.0000     -0.0000    144.9468           0.0000     -0.0000    156.4839
          (     134.3569     89.0682     -0.3567 ) (     145.9273     89.0682     -0.3556 )
    3     1     129.0619     44.5341      0.0000         140.6489     44.5341      0.0000
          2      44.5341    129.0619      0.0000          44.5341    140.6489      0.0000
          3      -0.0000      0.0000    144.9468          -0.0000      0.0000    156.4839
          (     134.3569     89.0682     -0.3567 ) (     145.9273     89.0682     -0.3556 )
    4     1     129.0619     44.5341      0.0000         140.6489     44.5341      0.0000
          2      44.5341    129.0619      0.0000          44.5341    140.6489      0.0000
          3      -0.0000      0.0000    144.9468          -0.0000      0.0000    156.4839
          (     134.3569     89.0682     -0.3567 ) (     145.9273     89.0682     -0.3556 )
    5     1    3244.1839     -6.3959      0.0000        3255.7710     -6.3959      0.0000
          2      -6.3959   3244.1839      0.0000          -6.3959   3255.7710      0.0000
          3       0.0000      0.0000   3345.3210           0.0000      0.0000   3356.8581
          (    3277.8963    107.5330      0.7621 ) (    3289.4667    107.4829      0.7620 )
    6     1    3244.1839      6.3959      0.0000        3255.7710      6.3959      0.0000
          2       6.3959   3244.1839      0.0000           6.3959   3255.7710      0.0000
          3       0.0000      0.0000   3345.3210           0.0000      0.0000   3356.8581
          (    3277.8963    107.5330      0.7621 ) (    3289.4667    107.4829      0.7620 )
```

The susceptibility's mean is -50.4. For a cell of 72.1 Å³ that is -1.161×10⁻⁶ by volume, so the sample's own field adds −(8π/3) × (-1.161) = 9.73 ppm. Atom 1's tensor without that term has the diagonal 129.06, 129.06, 144.95, whose mean is 134.36. With the term, and averaged over like atoms, O1 has 144.08 ppm. Like atoms differ by at most 0.00 ppm before they are averaged.

| Site | σ₁₁ | σ₂₂ | σ₃₃ | Isotropic |
| --- | --- | --- | --- | --- |
| O1 | 94.2 | 154.7 | 183.3 | 144.1 |
| Sn1 | 3247.5 | 3260.3 | 3355.1 | 3287.6 |

The coarser mesh makes the crystal repeat after at least 33.2 Å, with 539 k-points. On it r²SCAN-L's least direct gap is 1.87 eV. VASP's susceptibility, in 10⁻⁶ cm³ per mole of cells, and its tensors, in ppm, are:

```
Approximate magnetic susceptibility, vGv (10^-6 cm^3/mole)
     1        -48.815343          0.000000          0.000000
     2          0.000000        -48.815343          0.000000
     3          0.000000          0.000000        -50.282690

CSA tensor (J. Mason, Solid State Nucl. Magn. Reson. 2, 285 (1993))
  for chemical shielding  (including the isotropic core contribution)
  BDIR labels direction of applied magnetic field (i.e. B0)
  For BDIR==1, B0 along x-axis, etc.
  Induced field listed along cartesian directions for each BDIR
 ------------------------------------------------------------------------------------------
                 EXCLUDING G=0 CONTRIBUTION              INCLUDING G=0 CONTRIBUTION
 ------------------------------------------------------------------------------------------
  ion  BDIR            X           Y           Z                X           Y           Z
          (   iso_shield        span        skew ) (   iso_shield        span        skew )
 ------------------------------------------------------------------------------------------
    1     1     129.5887    -44.5616      0.0000         140.9787    -44.5616      0.0000
          2     -44.5616    129.5887     -0.0000         -44.5616    140.9787     -0.0000
          3      -0.0000      0.0000    145.7486          -0.0000      0.0000    157.3105
          (     134.9754     89.1231     -0.3626 ) (     146.4226     89.1231     -0.3665 )
    2     1     129.5887    -44.5616      0.0000         140.9787    -44.5616      0.0000
          2     -44.5616    129.5887     -0.0000         -44.5616    140.9787     -0.0000
          3      -0.0000      0.0000    145.7486          -0.0000      0.0000    157.3105
          (     134.9754     89.1231     -0.3626 ) (     146.4226     89.1231     -0.3665 )
    3     1     129.5887     44.5616      0.0000         140.9787     44.5616      0.0000
          2      44.5616    129.5887      0.0000          44.5616    140.9787      0.0000
          3       0.0000     -0.0000    145.7486           0.0000     -0.0000    157.3105
          (     134.9754     89.1231     -0.3626 ) (     146.4226     89.1231     -0.3665 )
    4     1     129.5887     44.5616      0.0000         140.9787     44.5616      0.0000
          2      44.5616    129.5887      0.0000          44.5616    140.9787      0.0000
          3       0.0000     -0.0000    145.7486           0.0000     -0.0000    157.3105
          (     134.9754     89.1231     -0.3626 ) (     146.4226     89.1231     -0.3665 )
    5     1    3244.4013     -6.3250      0.0000        3255.7912     -6.3250      0.0000
          2      -6.3250   3244.4013      0.0000          -6.3250   3255.7912      0.0000
          3       0.0000      0.0000   3345.4480           0.0000      0.0000   3357.0098
          (    3278.0835    107.3717      0.7644 ) (    3289.5308    107.5435      0.7647 )
    6     1    3244.4013      6.3250      0.0000        3255.7912      6.3250      0.0000
          2       6.3250   3244.4013      0.0000           6.3250   3255.7912      0.0000
          3       0.0000      0.0000   3345.4480           0.0000      0.0000   3357.0098
          (    3278.0835    107.3717      0.7644 ) (    3289.5308    107.5435      0.7647 )
```

The susceptibility's mean is -49.3. For a cell of 72.1 Å³ that is -1.135×10⁻⁶ by volume, so the sample's own field adds −(8π/3) × (-1.135) = 9.51 ppm. Atom 1's tensor without that term has the diagonal 129.59, 129.59, 145.75, whose mean is 134.98. With the term, and averaged over like atoms, O1 has 144.49 ppm. Like atoms differ by at most 0.00 ppm before they are averaged.

| Site | σ₁₁ | σ₂₂ | σ₃₃ | Isotropic |
| --- | --- | --- | --- | --- |
| O1 | 94.4 | 155.4 | 183.6 | 144.5 |
| Sn1 | 3247.5 | 3260.1 | 3355.1 | 3287.6 |

| Site | Atoms | Isotropic shielding (ppm) | Span (ppm) | Skew |
| --- | --- | --- | --- | --- |
| O1 | 4 | 144.1 ± 0.4 | 89.1 ± 0.1 | -0.36 |
| Sn1 | 2 | 3287.6 ± <0.1 | 107.6 ± 0.1 | +0.76 |

### Pb, a competing phase

It has no shieldings, since it has next to no gap in r²SCAN.

### Sn, a competing phase

It has no shieldings, since it has next to no gap in r²SCAN.

### Shifts

B's mean shielding in B4PbO7 is 100.0 ppm, so B1 has a shift of 100.0 − (83.4) = +16.7 ppm. The others follow in the same way.

| Element | Reference | Its mean shielding (ppm) |
| --- | --- | --- |
| B | B4PbO7 | 100.0 |
| O | B4PbO7 | 180.9 |
| Sn | SnO2 | 3287.6 |
| Pb | B4PbO7 | 9311.5 |

| Phase | Site | Reference | Shift (ppm) |
| --- | --- | --- | --- |
| F2-6 | B1 | B4PbO7 | +16.7 ± 0.2 |
| F2-6 | B2 | B4PbO7 | +18.1 ± <0.1 |
| F2-6 | B3 | B4PbO7 | +16.9 ± 0.2 |
| F2-6 | B4 | B4PbO7 | +17.9 ± <0.1 |
| F2-6 | B5 | B4PbO7 | +17.2 ± 0.1 |
| F2-6 | B6 | B4PbO7 | +17.6 ± 0.2 |
| F2-1 | B1 | B4PbO7 | +18.0 ± 0.2 |
| F2-1 | B2 | B4PbO7 | +16.7 ± 0.1 |
| F2-1 | B3 | B4PbO7 | +18.2 ± 0.2 |
| F2-1 | B4 | B4PbO7 | +16.7 ± <0.1 |
| F2-1 | B5 | B4PbO7 | +17.7 ± 0.1 |
| F2-1 | B6 | B4PbO7 | +17.5 ± 0.2 |
| B4PbO7 | B1 | B4PbO7 | +0.6 ± <0.1 |
| B4PbO7 | B2 | B4PbO7 | -0.6 ± <0.1 |
| F2-6 | O1 | B4PbO7 | +71.4 ± 2.0 |
| F2-6 | O2 | B4PbO7 | +67.5 ± 6.2 |
| F2-6 | O3 | B4PbO7 | +79.5 ± 2.5 |
| F2-6 | O4 | B4PbO7 | +64.2 ± 2.5 |
| F2-6 | O5 | B4PbO7 | +73.2 ± 1.9 |
| F2-6 | O6 | B4PbO7 | +65.0 ± 1.3 |
| F2-6 | O7 | B4PbO7 | +75.0 ± 3.5 |
| F2-6 | O8 | B4PbO7 | +78.7 ± 5.7 |
| F2-6 | O9 | B4PbO7 | +73.4 ± 2.0 |
| F2-6 | O10 | B4PbO7 | +66.8 ± 3.0 |
| F2-6 | O11 | B4PbO7 | +88.4 ± 3.0 |
| F2-6 | O12 | B4PbO7 | +84.9 ± 1.4 |
| F2-6 | O13 | B4PbO7 | +67.4 ± 0.2 |
| F2-6 | O14 | B4PbO7 | +84.1 ± 1.8 |
| F2-6 | O15 | B4PbO7 | +65.9 ± 0.7 |
| F2-6 | O16 | B4PbO7 | +73.8 ± 2.5 |
| F2-6 | O17 | B4PbO7 | +86.4 ± 3.9 |
| F2-6 | O18 | B4PbO7 | +79.7 ± 3.5 |
| F2-1 | O1 | B4PbO7 | +86.0 ± 5.9 |
| F2-1 | O2 | B4PbO7 | +70.6 ± 0.2 |
| F2-1 | O3 | B4PbO7 | +88.9 ± 0.2 |
| F2-1 | O4 | B4PbO7 | +79.8 ± 2.9 |
| F2-1 | O5 | B4PbO7 | +74.9 ± 6.4 |
| F2-1 | O6 | B4PbO7 | +67.4 ± 5.6 |
| F2-1 | O7 | B4PbO7 | +63.3 ± 4.0 |
| F2-1 | O8 | B4PbO7 | +72.0 ± 2.6 |
| F2-1 | O9 | B4PbO7 | +71.5 ± <0.1 |
| F2-1 | O10 | B4PbO7 | +67.7 ± 3.9 |
| F2-1 | O11 | B4PbO7 | +67.4 ± 1.9 |
| F2-1 | O12 | B4PbO7 | +72.1 ± 2.7 |
| F2-1 | O13 | B4PbO7 | +86.9 ± 4.0 |
| F2-1 | O14 | B4PbO7 | +63.0 ± 0.4 |
| F2-1 | O15 | B4PbO7 | +66.1 ± 2.7 |
| F2-1 | O16 | B4PbO7 | +88.7 ± 6.3 |
| F2-1 | O17 | B4PbO7 | +75.1 ± 1.3 |
| F2-1 | O18 | B4PbO7 | +71.2 ± 1.7 |
| B4PbO7 | O1 | B4PbO7 | +9.5 ± <0.1 |
| B4PbO7 | O2 | B4PbO7 | -2.3 ± <0.1 |
| B4PbO7 | O3 | B4PbO7 | -6.0 ± <0.1 |
| B4PbO7 | O4 | B4PbO7 | -2.2 ± <0.1 |
| SnO2 | O1 | B4PbO7 | +36.8 ± 0.5 |
| F2-6 | Sn1 | SnO2 | +47.9 ± 8.8 |
| F2-6 | Sn2 | SnO2 | +119.0 ± 9.8 |
| F2-6 | Sn3 | SnO2 | +81.3 ± 9.8 |
| F2-6 | Sn4 | SnO2 | +73.4 ± 10.0 |
| F2-1 | Sn1 | SnO2 | +97.4 ± 5.6 |
| F2-1 | Sn2 | SnO2 | +127.7 ± 8.5 |
| F2-1 | Sn3 | SnO2 | +54.4 ± 1.8 |
| F2-1 | Sn4 | SnO2 | +45.6 ± 7.7 |
| F2-6 | Pb1 | B4PbO7 | +499.9 ± 0.7 |
| F2-6 | Pb2 | B4PbO7 | +1536.4 ± 5.5 |
| F2-6 | Pb3 | B4PbO7 | +482.2 ± 7.0 |
| F2-6 | Pb4 | B4PbO7 | +1521.6 ± 1.8 |
| F2-6 | Pb5 | B4PbO7 | +508.5 ± 0.7 |
| F2-1 | Pb1 | B4PbO7 | +1539.6 ± 5.7 |
| F2-1 | Pb2 | B4PbO7 | +492.5 ± 13.7 |
| F2-1 | Pb3 | B4PbO7 | +519.0 ± 5.2 |
| F2-1 | Pb4 | B4PbO7 | +1458.9 ± 10.3 |
| F2-1 | Pb5 | B4PbO7 | +497.0 ± 7.6 |

### Pictures

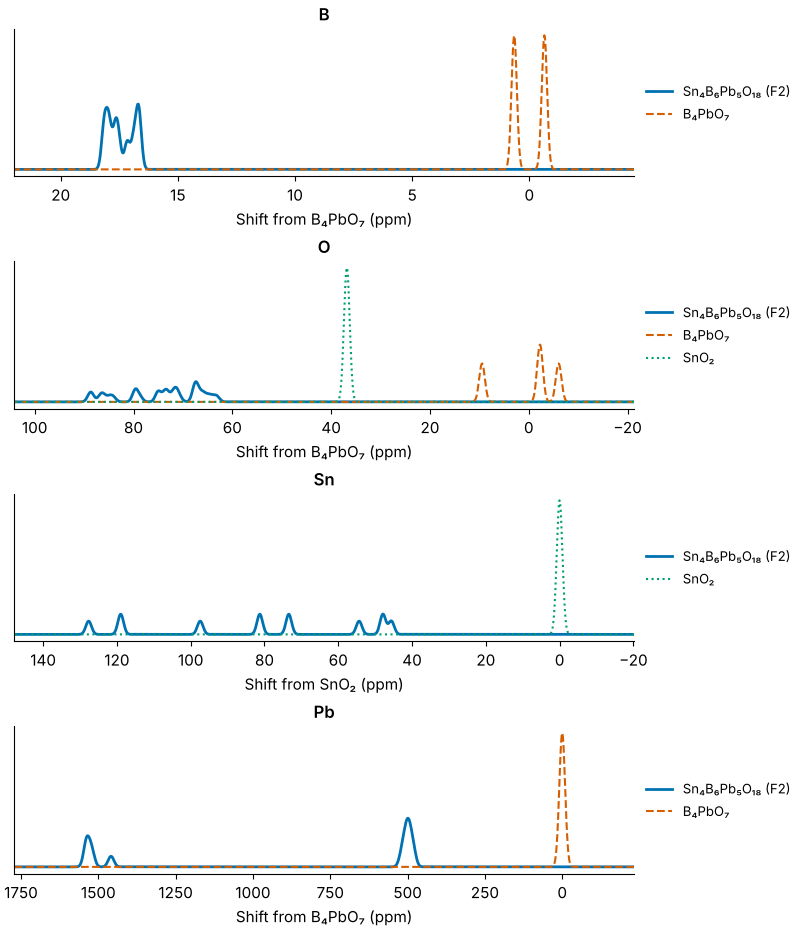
The isotropic NMR lines of Sn4B6Pb5O18 (F2) and of its competing phases, as fast spinning would leave them, in r²SCAN-L. Areas follow the numbers of atoms. The widths are only for drawing, and quadrupolar shifts and broadening are left out.

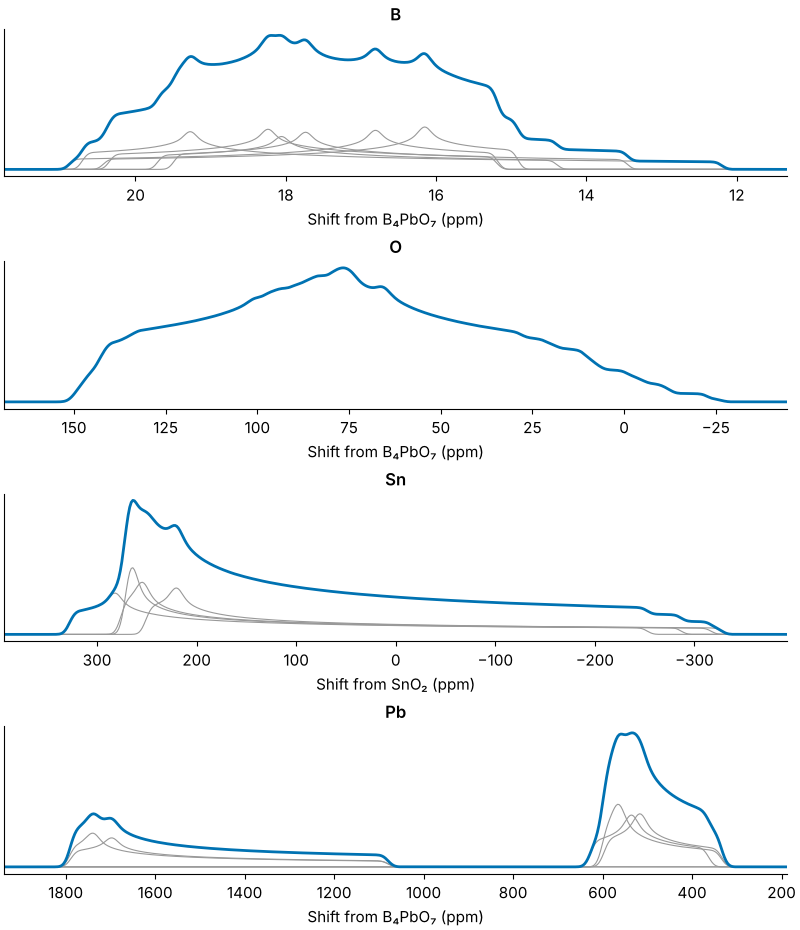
The lines of a powder of Sn4B6Pb5O18 (F2-6) at rest, from the shieldings' anisotropy alone. Thick lines are the sums, and thin ones single sites. Quadrupolar and dipolar broadening are left out.

### Wall times

Each is the whole time from the start to the converged result. Like runs can differ several times over from one machine to another.

```
VASP, r²SCAN-L, NMR shieldings, Sn4B6Pb5O18 (F2-6), 33 atoms, 600 eV, 16 k-points: 182.8 min on 16 virtual CPU cores (AMD EPYC)
VASP, r²SCAN-L, NMR shieldings, Sn4B6Pb5O18 (F2-6), 33 atoms, 600 eV, 6 k-points: 81.0 min on 16 virtual CPU cores (Intel(R) Xeon(R) Processor)
VASP, r²SCAN-L, NMR shieldings, Sn4B6Pb5O18 (F2-1), 33 atoms, 600 eV, 16 k-points: 373.3 min on 16 virtual CPU cores (AMD EPYC)
VASP, r²SCAN-L, NMR shieldings, Sn4B6Pb5O18 (F2-1), 33 atoms, 600 eV, 6 k-points: 51.1 min on 16 virtual CPU cores (AMD EPYC)
VASP, r²SCAN-L, NMR shieldings, B4PbO7, 24 atoms, 600 eV, 126 k-points: 51.7 min on 16 virtual CPU cores (Intel(R) Xeon(R) Processor)
VASP, r²SCAN-L, NMR shieldings, B4PbO7, 24 atoms, 600 eV, 50 k-points: 17.7 min on 16 virtual CPU cores (Intel(R) Xeon(R) Processor)
VASP, r²SCAN-L, NMR shieldings, SnO2, 6 atoms, 600 eV, 1500 k-points: 21.8 min on 16 virtual CPU cores (AMD EPYC)
VASP, r²SCAN-L, NMR shieldings, SnO2, 6 atoms, 600 eV, 539 k-points: 9.9 min on 16 virtual CPU cores (AMD EPYC)
```

## Core-level photoemission of Sn4B6Pb5O18, polymorph F2

A core electron's binding energy is the cost of taking it out, and has two parts. The first is the depth of its level in the ground state, which follows the electrostatic potential at the atom. The second is the energy that the other electrons gain as they screen the hole. The second's change between crystals can outweigh the first's, so both are calculated. What the hole adds to the depth is E(hole) − E(ground) + the level in that supercell + the images' correction, or in a metal less the Fermi level in place of that correction. Softer PAW files move the zero of all levels, so a supercell's level differs from that in the crystal's own cell.

The depths come from the crystal's own cell, in r²SCAN at a cutoff of 500 eV, on the structure that r²SCAN+rVV10 relaxed. They are repeated in LAK, a meta-GGA of another design, for an error bar. A level includes exchange and correlation, and feels the potential over its own shell, so its shifts differ from shell to shell, and from those of the electrostatic potential at the core. The holes are made one at a time in supercells, in the same functional at 450 eV with the atoms held, and with softer PAW files for the atoms that only screen. They are made on sites that are picked to differ in depth and in neighbours, and each other site takes the screening of the one that is most like it in both.

Every energy with a hole holds a constant of that atom's PAW file, so the sums below aren't binding energies, and only their differences between crystals or sites have meaning. Each crystal's energies are counted from its own valence top, or from its Fermi level if it has no gap. A spectrometer counts from the Fermi level, whose place in a gap depends on the sample, so a measurement would shift all of one insulator's lines together, and their spacings are the safer test. Spin–orbit partners, multiplets and satellites aren't calculated.

Orderings of polymorph F2: F2-6, P1, 33 atoms, standing for orderings with 44% of the polymorph's weight at 300 K; F2-1, P1, 33 atoms, standing for orderings with 29% of the polymorph's weight at 300 K. Taken as metals: Pb, Sn.

For reference, B4PbO7, SnO2, Pb and Sn are relaxed in the same way and put through the same calculation. They made up the lowest mixture of competing phases at 0 K in the learned potential of the structure search. DFT may favour another mixture, so a sample that split could hold other phases, with other spectra.

### Sn4B6Pb5O18, polymorph F2, ordering F2-6

Within 0.02 Å its space group is P1, and its cell of 33 atoms has these vectors in Å, which fix x, y and z: a₁ = (5.0571, 0.0206, 0.0017); a₂ = (2.3790, 8.1023, 0.0308); a₃ = (2.4233, 2.2887, 12.8906). Each atom's number in VASP's tables for this cell (a supercell has its own), its site and its fractional coordinates are:

(This output is printed above, under “Field gradients at the nuclei of Sn4B6Pb5O18, polymorph F2”.)

(This table is printed above, under “NMR shieldings of Sn4B6Pb5O18, polymorph F2”.)

The ground state in r²SCAN, on a 5×3×2 mesh, where the highest filled level is at 2.3371 and the lowest empty one at 4.5615 eV. Its core levels, by atom, are:

```
       N       E                     dE             d eps       ncg     rms          rms(c)
DAV:  12    -0.594631344701E+03   -0.18280E-05   -0.35543E-06  4096   0.405E-02
   1 F= -.59463134E+03 E0= -.59463134E+03  d E =-.281076E-64

the core state eigenenergies are
   1-  1s   -178.4717
   2-  1s   -178.2929
   3-  1s   -178.5628
   4-  1s   -178.2578
   5-  1s   -178.5290
   6-  1s   -178.4537
   7-  1s   -515.9059
   8-  1s   -515.9707
   9-  1s   -516.0924
  10-  1s   -516.0874
  11-  1s   -515.9930
  12-  1s   -515.9690
  13-  1s   -515.9366
  14-  1s   -515.8843
  15-  1s   -515.9759
  16-  1s   -516.0113
  17-  1s   -515.8685
  18-  1s   -515.7698
  19-  1s   -515.9991
  20-  1s   -515.9284
  21-  1s   -515.9139
  22-  1s   -516.0155
  23-  1s   -515.8012
  24-  1s   -515.7903
  25-  1s -29117.8314  2s  -4414.5155  2p  -3968.3259  3s   -856.7283  3p   -709.7041
       3d   -483.4334  4s   -133.9960  4p    -89.0852
  26-  1s -29117.9021  2s  -4414.5886  2p  -3968.3988  3s   -856.8030  3p   -709.7787
       3d   -483.5081  4s   -134.0717  4p    -89.1608
  27-  1s -29117.8626  2s  -4414.5477  2p  -3968.3578  3s   -856.7639  3p   -709.7396
       3d   -483.4687  4s   -134.0361  4p    -89.1254
  28-  1s -29117.8451  2s  -4414.5303  2p  -3968.3406  3s   -856.7437  3p   -709.7195
       3d   -483.4488  4s   -134.0118  4p    -89.1009
  29-  1s -88307.9591  2s -15833.2144  2p -13587.9889  3s  -3816.1548  3p  -3170.7150
       3d  -2514.5660  4s   -870.8797  4p   -658.2827  4d   -412.0558  4f   -140.1854
       5p    -84.7912  5p    -84.7912
  30-  1s -88308.1825  2s -15833.4371  2p -13588.2108  3s  -3816.3849  3p  -3170.9452
       3d  -2514.7956  4s   -871.1154  4p   -658.5184  4d   -412.2915  4f   -140.4219
       5p    -85.0222  5p    -85.0222
  31-  1s -88307.9339  2s -15833.1895  2p -13587.9641  3s  -3816.1301  3p  -3170.6904
       3d  -2514.5413  4s   -870.8555  4p   -658.2586  4d   -412.0318  4f   -140.1615
       5p    -84.7694  5p    -84.7694
  32-  1s -88308.1751  2s -15833.4305  2p -13588.2040  3s  -3816.3794  3p  -3170.9397
       3d  -2514.7900  4s   -871.1116  4p   -658.5149  4d   -412.2881  4f   -140.4187
       5p    -85.0225  5p    -85.0225
  33-  1s -88307.8050  2s -15833.0612  2p -13587.8357  3s  -3816.0028  3p  -3170.5631
       3d  -2514.4139  4s   -870.7296  4p   -658.1328  4d   -411.9061  4f   -140.0360
       5p    -84.6460  5p    -84.6460
```

The ground state in LAK, on a 5×3×2 mesh, where the highest filled level is at 2.5524 and the lowest empty one at 4.7521 eV. Its core levels, by atom, are:

```
       N       E                     dE             d eps       ncg     rms          rms(c)
DAV:  15     0.190096633594E+03    0.28327E-05   -0.21027E-06  3776   0.235E-02
   1 F= 0.19009663E+03 E0= 0.19009663E+03  d E =-.787889E-49

the core state eigenenergies are
   1-  1s   -178.1514
   2-  1s   -177.9578
   3-  1s   -178.2492
   4-  1s   -177.9202
   5-  1s   -178.2086
   6-  1s   -178.1316
   7-  1s   -516.4431
   8-  1s   -516.4846
   9-  1s   -516.6171
  10-  1s   -516.6149
  11-  1s   -516.5203
  12-  1s   -516.4859
  13-  1s   -516.4750
  14-  1s   -516.3748
  15-  1s   -516.4997
  16-  1s   -516.5400
  17-  1s   -516.3604
  18-  1s   -516.2758
  19-  1s   -516.5236
  20-  1s   -516.4315
  21-  1s   -516.4388
  22-  1s   -516.5274
  23-  1s   -516.2967
  24-  1s   -516.2983
  25-  1s -29139.7270  2s  -4426.5567  2p  -3981.3999  3s   -861.2857  3p   -714.3473
       3d   -488.5631  4s   -135.9217  4p    -90.9050
  26-  1s -29139.8040  2s  -4426.6359  2p  -3981.4788  3s   -861.3676  3p   -714.4292
       3d   -488.6450  4s   -136.0084  4p    -90.9916
  27-  1s -29139.7618  2s  -4426.5926  2p  -3981.4355  3s   -861.3254  3p   -714.3870
       3d   -488.6027  4s   -135.9687  4p    -90.9520
  28-  1s -29139.7404  2s  -4426.5712  2p  -3981.4143  3s   -861.3015  3p   -714.3630
       3d   -488.5789  4s   -135.9397  4p    -90.9231
  29-  1s -88342.5323  2s -15855.5464  2p -13612.5598  3s  -3826.3009  3p  -3181.4582
       3d  -2526.6454  4s   -875.6594  4p   -662.9963  4d   -416.8820  4f   -144.5313
       5p    -86.2580  5p    -86.2580
  30-  1s -88342.7358  2s -15855.7474  2p -13612.7598  3s  -3826.5131  3p  -3181.6705
       3d  -2526.8566  4s   -875.8842  4p   -663.2211  4d   -417.1069  4f   -144.7587
       5p    -86.5172  5p    -86.5172
  31-  1s -88342.5008  2s -15855.5153  2p -13612.5287  3s  -3826.2694  3p  -3181.4267
       3d  -2526.6140  4s   -875.6277  4p   -662.9647  4d   -416.8504  4f   -144.4996
       5p    -86.2272  5p    -86.2272
  32-  1s -88342.7298  2s -15855.7425  2p -13612.7548  3s  -3826.5094  3p  -3181.6669
       3d  -2526.8528  4s   -875.8823  4p   -663.2194  4d   -417.1054  4f   -144.7574
       5p    -86.5206  5p    -86.5206
  33-  1s -88342.3710  2s -15855.3862  2p -13612.3995  3s  -3826.1418  3p  -3181.2992
       3d  -2526.4862  4s   -875.5022  4p   -662.8394  4d   -416.7253  4f   -144.3748
       5p    -86.1066  5p    -86.1066
```

A level's depth is the highest filled level less its own energy:

| Site | Shell | Depth in r²SCAN (eV) | Depth in LAK (eV) |
| --- | --- | --- | --- |
| B1 | 1s | 180.809 | 180.704 |
| B2 | 1s | 180.630 | 180.510 |
| B3 | 1s | 180.900 | 180.802 |
| B4 | 1s | 180.595 | 180.473 |
| B5 | 1s | 180.866 | 180.761 |
| B6 | 1s | 180.791 | 180.684 |
| O1 | 1s | 518.243 | 518.995 |
| O2 | 1s | 518.308 | 519.037 |
| O3 | 1s | 518.429 | 519.170 |
| O4 | 1s | 518.424 | 519.167 |
| O5 | 1s | 518.330 | 519.073 |
| O6 | 1s | 518.306 | 519.038 |
| O7 | 1s | 518.274 | 519.027 |
| O8 | 1s | 518.221 | 518.927 |
| O9 | 1s | 518.313 | 519.052 |
| O10 | 1s | 518.348 | 519.092 |
| O11 | 1s | 518.206 | 518.913 |
| O12 | 1s | 518.107 | 518.828 |
| O13 | 1s | 518.336 | 519.076 |
| O14 | 1s | 518.265 | 518.984 |
| O15 | 1s | 518.251 | 518.991 |
| O16 | 1s | 518.353 | 519.080 |
| O17 | 1s | 518.138 | 518.849 |
| O18 | 1s | 518.127 | 518.851 |
| Sn1 | 3d | 485.771 | 491.115 |
| Sn2 | 3d | 485.845 | 491.197 |
| Sn3 | 3d | 485.806 | 491.155 |
| Sn4 | 3d | 485.786 | 491.131 |
| Pb1 | 4f | 142.522 | 147.084 |
| Pb2 | 4f | 142.759 | 147.311 |
| Pb3 | 4f | 142.499 | 147.052 |
| Pb4 | 4f | 142.756 | 147.310 |
| Pb5 | 4f | 142.373 | 146.927 |

Its holes are made in a supercell of 66 atoms, in which a hole's images lie at least 8.5 Å away. The electron leaves the cell, whose charge a uniform background cancels.

The charge's images are screened by the electrons' permittivity, which r²SCAN gives, for independent particles and at zero frequency, as:

```
  frequency dependent      REAL DIELECTRIC FUNCTION (independent particle, no local field effects) density-density
     E(ev)        X           Y           Z
  ------------------------------------------------
    0.000000    4.509993    3.861889    4.514011
```

Only the diagonal is shown and used.

With it, Ewald's sum for a point charge in this supercell gives 0.453 eV, which the images have taken off the hole's energy and is added back.

A hole in B3's 1s shell, on a 2×2×2 mesh. The settings with the hole are below, and then the last cycles without it and with it.

```
ENCUT = 450
LREAL = Auto
NBANDS = 172
ISMEAR = 0
SIGMA = 0.03
METAGGA = R2SCAN
ICORELEVEL = 2
CLNT = 1
CLN = 1
CLL = 0
CLZ = 1
NELECT = 324.0

       N       E                     dE             d eps       ncg     rms          rms(c)
DAV:   7    -0.119258204996E+04    0.11708E-03   -0.46773E-04  2776   0.824E-02    0.161E-01
DAV:   8    -0.119258208005E+04   -0.30090E-04   -0.52743E-04  2952   0.719E-02
   1 F= -.11925821E+04 E0= -.11925821E+04  d E =-.306858E-22
the core state eigenenergies are
   1-  1s   -178.7292

       N       E                     dE             d eps       ncg     rms          rms(c)
DAV:  13    -0.121363649575E+04    0.87577E-04   -0.19797E-03  3472   0.166E-01    0.138E-01
DAV:  14    -0.121363648729E+04    0.84576E-05   -0.51471E-04  2632   0.793E-02
   1 F= -.12136365E+04 E0= -.12136365E+04  d E =-.153424E-23
```

VASP's list of core levels for the supercell without the hole has it at -178.7292 eV. So the hole adds (-1213.636) − (-1192.582) + (-178.729) + 0.453 = -199.330 eV to the level's depth.

A hole in B4's 1s shell, on a 2×2×2 mesh. The settings with the hole are below, and then the last cycles without it and with it.

```
ENCUT = 450
LREAL = Auto
NBANDS = 172
ISMEAR = 0
SIGMA = 0.03
METAGGA = R2SCAN
ICORELEVEL = 2
CLNT = 1
CLN = 1
CLL = 0
CLZ = 1
NELECT = 324.0

       N       E                     dE             d eps       ncg     rms          rms(c)
DAV:   7    -0.119258246037E+04    0.12193E-03   -0.47421E-04  2760   0.823E-02    0.163E-01
DAV:   8    -0.119258248529E+04   -0.24925E-04   -0.53811E-04  2992   0.740E-02
   1 F= -.11925825E+04 E0= -.11925825E+04  d E =-.110220E-19
the core state eigenenergies are
   1-  1s   -178.3904

       N       E                     dE             d eps       ncg     rms          rms(c)
DAV:  14    -0.121399997636E+04    0.37783E-03   -0.21253E-03  3744   0.162E-01    0.122E-01
DAV:  15    -0.121399999383E+04   -0.17465E-04   -0.46975E-04  2448   0.551E-02
   1 F= -.12140000E+04 E0= -.12140000E+04  d E =-.145306E-25
```

VASP's list of core levels for the supercell without the hole has it at -178.3904 eV. So the hole adds (-1214.000) − (-1192.582) + (-178.390) + 0.453 = -199.355 eV to the level's depth.

A hole in O3's 1s shell, on a 2×2×2 mesh. The settings with the hole are below, and then the last cycles without it and with it.

```
ENCUT = 450
LREAL = Auto
NBANDS = 172
ISMEAR = 0
SIGMA = 0.03
METAGGA = R2SCAN
ICORELEVEL = 2
CLNT = 2
CLN = 1
CLL = 0
CLZ = 1
NELECT = 324.0

       N       E                     dE             d eps       ncg     rms          rms(c)
DAV:   8    -0.119259839014E+04   -0.22148E-05   -0.77292E-04  3912   0.105E-01    0.455E-02
DAV:   9    -0.119259838071E+04    0.94279E-05   -0.20471E-04  1992   0.490E-02
   1 F= -.11925984E+04 E0= -.11925984E+04  d E =-.152412E-22
the core state eigenenergies are
  13-  1s   -516.3501

       N       E                     dE             d eps       ncg     rms          rms(c)
DAV:  13    -0.132145529981E+04   -0.40009E-04   -0.33059E-03  3152   0.184E-01    0.211E-01
DAV:  14    -0.132145527726E+04    0.22554E-04   -0.62712E-04  3240   0.807E-02
   1 F= -.13214553E+04 E0= -.13214553E+04  d E =-.419194E-12
```

VASP's list of core levels for the supercell without the hole has it at -516.3501 eV. So the hole adds (-1321.455) − (-1192.598) + (-516.350) + 0.453 = -644.754 eV to the level's depth.

A hole in O6's 1s shell, on a 2×2×2 mesh. The settings with the hole are below, and then the last cycles without it and with it.

```
ENCUT = 450
LREAL = Auto
NBANDS = 172
ISMEAR = 0
SIGMA = 0.03
METAGGA = R2SCAN
ICORELEVEL = 2
CLNT = 2
CLN = 1
CLL = 0
CLZ = 1
NELECT = 324.0

       N       E                     dE             d eps       ncg     rms          rms(c)
DAV:   8    -0.119259831285E+04   -0.16402E-05   -0.91102E-04  3928   0.114E-01    0.462E-02
DAV:   9    -0.119259830006E+04    0.12786E-04   -0.19657E-04  2016   0.497E-02
   1 F= -.11925983E+04 E0= -.11925983E+04  d E =-.433582E-12
the core state eigenenergies are
  13-  1s   -516.2230

       N       E                     dE             d eps       ncg     rms          rms(c)
DAV:  14    -0.132156718166E+04    0.52365E-04   -0.23989E-03  3016   0.149E-01    0.160E-01
DAV:  15    -0.132156714672E+04    0.34931E-04   -0.34225E-04  2792   0.596E-02
   1 F= -.13215671E+04 E0= -.13215671E+04  d E =-.235001E-23
```

VASP's list of core levels for the supercell without the hole has it at -516.2230 eV. So the hole adds (-1321.567) − (-1192.598) + (-516.223) + 0.453 = -644.739 eV to the level's depth.

A hole in O12's 1s shell, on a 2×2×2 mesh. The settings with the hole are below, and then the last cycles without it and with it.

```
ENCUT = 450
LREAL = Auto
NBANDS = 172
ISMEAR = 0
SIGMA = 0.03
METAGGA = R2SCAN
ICORELEVEL = 2
CLNT = 2
CLN = 1
CLL = 0
CLZ = 1
NELECT = 324.0

       N       E                     dE             d eps       ncg     rms          rms(c)
DAV:   6    -0.119260043833E+04   -0.11039E-04   -0.64379E-03  3208   0.232E-01    0.157E-01
DAV:   7    -0.119260039919E+04    0.39146E-04   -0.40766E-04  2840   0.709E-02
   1 F= -.11926004E+04 E0= -.11926004E+04  d E =-.765722E-19
the core state eigenenergies are
  13-  1s   -515.9484

       N       E                     dE             d eps       ncg     rms          rms(c)
DAV:  15    -0.132187530493E+04   -0.48136E-04   -0.94499E-04  2960   0.987E-02    0.247E-01
DAV:  16    -0.132187534466E+04   -0.39736E-04   -0.79242E-05  1664   0.349E-02
   1 F= -.13218753E+04 E0= -.13218753E+04  d E =-.701752E-15
```

VASP's list of core levels for the supercell without the hole has it at -515.9484 eV. So the hole adds (-1321.875) − (-1192.600) + (-515.948) + 0.453 = -644.770 eV to the level's depth.

A hole in Sn4's 3d shell, on a 2×2×2 mesh. The settings with the hole are below, and then the last cycles without it and with it.

```
ENCUT = 450
LREAL = Auto
NBANDS = 177
ISMEAR = 0
SIGMA = 0.03
NELECT = 334.0
METAGGA = R2SCAN
ICORELEVEL = 2
CLNT = 3
CLN = 3
CLL = 2
CLZ = 1

       N       E                     dE             d eps       ncg     rms          rms(c)
DAV:   8    -0.119256829305E+04   -0.32746E-04   -0.10557E-03  4472   0.145E-01    0.510E-02
DAV:   9    -0.119256823606E+04    0.56991E-04   -0.15234E-04  1784   0.639E-02
   1 F= -.11925682E+04 E0= -.11925682E+04  d E =-.216930E-11
the core state eigenenergies are
  49-  1s -29117.9657  2s  -4414.6508  2p  -3968.4611  3s   -856.8642  3p   -709.8399
       3d   -483.5693  4s   -134.1321  4p    -89.2212

       N       E                     dE             d eps       ncg     rms          rms(c)
DAV:  13    -0.144266617192E+04    0.24303E-04   -0.99046E-04  3392   0.101E-01    0.566E-02
DAV:  14    -0.144266616655E+04    0.53715E-05   -0.81182E-05  1672   0.603E-02
   1 F= -.14426662E+04 E0= -.14426662E+04  d E =-.480684E-29
```

VASP's list of core levels for the supercell without the hole has it at -483.5693 eV. So the hole adds (-1442.666) − (-1192.568) + (-483.569) + 0.453 = -733.214 eV to the level's depth.

A hole in Pb1's 4f shell, on a 2×2×2 mesh. The settings with the hole are below, and then the last cycles without it and with it.

```
ENCUT = 450
LREAL = Auto
NBANDS = 178
ISMEAR = 0
SIGMA = 0.03
NELECT = 336.0
METAGGA = R2SCAN
ICORELEVEL = 2
CLNT = 4
CLN = 4
CLL = 3
CLZ = 1

       N       E                     dE             d eps       ncg     rms          rms(c)
DAV:   9    -0.119219321895E+04    0.75212E-04   -0.34823E-04  2634   0.760E-02    0.331E-02
DAV:  10    -0.119219321692E+04    0.20308E-05   -0.16960E-04  1920   0.566E-02
   1 F= -.11921932E+04 E0= -.11921932E+04  d E =-.482946-123
the core state eigenenergies are
  57-  1s -88308.0865  2s -15833.3440  2p -13588.1184  3s  -3816.2876  3p  -3170.8479
       3d  -2514.6985  4s   -871.0174  4p   -658.4210  4d   -412.1945  4f   -140.3245
       5p    -84.9369  5p    -84.9369

       N       E                     dE             d eps       ncg     rms          rms(c)
DAV:  25    -0.146331780692E+04   -0.13085E-03   -0.28222E-05  1656   0.284E-02    0.162E+00
DAV:  26    -0.146331784902E+04   -0.42096E-04   -0.18124E-05  1648   0.222E-02
   1 F= -.14633178E+04 E0= -.14633178E+04  d E =-.302615-146
```

VASP's list of core levels for the supercell without the hole has it at -140.3245 eV. So the hole adds (-1463.318) − (-1192.193) + (-140.325) + 0.453 = -410.996 eV to the level's depth.

A hole in Pb2's 4f shell, on a 2×2×2 mesh. The settings with the hole are below, and then the last cycles without it and with it.

```
ENCUT = 450
LREAL = Auto
NBANDS = 178
ISMEAR = 0
SIGMA = 0.03
NELECT = 336.0
METAGGA = R2SCAN
ICORELEVEL = 2
CLNT = 4
CLN = 4
CLL = 3
CLZ = 1

       N       E                     dE             d eps       ncg     rms          rms(c)
DAV:   8    -0.119226316863E+04   -0.61744E-04   -0.13089E-03  4056   0.117E-01    0.566E-02
DAV:   9    -0.119226312508E+04    0.43554E-04   -0.22550E-04  2328   0.574E-02
   1 F= -.11922631E+04 E0= -.11922631E+04  d E =-.204024E-22
the core state eigenenergies are
  57-  1s -88308.3186  2s -15833.5756  2p -13588.3491  3s  -3816.5266  3p  -3171.0870
       3d  -2514.9370  4s   -871.2621  4p   -658.6657  4d   -412.4392  4f   -140.5699
       5p    -85.1765  5p    -85.1765

       N       E                     dE             d eps       ncg     rms          rms(c)
DAV:  12    -0.146334799759E+04    0.56152E-04   -0.13268E-03  3976   0.131E-01    0.111E-01
DAV:  13    -0.146334801530E+04   -0.17705E-04   -0.14951E-04  1808   0.433E-02
   1 F= -.14633480E+04 E0= -.14633480E+04  d E =-.615112E-37
```

VASP's list of core levels for the supercell without the hole has it at -140.5699 eV. So the hole adds (-1463.348) − (-1192.263) + (-140.570) + 0.453 = -411.202 eV to the level's depth.

A hole in Pb5's 4f shell, on a 2×2×2 mesh. The settings with the hole are below, and then the last cycles without it and with it.

```
ENCUT = 450
LREAL = Auto
NBANDS = 178
ISMEAR = 0
SIGMA = 0.03
NELECT = 336.0
METAGGA = R2SCAN
ICORELEVEL = 2
CLNT = 4
CLN = 4
CLL = 3
CLZ = 1

       N       E                     dE             d eps       ncg     rms          rms(c)
DAV:   8    -0.119218722099E+04   -0.22214E-04   -0.11753E-03  3648   0.109E-01    0.569E-02
DAV:   9    -0.119218720870E+04    0.12289E-04   -0.13325E-04  1772   0.533E-02
   1 F= -.11921872E+04 E0= -.11921872E+04  d E =-.735066E-31
the core state eigenenergies are
  57-  1s -88307.9252  2s -15833.1837  2p -13587.9580  3s  -3816.1284  3p  -3170.6887
       3d  -2514.5391  4s   -870.8599  4p   -658.2636  4d   -412.0373  4f   -140.1675
       5p    -84.7838  5p    -84.7838

       N       E                     dE             d eps       ncg     rms          rms(c)
DAV:  12    -0.146345488138E+04    0.14109E-03   -0.17003E-03  3956   0.129E-01    0.102E-01
DAV:  13    -0.146345491392E+04   -0.32540E-04   -0.21187E-04  2064   0.426E-02
   1 F= -.14634549E+04 E0= -.14634549E+04  d E =-.339720E-23
```

VASP's list of core levels for the supercell without the hole has it at -140.1675 eV. So the hole adds (-1463.455) − (-1192.187) + (-140.167) + 0.453 = -410.982 eV to the level's depth.

| Site | Depth (eV) | Hole taken from | What it adds (eV) | Sum (eV) |
| --- | --- | --- | --- | --- |
| B1 | 180.809 | B3 | -199.330 | -18.522 |
| B2 | 180.630 | B4 | -199.355 | -18.725 |
| B3 | 180.900 | B3 | -199.330 | -18.431 |
| B4 | 180.595 | B4 | -199.355 | -18.760 |
| B5 | 180.866 | B3 | -199.330 | -18.464 |
| B6 | 180.791 | B3 | -199.330 | -18.540 |
| O1 | 518.243 | O6 | -644.739 | -126.496 |
| O2 | 518.308 | O6 | -644.739 | -126.431 |
| O3 | 518.429 | O3 | -644.754 | -126.324 |
| O4 | 518.424 | O3 | -644.754 | -126.329 |
| O5 | 518.330 | O6 | -644.739 | -126.409 |
| O6 | 518.306 | O6 | -644.739 | -126.433 |
| O7 | 518.274 | O6 | -644.739 | -126.465 |
| O8 | 518.221 | O12 | -644.770 | -126.549 |
| O9 | 518.313 | O6 | -644.739 | -126.426 |
| O10 | 518.348 | O6 | -644.739 | -126.390 |
| O11 | 518.206 | O12 | -644.770 | -126.565 |
| O12 | 518.107 | O12 | -644.770 | -126.663 |
| O13 | 518.336 | O6 | -644.739 | -126.403 |
| O14 | 518.265 | O12 | -644.770 | -126.505 |
| O15 | 518.251 | O6 | -644.739 | -126.488 |
| O16 | 518.353 | O6 | -644.739 | -126.386 |
| O17 | 518.138 | O12 | -644.770 | -126.632 |
| O18 | 518.127 | O12 | -644.770 | -126.643 |
| Sn1 | 485.771 | Sn4 | -733.214 | -247.444 |
| Sn2 | 485.845 | Sn4 | -733.214 | -247.369 |
| Sn3 | 485.806 | Sn4 | -733.214 | -247.408 |
| Sn4 | 485.786 | Sn4 | -733.214 | -247.428 |
| Pb1 | 142.522 | Pb1 | -410.996 | -268.473 |
| Pb2 | 142.759 | Pb2 | -411.202 | -268.443 |
| Pb3 | 142.499 | Pb1 | -410.996 | -268.497 |
| Pb4 | 142.756 | Pb2 | -411.202 | -268.446 |
| Pb5 | 142.373 | Pb5 | -410.982 | -268.609 |

### Sn4B6Pb5O18, polymorph F2, ordering F2-1

Within 0.02 Å its space group is P1, and its cell of 33 atoms has these vectors in Å, which fix x, y and z: a₁ = (5.0458, -0.0072, -0.0024); a₂ = (2.4203, 8.1010, 0.0398); a₃ = (2.4403, 2.3139, 12.8517). Each atom's number in VASP's tables for this cell (a supercell has its own), its site and its fractional coordinates are:

(This output is printed above, under “Field gradients at the nuclei of Sn4B6Pb5O18, polymorph F2”.)

(This table is printed above, under “NMR shieldings of Sn4B6Pb5O18, polymorph F2”.)

The ground state in r²SCAN, on a 5×3×2 mesh, where the highest filled level is at 2.3740 and the lowest empty one at 4.6430 eV. Its core levels, by atom, are:

```
       N       E                     dE             d eps       ncg     rms          rms(c)
DAV:  11    -0.594626231950E+03    0.48564E-05   -0.60143E-06  4192   0.382E-02
   1 F= -.59462623E+03 E0= -.59462623E+03  d E =-.351046E-65

the core state eigenenergies are
   1-  1s   -178.2229
   2-  1s   -178.5034
   3-  1s   -178.3440
   4-  1s   -178.4970
   5-  1s   -178.3674
   6-  1s   -178.4794
   7-  1s   -515.7402
   8-  1s   -515.9165
   9-  1s   -515.8494
  10-  1s   -515.8483
  11-  1s   -515.9834
  12-  1s   -515.8788
  13-  1s   -515.9965
  14-  1s   -516.0765
  15-  1s   -515.9254
  16-  1s   -516.0348
  17-  1s   -516.0575
  18-  1s   -515.9665
  19-  1s   -515.7285
  20-  1s   -516.0283
  21-  1s   -515.7802
  22-  1s   -515.8596
  23-  1s   -515.8744
  24-  1s   -515.9346
  25-  1s -29117.8039  2s  -4414.4892  2p  -3968.2994  3s   -856.7035  3p   -709.6792
       3d   -483.4085  4s   -133.9726  4p    -89.0616
  26-  1s -29117.8847  2s  -4414.5715  2p  -3968.3817  3s   -856.7858  3p   -709.7615
       3d   -483.4909  4s   -134.0541  4p    -89.1431
  27-  1s -29117.8223  2s  -4414.5069  2p  -3968.3173  3s   -856.7203  3p   -709.6960
       3d   -483.4253  4s   -133.9886  4p    -89.0779
  28-  1s -29117.8448  2s  -4414.5292  2p  -3968.3394  3s   -856.7439  3p   -709.7196
       3d   -483.4488  4s   -134.0144  4p    -89.1037
  29-  1s -88308.1515  2s -15833.4065  2p -13588.1801  3s  -3816.3548  3p  -3170.9151
       3d  -2514.7654  4s   -871.0861  4p   -658.4892  4d   -412.2624  4f   -140.3929
       5p    -84.9948  5p    -84.9948
  30-  1s -88308.0015  2s -15833.2563  2p -13588.0309  3s  -3816.1962  3p  -3170.7564
       3d  -2514.6074  4s   -870.9204  4p   -658.3234  4d   -412.0964  4f   -140.2260
       5p    -84.8313  5p    -84.8313
  31-  1s -88307.8095  2s -15833.0657  2p -13587.8402  3s  -3816.0076  3p  -3170.5679
       3d  -2514.4186  4s   -870.7346  4p   -658.1378  4d   -411.9111  4f   -140.0410
       5p    -84.6509  5p    -84.6509
  32-  1s -88308.1203  2s -15833.3748  2p -13588.1485  3s  -3816.3230  3p  -3170.8834
       3d  -2514.7337  4s   -871.0544  4p   -658.4575  4d   -412.2307  4f   -140.3611
       5p    -84.9638  5p    -84.9638
  33-  1s -88307.8025  2s -15833.0586  2p -13587.8330  3s  -3816.0002  3p  -3170.5605
       3d  -2514.4113  4s   -870.7269  4p   -658.1301  4d   -411.9033  4f   -140.0332
       5p    -84.6424  5p    -84.6424
```

The ground state in LAK, on a 5×3×2 mesh, where the highest filled level is at 2.5918 and the lowest empty one at 4.8422 eV. Its core levels, by atom, are:

```
       N       E                     dE             d eps       ncg     rms          rms(c)
DAV:  11     0.190117647702E+03   -0.40038E-05   -0.25325E-05  4750   0.428E-02
   1 F= 0.19011765E+03 E0= 0.19011765E+03  d E =-.511715E-76

the core state eigenenergies are
   1-  1s   -177.8913
   2-  1s   -178.1840
   3-  1s   -178.0129
   4-  1s   -178.1782
   5-  1s   -178.0405
   6-  1s   -178.1638
   7-  1s   -516.2358
   8-  1s   -516.4380
   9-  1s   -516.3450
  10-  1s   -516.3484
  11-  1s   -516.5000
  12-  1s   -516.4174
  13-  1s   -516.5127
  14-  1s   -516.5863
  15-  1s   -516.4397
  16-  1s   -516.5427
  17-  1s   -516.5755
  18-  1s   -516.5030
  19-  1s   -516.2322
  20-  1s   -516.5477
  21-  1s   -516.2852
  22-  1s   -516.3532
  23-  1s   -516.4109
  24-  1s   -516.4541
  25-  1s -29139.7022  2s  -4426.5330  2p  -3981.3759  3s   -861.2643  3p   -714.3259
       3d   -488.5417  4s   -135.9046  4p    -90.8878
  26-  1s -29139.7830  2s  -4426.6152  2p  -3981.4581  3s   -861.3469  3p   -714.4084
       3d   -488.6242  4s   -135.9873  4p    -90.9705
  27-  1s -29139.7164  2s  -4426.5469  2p  -3981.3900  3s   -861.2763  3p   -714.3379
       3d   -488.5538  4s   -135.9131  4p    -90.8964
  28-  1s -29139.7443  2s  -4426.5746  2p  -3981.4176  3s   -861.3056  3p   -714.3672
       3d   -488.5829  4s   -135.9455  4p    -90.9289
  29-  1s -88342.7043  2s -15855.7165  2p -13612.7289  3s  -3826.4828  3p  -3181.6403
       3d  -2526.8263  4s   -875.8548  4p   -663.1918  4d   -417.0777  4f   -144.7296
       5p    -86.4903  5p    -86.4903
  30-  1s -88342.5728  2s -15855.5864  2p -13612.5999  3s  -3826.3397  3p  -3181.4970
       3d  -2526.6843  4s   -875.6966  4p   -663.0334  4d   -416.9190  4f   -144.5681
       5p    -86.2923  5p    -86.2923
  31-  1s -88342.3739  2s -15855.3889  2p -13612.4022  3s  -3826.1451  3p  -3181.3024
       3d  -2526.4894  4s   -875.5061  4p   -662.8432  4d   -416.7291  4f   -144.3787
       5p    -86.1113  5p    -86.1113
  32-  1s -88342.6719  2s -15855.6838  2p -13612.6961  3s  -3826.4500  3p  -3181.6075
       3d  -2526.7935  4s   -875.8221  4p   -663.1592  4d   -417.0450  4f   -144.6969
       5p    -86.4579  5p    -86.4579
  33-  1s -88342.3687  2s -15855.3836  2p -13612.3969  3s  -3826.1397  3p  -3181.2970
       3d  -2526.4840  4s   -875.5006  4p   -662.8378  4d   -416.7237  4f   -144.3733
       5p    -86.1052  5p    -86.1052
```

A level's depth is the highest filled level less its own energy:

| Site | Shell | Depth in r²SCAN (eV) | Depth in LAK (eV) |
| --- | --- | --- | --- |
| B1 | 1s | 180.597 | 180.483 |
| B2 | 1s | 180.877 | 180.776 |
| B3 | 1s | 180.718 | 180.605 |
| B4 | 1s | 180.871 | 180.770 |
| B5 | 1s | 180.741 | 180.632 |
| B6 | 1s | 180.853 | 180.756 |
| O1 | 1s | 518.114 | 518.828 |
| O2 | 1s | 518.291 | 519.030 |
| O3 | 1s | 518.223 | 518.937 |
| O4 | 1s | 518.222 | 518.940 |
| O5 | 1s | 518.357 | 519.092 |
| O6 | 1s | 518.253 | 519.009 |
| O7 | 1s | 518.370 | 519.105 |
| O8 | 1s | 518.451 | 519.178 |
| O9 | 1s | 518.299 | 519.032 |
| O10 | 1s | 518.409 | 519.135 |
| O11 | 1s | 518.432 | 519.167 |
| O12 | 1s | 518.341 | 519.095 |
| O13 | 1s | 518.103 | 518.824 |
| O14 | 1s | 518.402 | 519.139 |
| O15 | 1s | 518.154 | 518.877 |
| O16 | 1s | 518.234 | 518.945 |
| O17 | 1s | 518.248 | 519.003 |
| O18 | 1s | 518.309 | 519.046 |
| Sn1 | 3d | 485.783 | 491.133 |
| Sn2 | 3d | 485.865 | 491.216 |
| Sn3 | 3d | 485.799 | 491.146 |
| Sn4 | 3d | 485.823 | 491.175 |
| Pb1 | 4f | 142.767 | 147.321 |
| Pb2 | 4f | 142.600 | 147.160 |
| Pb3 | 4f | 142.415 | 146.971 |
| Pb4 | 4f | 142.735 | 147.289 |
| Pb5 | 4f | 142.407 | 146.965 |

Its holes are made in a supercell of 66 atoms, in which a hole's images lie at least 8.5 Å away. The electron leaves the cell, whose charge a uniform background cancels.

The charge's images are screened by the electrons' permittivity, which r²SCAN gives, for independent particles and at zero frequency, as:

```
  frequency dependent      REAL DIELECTRIC FUNCTION (independent particle, no local field effects) density-density
     E(ev)        X           Y           Z
  ------------------------------------------------
    0.000000    4.555071    3.863400    4.485523
```

Only the diagonal is shown and used.

With it, Ewald's sum for a point charge in this supercell gives 0.453 eV, which the images have taken off the hole's energy and is added back.

A hole in B1's 1s shell, on a 2×2×2 mesh. The settings with the hole are below, and then the last cycles without it and with it.

```
ENCUT = 450
LREAL = Auto
NBANDS = 172
ISMEAR = 0
SIGMA = 0.03
METAGGA = R2SCAN
ICORELEVEL = 2
CLNT = 1
CLN = 1
CLL = 0
CLZ = 1
NELECT = 324.0

       N       E                     dE             d eps       ncg     rms          rms(c)
DAV:   7    -0.119258103896E+04    0.13075E-03   -0.52188E-04  2968   0.875E-02    0.165E-01
DAV:   8    -0.119258107047E+04   -0.31509E-04   -0.55788E-04  2976   0.743E-02
   1 F= -.11925811E+04 E0= -.11925811E+04  d E =-.809922E-14
the core state eigenenergies are
   1-  1s   -178.3550

       N       E                     dE             d eps       ncg     rms          rms(c)
DAV:  15    -0.121402182052E+04    0.51670E-04   -0.70018E-04  2752   0.685E-02    0.107E-01
DAV:  16    -0.121402181528E+04    0.52469E-05   -0.92502E-05  1824   0.454E-02
   1 F= -.12140218E+04 E0= -.12140218E+04  d E =-.743253E-14
```

VASP's list of core levels for the supercell without the hole has it at -178.3550 eV. So the hole adds (-1214.022) − (-1192.581) + (-178.355) + 0.453 = -199.343 eV to the level's depth.

A hole in B2's 1s shell, on a 2×2×2 mesh. The settings with the hole are below, and then the last cycles without it and with it.

```
ENCUT = 450
LREAL = Auto
NBANDS = 172
ISMEAR = 0
SIGMA = 0.03
METAGGA = R2SCAN
ICORELEVEL = 2
CLNT = 1
CLN = 1
CLL = 0
CLZ = 1
NELECT = 324.0

       N       E                     dE             d eps       ncg     rms          rms(c)
DAV:   7    -0.119258004553E+04    0.11766E-03   -0.52133E-04  2960   0.883E-02    0.161E-01
DAV:   8    -0.119258008909E+04   -0.43553E-04   -0.53686E-04  2912   0.713E-02
   1 F= -.11925801E+04 E0= -.11925801E+04  d E =-.171366E-12
the core state eigenenergies are
   1-  1s   -178.6650

       N       E                     dE             d eps       ncg     rms          rms(c)
DAV:  14    -0.121369728584E+04    0.81549E-04   -0.44143E-04  2544   0.609E-02    0.110E-01
DAV:  15    -0.121369728106E+04    0.47793E-05   -0.11822E-04  1680   0.340E-02
   1 F= -.12136973E+04 E0= -.12136973E+04  d E =-.293121E-23
```

VASP's list of core levels for the supercell without the hole has it at -178.6650 eV. So the hole adds (-1213.697) − (-1192.580) + (-178.665) + 0.453 = -199.329 eV to the level's depth.

A hole in O8's 1s shell, on a 2×2×2 mesh. The settings with the hole are below, and then the last cycles without it and with it.

```
ENCUT = 450
LREAL = Auto
NBANDS = 172
ISMEAR = 0
SIGMA = 0.03
METAGGA = R2SCAN
ICORELEVEL = 2
CLNT = 2
CLN = 1
CLL = 0
CLZ = 1
NELECT = 324.0

       N       E                     dE             d eps       ncg     rms          rms(c)
DAV:   8    -0.119259764477E+04   -0.23394E-05   -0.77355E-04  3888   0.105E-01    0.496E-02
DAV:   9    -0.119259762935E+04    0.15422E-04   -0.24299E-04  2160   0.518E-02
   1 F= -.11925976E+04 E0= -.11925976E+04  d E =-.236021E-11
the core state eigenenergies are
  13-  1s   -516.3346

       N       E                     dE             d eps       ncg     rms          rms(c)
DAV:  14    -0.132150728596E+04    0.17641E-04   -0.93266E-04  3008   0.908E-02    0.150E-01
DAV:  15    -0.132150727543E+04    0.10531E-04   -0.11195E-04  1664   0.337E-02
   1 F= -.13215073E+04 E0= -.13215073E+04  d E =-.119525E-11
```

VASP's list of core levels for the supercell without the hole has it at -516.3346 eV. So the hole adds (-1321.507) − (-1192.598) + (-516.335) + 0.453 = -644.791 eV to the level's depth.

A hole in O9's 1s shell, on a 2×2×2 mesh. The settings with the hole are below, and then the last cycles without it and with it.

```
ENCUT = 450
LREAL = Auto
NBANDS = 172
ISMEAR = 0
SIGMA = 0.03
METAGGA = R2SCAN
ICORELEVEL = 2
CLNT = 2
CLN = 1
CLL = 0
CLZ = 1
NELECT = 324.0

       N       E                     dE             d eps       ncg     rms          rms(c)
DAV:   8    -0.119259607217E+04    0.31282E-05   -0.88286E-04  3904   0.112E-01    0.446E-02
DAV:   9    -0.119259605843E+04    0.13740E-04   -0.20074E-04  2000   0.507E-02
   1 F= -.11925961E+04 E0= -.11925961E+04  d E =-.660137E-13
the core state eigenenergies are
  13-  1s   -516.1794

       N       E                     dE             d eps       ncg     rms          rms(c)
DAV:  17    -0.132160982951E+04    0.32036E-03   -0.93103E-04  3496   0.155E-01    0.821E-02
DAV:  18    -0.132160981827E+04    0.11241E-04   -0.56633E-04  3048   0.808E-02
   1 F= -.13216098E+04 E0= -.13216098E+04  d E =-.295531E-12
```

VASP's list of core levels for the supercell without the hole has it at -516.1794 eV. So the hole adds (-1321.610) − (-1192.596) + (-516.179) + 0.453 = -644.740 eV to the level's depth.

A hole in O13's 1s shell, on a 2×2×2 mesh. The settings with the hole are below, and then the last cycles without it and with it.

```
ENCUT = 450
LREAL = Auto
NBANDS = 172
ISMEAR = 0
SIGMA = 0.03
METAGGA = R2SCAN
ICORELEVEL = 2
CLNT = 2
CLN = 1
CLL = 0
CLZ = 1
NELECT = 324.0

       N       E                     dE             d eps       ncg     rms          rms(c)
DAV:   6    -0.119259864744E+04    0.20949E-04   -0.63995E-03  3064   0.230E-01    0.155E-01
DAV:   7    -0.119259863043E+04    0.17013E-04   -0.49175E-04  3104   0.692E-02
   1 F= -.11925986E+04 E0= -.11925986E+04  d E =-.336894E-12
the core state eigenenergies are
  13-  1s   -515.9114

       N       E                     dE             d eps       ncg     rms          rms(c)
DAV:  17    -0.132190357575E+04    0.18199E-03   -0.22151E-03  3960   0.194E-01    0.175E-01
DAV:  18    -0.132190358272E+04   -0.69711E-05   -0.44021E-04  2600   0.573E-02
   1 F= -.13219036E+04 E0= -.13219036E+04  d E =-.472001E-16
```

VASP's list of core levels for the supercell without the hole has it at -515.9114 eV. So the hole adds (-1321.904) − (-1192.599) + (-515.911) + 0.453 = -644.763 eV to the level's depth.

A hole in Sn3's 3d shell, on a 2×2×2 mesh. The settings with the hole are below, and then the last cycles without it and with it.

```
ENCUT = 450
LREAL = Auto
NBANDS = 177
ISMEAR = 0
SIGMA = 0.03
NELECT = 334.0
METAGGA = R2SCAN
ICORELEVEL = 2
CLNT = 3
CLN = 3
CLL = 2
CLZ = 1

       N       E                     dE             d eps       ncg     rms          rms(c)
DAV:   9    -0.119256605531E+04    0.79544E-04   -0.34113E-04  2784   0.868E-02    0.262E-02
DAV:  10    -0.119256605552E+04   -0.20929E-06   -0.13648E-04  1776   0.630E-02
   1 F= -.11925661E+04 E0= -.11925661E+04  d E =-.228497E-18
the core state eigenenergies are
  49-  1s -29117.9392  2s  -4414.6236  2p  -3968.4340  3s   -856.8372  3p   -709.8129
       3d   -483.5422  4s   -134.1058  4p    -89.1951

       N       E                     dE             d eps       ncg     rms          rms(c)
DAV:  16    -0.144272925577E+04    0.18580E-03   -0.11203E-03  4512   0.182E-01    0.100E-01
DAV:  17    -0.144272924572E+04    0.10054E-04   -0.61874E-04  3160   0.873E-02
   1 F= -.14427292E+04 E0= -.14427292E+04  d E =-.230241E-20
```

VASP's list of core levels for the supercell without the hole has it at -483.5422 eV. So the hole adds (-1442.729) − (-1192.566) + (-483.542) + 0.453 = -733.252 eV to the level's depth.

A hole in Pb1's 4f shell, on a 2×2×2 mesh. The settings with the hole are below, and then the last cycles without it and with it.

```
ENCUT = 450
LREAL = Auto
NBANDS = 178
ISMEAR = 0
SIGMA = 0.03
NELECT = 336.0
METAGGA = R2SCAN
ICORELEVEL = 2
CLNT = 4
CLN = 4
CLL = 3
CLZ = 1

       N       E                     dE             d eps       ncg     rms          rms(c)
DAV:   8    -0.119226463640E+04   -0.64696E-04   -0.10696E-03  3864   0.106E-01    0.517E-02
DAV:   9    -0.119226459610E+04    0.40293E-04   -0.20983E-04  2248   0.552E-02
   1 F= -.11922646E+04 E0= -.11922646E+04  d E =-.762872E-15
the core state eigenenergies are
  57-  1s -88308.2894  2s -15833.5467  2p -13588.3201  3s  -3816.4982  3p  -3171.0586
       3d  -2514.9086  4s   -871.2344  4p   -658.6381  4d   -412.4117  4f   -140.5425
       5p    -85.1506  5p    -85.1506

       N       E                     dE             d eps       ncg     rms          rms(c)
DAV:  13    -0.146341131900E+04    0.71638E-04   -0.67517E-04  3024   0.840E-02    0.733E-02
DAV:  14    -0.146341130842E+04    0.10581E-04   -0.94502E-05  1660   0.440E-02
   1 F= -.14634113E+04 E0= -.14634113E+04  d E =-.968600E-45
```

VASP's list of core levels for the supercell without the hole has it at -140.5425 eV. So the hole adds (-1463.411) − (-1192.265) + (-140.542) + 0.453 = -411.236 eV to the level's depth.

A hole in Pb2's 4f shell, on a 2×2×2 mesh. The settings with the hole are below, and then the last cycles without it and with it.

```
ENCUT = 450
LREAL = Auto
NBANDS = 178
ISMEAR = 0
SIGMA = 0.03
NELECT = 336.0
METAGGA = R2SCAN
ICORELEVEL = 2
CLNT = 4
CLN = 4
CLL = 3
CLZ = 1

       N       E                     dE             d eps       ncg     rms          rms(c)
DAV:   8    -0.119219403322E+04   -0.88942E-04   -0.13797E-03  3840   0.120E-01    0.620E-02
DAV:   9    -0.119219397331E+04    0.59907E-04   -0.33604E-04  2680   0.725E-02
   1 F= -.11921940E+04 E0= -.11921940E+04  d E =-.144400E-21
the core state eigenenergies are
  57-  1s -88308.1330  2s -15833.3900  2p -13588.1645  3s  -3816.3329  3p  -3170.8932
       3d  -2514.7438  4s   -871.0618  4p   -658.4653  4d   -412.2387  4f   -140.3686
       5p    -84.9801  5p    -84.9801

       N       E                     dE             d eps       ncg     rms          rms(c)
DAV:  14    -0.146326803473E+04    0.79374E-04   -0.50027E-04  3032   0.104E-01    0.780E-02
DAV:  15    -0.146326803428E+04    0.44582E-06   -0.62202E-04  3424   0.849E-02
   1 F= -.14632680E+04 E0= -.14632680E+04  d E =-.554191E-30
```

VASP's list of core levels for the supercell without the hole has it at -140.3686 eV. So the hole adds (-1463.268) − (-1192.194) + (-140.369) + 0.453 = -410.990 eV to the level's depth.

A hole in Pb5's 4f shell, on a 2×2×2 mesh. The settings with the hole are below, and then the last cycles without it and with it.

```
ENCUT = 450
LREAL = Auto
NBANDS = 178
ISMEAR = 0
SIGMA = 0.03
NELECT = 336.0
METAGGA = R2SCAN
ICORELEVEL = 2
CLNT = 4
CLN = 4
CLL = 3
CLZ = 1

       N       E                     dE             d eps       ncg     rms          rms(c)
DAV:   8    -0.119218459155E+04   -0.50705E-04   -0.12572E-03  3776   0.113E-01    0.540E-02
DAV:   9    -0.119218455636E+04    0.35187E-04   -0.25202E-04  2518   0.625E-02
   1 F= -.11921846E+04 E0= -.11921846E+04  d E =-.264632E-15
the core state eigenenergies are
  57-  1s -88307.9239  2s -15833.1822  2p -13587.9564  3s  -3816.1269  3p  -3170.6872
       3d  -2514.5376  4s   -870.8583  4p   -658.2620  4d   -412.0357  4f   -140.1659
       5p    -84.7815  5p    -84.7815

       N       E                     dE             d eps       ncg     rms          rms(c)
DAV:  12    -0.146345452277E+04    0.27866E-03   -0.22076E-03  4372   0.143E-01    0.142E-01
DAV:  13    -0.146345452555E+04   -0.27734E-05   -0.17303E-04  2020   0.376E-02
   1 F= -.14634545E+04 E0= -.14634545E+04  d E =-.496827E-14
```

VASP's list of core levels for the supercell without the hole has it at -140.1659 eV. So the hole adds (-1463.455) − (-1192.185) + (-140.166) + 0.453 = -410.983 eV to the level's depth.

| Site | Depth (eV) | Hole taken from | What it adds (eV) | Sum (eV) |
| --- | --- | --- | --- | --- |
| B1 | 180.597 | B1 | -199.343 | -18.746 |
| B2 | 180.877 | B2 | -199.329 | -18.452 |
| B3 | 180.718 | B1 | -199.343 | -18.625 |
| B4 | 180.871 | B2 | -199.329 | -18.458 |
| B5 | 180.741 | B2 | -199.329 | -18.588 |
| B6 | 180.853 | B2 | -199.329 | -18.476 |
| O1 | 518.114 | O13 | -644.763 | -126.649 |
| O2 | 518.291 | O9 | -644.740 | -126.450 |
| O3 | 518.223 | O13 | -644.763 | -126.540 |
| O4 | 518.222 | O13 | -644.763 | -126.541 |
| O5 | 518.357 | O9 | -644.740 | -126.383 |
| O6 | 518.253 | O9 | -644.740 | -126.487 |
| O7 | 518.370 | O9 | -644.740 | -126.370 |
| O8 | 518.451 | O8 | -644.791 | -126.341 |
| O9 | 518.299 | O9 | -644.740 | -126.441 |
| O10 | 518.409 | O8 | -644.791 | -126.383 |
| O11 | 518.432 | O8 | -644.791 | -126.360 |
| O12 | 518.341 | O9 | -644.740 | -126.400 |
| O13 | 518.103 | O13 | -644.763 | -126.661 |
| O14 | 518.402 | O8 | -644.791 | -126.389 |
| O15 | 518.154 | O13 | -644.763 | -126.609 |
| O16 | 518.234 | O13 | -644.763 | -126.530 |
| O17 | 518.248 | O9 | -644.740 | -126.492 |
| O18 | 518.309 | O9 | -644.740 | -126.432 |
| Sn1 | 485.783 | Sn3 | -733.252 | -247.470 |
| Sn2 | 485.865 | Sn3 | -733.252 | -247.388 |
| Sn3 | 485.799 | Sn3 | -733.252 | -247.453 |
| Sn4 | 485.823 | Sn3 | -733.252 | -247.430 |
| Pb1 | 142.767 | Pb1 | -411.236 | -268.469 |
| Pb2 | 142.600 | Pb2 | -410.990 | -268.390 |
| Pb3 | 142.415 | Pb5 | -410.983 | -268.568 |
| Pb4 | 142.735 | Pb1 | -411.236 | -268.501 |
| Pb5 | 142.407 | Pb5 | -410.983 | -268.576 |

### B4PbO7, a competing phase

Within 0.02 Å its space group is Pmn21, and its cell of 24 atoms has these vectors in Å, which fix x, y and z: a₁ = (0.0000, 0.0000, -4.2370); a₂ = (0.0000, -4.4459, 0.0000); a₃ = (-10.8126, 0.0000, 0.0000). Each atom's number in VASP's tables for this cell (a supercell has its own), its site and its fractional coordinates are:

(This output is printed above, under “NMR shieldings of Sn4B6Pb5O18, polymorph F2”.)

(This table is printed above, under “NMR shieldings of Sn4B6Pb5O18, polymorph F2”.)

The ground state in r²SCAN, on a 6×5×2 mesh, where the highest filled level is at 4.3884 and the lowest empty one at 9.2669 eV. Its core levels, by atom, are:

```
       N       E                     dE             d eps       ncg     rms          rms(c)
DAV:  10    -0.312915615015E+03   -0.18961E-05   -0.42371E-06  3632   0.147E-02
   1 F= -.31291562E+03 E0= -.31291562E+03  d E =-.746219E-13

the core state eigenenergies are
   1-  1s   -176.7046
   2-  1s   -176.7046
   3-  1s   -176.4132
   4-  1s   -176.4132
   5-  1s   -176.4132
   6-  1s   -176.4132
   7-  1s   -176.7046
   8-  1s   -176.7046
   9-  1s   -513.1691
  10-  1s   -512.9550
  11-  1s   -512.9550
  12-  1s   -512.9550
  13-  1s   -514.1025
  14-  1s   -514.1025
  15-  1s   -514.1025
  16-  1s   -514.1025
  17-  1s   -513.1691
  18-  1s   -513.1691
  19-  1s   -512.8834
  20-  1s   -512.8834
  21-  1s   -512.9550
  22-  1s   -513.1691
  23-  1s -88305.0748  2s -15830.3300  2p -13585.1046  3s  -3813.2701  3p  -3167.8303
       3d  -2511.6812  4s   -867.9951  4p   -655.3982  4d   -409.1714  4f   -137.3010
       5p    -81.9081  5p    -81.9081
  24-  1s -88305.0748  2s -15830.3300  2p -13585.1046  3s  -3813.2701  3p  -3167.8303
       3d  -2511.6812  4s   -867.9951  4p   -655.3982  4d   -409.1714  4f   -137.3010
       5p    -81.9081  5p    -81.9081
```

The ground state in LAK, on a 6×5×2 mesh, where the highest filled level is at 4.5188 and the lowest empty one at 9.6388 eV. Its core levels, by atom, are:

```
       N       E                     dE             d eps       ncg     rms          rms(c)
DAV:   9    -0.721687366162E+02    0.14784E-05   -0.28483E-05  5688   0.388E-02
   1 F= -.72168737E+02 E0= -.72168737E+02  d E =-.609155E-50

the core state eigenenergies are
   1-  1s   -176.4873
   2-  1s   -176.4873
   3-  1s   -176.1938
   4-  1s   -176.1938
   5-  1s   -176.1938
   6-  1s   -176.1938
   7-  1s   -176.4873
   8-  1s   -176.4873
   9-  1s   -513.7085
  10-  1s   -513.4956
  11-  1s   -513.4956
  12-  1s   -513.4956
  13-  1s   -514.7024
  14-  1s   -514.7024
  15-  1s   -514.7024
  16-  1s   -514.7024
  17-  1s   -513.7085
  18-  1s   -513.7085
  19-  1s   -513.4379
  20-  1s   -513.4379
  21-  1s   -513.4956
  22-  1s   -513.7085
  23-  1s -88339.6672  2s -15852.6821  2p -13609.6955  3s  -3823.4369  3p  -3178.5942
       3d  -2523.7813  4s   -872.7965  4p   -660.1337  4d   -414.0196  4f   -141.6689
       5p    -83.3958  5p    -83.3958
  24-  1s -88339.6672  2s -15852.6821  2p -13609.6955  3s  -3823.4369  3p  -3178.5942
       3d  -2523.7813  4s   -872.7965  4p   -660.1337  4d   -414.0196  4f   -141.6689
       5p    -83.3958  5p    -83.3958
```

A level's depth is the highest filled level less its own energy:

| Site | Shell | Depth in r²SCAN (eV) | Depth in LAK (eV) |
| --- | --- | --- | --- |
| B1 | 1s | 181.093 | 181.006 |
| B2 | 1s | 180.802 | 180.713 |
| O1 | 1s | 517.558 | 518.227 |
| O2 | 1s | 517.343 | 518.014 |
| O3 | 1s | 518.491 | 519.221 |
| O4 | 1s | 517.272 | 517.957 |
| Pb1 | 4f | 141.689 | 146.188 |

Its holes are made in a supercell of 96 atoms, in which a hole's images lie at least 8.9 Å away. The electron leaves the cell, whose charge a uniform background cancels.

The charge's images are screened by the electrons' permittivity, which r²SCAN gives, for independent particles and at zero frequency, as:

```
  frequency dependent      REAL DIELECTRIC FUNCTION (independent particle, no local field effects) density-density
     E(ev)        X           Y           Z
  ------------------------------------------------
    0.000000    3.639895    3.642871    3.632461
```

Only the diagonal is shown and used.

With it, Ewald's sum for a point charge in this supercell gives 0.596 eV, which the images have taken off the hole's energy and is added back.

A hole in B1's 1s shell, on a 2×2×2 mesh. The settings with the hole are below, and then the last cycles without it and with it.

```
ENCUT = 450
LREAL = Auto
NBANDS = 247
ISMEAR = 0
SIGMA = 0.03
METAGGA = R2SCAN
ICORELEVEL = 2
CLNT = 1
CLN = 1
CLL = 0
CLZ = 1
NELECT = 464.0

       N       E                     dE             d eps       ncg     rms          rms(c)
DAV:   8    -0.125525754038E+04    0.13484E-03   -0.82073E-04  4192   0.655E-02    0.213E-01
DAV:   9    -0.125525755358E+04   -0.13202E-04   -0.43698E-05  2304   0.236E-02
   1 F= -.12552576E+04 E0= -.12552576E+04  d E =-.426247E-17
the core state eigenenergies are
   1-  1s   -177.2054

       N       E                     dE             d eps       ncg     rms          rms(c)
DAV:  12    -0.127766542750E+04   -0.16014E-03   -0.25684E-03  4392   0.139E-01    0.130E-01
DAV:  13    -0.127766540827E+04    0.19233E-04   -0.60236E-04  3768   0.840E-02
   1 F= -.12776654E+04 E0= -.12776654E+04  d E =-.630161E-13
```

VASP's list of core levels for the supercell without the hole has it at -177.2054 eV. So the hole adds (-1277.665) − (-1255.258) + (-177.205) + 0.596 = -199.017 eV to the level's depth.

A hole in B2's 1s shell, on a 2×2×2 mesh. The settings with the hole are below, and then the last cycles without it and with it.

```
ENCUT = 450
LREAL = Auto
NBANDS = 247
ISMEAR = 0
SIGMA = 0.03
METAGGA = R2SCAN
ICORELEVEL = 2
CLNT = 1
CLN = 1
CLL = 0
CLZ = 1
NELECT = 464.0

       N       E                     dE             d eps       ncg     rms          rms(c)
DAV:   8    -0.125525686768E+04    0.13097E-03   -0.83069E-04  4200   0.659E-02    0.212E-01
DAV:   9    -0.125525687924E+04   -0.11564E-04   -0.42196E-05  2312   0.230E-02
   1 F= -.12552569E+04 E0= -.12552569E+04  d E =-.111626E-17
the core state eigenenergies are
   1-  1s   -176.9080

       N       E                     dE             d eps       ncg     rms          rms(c)
DAV:  15    -0.127791491055E+04    0.15317E-03   -0.31333E-04  2992   0.628E-02    0.804E-02
DAV:  16    -0.127791487714E+04    0.33419E-04   -0.23777E-04  2928   0.427E-02
   1 F= -.12779149E+04 E0= -.12779149E+04  d E =-.233071E-12
```

VASP's list of core levels for the supercell without the hole has it at -176.9080 eV. So the hole adds (-1277.915) − (-1255.257) + (-176.908) + 0.596 = -198.970 eV to the level's depth.

A hole in O1's 1s shell, on a 2×2×2 mesh. The settings with the hole are below, and then the last cycles without it and with it.

```
ENCUT = 450
LREAL = Auto
NBANDS = 247
ISMEAR = 0
SIGMA = 0.03
METAGGA = R2SCAN
ICORELEVEL = 2
CLNT = 2
CLN = 1
CLL = 0
CLZ = 1
NELECT = 464.0

       N       E                     dE             d eps       ncg     rms          rms(c)
DAV:   8    -0.125529345605E+04    0.23070E-03   -0.12938E-03  4240   0.893E-02    0.178E-01
DAV:   9    -0.125529343049E+04    0.25566E-04   -0.51415E-05  2304   0.213E-02
   1 F= -.12552934E+04 E0= -.12552934E+04  d E =-.330722E-17
the core state eigenenergies are
  33-  1s   -513.7419

       N       E                     dE             d eps       ncg     rms          rms(c)
DAV:  14    -0.138616695917E+04    0.11805E-03   -0.96977E-04  4048   0.102E-01    0.723E-02
DAV:  15    -0.138616699782E+04   -0.38650E-04   -0.44256E-04  3624   0.675E-02
   1 F= -.13861670E+04 E0= -.13861670E+04  d E =-.330688E-18
```

VASP's list of core levels for the supercell without the hole has it at -513.7419 eV. So the hole adds (-1386.167) − (-1255.293) + (-513.742) + 0.596 = -644.019 eV to the level's depth.

A hole in O3's 1s shell, on a 2×2×2 mesh. The settings with the hole are below, and then the last cycles without it and with it.

```
ENCUT = 450
LREAL = Auto
NBANDS = 247
ISMEAR = 0
SIGMA = 0.03
METAGGA = R2SCAN
ICORELEVEL = 2
CLNT = 2
CLN = 1
CLL = 0
CLZ = 1
NELECT = 464.0

       N       E                     dE             d eps       ncg     rms          rms(c)
DAV:   7    -0.125528598502E+04    0.32345E-03   -0.20186E-03  4976   0.162E-01    0.220E-01
DAV:   8    -0.125528598337E+04    0.16493E-05   -0.21156E-04  2472   0.474E-02
   1 F= -.12552860E+04 E0= -.12552860E+04  d E =-.179426E-16
the core state eigenenergies are
  33-  1s   -514.6939

       N       E                     dE             d eps       ncg     rms          rms(c)
DAV:  11    -0.138512906964E+04   -0.97445E-04   -0.12448E-03  3760   0.779E-02    0.422E-01
DAV:  12    -0.138512904177E+04    0.27875E-04   -0.12500E-04  2336   0.359E-02
   1 F= -.13851290E+04 E0= -.13851290E+04  d E =-.684076E-25
```

VASP's list of core levels for the supercell without the hole has it at -514.6939 eV. So the hole adds (-1385.129) − (-1255.286) + (-514.694) + 0.596 = -643.941 eV to the level's depth.

A hole in O4's 1s shell, on a 2×2×2 mesh. The settings with the hole are below, and then the last cycles without it and with it.

```
ENCUT = 450
LREAL = Auto
NBANDS = 247
ISMEAR = 0
SIGMA = 0.03
METAGGA = R2SCAN
ICORELEVEL = 2
CLNT = 2
CLN = 1
CLL = 0
CLZ = 1
NELECT = 464.0

       N       E                     dE             d eps       ncg     rms          rms(c)
DAV:   8    -0.125529293923E+04    0.19437E-03   -0.11429E-03  4232   0.824E-02    0.170E-01
DAV:   9    -0.125529292040E+04    0.18835E-04   -0.45906E-05  2296   0.206E-02
   1 F= -.12552929E+04 E0= -.12552929E+04  d E =-.194804E-18
the core state eigenenergies are
  33-  1s   -513.4414

       N       E                     dE             d eps       ncg     rms          rms(c)
DAV:  14    -0.138639434218E+04    0.25928E-03   -0.19756E-03  5216   0.134E-01    0.142E-01
DAV:  15    -0.138639429760E+04    0.44578E-04   -0.25471E-04  2712   0.680E-02
   1 F= -.13863943E+04 E0= -.13863943E+04  d E =-.408295E-24
```

VASP's list of core levels for the supercell without the hole has it at -513.4414 eV. So the hole adds (-1386.394) − (-1255.293) + (-513.441) + 0.596 = -643.947 eV to the level's depth.

A hole in Pb1's 4f shell, on a 2×2×2 mesh. The settings with the hole are below, and then the last cycles without it and with it.

```
ENCUT = 450
LREAL = Auto
NBANDS = 253
ISMEAR = 0
SIGMA = 0.03
NELECT = 476.0
METAGGA = R2SCAN
ICORELEVEL = 2
CLNT = 3
CLN = 4
CLL = 3
CLZ = 1

       N       E                     dE             d eps       ncg     rms          rms(c)
DAV:   8    -0.125484886918E+04    0.23635E-04   -0.99674E-04  5027   0.871E-02    0.174E-01
DAV:   9    -0.125484886953E+04   -0.35221E-06   -0.56796E-05  2391   0.260E-02
   1 F= -.12548489E+04 E0= -.12548489E+04  d E =-.286745E-27
the core state eigenenergies are
  89-  1s -88305.5607  2s -15830.8184  2p -13585.5928  3s  -3813.7621  3p  -3168.3224
       3d  -2512.1729  4s   -868.4927  4p   -655.8964  4d   -409.6700  4f   -137.8001
       5p    -82.4150  5p    -82.4150

       N       E                     dE             d eps       ncg     rms          rms(c)
DAV:  14    -0.152845579467E+04    0.11683E-03   -0.57000E-04  4094   0.101E-01    0.722E-02
DAV:  15    -0.152845585524E+04   -0.60569E-04   -0.86798E-04  4766   0.957E-02
   1 F= -.15284559E+04 E0= -.15284559E+04  d E =-.162113-154
```

VASP's list of core levels for the supercell without the hole has it at -137.8001 eV. So the hole adds (-1528.456) − (-1254.849) + (-137.800) + 0.596 = -410.811 eV to the level's depth.

| Site | Depth (eV) | Hole taken from | What it adds (eV) | Sum (eV) |
| --- | --- | --- | --- | --- |
| B1 | 181.093 | B1 | -199.017 | -17.924 |
| B2 | 180.802 | B2 | -198.970 | -18.168 |
| O1 | 517.558 | O1 | -644.019 | -126.462 |
| O2 | 517.343 | O1 | -644.019 | -126.676 |
| O3 | 518.491 | O3 | -643.941 | -125.450 |
| O4 | 517.272 | O4 | -643.947 | -126.675 |
| Pb1 | 141.689 | Pb1 | -410.811 | -269.121 |

### SnO2, a competing phase

Within 0.02 Å its space group is P42/mnm, and its cell of 6 atoms has these vectors in Å, which fix x, y and z: a₁ = (0.0000, 0.0000, 3.2004); a₂ = (4.7469, 0.0000, 0.0000); a₃ = (0.0000, 4.7469, 0.0000). Each atom's number in VASP's tables for this cell (a supercell has its own), its site and its fractional coordinates are:

```
  1 O1    0.50000 0.19420 0.80580
  2 O1    0.50000 0.80580 0.19420
  3 O1    0.00000 0.30580 0.30580
  4 O1    0.00000 0.69420 0.69420
  5 Sn1   0.50000 0.50000 0.50000
  6 Sn1   0.00000 0.00000 0.00000
```

| Site | Atoms in the cell | Neighbours (within 1.2 times either atom's nearest, as they are or scaled by covalent radii, with no atom but hydrogen between; a cation among anions lists only those) |
| --- | --- | --- |
| O1 | 4 | 3 Sn at 2.05–2.06 Å |
| Sn1 | 2 | 6 O at 2.05–2.06 Å |

The ground state in r²SCAN, on a 7×5×5 mesh, where the highest filled level is at 4.4799 and the lowest empty one at 6.2854 eV. Its core levels, by atom, are:

```
       N       E                     dE             d eps       ncg     rms          rms(c)
DAV:   8    -0.847728355569E+02   -0.11978E-06   -0.76472E-06  2240   0.509E-02
   1 F= -.84772836E+02 E0= -.84772836E+02  d E =-.138718E-11

the core state eigenenergies are
   1-  1s   -512.6736
   2-  1s   -512.6736
   3-  1s   -512.6736
   4-  1s   -512.6736
   5-  1s -29114.7545  2s  -4411.3509  2p  -3965.1595  3s   -853.6420  3p   -706.6169
       3d   -480.3347  4s   -131.0552  4p    -86.1536
   6-  1s -29114.7545  2s  -4411.3509  2p  -3965.1595  3s   -853.6420  3p   -706.6169
       3d   -480.3347  4s   -131.0552  4p    -86.1536
```

The ground state in LAK, on a 7×5×5 mesh, where the highest filled level is at 4.6743 and the lowest empty one at 6.7402 eV. Its core levels, by atom, are:

```
       N       E                     dE             d eps       ncg     rms          rms(c)
DAV:  11     0.255734927092E+02    0.42162E-06   -0.41124E-07  1320   0.157E-02
   1 F= 0.25573493E+02 E0= 0.25573493E+02  d E =-.381065E-18

the core state eigenenergies are
   1-  1s   -513.0731
   2-  1s   -513.0731
   3-  1s   -513.0731
   4-  1s   -513.0731
   5-  1s -29136.6288  2s  -4423.3616  2p  -3978.2024  3s   -858.1566  3p   -711.2180
       3d   -485.4260  4s   -132.9566  4p    -87.9420
   6-  1s -29136.6288  2s  -4423.3616  2p  -3978.2024  3s   -858.1566  3p   -711.2180
       3d   -485.4260  4s   -132.9566  4p    -87.9420
```

A level's depth is the highest filled level less its own energy:

| Site | Shell | Depth in r²SCAN (eV) | Depth in LAK (eV) |
| --- | --- | --- | --- |
| O1 | 1s | 517.154 | 517.747 |
| Sn1 | 3d | 484.815 | 490.100 |

Its holes are made in a supercell of 48 atoms, in which a hole's images lie at least 9.3 Å away. The electron leaves the cell, whose charge a uniform background cancels.

The charge's images are screened by the electrons' permittivity, which r²SCAN gives, for independent particles and at zero frequency, as:

```
  frequency dependent      REAL DIELECTRIC FUNCTION (independent particle, no local field effects) density-density
     E(ev)        X           Y           Z          XY          YZ          ZX
  --------------------------------------------------------------------------------------------------------------
    0.000000    3.743917    3.743917    4.075145   -0.000000    0.000000    0.000000
```

With it, Ewald's sum for a point charge in this supercell gives 0.649 eV, which the images have taken off the hole's energy and is added back.

A hole in O1's 1s shell, on a 3×3×3 mesh. The settings with the hole are below, and then the last cycles without it and with it.

```
ENCUT = 450
LREAL = Auto
NBANDS = 136
ISMEAR = 0
SIGMA = 0.03
METAGGA = R2SCAN
ICORELEVEL = 2
CLNT = 1
CLN = 1
CLL = 0
CLZ = 1
NELECT = 256.0

       N       E                     dE             d eps       ncg     rms          rms(c)
DAV:  11    -0.679901406664E+03    0.24727E-03   -0.14193E-03  3088   0.204E-01    0.941E-03
DAV:  12    -0.679901409424E+03   -0.27608E-05   -0.65444E-05  1472   0.314E-02
   1 F= -.67990141E+03 E0= -.67990141E+03  d E =-.108927E-11
the core state eigenenergies are
   1-  1s   -513.5929

       N       E                     dE             d eps       ncg     rms          rms(c)
DAV:  12    -0.811840183553E+03    0.81058E-04   -0.73631E-04  2216   0.106E-01    0.378E-02
DAV:  13    -0.811840203250E+03   -0.19698E-04   -0.17426E-04  1672   0.489E-02
   1 F= -.81184020E+03 E0= -.81184020E+03  d E =-.249959E-17
```

VASP's list of core levels for the supercell without the hole has it at -513.5929 eV. So the hole adds (-811.840) − (-679.901) + (-513.593) + 0.649 = -644.883 eV to the level's depth.

A hole in Sn1's 3d shell, on a 3×3×3 mesh. The settings with the hole are below, and then the last cycles without it and with it.

```
ENCUT = 450
LREAL = Auto
NBANDS = 141
ISMEAR = 0
SIGMA = 0.03
NELECT = 266.0
METAGGA = R2SCAN
ICORELEVEL = 2
CLNT = 2
CLN = 3
CLL = 2
CLZ = 1

       N       E                     dE             d eps       ncg     rms          rms(c)
DAV:   7    -0.679793665553E+03    0.76744E-03   -0.40463E-03  3534   0.297E-01    0.826E-02
DAV:   8    -0.679793650369E+03    0.15183E-04   -0.17562E-04  2160   0.706E-02
   1 F= -.67979365E+03 E0= -.67979365E+03  d E =-.447355E-11
the core state eigenenergies are
  33-  1s -29115.5517  2s  -4412.1480  2p  -3965.9567  3s   -854.4396  3p   -707.4145
       3d   -481.1323  4s   -131.8533  4p    -86.9517

       N       E                     dE             d eps       ncg     rms          rms(c)
DAV:  14    -0.932376616464E+03    0.70048E-04   -0.21203E-04  2472   0.642E-02    0.838E-02
DAV:  15    -0.932376583302E+03    0.33162E-04   -0.42827E-05  1480   0.702E-02
   1 F= -.93237658E+03 E0= -.93237658E+03  d E =-.163928E-12
```

VASP's list of core levels for the supercell without the hole has it at -481.1323 eV. So the hole adds (-932.377) − (-679.794) + (-481.132) + 0.649 = -733.067 eV to the level's depth.

| Site | Depth (eV) | Hole taken from | What it adds (eV) | Sum (eV) |
| --- | --- | --- | --- | --- |
| O1 | 517.154 | O1 | -644.883 | -127.730 |
| Sn1 | 484.815 | Sn1 | -733.067 | -248.252 |

### Pb, a competing phase

Within 0.02 Å its space group is Fm-3m, and its cell of 1 atom has these vectors in Å, which fix x, y and z: a₁ = (0.0000, 2.4837, 2.4837); a₂ = (2.4837, 0.0000, 2.4837); a₃ = (2.4837, 2.4837, 0.0000). Each atom's number in VASP's tables for this cell (a supercell has its own), its site and its fractional coordinates are:

```
  1 Pb1   0.50000 0.50000 0.50000
```

| Site | Atoms in the cell | Neighbours (within 1.2 times either atom's nearest, as they are or scaled by covalent radii, with no atom but hydrogen between; a cation among anions lists only those) |
| --- | --- | --- |
| Pb1 | 1 | 12 Pb at 3.51 Å |

The ground state in r²SCAN, on a 12×12×12 mesh, where the Fermi level is at 3.6711 eV. Its core levels, by atom, are:

```
       N       E                     dE             d eps       ncg     rms          rms(c)
DAV:   8    -0.560357425280E+02    0.37513E-07   -0.13165E-08  1648   0.206E-03
   1 F= -.56035743E+02 E0= -.56032603E+02  d E =-.627920E-02

the core state eigenenergies are
   1-  1s -88307.9698  2s -15833.2502  2p -13588.0236  3s  -3816.1889  3p  -3170.7489
       3d  -2514.6027  4s   -870.8995  4p   -658.3010  4d   -412.0736  4f   -140.2020
       5p    -84.7373  5p    -84.7373
```

The ground state in LAK, on a 12×12×12 mesh, where the Fermi level is at 4.1165 eV. Its core levels, by atom, are:

```
       N       E                     dE             d eps       ncg     rms          rms(c)
DAV:  11     0.544090512459E+02   -0.71965E-07   -0.15943E-09  1384   0.548E-04
   1 F= 0.54409051E+02 E0= 0.54411874E+02  d E =-.564483E-02

the core state eigenenergies are
   1-  1s -88342.3844  2s -15855.4341  2p -13612.4461  3s  -3826.1866  3p  -3181.3436
       3d  -2526.5341  4s   -875.5342  4p   -662.8701  4d   -416.7559  4f   -144.4046
       5p    -86.1100  5p    -86.1100
```

A level's depth is the Fermi level less its own energy:

| Site | Shell | Depth in r²SCAN (eV) | Depth in LAK (eV) |
| --- | --- | --- | --- |
| Pb1 | 4f | 143.873 | 148.521 |

Its holes are made in a supercell of 27 atoms, in which a hole's images lie at least 10.5 Å away. It has no gap, so the electron stays in the cell, at the Fermi level.

A hole in Pb1's 4f shell, on a 4×4×4 mesh. The settings with the hole are below, and then the last cycles without it and with it.

```
ENCUT = 450
LREAL = Auto
NBANDS = 73
ISMEAR = 0
SIGMA = 0.1
NELECT = 121.0
METAGGA = R2SCAN
ICORELEVEL = 2
CLNT = 1
CLN = 4
CLL = 3
CLZ = 1

       N       E                     dE             d eps       ncg     rms          rms(c)
DAV:   6    -0.152013481323E+04   -0.26744E-03   -0.37949E-04  2568   0.772E-02    0.504E-02
DAV:   7    -0.152013482168E+04   -0.84519E-05   -0.39960E-05  1396   0.249E-02
   1 F= -.15201348E+04 E0= -.15200921E+04  d E =-.855380E-01
the core state eigenenergies are
   1-  1s -88306.7917  2s -15832.0748  2p -13586.8480  3s  -3815.0170  3p  -3169.5771
       3d  -2513.4305  4s   -869.7328  4p   -657.1349  4d   -410.9079  4f   -139.0367
       5p    -83.5783  5p    -83.5783

       N       E                     dE             d eps       ncg     rms          rms(c)
DAV:  12    -0.178918709415E+04   -0.49805E-04   -0.10045E-04  1898   0.401E-02    0.201E-02
DAV:  13    -0.178918709336E+04    0.79711E-06   -0.14843E-05  1190   0.274E-02
   1 F= -.17891871E+04 E0= -.17891456E+04  d E =-.830012E-01
```

VASP's list of core levels for the supercell without the hole has it at -139.0367 eV, and that run has its Fermi level at 4.8288 eV. So the hole adds (-1789.146) − (-1520.092) + (-139.037) − (4.829) = -412.919 eV to the level's depth.

| Site | Depth (eV) | Hole taken from | What it adds (eV) | Sum (eV) |
| --- | --- | --- | --- | --- |
| Pb1 | 143.873 | Pb1 | -412.919 | -269.046 |

### Sn, a competing phase

Within 0.02 Å its space group is Fd-3m, and its cell of 2 atoms has these vectors in Å, which fix x, y and z: a₁ = (0.0000, 3.2705, 3.2705); a₂ = (3.2705, 0.0000, 3.2705); a₃ = (3.2705, 3.2705, 0.0000). Each atom's number in VASP's tables for this cell (a supercell has its own), its site and its fractional coordinates are:

```
  1 Sn1   0.00000 0.00000 0.00000
  2 Sn1   0.25000 0.25000 0.25000
```

| Site | Atoms in the cell | Neighbours (within 1.2 times either atom's nearest, as they are or scaled by covalent radii, with no atom but hydrogen between; a cation among anions lists only those) |
| --- | --- | --- |
| Sn1 | 2 | 4 Sn at 2.83 Å |

The ground state in r²SCAN, on a 9×9×9 mesh, where the Fermi level is at 3.4979 eV. Its core levels, by atom, are:

```
       N       E                     dE             d eps       ncg     rms          rms(c)
DAV:  10    -0.494993080269E+02   -0.11231E-06   -0.63499E-08  1240   0.634E-03
   1 F= -.49499308E+02 E0= -.49499077E+02  d E =-.462891E-03

the core state eigenenergies are
   1-  1s -29117.8906  2s  -4414.6188  2p  -3968.4285  3s   -856.7921  3p   -709.7682
       3d   -483.5053  4s   -133.9522  4p    -89.0249
   2-  1s -29117.8906  2s  -4414.6188  2p  -3968.4285  3s   -856.7921  3p   -709.7682
       3d   -483.5053  4s   -133.9522  4p    -89.0249
```

The ground state in LAK, on a 9×9×9 mesh, where the Fermi level is at 3.8305 eV. Its core levels, by atom, are:

```
       N       E                     dE             d eps       ncg     rms          rms(c)
DAV:  16     0.558008999394E+02    0.21508E-07   -0.24170E-08  1128   0.827E-03
   1 F= 0.55800900E+02 E0= 0.55801031E+02  d E =-.261714E-03

the core state eigenenergies are
   1-  1s -29139.4963  2s  -4426.3804  2p  -3981.2218  3s   -861.1004  3p   -714.1623
       3d   -488.3821  4s   -135.6895  4p    -90.6583
   2-  1s -29139.4963  2s  -4426.3804  2p  -3981.2218  3s   -861.1004  3p   -714.1623
       3d   -488.3821  4s   -135.6895  4p    -90.6583
```

A level's depth is the Fermi level less its own energy:

| Site | Shell | Depth in r²SCAN (eV) | Depth in LAK (eV) |
| --- | --- | --- | --- |
| Sn1 | 3d | 487.003 | 492.213 |

Its holes are made in a supercell of 26 atoms, in which a hole's images lie at least 10.3 Å away. It has no gap, so the electron stays in the cell, at the Fermi level.

A hole in Sn1's 3d shell, on a 4×4×4 mesh. The settings with the hole are below, and then the last cycles without it and with it.

```
ENCUT = 450
LREAL = Auto
NBANDS = 69
ISMEAR = 0
SIGMA = 0.1
NELECT = 115.0
METAGGA = R2SCAN
ICORELEVEL = 2
CLNT = 1
CLN = 3
CLL = 2
CLZ = 1

       N       E                     dE             d eps       ncg     rms          rms(c)
DAV:   5    -0.643461376908E+03    0.28827E-04   -0.84571E-05  1886   0.114E-01    0.124E-02
DAV:   6    -0.643461358746E+03    0.18162E-04   -0.20407E-05  1453   0.455E-02
   1 F= -.64346136E+03 E0= -.64345905E+03  d E =-.460836E-02
the core state eigenenergies are
   1-  1s -29118.1303  2s  -4414.8590  2p  -3968.6687  3s   -857.0315  3p   -710.0077
       3d   -483.7449  4s   -134.1898  4p    -89.2626

       N       E                     dE             d eps       ncg     rms          rms(c)
DAV:  12    -0.890866174202E+03   -0.37619E-04   -0.54536E-04  2715   0.983E-02    0.428E-02
DAV:  13    -0.890866187285E+03   -0.13083E-04   -0.58259E-05  1724   0.301E-02
   1 F= -.89086619E+03 E0= -.89085980E+03  d E =-.127825E-01
```

VASP's list of core levels for the supercell without the hole has it at -483.7449 eV, and that run has its Fermi level at 3.2682 eV. So the hole adds (-890.860) − (-643.459) + (-483.745) − (3.268) = -734.414 eV to the level's depth.

| Site | Depth (eV) | Hole taken from | What it adds (eV) | Sum (eV) |
| --- | --- | --- | --- | --- |
| Sn1 | 487.003 | Sn1 | -734.414 | -247.411 |

### Shifts

The mean of B's sums in B4PbO7, weighted by atoms, is -18.046 eV. So B1's line lies at -18.522 − (-18.046) = -0.48 eV from it. The column without the hole is the same difference of the depths alone, and the error bar is how much that changes in LAK.

| Element | Reference | Mean of its sums (eV) |
| --- | --- | --- |
| B | B4PbO7 | -18.046 |
| O | B4PbO7 | -126.264 |
| Sn | SnO2 | -248.252 |
| Pb | B4PbO7 | -269.121 |

| Line | Phase | Site | Atoms | Reference | Shift (eV) | That shell's level, without the hole (eV) | Own hole |
| --- | --- | --- | --- | --- | --- | --- | --- |
| B 1s | F2-6 | B1 | 1 | B4PbO7 | -0.48 ± 0.02 | -0.14 | no |
| B 1s | F2-6 | B2 | 1 | B4PbO7 | -0.68 ± 0.03 | -0.32 | no |
| B 1s | F2-6 | B3 | 1 | B4PbO7 | -0.38 ± 0.01 | -0.05 | yes |
| B 1s | F2-6 | B4 | 1 | B4PbO7 | -0.71 ± 0.03 | -0.35 | yes |
| B 1s | F2-6 | B5 | 1 | B4PbO7 | -0.42 ± 0.02 | -0.08 | no |
| B 1s | F2-6 | B6 | 1 | B4PbO7 | -0.49 ± 0.02 | -0.16 | no |
| B 1s | F2-1 | B1 | 1 | B4PbO7 | -0.70 ± 0.03 | -0.35 | yes |
| B 1s | F2-1 | B2 | 1 | B4PbO7 | -0.41 ± 0.01 | -0.07 | yes |
| B 1s | F2-1 | B3 | 1 | B4PbO7 | -0.58 ± 0.03 | -0.23 | no |
| B 1s | F2-1 | B4 | 1 | B4PbO7 | -0.41 ± 0.01 | -0.08 | no |
| B 1s | F2-1 | B5 | 1 | B4PbO7 | -0.54 ± 0.02 | -0.21 | no |
| B 1s | F2-1 | B6 | 1 | B4PbO7 | -0.43 ± 0.01 | -0.09 | no |
| B 1s | B4PbO7 | B1 | 4 | B4PbO7 | +0.12 ± <0.01 | +0.15 | yes |
| B 1s | B4PbO7 | B2 | 4 | B4PbO7 | -0.12 ± <0.01 | -0.15 | yes |
| O 1s | F2-6 | O1 | 1 | B4PbO7 | -0.23 ± 0.06 | +0.52 | no |
| O 1s | F2-6 | O2 | 1 | B4PbO7 | -0.17 ± 0.04 | +0.59 | no |
| O 1s | F2-6 | O3 | 1 | B4PbO7 | -0.06 ± 0.05 | +0.71 | yes |
| O 1s | F2-6 | O4 | 1 | B4PbO7 | -0.07 ± 0.05 | +0.70 | no |
| O 1s | F2-6 | O5 | 1 | B4PbO7 | -0.14 ± 0.05 | +0.61 | no |
| O 1s | F2-6 | O6 | 1 | B4PbO7 | -0.17 ± 0.04 | +0.58 | yes |
| O 1s | F2-6 | O7 | 1 | B4PbO7 | -0.20 ± 0.06 | +0.55 | no |
| O 1s | F2-6 | O8 | 1 | B4PbO7 | -0.28 ± 0.02 | +0.50 | no |
| O 1s | F2-6 | O9 | 1 | B4PbO7 | -0.16 ± 0.05 | +0.59 | no |
| O 1s | F2-6 | O10 | 1 | B4PbO7 | -0.13 ± 0.05 | +0.63 | no |
| O 1s | F2-6 | O11 | 1 | B4PbO7 | -0.30 ± 0.02 | +0.48 | no |
| O 1s | F2-6 | O12 | 1 | B4PbO7 | -0.40 ± 0.03 | +0.38 | yes |
| O 1s | F2-6 | O13 | 1 | B4PbO7 | -0.14 ± 0.05 | +0.61 | no |
| O 1s | F2-6 | O14 | 1 | B4PbO7 | -0.24 ± 0.03 | +0.54 | no |
| O 1s | F2-6 | O15 | 1 | B4PbO7 | -0.22 ± 0.05 | +0.53 | no |
| O 1s | F2-6 | O16 | 1 | B4PbO7 | -0.12 ± 0.04 | +0.63 | no |
| O 1s | F2-6 | O17 | 1 | B4PbO7 | -0.37 ± 0.02 | +0.42 | no |
| O 1s | F2-6 | O18 | 1 | B4PbO7 | -0.38 ± 0.03 | +0.41 | no |
| O 1s | F2-1 | O1 | 1 | B4PbO7 | -0.38 ± 0.02 | +0.39 | no |
| O 1s | F2-1 | O2 | 1 | B4PbO7 | -0.19 ± 0.05 | +0.57 | no |
| O 1s | F2-1 | O3 | 1 | B4PbO7 | -0.28 ± 0.02 | +0.50 | no |
| O 1s | F2-1 | O4 | 1 | B4PbO7 | -0.28 ± 0.03 | +0.50 | no |
| O 1s | F2-1 | O5 | 1 | B4PbO7 | -0.12 ± 0.04 | +0.64 | no |
| O 1s | F2-1 | O6 | 1 | B4PbO7 | -0.22 ± 0.07 | +0.53 | no |
| O 1s | F2-1 | O7 | 1 | B4PbO7 | -0.11 ± 0.04 | +0.65 | no |
| O 1s | F2-1 | O8 | 1 | B4PbO7 | -0.08 ± 0.04 | +0.73 | yes |
| O 1s | F2-1 | O9 | 1 | B4PbO7 | -0.18 ± 0.04 | +0.58 | yes |
| O 1s | F2-1 | O10 | 1 | B4PbO7 | -0.12 ± 0.04 | +0.69 | no |
| O 1s | F2-1 | O11 | 1 | B4PbO7 | -0.10 ± 0.05 | +0.71 | no |
| O 1s | F2-1 | O12 | 1 | B4PbO7 | -0.14 ± 0.06 | +0.62 | no |
| O 1s | F2-1 | O13 | 1 | B4PbO7 | -0.40 ± 0.03 | +0.38 | yes |
| O 1s | F2-1 | O14 | 1 | B4PbO7 | -0.12 ± 0.05 | +0.68 | no |
| O 1s | F2-1 | O15 | 1 | B4PbO7 | -0.34 ± 0.03 | +0.43 | no |
| O 1s | F2-1 | O16 | 1 | B4PbO7 | -0.27 ± 0.02 | +0.51 | no |
| O 1s | F2-1 | O17 | 1 | B4PbO7 | -0.23 ± 0.06 | +0.53 | no |
| O 1s | F2-1 | O18 | 1 | B4PbO7 | -0.17 ± 0.05 | +0.59 | no |
| O 1s | B4PbO7 | O1 | 4 | B4PbO7 | -0.20 ± 0.02 | -0.16 | yes |
| O 1s | B4PbO7 | O2 | 4 | B4PbO7 | -0.41 ± 0.02 | -0.38 | no |
| O 1s | B4PbO7 | O3 | 4 | B4PbO7 | +0.81 ± 0.04 | +0.77 | yes |
| O 1s | B4PbO7 | O4 | 2 | B4PbO7 | -0.41 ± <0.01 | -0.45 | yes |
| O 1s | SnO2 | O1 | 4 | B4PbO7 | -1.47 ± 0.10 | -0.57 | yes |
| Sn 3d | F2-6 | Sn1 | 1 | SnO2 | +0.81 ± 0.06 | +0.96 | no |
| Sn 3d | F2-6 | Sn2 | 1 | SnO2 | +0.88 ± 0.07 | +1.03 | no |
| Sn 3d | F2-6 | Sn3 | 1 | SnO2 | +0.84 ± 0.06 | +0.99 | no |
| Sn 3d | F2-6 | Sn4 | 1 | SnO2 | +0.82 ± 0.06 | +0.97 | yes |
| Sn 3d | F2-1 | Sn1 | 1 | SnO2 | +0.78 ± 0.07 | +0.97 | no |
| Sn 3d | F2-1 | Sn2 | 1 | SnO2 | +0.86 ± 0.07 | +1.05 | no |
| Sn 3d | F2-1 | Sn3 | 1 | SnO2 | +0.80 ± 0.06 | +0.98 | yes |
| Sn 3d | F2-1 | Sn4 | 1 | SnO2 | +0.82 ± 0.07 | +1.01 | no |
| Sn 3d | Sn | Sn1 | 2 | SnO2 | +0.84 ± 0.08 | +2.19 | yes |
| Pb 4f | F2-6 | Pb1 | 1 | B4PbO7 | +0.65 ± 0.06 | +0.83 | yes |
| Pb 4f | F2-6 | Pb2 | 1 | B4PbO7 | +0.68 ± 0.05 | +1.07 | yes |
| Pb 4f | F2-6 | Pb3 | 1 | B4PbO7 | +0.62 ± 0.06 | +0.81 | no |
| Pb 4f | F2-6 | Pb4 | 1 | B4PbO7 | +0.68 ± 0.06 | +1.07 | no |
| Pb 4f | F2-6 | Pb5 | 1 | B4PbO7 | +0.51 ± 0.06 | +0.68 | yes |
| Pb 4f | F2-1 | Pb1 | 1 | B4PbO7 | +0.65 ± 0.06 | +1.08 | yes |
| Pb 4f | F2-1 | Pb2 | 1 | B4PbO7 | +0.73 ± 0.06 | +0.91 | yes |
| Pb 4f | F2-1 | Pb3 | 1 | B4PbO7 | +0.55 ± 0.06 | +0.73 | no |
| Pb 4f | F2-1 | Pb4 | 1 | B4PbO7 | +0.62 ± 0.06 | +1.05 | no |
| Pb 4f | F2-1 | Pb5 | 1 | B4PbO7 | +0.55 ± 0.06 | +0.72 | yes |
| Pb 4f | Pb | Pb1 | 1 | B4PbO7 | +0.08 ± 0.15 | +2.18 | yes |

The spacing of two elements' lines needs no valence top, and no correction for images while both holes stay compact, so its change from a competing phase is the surer mark. Its error bar is how much the same change, taken from the depths alone, differs in LAK.

| Lines | Phase | Competing phase | Difference of the mean sums (eV) | The same in the competing phase (eV) | Change (eV) |
| --- | --- | --- | --- | --- | --- |
| O 1s − B 1s | F2-6 | B4PbO7 | -107.901 | -108.218 | +0.32 ± 0.06 |
| O 1s − B 1s | F2-1 | B4PbO7 | -107.912 | -108.218 | +0.31 ± 0.06 |
| Pb 4f − B 1s | F2-6 | B4PbO7 | -249.920 | -251.075 | +1.16 ± 0.08 |
| Pb 4f − B 1s | F2-1 | B4PbO7 | -249.943 | -251.075 | +1.13 ± 0.08 |
| Sn 3d − O 1s | F2-6 | SnO2 | -120.938 | -120.522 | -0.42 ± 0.08 |
| Sn 3d − O 1s | F2-1 | SnO2 | -120.965 | -120.522 | -0.44 ± 0.07 |
| Pb 4f − O 1s | F2-6 | B4PbO7 | -142.020 | -142.857 | +0.84 ± 0.01 |
| Pb 4f − O 1s | F2-1 | B4PbO7 | -142.031 | -142.857 | +0.83 ± 0.02 |

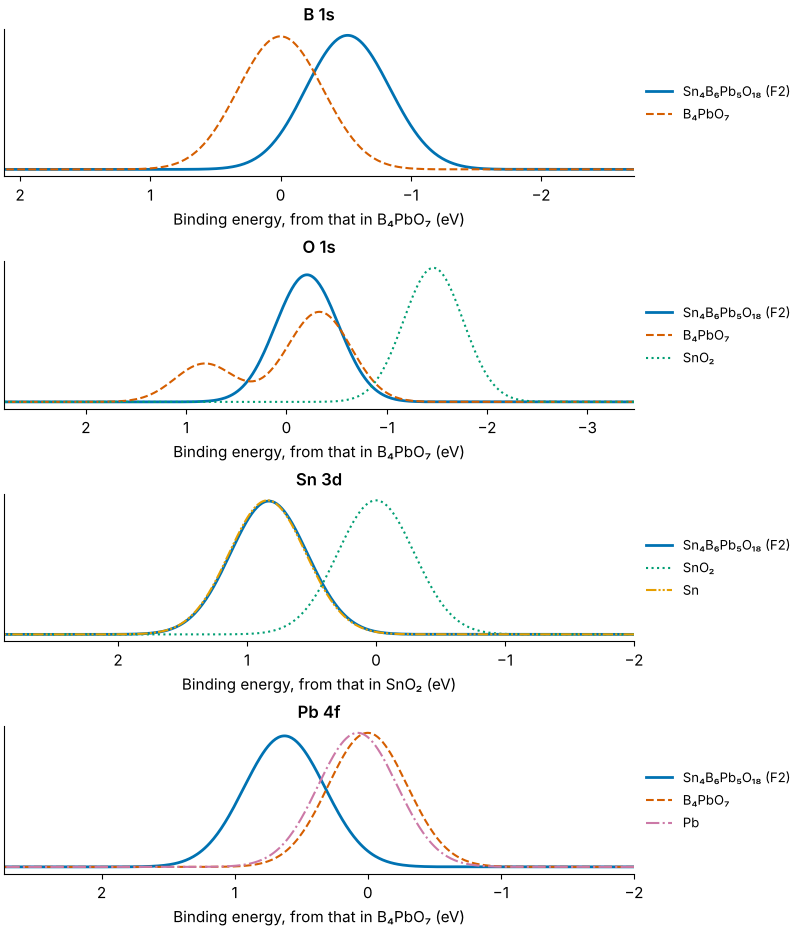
The core-level photoemission lines of Sn4B6Pb5O18 (F2) and of its competing phases, with a core hole, in r²SCAN. Each crystal's energies are counted from its own valence top, or Fermi level if it has no gap, so unless both are metals, an offset between two crystals' lines includes the difference between those zeros. Each panel's zero is the mean line of the phase that its axis names. Lines are drawn 0.7 eV wide, without spin–orbit partners or satellites.

### Wall times

Each is the whole time from the start to the converged result. Like runs can differ several times over from one machine to another.

```
VASP, r²SCAN, core levels, Sn4B6Pb5O18 (F2-6), 33 atoms, 500 eV, 5×3×2 k-points: 10.4 min on 16 virtual CPU cores (AMD EPYC)
VASP, LAK, core levels, Sn4B6Pb5O18 (F2-6), 33 atoms, 500 eV, 5×3×2 k-points: 11.4 min on 16 virtual CPU cores (Intel(R) Xeon(R) Processor)
VASP, r²SCAN, permittivity, Sn4B6Pb5O18 (F2-6), 33 atoms, 450 eV, 6×4×2 k-points: 43.0 min on 16 virtual CPU cores (AMD EPYC)
VASP, r²SCAN, ground state, a hole in B3's 1s and its K edge, Sn4B6Pb5O18 (F2-6), 66 atoms, 450 eV, 2×2×2 k-points, then 768 bands on 3×3×2: 16.1 min on 16 virtual CPU cores (AMD EPYC)
VASP, r²SCAN, ground state, a hole in B4's 1s and its K edge, Sn4B6Pb5O18 (F2-6), 66 atoms, 450 eV, 2×2×2 k-points, then 768 bands on 3×3×2: 19.7 min on 16 virtual CPU cores (Intel(R) Xeon(R) Processor)
VASP, r²SCAN, ground state, a hole in O3's 1s and its K edge, Sn4B6Pb5O18 (F2-6), 66 atoms, 450 eV, 2×2×2 k-points, then 768 bands on 3×3×2: 20.1 min on 16 virtual CPU cores (Intel(R) Xeon(R) Processor)
VASP, r²SCAN, ground state, a hole in O6's 1s and its K edge, Sn4B6Pb5O18 (F2-6), 66 atoms, 450 eV, 2×2×2 k-points, then 768 bands on 3×3×2: 16.5 min on 16 virtual CPU cores (AMD EPYC)
VASP, r²SCAN, ground state, a hole in O12's 1s and its K edge, Sn4B6Pb5O18 (F2-6), 66 atoms, 450 eV, 2×2×2 k-points, then 768 bands on 3×3×2: 15.0 min on 16 virtual CPU cores (Intel(R) Xeon(R) Processor)
VASP, r²SCAN, ground state and a hole in Sn4's 3d, Sn4B6Pb5O18 (F2-6), 66 atoms, 450 eV, 2×2×2 k-points: 8.6 min on 16 virtual CPU cores (Intel(R) Xeon(R) Processor)
VASP, r²SCAN, ground state and a hole in Pb1's 4f, Sn4B6Pb5O18 (F2-6), 66 atoms, 450 eV, 2×2×2 k-points: 11.0 min on 16 virtual CPU cores (Intel(R) Xeon(R) Processor @ 2.80GHz)
VASP, r²SCAN, ground state and a hole in Pb2's 4f, Sn4B6Pb5O18 (F2-6), 66 atoms, 450 eV, 2×2×2 k-points: 8.8 min on 16 virtual CPU cores (AMD EPYC)
VASP, r²SCAN, ground state and a hole in Pb5's 4f, Sn4B6Pb5O18 (F2-6), 66 atoms, 450 eV, 2×2×2 k-points: 8.7 min on 16 virtual CPU cores (AMD EPYC)
VASP, r²SCAN, core levels, Sn4B6Pb5O18 (F2-1), 33 atoms, 500 eV, 5×3×2 k-points: 7.7 min on 16 virtual CPU cores (AMD EPYC)
VASP, LAK, core levels, Sn4B6Pb5O18 (F2-1), 33 atoms, 500 eV, 5×3×2 k-points: 8.4 min on 16 virtual CPU cores (AMD EPYC)
VASP, r²SCAN, permittivity, Sn4B6Pb5O18 (F2-1), 33 atoms, 450 eV, 6×4×2 k-points: 15.9 min on 16 virtual CPU cores (Intel(R) Xeon(R) Processor)
VASP, r²SCAN, ground state, a hole in B1's 1s and its K edge, Sn4B6Pb5O18 (F2-1), 66 atoms, 450 eV, 2×2×2 k-points, then 752 bands on 3×3×2: 17.9 min on 16 virtual CPU cores (AMD EPYC)
VASP, r²SCAN, ground state, a hole in B2's 1s and its K edge, Sn4B6Pb5O18 (F2-1), 66 atoms, 450 eV, 2×2×2 k-points, then 752 bands on 3×3×2: 16.1 min on 16 virtual CPU cores (AMD EPYC)
VASP, r²SCAN, ground state, a hole in O8's 1s and its K edge, Sn4B6Pb5O18 (F2-1), 66 atoms, 450 eV, 2×2×2 k-points, then 752 bands on 3×3×2: 14.4 min on 16 virtual CPU cores (Intel(R) Xeon(R) Processor)
VASP, r²SCAN, ground state, a hole in O9's 1s and its K edge, Sn4B6Pb5O18 (F2-1), 66 atoms, 450 eV, 2×2×2 k-points, then 752 bands on 3×3×2: 18.9 min on 16 virtual CPU cores (Intel(R) Xeon(R) Processor)
VASP, r²SCAN, ground state, a hole in O13's 1s and its K edge, Sn4B6Pb5O18 (F2-1), 66 atoms, 450 eV, 2×2×2 k-points, then 752 bands on 3×3×2: 24.1 min on 16 virtual CPU cores (Intel(R) Xeon(R) Processor @ 2.80GHz)
VASP, r²SCAN, ground state and a hole in Sn3's 3d, Sn4B6Pb5O18 (F2-1), 66 atoms, 450 eV, 2×2×2 k-points: 9.3 min on 16 virtual CPU cores (AMD EPYC)
VASP, r²SCAN, ground state and a hole in Pb1's 4f, Sn4B6Pb5O18 (F2-1), 66 atoms, 450 eV, 2×2×2 k-points: 8.0 min on 16 virtual CPU cores (AMD EPYC)
VASP, r²SCAN, ground state and a hole in Pb2's 4f, Sn4B6Pb5O18 (F2-1), 66 atoms, 450 eV, 2×2×2 k-points: 11.1 min on 16 virtual CPU cores (Intel(R) Xeon(R) Processor)
VASP, r²SCAN, ground state and a hole in Pb5's 4f, Sn4B6Pb5O18 (F2-1), 66 atoms, 450 eV, 2×2×2 k-points: 17.1 min on 16 virtual CPU cores (Intel(R) Xeon(R) Processor)
VASP, r²SCAN, core levels, B4PbO7, 24 atoms, 500 eV, 6×5×2 k-points: 1.3 min on 16 virtual CPU cores (AMD EPYC)
VASP, LAK, core levels, B4PbO7, 24 atoms, 500 eV, 6×5×2 k-points: 2.0 min on 16 virtual CPU cores (AMD EPYC)
VASP, r²SCAN, permittivity, B4PbO7, 24 atoms, 450 eV, 5×5×2 k-points: 1.9 min on 16 virtual CPU cores (AMD EPYC)
VASP, r²SCAN, ground state, a hole in B1's 1s and its K edge, B4PbO7, 96 atoms, 450 eV, 2×2×2 k-points, then 704 bands on 3×3×3: 20.3 min on 16 virtual CPU cores (Intel(R) Xeon(R) Processor @ 2.80GHz)
VASP, r²SCAN, ground state, a hole in B2's 1s and its K edge, B4PbO7, 96 atoms, 450 eV, 2×2×2 k-points, then 704 bands on 3×3×3: 18.1 min on 16 virtual CPU cores (AMD EPYC)
VASP, r²SCAN, ground state, a hole in O1's 1s and its K edge, B4PbO7, 96 atoms, 450 eV, 2×2×2 k-points, then 704 bands on 3×3×3: 26.9 min on 16 virtual CPU cores (Intel(R) Xeon(R) Processor)
VASP, r²SCAN, ground state, a hole in O3's 1s and its K edge, B4PbO7, 96 atoms, 450 eV, 2×2×2 k-points, then 704 bands on 3×3×3: 14.5 min on 16 virtual CPU cores (AMD EPYC)
VASP, r²SCAN, ground state, a hole in O4's 1s and its K edge, B4PbO7, 96 atoms, 450 eV, 2×2×2 k-points, then 704 bands on 3×3×3: 16.3 min on 16 virtual CPU cores (Intel(R) Xeon(R) Processor)
VASP, r²SCAN, ground state and a hole in Pb1's 4f, B4PbO7, 96 atoms, 450 eV, 2×2×2 k-points: 10.3 min on 16 virtual CPU cores (Intel(R) Xeon(R) Processor)
VASP, r²SCAN, core levels, SnO2, 6 atoms, 500 eV, 7×5×5 k-points: 0.47 min on 16 virtual CPU cores (AMD EPYC)
VASP, LAK, core levels, SnO2, 6 atoms, 500 eV, 7×5×5 k-points: 0.28 min on 16 virtual CPU cores (AMD EPYC)
VASP, r²SCAN, permittivity, SnO2, 6 atoms, 450 eV, 9×6×6 k-points: 2.7 min on 16 virtual CPU cores (AMD EPYC)
VASP, r²SCAN, ground state, a hole in O1's 1s and its K edge, SnO2, 48 atoms, 450 eV, 3×3×3 k-points, then 464 bands on 4×4×4: 9.0 min on 16 virtual CPU cores (AMD EPYC)
VASP, r²SCAN, ground state and a hole in Sn1's 3d, SnO2, 48 atoms, 450 eV, 3×3×3 k-points: 3.4 min on 16 virtual CPU cores (Intel(R) Xeon(R) Processor)
VASP, r²SCAN, core levels, Pb, 1 atoms, 500 eV, 12×12×12 k-points: 0.13 min on 16 virtual CPU cores (AMD EPYC)
VASP, LAK, core levels, Pb, 1 atoms, 500 eV, 12×12×12 k-points: 0.90 min on 16 virtual CPU cores (Intel(R) Xeon(R) Processor)
VASP, r²SCAN, ground state and a hole in Pb1's 4f, Pb, 27 atoms, 450 eV, 4×4×4 k-points: 4.6 min on 16 virtual CPU cores (AMD EPYC)
VASP, r²SCAN, core levels, Sn, 2 atoms, 500 eV, 9×9×9 k-points: 0.32 min on 16 virtual CPU cores (AMD EPYC)
VASP, LAK, core levels, Sn, 2 atoms, 500 eV, 9×9×9 k-points: 0.55 min on 16 virtual CPU cores (AMD EPYC)
VASP, r²SCAN, ground state and a hole in Sn1's 3d, Sn, 26 atoms, 450 eV, 4×4×4 k-points: 6.7 min on 16 virtual CPU cores (Intel(R) Xeon(R) Processor @ 2.80GHz)
```

Further known sources of error: the mesh of k-points or wave vectors.

## Valence photoemission of Sn4B6Pb5O18, polymorph F2

An X-ray ejects a valence electron from close to a nucleus, where its orbital is much as in the free atom. So the spectrum is the density of filled states, with each element's s, p, d and f parts weighted by that atomic shell's cross-section: I(E) = Σ (σ/s) × D(E), with s the share that is explained below. The weights fall at different rates as the photons harden, so two photon energies tell the orbitals apart.

The states are from r²SCAN, at a cutoff of 500 eV, on the structure that r²SCAN+rVV10 relaxed, and are repeated in LAK, a meta-GGA of another design, for an error bar. Their energies are Kohn–Sham levels, which put localised bands at too small a binding energy. Spin–orbit splitting, satellites, lifetimes and the angle of emission are left out. Spectra are broadened to 0.6 eV at half height.

A cross-section is for a whole electron, while D(E) counts only the part of each state that lies inside the atoms' spheres. So each cross-section is divided by the share of the free atom's orbital that lies inside the same sphere. That is rough where the share is small, as for a cation's empty outer shells.

Nothing bound by more than 34 eV is shown.

Orderings of polymorph F2: F2-6, P1, 33 atoms, standing for orderings with 44% of the polymorph's weight at 300 K; F2-1, P1, 33 atoms, standing for orderings with 29% of the polymorph's weight at 300 K. Taken as metals: Pb, Sn.

For reference, B4PbO7, SnO2, Pb and Sn are relaxed in the same way and put through the same calculation. They made up the lowest mixture of competing phases at 0 K in the learned potential of the structure search. DFT may favour another mixture, so a sample that split could hold other phases, with other spectra.

The cross-sections are calculated for free atoms in their ground configurations, in the Hartree–Fock–Slater model, without relativity. For each electron of a shell l they are σ = (4π²αω/3)[l R(l − 1)² + (l + 1) R(l + 1)²]/(2l + 1), with R the radial dipole integral to the continuum. Each orbital is given the cross-section of the element's outermost shell of that kind. Where the filled s or p shell beneath is in the valence too, states within 6 eV of that deep band's peak are given the deep shell's cross-section instead. A d or f part with no such shell in the valence is mostly the neighbours' tails, and gets no weight.

| Shell | Level in the free atom (eV) | Barns per electron at 1.5 keV | Barns per electron at 6 keV | Radius set for the sphere (Å) | Share inside it |
| --- | --- | --- | --- | --- | --- |
| B 2s | -12.6 | 146 | 2.13 | 0.85 | 0.422 |
| B 2p | -6.7 | 2.68 | 0.00998 | 0.85 | 0.358 |
| O 2s | -29.2 | 934 | 18.3 | 0.85 | 0.85 |
| O 2p | -14.2 | 63.5 | 0.31 | 0.85 | 0.778 |
| Sn 5s | -12.5 | 621 | 42.6 | 1.39 | 0.665 |
| Sn 5p | -6.0 | 393 | 17.3 | 1.39 | 0.398 |
| Sn 4d | -34.4 | 3640 | 48 | 1.39 | 0.995 |
| Pb 6s | -12.1 | 567 | 44.1 | 1.45 | 0.658 |
| Pb 6p | -5.8 | 339 | 24.6 | 1.45 | 0.385 |
| Pb 5d | -30.8 | 3830 | 153 | 1.45 | 0.992 |

### Sn4B6Pb5O18, polymorph F2, ordering F2-6

In r²SCAN, on a 6×4×2 mesh, the highest filled level is at 2.4346 eV. The settings and the last cycles are below, and then, as a sample of VASP's projections, those of the highest filled band at the first k-point. The atoms are 6 B, 18 O, 4 Sn, 5 Pb, in that order.

```
ENCUT = 500
ISMEAR = 0
SIGMA = 0.03
METAGGA = R2SCAN
LORBIT = 1
RWIGS = 0.85 0.85 1.39 1.45

       N       E                     dE             d eps       ncg     rms          rms(c)
DAV:   7    -0.594631880470E+03    0.10162E-03   -0.58610E-04 11792   0.299E-01    0.131E-02
DAV:   8    -0.594631857142E+03    0.23328E-04   -0.15410E-04  9800   0.140E-01
   1 F= -.59463186E+03 E0= -.59463186E+03  d E =-.340561E-88

band   131 # energy    1.92617787 # occ.  2.00000000
ion      s     py     pz     px    dxy    dyz    dz2    dxz  x2-y2  fy3x2   fxyz   fyz2    fz3   fxz2   fzx2    fx3    tot
    1  0.001  0.003  0.000  0.000  0.000  0.000  0.000  0.000  0.000  0.000  0.000  0.000  0.000  0.000  0.000  0.000  0.004
    2  0.000  0.001  0.000  0.000  0.000  0.000  0.000  0.000  0.000  0.000  0.000  0.000  0.000  0.000  0.000  0.000  0.002
    3  0.000  0.001  0.001  0.000  0.000  0.000  0.000  0.000  0.000  0.000  0.000  0.000  0.000  0.000  0.000  0.000  0.003
    4  0.000  0.001  0.000  0.000  0.000  0.000  0.000  0.000  0.000  0.000  0.000  0.000  0.000  0.000  0.000  0.000  0.001
    5  0.001  0.004  0.000  0.000  0.000  0.000  0.000  0.000  0.000  0.000  0.000  0.000  0.000  0.000  0.000  0.000  0.005
    6  0.001  0.004  0.000  0.001  0.000  0.000  0.000  0.000  0.000  0.000  0.000  0.000  0.000  0.000  0.000  0.000  0.007
    7  0.001  0.001  0.002  0.001  0.000  0.000  0.000  0.000  0.000  0.000  0.000  0.000  0.000  0.000  0.000  0.000  0.004
    8  0.002  0.019  0.004  0.003  0.000  0.000  0.000  0.000  0.000  0.000  0.000  0.000  0.000  0.000  0.000  0.000  0.029
    9  0.000  0.000  0.003  0.001  0.000  0.000  0.000  0.000  0.000  0.000  0.000  0.000  0.000  0.000  0.000  0.000  0.004
   10  0.000  0.000  0.001  0.000  0.000  0.000  0.000  0.000  0.000  0.000  0.000  0.000  0.000  0.000  0.000  0.000  0.001
   11  0.003  0.003  0.025  0.002  0.000  0.000  0.000  0.000  0.000  0.000  0.000  0.000  0.000  0.000  0.000  0.000  0.033
   12  0.003  0.015  0.002  0.005  0.000  0.000  0.000  0.000  0.000  0.000  0.000  0.000  0.000  0.000  0.000  0.000  0.026
   13  0.002  0.012  0.005  0.001  0.000  0.000  0.000  0.000  0.000  0.000  0.000  0.000  0.000  0.000  0.000  0.000  0.020
   14  0.000  0.004  0.000  0.002  0.000  0.000  0.000  0.000  0.000  0.000  0.000  0.000  0.000  0.000  0.000  0.000  0.007
   15  0.001  0.002  0.015  0.000  0.000  0.000  0.000  0.000  0.000  0.000  0.000  0.000  0.000  0.000  0.000  0.000  0.018
   16  0.002  0.006  0.000  0.007  0.000  0.000  0.000  0.000  0.000  0.000  0.000  0.000  0.000  0.000  0.000  0.000  0.014
   17  0.000  0.000  0.000  0.000  0.000  0.000  0.000  0.000  0.000  0.000  0.000  0.000  0.000  0.000  0.000  0.000  0.001
   18  0.000  0.001  0.000  0.001  0.000  0.000  0.000  0.000  0.000  0.000  0.000  0.000  0.000  0.000  0.000  0.000  0.003
   19  0.001  0.001  0.003  0.006  0.000  0.000  0.000  0.000  0.000  0.000  0.000  0.000  0.000  0.000  0.000  0.000  0.011
   20  0.001  0.000  0.000  0.006  0.000  0.000  0.000  0.000  0.000  0.000  0.000  0.000  0.000  0.000  0.000  0.000  0.008
   21  0.003  0.008  0.008  0.001  0.000  0.000  0.000  0.000  0.000  0.000  0.000  0.000  0.000  0.000  0.000  0.000  0.021
   22  0.002  0.010  0.000  0.008  0.000  0.000  0.000  0.000  0.000  0.000  0.000  0.000  0.000  0.000  0.000  0.000  0.020
   23  0.001  0.000  0.006  0.001  0.000  0.000  0.000  0.000  0.000  0.000  0.000  0.000  0.000  0.000  0.000  0.000  0.009
   24  0.000  0.000  0.000  0.004  0.000  0.000  0.000  0.000  0.000  0.000  0.000  0.000  0.000  0.000  0.000  0.000  0.005
   25  0.132  0.042  0.001  0.001  0.000  0.000  0.000  0.000  0.000  0.000  0.000  0.000  0.000  0.000  0.000  0.000  0.177
   26  0.004  0.000  0.000  0.000  0.000  0.000  0.000  0.000  0.000  0.000  0.000  0.000  0.000  0.000  0.000  0.000  0.004
   27  0.070  0.023  0.002  0.000  0.000  0.000  0.000  0.000  0.000  0.000  0.000  0.000  0.000  0.000  0.000  0.000  0.097
   28  0.083  0.023  0.000  0.000  0.000  0.001  0.000  0.000  0.000  0.000  0.000  0.000  0.000  0.000  0.000  0.000  0.108
   29  0.000  0.003  0.000  0.000  0.000  0.000  0.000  0.000  0.000  0.000  0.000  0.000  0.000  0.000  0.000  0.000  0.004
   30  0.007  0.000  0.001  0.000  0.000  0.000  0.000  0.000  0.000  0.000  0.000  0.000  0.000  0.000  0.000  0.000  0.009
   31  0.000  0.005  0.000  0.000  0.000  0.000  0.000  0.000  0.000  0.000  0.000  0.000  0.000  0.000  0.000  0.000  0.006
   32  0.018  0.000  0.000  0.000  0.000  0.001  0.000  0.000  0.000  0.000  0.000  0.000  0.000  0.000  0.000  0.000  0.019
   33  0.000  0.001  0.001  0.000  0.000  0.000  0.000  0.000  0.000  0.000  0.000  0.000  0.000  0.000  0.000  0.000  0.003
tot    0.341  0.192  0.082  0.054  0.001  0.003  0.001  0.001  0.001  0.001  0.000  0.001  0.001  0.001  0.002  0.000  0.681
```

In LAK, on a 6×4×2 mesh, the highest filled level is at 2.6478 eV. The settings and the last cycles are below, and then, as a sample of VASP's projections, those of the highest filled band at the first k-point. The atoms are 6 B, 18 O, 4 Sn, 5 Pb, in that order.

```
ENCUT = 500
ISMEAR = 0
SIGMA = 0.03
METAGGA = LAK
LORBIT = 1
RWIGS = 0.85 0.85 1.39 1.45

       N       E                     dE             d eps       ncg     rms          rms(c)
DAV:  10     0.190096169994E+03   -0.42920E-04   -0.59125E-05  7816   0.108E-01    0.757E-03
DAV:  11     0.190096165762E+03   -0.42321E-05   -0.21122E-05  6784   0.936E-02
   1 F= 0.19009617E+03 E0= 0.19009617E+03  d E =-.155133E-90

band   131 # energy    2.16037176 # occ.  2.00000000
ion      s     py     pz     px    dxy    dyz    dz2    dxz  x2-y2  fy3x2   fxyz   fyz2    fz3   fxz2   fzx2    fx3    tot
    1  0.001  0.003  0.000  0.000  0.000  0.000  0.000  0.000  0.000  0.000  0.000  0.000  0.000  0.000  0.000  0.000  0.004
    2  0.000  0.001  0.000  0.000  0.000  0.000  0.000  0.000  0.000  0.000  0.000  0.000  0.000  0.000  0.000  0.000  0.002
    3  0.000  0.001  0.001  0.000  0.000  0.000  0.000  0.000  0.000  0.000  0.000  0.000  0.000  0.000  0.000  0.000  0.003
    4  0.000  0.001  0.000  0.000  0.000  0.000  0.000  0.000  0.000  0.000  0.000  0.000  0.000  0.000  0.000  0.000  0.001
    5  0.001  0.003  0.000  0.000  0.000  0.000  0.000  0.000  0.000  0.000  0.000  0.000  0.000  0.000  0.000  0.000  0.005
    6  0.001  0.004  0.000  0.001  0.000  0.000  0.000  0.000  0.000  0.000  0.000  0.000  0.000  0.000  0.000  0.000  0.007
    7  0.001  0.001  0.002  0.001  0.000  0.000  0.000  0.000  0.000  0.000  0.000  0.000  0.000  0.000  0.000  0.000  0.003
    8  0.002  0.018  0.004  0.004  0.000  0.000  0.000  0.000  0.000  0.000  0.000  0.000  0.000  0.000  0.000  0.000  0.028
    9  0.000  0.000  0.003  0.001  0.000  0.000  0.000  0.000  0.000  0.000  0.000  0.000  0.000  0.000  0.000  0.000  0.004
   10  0.000  0.000  0.001  0.000  0.000  0.000  0.000  0.000  0.000  0.000  0.000  0.000  0.000  0.000  0.000  0.000  0.001
   11  0.002  0.003  0.025  0.002  0.000  0.000  0.000  0.000  0.000  0.000  0.000  0.000  0.000  0.000  0.000  0.000  0.032
   12  0.003  0.015  0.002  0.005  0.000  0.000  0.000  0.000  0.000  0.000  0.000  0.000  0.000  0.000  0.000  0.000  0.025
   13  0.002  0.012  0.004  0.001  0.000  0.000  0.000  0.000  0.000  0.000  0.000  0.000  0.000  0.000  0.000  0.000  0.020
   14  0.000  0.004  0.000  0.002  0.000  0.000  0.000  0.000  0.000  0.000  0.000  0.000  0.000  0.000  0.000  0.000  0.007
   15  0.001  0.002  0.014  0.000  0.000  0.000  0.000  0.000  0.000  0.000  0.000  0.000  0.000  0.000  0.000  0.000  0.017
   16  0.002  0.005  0.000  0.006  0.000  0.000  0.000  0.000  0.000  0.000  0.000  0.000  0.000  0.000  0.000  0.000  0.013
   17  0.000  0.000  0.000  0.000  0.000  0.000  0.000  0.000  0.000  0.000  0.000  0.000  0.000  0.000  0.000  0.000  0.001
   18  0.000  0.001  0.000  0.001  0.000  0.000  0.000  0.000  0.000  0.000  0.000  0.000  0.000  0.000  0.000  0.000  0.003
   19  0.001  0.001  0.003  0.006  0.000  0.000  0.000  0.000  0.000  0.000  0.000  0.000  0.000  0.000  0.000  0.000  0.011
   20  0.001  0.000  0.000  0.006  0.000  0.000  0.000  0.000  0.000  0.000  0.000  0.000  0.000  0.000  0.000  0.000  0.007
   21  0.003  0.008  0.008  0.001  0.000  0.000  0.000  0.000  0.000  0.000  0.000  0.000  0.000  0.000  0.000  0.000  0.020
   22  0.002  0.009  0.000  0.008  0.000  0.000  0.000  0.000  0.000  0.000  0.000  0.000  0.000  0.000  0.000  0.000  0.020
   23  0.001  0.000  0.006  0.001  0.000  0.000  0.000  0.000  0.000  0.000  0.000  0.000  0.000  0.000  0.000  0.000  0.008
   24  0.000  0.000  0.000  0.004  0.000  0.000  0.000  0.000  0.000  0.000  0.000  0.000  0.000  0.000  0.000  0.000  0.005
   25  0.134  0.042  0.001  0.001  0.000  0.000  0.000  0.000  0.000  0.000  0.000  0.000  0.000  0.001  0.001  0.000  0.180
   26  0.004  0.000  0.000  0.000  0.000  0.000  0.000  0.000  0.000  0.000  0.000  0.000  0.000  0.000  0.000  0.000  0.005
   27  0.070  0.022  0.002  0.000  0.000  0.000  0.000  0.000  0.000  0.000  0.000  0.000  0.000  0.000  0.000  0.000  0.097
   28  0.086  0.023  0.000  0.000  0.000  0.001  0.000  0.000  0.000  0.000  0.000  0.000  0.000  0.000  0.000  0.000  0.111
   29  0.000  0.003  0.000  0.000  0.000  0.000  0.000  0.000  0.000  0.000  0.000  0.000  0.000  0.000  0.000  0.000  0.004
   30  0.008  0.000  0.001  0.000  0.000  0.000  0.000  0.000  0.000  0.000  0.000  0.000  0.000  0.000  0.000  0.000  0.009
   31  0.000  0.004  0.000  0.000  0.000  0.000  0.000  0.000  0.000  0.000  0.000  0.000  0.000  0.000  0.000  0.000  0.006
   32  0.018  0.000  0.000  0.000  0.000  0.001  0.000  0.000  0.000  0.000  0.000  0.000  0.000  0.000  0.000  0.000  0.019
   33  0.000  0.001  0.001  0.000  0.000  0.000  0.000  0.000  0.000  0.000  0.000  0.000  0.000  0.000  0.000  0.000  0.002
tot    0.346  0.190  0.078  0.052  0.001  0.003  0.001  0.001  0.001  0.001  0.000  0.001  0.001  0.001  0.002  0.000  0.678
```

The filled states of r²SCAN, per eV and atom, summed from VASP's projections with a Gaussian of standard deviation 0.15 eV, and the two spectra in barns per eV and atom, are below. Rows with next to no filled states are left out.

| Binding energy (eV) | B s | B p | B d | O s | O p | Sn s | Sn p | Sn d | Pb s | Pb p | Pb d | At 1.5 keV | At 6 keV |
| --- | --- | --- | --- | --- | --- | --- | --- | --- | --- | --- | --- | --- | --- |
| -0.2 | 0.000 | 0.000 | 0.000 | 0.000 | 0.001 | 0.000 | 0.000 | 0.000 | 0.000 | 0.000 | 0.000 | 3.61 | 0.21 |
| 0.0 | 0.000 | 0.000 | 0.000 | 0.000 | 0.006 | 0.004 | 0.002 | 0.000 | 0.001 | 0.000 | 0.000 | 10.5 | 0.609 |
| 0.2 | 0.000 | 0.001 | 0.000 | 0.000 | 0.018 | 0.011 | 0.005 | 0.000 | 0.004 | 0.001 | 0.000 | 21.4 | 1.23 |
| 0.4 | 0.000 | 0.001 | 0.000 | 0.001 | 0.029 | 0.017 | 0.007 | 0.000 | 0.006 | 0.001 | 0.000 | 34.7 | 1.96 |
| 0.6 | 0.000 | 0.001 | 0.000 | 0.001 | 0.048 | 0.020 | 0.011 | 0.000 | 0.009 | 0.002 | 0.000 | 50.6 | 2.8 |
| 0.8 | 0.000 | 0.001 | 0.001 | 0.002 | 0.082 | 0.024 | 0.015 | 0.001 | 0.016 | 0.003 | 0.001 | 70.5 | 3.83 |
| 1.0 | 0.000 | 0.002 | 0.001 | 0.003 | 0.137 | 0.029 | 0.020 | 0.001 | 0.028 | 0.005 | 0.001 | 90.2 | 4.83 |
| 1.2 | 0.000 | 0.003 | 0.002 | 0.004 | 0.177 | 0.024 | 0.018 | 0.001 | 0.040 | 0.006 | 0.001 | 101 | 5.33 |
| 1.4 | 0.000 | 0.003 | 0.002 | 0.004 | 0.181 | 0.019 | 0.014 | 0.001 | 0.040 | 0.006 | 0.001 | 99.4 | 5.1 |
| 1.6 | 0.000 | 0.003 | 0.002 | 0.003 | 0.202 | 0.016 | 0.012 | 0.001 | 0.025 | 0.008 | 0.002 | 94 | 4.46 |
| 1.8 | 0.000 | 0.003 | 0.002 | 0.003 | 0.295 | 0.013 | 0.010 | 0.002 | 0.017 | 0.009 | 0.003 | 92.4 | 3.93 |
| 2.0 | 0.000 | 0.004 | 0.003 | 0.003 | 0.356 | 0.010 | 0.009 | 0.003 | 0.018 | 0.010 | 0.003 | 93.6 | 3.66 |
| 2.2 | 0.000 | 0.005 | 0.004 | 0.003 | 0.370 | 0.007 | 0.008 | 0.003 | 0.021 | 0.012 | 0.003 | 93.9 | 3.47 |
| 2.4 | 0.000 | 0.006 | 0.007 | 0.002 | 0.413 | 0.005 | 0.006 | 0.002 | 0.016 | 0.010 | 0.003 | 94.8 | 3.24 |
| 2.6 | 0.001 | 0.007 | 0.009 | 0.003 | 0.496 | 0.004 | 0.007 | 0.003 | 0.010 | 0.010 | 0.004 | 99.7 | 3.14 |
| 2.8 | 0.001 | 0.008 | 0.010 | 0.004 | 0.536 | 0.004 | 0.009 | 0.003 | 0.009 | 0.014 | 0.005 | 106 | 3.26 |
| 3.0 | 0.001 | 0.008 | 0.010 | 0.004 | 0.533 | 0.005 | 0.012 | 0.003 | 0.008 | 0.017 | 0.004 | 108 | 3.32 |
| 3.2 | 0.001 | 0.006 | 0.009 | 0.004 | 0.453 | 0.004 | 0.014 | 0.003 | 0.006 | 0.016 | 0.003 | 97.6 | 3.07 |
| 3.4 | 0.001 | 0.005 | 0.006 | 0.003 | 0.307 | 0.003 | 0.012 | 0.003 | 0.004 | 0.012 | 0.002 | 81 | 2.64 |
| 3.6 | 0.001 | 0.006 | 0.004 | 0.003 | 0.204 | 0.004 | 0.009 | 0.002 | 0.004 | 0.010 | 0.002 | 69 | 2.4 |
| 3.8 | 0.001 | 0.008 | 0.003 | 0.003 | 0.195 | 0.008 | 0.009 | 0.002 | 0.004 | 0.011 | 0.002 | 67.5 | 2.53 |
| 4.0 | 0.001 | 0.010 | 0.003 | 0.004 | 0.206 | 0.011 | 0.010 | 0.002 | 0.006 | 0.012 | 0.002 | 71.4 | 2.82 |
| 4.2 | 0.001 | 0.013 | 0.003 | 0.005 | 0.192 | 0.015 | 0.009 | 0.002 | 0.009 | 0.009 | 0.002 | 74.1 | 3.07 |
| 4.4 | 0.001 | 0.015 | 0.002 | 0.007 | 0.166 | 0.017 | 0.007 | 0.002 | 0.012 | 0.006 | 0.002 | 74.7 | 3.23 |
| 4.6 | 0.001 | 0.016 | 0.001 | 0.008 | 0.155 | 0.016 | 0.006 | 0.001 | 0.016 | 0.006 | 0.002 | 75.5 | 3.35 |
| 4.8 | 0.002 | 0.018 | 0.001 | 0.009 | 0.151 | 0.012 | 0.005 | 0.001 | 0.021 | 0.006 | 0.002 | 77.9 | 3.45 |
| 5.0 | 0.003 | 0.022 | 0.001 | 0.010 | 0.168 | 0.009 | 0.006 | 0.002 | 0.023 | 0.007 | 0.003 | 81.7 | 3.52 |
| 5.2 | 0.004 | 0.029 | 0.001 | 0.011 | 0.200 | 0.008 | 0.007 | 0.002 | 0.020 | 0.009 | 0.003 | 85.4 | 3.5 |
| 5.4 | 0.004 | 0.034 | 0.001 | 0.011 | 0.218 | 0.007 | 0.007 | 0.002 | 0.016 | 0.010 | 0.003 | 87.1 | 3.36 |
| 5.6 | 0.004 | 0.038 | 0.000 | 0.010 | 0.223 | 0.006 | 0.008 | 0.003 | 0.012 | 0.010 | 0.003 | 88.5 | 3.18 |
| 5.8 | 0.003 | 0.051 | 0.000 | 0.010 | 0.266 | 0.005 | 0.009 | 0.004 | 0.007 | 0.011 | 0.003 | 93.3 | 3.09 |
| 6.0 | 0.004 | 0.067 | 0.001 | 0.013 | 0.327 | 0.005 | 0.012 | 0.005 | 0.006 | 0.012 | 0.004 | 98.1 | 3.07 |
| 6.2 | 0.005 | 0.053 | 0.001 | 0.011 | 0.265 | 0.004 | 0.012 | 0.005 | 0.006 | 0.009 | 0.003 | 97.8 | 3.01 |
| 6.4 | 0.009 | 0.043 | 0.000 | 0.012 | 0.231 | 0.003 | 0.012 | 0.004 | 0.010 | 0.008 | 0.003 | 97.3 | 3.01 |
| 6.6 | 0.017 | 0.034 | 0.001 | 0.015 | 0.219 | 0.004 | 0.013 | 0.005 | 0.012 | 0.006 | 0.003 | 99.6 | 3.05 |
| 6.8 | 0.027 | 0.024 | 0.001 | 0.018 | 0.210 | 0.007 | 0.012 | 0.005 | 0.010 | 0.004 | 0.002 | 98.1 | 2.92 |
| 7.0 | 0.029 | 0.014 | 0.001 | 0.017 | 0.170 | 0.007 | 0.011 | 0.005 | 0.007 | 0.002 | 0.002 | 84.2 | 2.43 |
| 7.2 | 0.021 | 0.006 | 0.000 | 0.012 | 0.103 | 0.004 | 0.007 | 0.003 | 0.004 | 0.001 | 0.001 | 59.8 | 1.77 |
| 7.4 | 0.007 | 0.002 | 0.000 | 0.004 | 0.034 | 0.002 | 0.002 | 0.001 | 0.004 | 0.000 | 0.000 | 40.9 | 1.63 |
| 7.6 | 0.001 | 0.002 | 0.000 | 0.001 | 0.018 | 0.002 | 0.000 | 0.000 | 0.024 | 0.000 | 0.000 | 46 | 2.76 |
| 7.8 | 0.003 | 0.006 | 0.001 | 0.002 | 0.047 | 0.006 | 0.001 | 0.000 | 0.069 | 0.000 | 0.000 | 74.2 | 4.95 |
| 8.0 | 0.008 | 0.008 | 0.001 | 0.003 | 0.078 | 0.010 | 0.001 | 0.001 | 0.102 | 0.001 | 0.000 | 105 | 7.01 |
| 8.2 | 0.010 | 0.012 | 0.001 | 0.003 | 0.103 | 0.025 | 0.002 | 0.001 | 0.097 | 0.001 | 0.001 | 125 | 8.1 |
| 8.4 | 0.014 | 0.017 | 0.001 | 0.004 | 0.135 | 0.048 | 0.005 | 0.001 | 0.068 | 0.001 | 0.001 | 136 | 8.53 |
| 8.6 | 0.021 | 0.018 | 0.001 | 0.005 | 0.163 | 0.055 | 0.006 | 0.001 | 0.076 | 0.001 | 0.001 | 140 | 8.55 |
| 8.8 | 0.024 | 0.012 | 0.001 | 0.004 | 0.145 | 0.045 | 0.005 | 0.000 | 0.075 | 0.001 | 0.001 | 124 | 7.51 |
| 9.0 | 0.019 | 0.005 | 0.001 | 0.003 | 0.091 | 0.031 | 0.003 | 0.000 | 0.041 | 0.001 | 0.000 | 88.7 | 5.32 |
| 9.2 | 0.011 | 0.002 | 0.000 | 0.001 | 0.046 | 0.019 | 0.001 | 0.000 | 0.016 | 0.000 | 0.000 | 50.6 | 2.99 |
| 9.4 | 0.004 | 0.000 | 0.000 | 0.000 | 0.017 | 0.008 | 0.000 | 0.000 | 0.005 | 0.000 | 0.000 | 22.9 | 1.34 |
| 9.6 | 0.001 | 0.000 | 0.000 | 0.000 | 0.002 | 0.001 | 0.000 | 0.000 | 0.001 | 0.000 | 0.000 | 7.71 | 0.448 |
| 15.8 | 0.000 | 0.000 | 0.000 | 0.000 | 0.000 | 0.000 | 0.000 | 0.000 | 0.000 | 0.000 | 0.015 | 640 | 25.4 |
| 16.0 | 0.000 | 0.001 | 0.000 | 0.006 | 0.001 | 0.000 | 0.000 | 0.000 | 0.000 | 0.000 | 0.273 | 2270 | 90.1 |
| 16.2 | 0.001 | 0.003 | 0.000 | 0.021 | 0.005 | 0.000 | 0.000 | 0.000 | 0.000 | 0.000 | 1.354 | 4970 | 197 |
| 16.4 | 0.001 | 0.003 | 0.000 | 0.024 | 0.007 | 0.000 | 0.000 | 0.000 | 0.000 | 0.000 | 2.325 | 7000 | 278 |
| 16.6 | 0.001 | 0.002 | 0.000 | 0.018 | 0.008 | 0.000 | 0.000 | 0.000 | 0.000 | 0.000 | 2.069 | 6600 | 262 |
| 16.8 | 0.001 | 0.001 | 0.000 | 0.006 | 0.003 | 0.000 | 0.000 | 0.000 | 0.000 | 0.000 | 1.025 | 4180 | 166 |
| 17.0 | 0.000 | 0.000 | 0.000 | 0.000 | 0.000 | 0.000 | 0.000 | 0.000 | 0.000 | 0.000 | 0.150 | 1710 | 67.9 |
| 17.2 | 0.000 | 0.000 | 0.000 | 0.000 | 0.000 | 0.000 | 0.000 | 0.000 | 0.000 | 0.000 | 0.004 | 427 | 17 |
| 18.8 | 0.000 | 0.000 | 0.000 | 0.002 | 0.000 | 0.000 | 0.000 | 0.001 | 0.000 | 0.000 | 0.000 | 81.2 | 1.38 |
| 19.0 | 0.000 | 0.005 | 0.001 | 0.055 | 0.001 | 0.000 | 0.001 | 0.017 | 0.000 | 0.000 | 0.001 | 294 | 5.02 |
| 19.2 | 0.000 | 0.030 | 0.003 | 0.325 | 0.008 | 0.000 | 0.004 | 0.099 | 0.000 | 0.000 | 0.004 | 624 | 10.9 |
| 19.4 | 0.001 | 0.042 | 0.005 | 0.470 | 0.011 | 0.001 | 0.005 | 0.134 | 0.001 | 0.001 | 0.009 | 849 | 15.4 |
| 19.6 | 0.002 | 0.036 | 0.004 | 0.434 | 0.009 | 0.002 | 0.003 | 0.073 | 0.002 | 0.002 | 0.021 | 867 | 17 |
| 19.8 | 0.003 | 0.043 | 0.005 | 0.535 | 0.009 | 0.004 | 0.002 | 0.042 | 0.004 | 0.003 | 0.033 | 748 | 15.6 |
| 20.0 | 0.002 | 0.026 | 0.003 | 0.334 | 0.005 | 0.005 | 0.002 | 0.024 | 0.002 | 0.001 | 0.016 | 528 | 11.2 |
| 20.2 | 0.002 | 0.007 | 0.001 | 0.091 | 0.002 | 0.002 | 0.001 | 0.013 | 0.000 | 0.000 | 0.003 | 341 | 6.71 |
| 20.4 | 0.007 | 0.002 | 0.001 | 0.065 | 0.003 | 0.001 | 0.001 | 0.045 | 0.000 | 0.000 | 0.001 | 360 | 6.04 |
| 20.6 | 0.017 | 0.003 | 0.001 | 0.142 | 0.006 | 0.002 | 0.001 | 0.094 | 0.000 | 0.000 | 0.002 | 672 | 10.4 |
| 20.8 | 0.026 | 0.003 | 0.002 | 0.207 | 0.008 | 0.003 | 0.001 | 0.154 | 0.001 | 0.001 | 0.005 | 1540 | 22.4 |
| 21.0 | 0.032 | 0.002 | 0.002 | 0.241 | 0.009 | 0.002 | 0.001 | 0.673 | 0.001 | 0.001 | 0.007 | 3160 | 43.9 |
| 21.2 | 0.025 | 0.001 | 0.001 | 0.188 | 0.007 | 0.002 | 0.001 | 1.755 | 0.001 | 0.001 | 0.004 | 4400 | 59.7 |
| 21.4 | 0.009 | 0.001 | 0.000 | 0.078 | 0.003 | 0.001 | 0.000 | 1.083 | 0.001 | 0.000 | 0.001 | 3940 | 53.1 |
| 21.6 | 0.004 | 0.003 | 0.001 | 0.080 | 0.002 | 0.000 | 0.001 | 0.449 | 0.000 | 0.000 | 0.000 | 2820 | 38.1 |
| 21.8 | 0.011 | 0.005 | 0.001 | 0.178 | 0.004 | 0.000 | 0.002 | 0.671 | 0.000 | 0.000 | 0.001 | 2220 | 30.4 |
| 22.0 | 0.018 | 0.002 | 0.001 | 0.182 | 0.004 | 0.000 | 0.002 | 0.461 | 0.000 | 0.000 | 0.001 | 1660 | 22.9 |
| 22.2 | 0.008 | 0.000 | 0.000 | 0.071 | 0.002 | 0.000 | 0.001 | 0.146 | 0.000 | 0.000 | 0.000 | 879 | 12.2 |
| 22.4 | 0.001 | 0.000 | 0.000 | 0.007 | 0.000 | 0.000 | 0.000 | 0.013 | 0.000 | 0.000 | 0.000 | 298 | 4.17 |

The peaks at 1.5 keV are below. A peak's place in LAK is the energy that has the same share of the electrons above it.

| Phase | Binding energy (eV) | In LAK (eV) | Height (b/eV per atom) | Made of |
| --- | --- | --- | --- | --- |
| F2-6 | 1.3 ± <0.1 | 1.3 | 101 | Pb s 30%, Sn s 20%, Sn p 15%, O p 14% |
| F2-6 | 2.9 ± 0.1 | 3.0 | 108 | O p 38%, Pb d 15%, Pb p 12%, Sn d 10% |
| F2-6 | 6.7 ± 0.1 | 6.8 | 100 | Sn d 18%, O s 18%, O p 17%, Sn p 12% |
| F2-6 | 8.6 ± <0.1 | 8.6 | 140 | Pb s 45%, Sn s 31% |
| F2-6 | 16.5 ± 0.2 | 16.7 | 7140 | Pb d 100% |
| F2-6 | 19.5 ± 0.5 | 20.0 | 880 | O s 54%, Sn d 38% |
| F2-6 | 21.2 ± 0.3 | 21.5 | 4400 | Sn d 95% |

### Sn4B6Pb5O18, polymorph F2, ordering F2-1

In r²SCAN, on a 6×4×2 mesh, the highest filled level is at 2.4640 eV. The settings and the last cycles are below, and then, as a sample of VASP's projections, those of the highest filled band at the first k-point. The atoms are 6 B, 18 O, 4 Sn, 5 Pb, in that order.

```
ENCUT = 500
ISMEAR = 0
SIGMA = 0.03
METAGGA = R2SCAN
LORBIT = 1
RWIGS = 0.85 0.85 1.39 1.45

       N       E                     dE             d eps       ncg     rms          rms(c)
DAV:   8    -0.594627387068E+03    0.55542E-04   -0.13470E-04  9248   0.125E-01    0.686E-03
DAV:   9    -0.594627358255E+03    0.28813E-04   -0.32406E-05  7312   0.116E-01
   1 F= -.59462736E+03 E0= -.59462736E+03  d E =-.264946E-48

band   131 # energy    2.01498046 # occ.  2.00000000
ion      s     py     pz     px    dxy    dyz    dz2    dxz  x2-y2  fy3x2   fxyz   fyz2    fz3   fxz2   fzx2    fx3    tot
    1  0.000  0.000  0.000  0.000  0.000  0.000  0.000  0.000  0.000  0.000  0.000  0.000  0.000  0.000  0.000  0.000  0.001
    2  0.000  0.001  0.000  0.000  0.000  0.000  0.000  0.000  0.000  0.000  0.000  0.000  0.000  0.000  0.000  0.000  0.001
    3  0.000  0.001  0.000  0.000  0.000  0.000  0.000  0.000  0.000  0.000  0.000  0.000  0.000  0.000  0.000  0.000  0.002
    4  0.001  0.002  0.000  0.002  0.000  0.000  0.000  0.000  0.000  0.000  0.000  0.000  0.000  0.000  0.000  0.000  0.007
    5  0.001  0.004  0.000  0.000  0.000  0.000  0.000  0.000  0.000  0.000  0.000  0.000  0.000  0.000  0.000  0.000  0.006
    6  0.001  0.002  0.000  0.000  0.000  0.000  0.000  0.000  0.000  0.000  0.000  0.000  0.000  0.000  0.000  0.000  0.003
    7  0.001  0.002  0.005  0.001  0.000  0.000  0.000  0.000  0.000  0.000  0.000  0.000  0.000  0.000  0.000  0.000  0.008
    8  0.001  0.018  0.001  0.000  0.000  0.000  0.000  0.000  0.000  0.000  0.000  0.000  0.000  0.000  0.000  0.000  0.020
    9  0.000  0.001  0.001  0.001  0.000  0.000  0.000  0.000  0.000  0.000  0.000  0.000  0.000  0.000  0.000  0.000  0.003
   10  0.000  0.000  0.000  0.000  0.000  0.000  0.000  0.000  0.000  0.000  0.000  0.000  0.000  0.000  0.000  0.000  0.001
   11  0.000  0.000  0.015  0.000  0.000  0.000  0.000  0.000  0.000  0.000  0.000  0.000  0.000  0.000  0.000  0.000  0.016
   12  0.002  0.000  0.001  0.005  0.000  0.000  0.000  0.000  0.000  0.000  0.000  0.000  0.000  0.000  0.000  0.000  0.008
   13  0.002  0.007  0.007  0.004  0.000  0.000  0.000  0.000  0.000  0.000  0.000  0.000  0.000  0.000  0.000  0.000  0.019
   14  0.000  0.000  0.001  0.004  0.000  0.000  0.000  0.000  0.000  0.000  0.000  0.000  0.000  0.000  0.000  0.000  0.006
   15  0.003  0.009  0.022  0.001  0.000  0.000  0.000  0.000  0.000  0.000  0.000  0.000  0.000  0.000  0.000  0.000  0.036
   16  0.002  0.014  0.000  0.010  0.000  0.000  0.000  0.000  0.000  0.000  0.000  0.000  0.000  0.000  0.000  0.000  0.026
   17  0.000  0.001  0.001  0.000  0.000  0.000  0.000  0.000  0.000  0.000  0.000  0.000  0.000  0.000  0.000  0.000  0.002
   18  0.000  0.001  0.000  0.000  0.000  0.000  0.000  0.000  0.000  0.000  0.000  0.000  0.000  0.000  0.000  0.000  0.002
   19  0.000  0.003  0.001  0.005  0.000  0.000  0.000  0.000  0.000  0.000  0.000  0.000  0.000  0.000  0.000  0.000  0.009
   20  0.001  0.006  0.001  0.006  0.000  0.000  0.000  0.000  0.000  0.000  0.000  0.000  0.000  0.000  0.000  0.000  0.015
   21  0.001  0.001  0.000  0.001  0.000  0.000  0.000  0.000  0.000  0.000  0.000  0.000  0.000  0.000  0.000  0.000  0.003
   22  0.000  0.001  0.003  0.003  0.000  0.000  0.000  0.000  0.000  0.000  0.000  0.000  0.000  0.000  0.000  0.000  0.007
   23  0.004  0.002  0.018  0.005  0.000  0.000  0.000  0.000  0.000  0.000  0.000  0.000  0.000  0.000  0.000  0.000  0.029
   24  0.002  0.017  0.003  0.003  0.000  0.000  0.000  0.000  0.000  0.000  0.000  0.000  0.000  0.000  0.000  0.000  0.025
   25  0.049  0.015  0.004  0.000  0.000  0.001  0.000  0.000  0.000  0.000  0.000  0.000  0.000  0.000  0.000  0.000  0.070
   26  0.001  0.001  0.000  0.000  0.000  0.000  0.000  0.000  0.000  0.000  0.000  0.000  0.000  0.000  0.000  0.000  0.002
   27  0.131  0.042  0.000  0.000  0.000  0.000  0.000  0.000  0.000  0.000  0.000  0.000  0.000  0.000  0.000  0.000  0.175
   28  0.107  0.032  0.000  0.001  0.000  0.000  0.000  0.000  0.000  0.000  0.000  0.000  0.000  0.000  0.001  0.000  0.142
   29  0.009  0.000  0.001  0.000  0.000  0.001  0.000  0.000  0.000  0.000  0.000  0.000  0.000  0.000  0.000  0.000  0.011
   30  0.000  0.005  0.000  0.000  0.000  0.000  0.000  0.000  0.000  0.000  0.000  0.000  0.000  0.000  0.000  0.000  0.006
   31  0.001  0.002  0.000  0.000  0.000  0.000  0.000  0.000  0.000  0.000  0.000  0.000  0.000  0.000  0.000  0.000  0.004
   32  0.010  0.000  0.000  0.000  0.000  0.000  0.000  0.000  0.000  0.000  0.000  0.000  0.000  0.000  0.000  0.000  0.011
   33  0.000  0.001  0.000  0.000  0.000  0.000  0.000  0.000  0.000  0.000  0.000  0.000  0.000  0.000  0.000  0.000  0.002
tot    0.333  0.191  0.087  0.054  0.001  0.003  0.001  0.001  0.001  0.001  0.000  0.001  0.001  0.001  0.002  0.000  0.678
```

In LAK, on a 6×4×2 mesh, the highest filled level is at 2.6799 eV. The settings and the last cycles are below, and then, as a sample of VASP's projections, those of the highest filled band at the first k-point. The atoms are 6 B, 18 O, 4 Sn, 5 Pb, in that order.

```
ENCUT = 500
ISMEAR = 0
SIGMA = 0.03
METAGGA = LAK
LORBIT = 1
RWIGS = 0.85 0.85 1.39 1.45

       N       E                     dE             d eps       ncg     rms          rms(c)
DAV:  10     0.190116670486E+03   -0.38057E-04   -0.79995E-05  8216   0.110E-01    0.697E-03
DAV:  11     0.190116665100E+03   -0.53861E-05   -0.19462E-05  6792   0.892E-02
   1 F= 0.19011667E+03 E0= 0.19011667E+03  d E =-.138178E-45

band   131 # energy    2.24846424 # occ.  2.00000000
ion      s     py     pz     px    dxy    dyz    dz2    dxz  x2-y2  fy3x2   fxyz   fyz2    fz3   fxz2   fzx2    fx3    tot
    1  0.000  0.000  0.000  0.000  0.000  0.000  0.000  0.000  0.000  0.000  0.000  0.000  0.000  0.000  0.000  0.000  0.001
    2  0.000  0.001  0.000  0.000  0.000  0.000  0.000  0.000  0.000  0.000  0.000  0.000  0.000  0.000  0.000  0.000  0.001
    3  0.000  0.001  0.000  0.000  0.000  0.000  0.000  0.000  0.000  0.000  0.000  0.000  0.000  0.000  0.000  0.000  0.002
    4  0.001  0.002  0.000  0.002  0.000  0.000  0.000  0.000  0.000  0.000  0.000  0.000  0.000  0.000  0.000  0.000  0.007
    5  0.001  0.004  0.000  0.000  0.000  0.000  0.000  0.000  0.000  0.000  0.000  0.000  0.000  0.000  0.000  0.000  0.006
    6  0.001  0.002  0.000  0.000  0.000  0.000  0.000  0.000  0.000  0.000  0.000  0.000  0.000  0.000  0.000  0.000  0.003
    7  0.001  0.002  0.005  0.001  0.000  0.000  0.000  0.000  0.000  0.000  0.000  0.000  0.000  0.000  0.000  0.000  0.008
    8  0.001  0.018  0.001  0.000  0.000  0.000  0.000  0.000  0.000  0.000  0.000  0.000  0.000  0.000  0.000  0.000  0.019
    9  0.000  0.001  0.000  0.002  0.000  0.000  0.000  0.000  0.000  0.000  0.000  0.000  0.000  0.000  0.000  0.000  0.003
   10  0.000  0.000  0.000  0.000  0.000  0.000  0.000  0.000  0.000  0.000  0.000  0.000  0.000  0.000  0.000  0.000  0.001
   11  0.000  0.000  0.015  0.000  0.000  0.000  0.000  0.000  0.000  0.000  0.000  0.000  0.000  0.000  0.000  0.000  0.016
   12  0.002  0.000  0.001  0.005  0.000  0.000  0.000  0.000  0.000  0.000  0.000  0.000  0.000  0.000  0.000  0.000  0.007
   13  0.002  0.007  0.007  0.004  0.000  0.000  0.000  0.000  0.000  0.000  0.000  0.000  0.000  0.000  0.000  0.000  0.019
   14  0.000  0.000  0.001  0.004  0.000  0.000  0.000  0.000  0.000  0.000  0.000  0.000  0.000  0.000  0.000  0.000  0.006
   15  0.003  0.009  0.021  0.001  0.000  0.000  0.000  0.000  0.000  0.000  0.000  0.000  0.000  0.000  0.000  0.000  0.035
   16  0.002  0.014  0.000  0.009  0.000  0.000  0.000  0.000  0.000  0.000  0.000  0.000  0.000  0.000  0.000  0.000  0.026
   17  0.000  0.000  0.000  0.000  0.000  0.000  0.000  0.000  0.000  0.000  0.000  0.000  0.000  0.000  0.000  0.000  0.001
   18  0.000  0.001  0.000  0.000  0.000  0.000  0.000  0.000  0.000  0.000  0.000  0.000  0.000  0.000  0.000  0.000  0.001
   19  0.000  0.003  0.001  0.005  0.000  0.000  0.000  0.000  0.000  0.000  0.000  0.000  0.000  0.000  0.000  0.000  0.009
   20  0.001  0.006  0.001  0.005  0.000  0.000  0.000  0.000  0.000  0.000  0.000  0.000  0.000  0.000  0.000  0.000  0.015
   21  0.001  0.001  0.000  0.001  0.000  0.000  0.000  0.000  0.000  0.000  0.000  0.000  0.000  0.000  0.000  0.000  0.003
   22  0.000  0.001  0.003  0.003  0.000  0.000  0.000  0.000  0.000  0.000  0.000  0.000  0.000  0.000  0.000  0.000  0.007
   23  0.004  0.002  0.018  0.005  0.000  0.000  0.000  0.000  0.000  0.000  0.000  0.000  0.000  0.000  0.000  0.000  0.028
   24  0.002  0.017  0.002  0.003  0.000  0.000  0.000  0.000  0.000  0.000  0.000  0.000  0.000  0.000  0.000  0.000  0.024
   25  0.050  0.014  0.004  0.000  0.000  0.001  0.000  0.000  0.000  0.000  0.000  0.000  0.000  0.000  0.000  0.000  0.070
   26  0.001  0.000  0.000  0.000  0.000  0.000  0.000  0.000  0.000  0.000  0.000  0.000  0.000  0.000  0.000  0.000  0.002
   27  0.134  0.042  0.000  0.000  0.000  0.000  0.000  0.000  0.000  0.000  0.000  0.000  0.000  0.000  0.000  0.000  0.177
   28  0.109  0.032  0.000  0.001  0.000  0.000  0.000  0.000  0.000  0.000  0.000  0.000  0.000  0.000  0.001  0.000  0.145
   29  0.009  0.000  0.001  0.000  0.000  0.001  0.000  0.000  0.000  0.000  0.000  0.000  0.000  0.000  0.000  0.000  0.012
   30  0.000  0.005  0.000  0.000  0.000  0.000  0.000  0.000  0.000  0.000  0.000  0.000  0.000  0.000  0.000  0.000  0.006
   31  0.001  0.002  0.000  0.000  0.000  0.000  0.000  0.000  0.000  0.000  0.000  0.000  0.000  0.000  0.000  0.000  0.004
   32  0.010  0.000  0.000  0.000  0.000  0.000  0.000  0.000  0.000  0.000  0.000  0.000  0.000  0.000  0.000  0.000  0.011
   33  0.000  0.001  0.000  0.000  0.000  0.000  0.000  0.000  0.000  0.000  0.000  0.000  0.000  0.000  0.000  0.000  0.002
tot    0.338  0.188  0.084  0.052  0.001  0.003  0.001  0.001  0.001  0.001  0.000  0.001  0.001  0.001  0.002  0.000  0.675
```

The filled states of r²SCAN, per eV and atom, summed from VASP's projections with a Gaussian of standard deviation 0.15 eV, and the two spectra in barns per eV and atom, are below. Rows with next to no filled states are left out.

| Binding energy (eV) | B s | B p | B d | O s | O p | Sn s | Sn p | Sn d | Pb s | Pb p | Pb d | At 1.5 keV | At 6 keV |
| --- | --- | --- | --- | --- | --- | --- | --- | --- | --- | --- | --- | --- | --- |
| -0.2 | 0.000 | 0.000 | 0.000 | 0.000 | 0.001 | 0.001 | 0.000 | 0.000 | 0.000 | 0.000 | 0.000 | 3.86 | 0.225 |
| 0.0 | 0.000 | 0.000 | 0.000 | 0.000 | 0.007 | 0.004 | 0.002 | 0.000 | 0.001 | 0.000 | 0.000 | 10.8 | 0.626 |
| 0.2 | 0.000 | 0.001 | 0.000 | 0.000 | 0.018 | 0.012 | 0.005 | 0.000 | 0.003 | 0.001 | 0.000 | 21.2 | 1.21 |
| 0.4 | 0.000 | 0.001 | 0.000 | 0.001 | 0.026 | 0.016 | 0.007 | 0.000 | 0.005 | 0.001 | 0.000 | 33.3 | 1.88 |
| 0.6 | 0.000 | 0.001 | 0.000 | 0.001 | 0.046 | 0.019 | 0.010 | 0.000 | 0.009 | 0.002 | 0.000 | 48.8 | 2.7 |
| 0.8 | 0.000 | 0.001 | 0.001 | 0.002 | 0.080 | 0.024 | 0.015 | 0.001 | 0.016 | 0.003 | 0.001 | 68.9 | 3.74 |
| 1.0 | 0.000 | 0.002 | 0.001 | 0.002 | 0.129 | 0.029 | 0.020 | 0.001 | 0.025 | 0.005 | 0.001 | 89 | 4.77 |
| 1.2 | 0.000 | 0.003 | 0.002 | 0.004 | 0.177 | 0.025 | 0.018 | 0.001 | 0.039 | 0.006 | 0.002 | 101 | 5.34 |
| 1.4 | 0.000 | 0.003 | 0.002 | 0.004 | 0.190 | 0.019 | 0.015 | 0.001 | 0.043 | 0.007 | 0.002 | 100 | 5.16 |
| 1.6 | 0.000 | 0.002 | 0.002 | 0.003 | 0.197 | 0.015 | 0.011 | 0.001 | 0.026 | 0.007 | 0.002 | 94.4 | 4.49 |
| 1.8 | 0.000 | 0.003 | 0.002 | 0.003 | 0.301 | 0.013 | 0.010 | 0.002 | 0.018 | 0.009 | 0.003 | 93.3 | 3.99 |
| 2.0 | 0.000 | 0.004 | 0.003 | 0.003 | 0.361 | 0.011 | 0.010 | 0.003 | 0.019 | 0.011 | 0.003 | 95.4 | 3.77 |
| 2.2 | 0.000 | 0.005 | 0.004 | 0.003 | 0.372 | 0.008 | 0.008 | 0.003 | 0.021 | 0.011 | 0.003 | 95 | 3.54 |
| 2.4 | 0.000 | 0.006 | 0.006 | 0.002 | 0.410 | 0.005 | 0.006 | 0.002 | 0.016 | 0.010 | 0.003 | 94.4 | 3.25 |
| 2.6 | 0.001 | 0.006 | 0.008 | 0.003 | 0.476 | 0.004 | 0.007 | 0.003 | 0.010 | 0.010 | 0.004 | 98.8 | 3.12 |
| 2.8 | 0.001 | 0.008 | 0.010 | 0.004 | 0.539 | 0.004 | 0.009 | 0.003 | 0.008 | 0.013 | 0.005 | 106 | 3.25 |
| 3.0 | 0.001 | 0.008 | 0.010 | 0.004 | 0.543 | 0.005 | 0.012 | 0.003 | 0.008 | 0.017 | 0.004 | 108 | 3.34 |
| 3.2 | 0.001 | 0.007 | 0.009 | 0.004 | 0.452 | 0.004 | 0.013 | 0.003 | 0.006 | 0.017 | 0.004 | 98.1 | 3.1 |
| 3.4 | 0.001 | 0.005 | 0.006 | 0.003 | 0.304 | 0.003 | 0.011 | 0.003 | 0.005 | 0.012 | 0.003 | 81 | 2.65 |
| 3.6 | 0.001 | 0.006 | 0.004 | 0.003 | 0.205 | 0.005 | 0.009 | 0.002 | 0.004 | 0.009 | 0.002 | 69.1 | 2.41 |
| 3.8 | 0.001 | 0.008 | 0.003 | 0.003 | 0.197 | 0.008 | 0.009 | 0.002 | 0.004 | 0.011 | 0.002 | 67.8 | 2.53 |
| 4.0 | 0.001 | 0.010 | 0.004 | 0.004 | 0.211 | 0.011 | 0.010 | 0.003 | 0.006 | 0.012 | 0.002 | 71 | 2.79 |
| 4.2 | 0.001 | 0.012 | 0.003 | 0.005 | 0.180 | 0.012 | 0.009 | 0.002 | 0.009 | 0.009 | 0.002 | 72.7 | 3 |
| 4.4 | 0.001 | 0.015 | 0.002 | 0.007 | 0.167 | 0.016 | 0.007 | 0.002 | 0.013 | 0.007 | 0.002 | 74.7 | 3.22 |
| 4.6 | 0.001 | 0.017 | 0.001 | 0.008 | 0.165 | 0.017 | 0.006 | 0.002 | 0.016 | 0.006 | 0.002 | 77.8 | 3.43 |
| 4.8 | 0.002 | 0.019 | 0.001 | 0.009 | 0.163 | 0.014 | 0.006 | 0.002 | 0.020 | 0.006 | 0.003 | 79.8 | 3.53 |
| 5.0 | 0.003 | 0.021 | 0.001 | 0.010 | 0.159 | 0.009 | 0.006 | 0.001 | 0.022 | 0.006 | 0.003 | 81.1 | 3.51 |
| 5.2 | 0.004 | 0.027 | 0.001 | 0.010 | 0.188 | 0.007 | 0.006 | 0.002 | 0.021 | 0.008 | 0.003 | 83.9 | 3.46 |
| 5.4 | 0.004 | 0.034 | 0.001 | 0.011 | 0.219 | 0.006 | 0.007 | 0.002 | 0.018 | 0.010 | 0.003 | 87 | 3.37 |
| 5.6 | 0.004 | 0.039 | 0.000 | 0.010 | 0.229 | 0.006 | 0.008 | 0.003 | 0.013 | 0.010 | 0.003 | 89.5 | 3.22 |
| 5.8 | 0.004 | 0.051 | 0.000 | 0.010 | 0.266 | 0.005 | 0.009 | 0.004 | 0.007 | 0.011 | 0.003 | 94.5 | 3.13 |
| 6.0 | 0.004 | 0.066 | 0.001 | 0.013 | 0.327 | 0.005 | 0.013 | 0.005 | 0.006 | 0.012 | 0.004 | 99.7 | 3.13 |
| 6.2 | 0.005 | 0.055 | 0.001 | 0.012 | 0.273 | 0.004 | 0.012 | 0.005 | 0.006 | 0.009 | 0.004 | 99.9 | 3.1 |
| 6.4 | 0.010 | 0.044 | 0.001 | 0.013 | 0.241 | 0.004 | 0.012 | 0.004 | 0.010 | 0.009 | 0.004 | 96.9 | 3.03 |
| 6.6 | 0.014 | 0.032 | 0.001 | 0.013 | 0.200 | 0.004 | 0.011 | 0.004 | 0.010 | 0.006 | 0.003 | 95.1 | 2.93 |
| 6.8 | 0.023 | 0.023 | 0.001 | 0.016 | 0.192 | 0.007 | 0.012 | 0.005 | 0.009 | 0.004 | 0.002 | 94.5 | 2.81 |
| 7.0 | 0.032 | 0.016 | 0.001 | 0.019 | 0.189 | 0.007 | 0.012 | 0.006 | 0.009 | 0.003 | 0.002 | 85.8 | 2.47 |
| 7.2 | 0.022 | 0.006 | 0.000 | 0.012 | 0.109 | 0.004 | 0.007 | 0.004 | 0.005 | 0.001 | 0.001 | 62.5 | 1.84 |
| 7.4 | 0.007 | 0.002 | 0.000 | 0.004 | 0.034 | 0.001 | 0.002 | 0.001 | 0.004 | 0.000 | 0.000 | 41 | 1.59 |
| 7.6 | 0.001 | 0.002 | 0.000 | 0.001 | 0.017 | 0.002 | 0.000 | 0.000 | 0.022 | 0.000 | 0.000 | 43.5 | 2.57 |
| 7.8 | 0.003 | 0.006 | 0.001 | 0.002 | 0.044 | 0.006 | 0.001 | 0.000 | 0.063 | 0.000 | 0.000 | 70.1 | 4.65 |
| 8.0 | 0.008 | 0.008 | 0.001 | 0.003 | 0.074 | 0.009 | 0.001 | 0.001 | 0.096 | 0.001 | 0.001 | 102 | 6.79 |
| 8.2 | 0.010 | 0.011 | 0.001 | 0.003 | 0.102 | 0.023 | 0.002 | 0.001 | 0.101 | 0.001 | 0.001 | 127 | 8.19 |
| 8.4 | 0.014 | 0.017 | 0.001 | 0.004 | 0.143 | 0.049 | 0.005 | 0.001 | 0.077 | 0.001 | 0.001 | 141 | 8.82 |
| 8.6 | 0.021 | 0.018 | 0.001 | 0.005 | 0.166 | 0.058 | 0.006 | 0.001 | 0.073 | 0.001 | 0.001 | 143 | 8.74 |
| 8.8 | 0.024 | 0.012 | 0.001 | 0.004 | 0.145 | 0.045 | 0.005 | 0.001 | 0.074 | 0.001 | 0.001 | 126 | 7.61 |
| 9.0 | 0.019 | 0.005 | 0.001 | 0.003 | 0.093 | 0.031 | 0.003 | 0.000 | 0.044 | 0.001 | 0.000 | 90 | 5.4 |
| 9.2 | 0.011 | 0.002 | 0.000 | 0.001 | 0.046 | 0.019 | 0.001 | 0.000 | 0.016 | 0.000 | 0.000 | 50.8 | 3.02 |
| 9.4 | 0.004 | 0.000 | 0.000 | 0.000 | 0.015 | 0.007 | 0.000 | 0.000 | 0.004 | 0.000 | 0.000 | 22.2 | 1.3 |
| 9.6 | 0.000 | 0.000 | 0.000 | 0.000 | 0.002 | 0.001 | 0.000 | 0.000 | 0.000 | 0.000 | 0.000 | 7 | 0.408 |
| 15.8 | 0.000 | 0.000 | 0.000 | 0.001 | 0.000 | 0.000 | 0.000 | 0.000 | 0.000 | 0.000 | 0.016 | 673 | 26.7 |
| 16.0 | 0.000 | 0.001 | 0.000 | 0.007 | 0.002 | 0.000 | 0.000 | 0.000 | 0.000 | 0.000 | 0.299 | 2320 | 92.2 |
| 16.2 | 0.001 | 0.003 | 0.000 | 0.021 | 0.005 | 0.000 | 0.000 | 0.000 | 0.000 | 0.000 | 1.383 | 4980 | 198 |
| 16.4 | 0.001 | 0.003 | 0.000 | 0.023 | 0.007 | 0.000 | 0.000 | 0.000 | 0.000 | 0.000 | 2.246 | 6970 | 277 |
| 16.6 | 0.001 | 0.002 | 0.000 | 0.018 | 0.008 | 0.000 | 0.000 | 0.000 | 0.000 | 0.000 | 2.135 | 6600 | 262 |
| 16.8 | 0.001 | 0.001 | 0.000 | 0.005 | 0.003 | 0.000 | 0.000 | 0.000 | 0.000 | 0.000 | 1.000 | 4170 | 166 |
| 17.0 | 0.000 | 0.000 | 0.000 | 0.000 | 0.000 | 0.000 | 0.000 | 0.000 | 0.000 | 0.000 | 0.130 | 1670 | 66.4 |
| 17.2 | 0.000 | 0.000 | 0.000 | 0.000 | 0.000 | 0.000 | 0.000 | 0.000 | 0.000 | 0.000 | 0.004 | 403 | 16 |
| 18.8 | 0.000 | 0.000 | 0.000 | 0.002 | 0.000 | 0.000 | 0.000 | 0.000 | 0.000 | 0.000 | 0.000 | 75.9 | 1.29 |
| 19.0 | 0.000 | 0.005 | 0.001 | 0.050 | 0.001 | 0.000 | 0.001 | 0.015 | 0.000 | 0.000 | 0.000 | 281 | 4.79 |
| 19.2 | 0.000 | 0.028 | 0.003 | 0.309 | 0.008 | 0.000 | 0.003 | 0.094 | 0.000 | 0.000 | 0.003 | 608 | 10.6 |
| 19.4 | 0.001 | 0.042 | 0.005 | 0.473 | 0.011 | 0.001 | 0.005 | 0.134 | 0.001 | 0.001 | 0.009 | 840 | 15.3 |
| 19.6 | 0.002 | 0.036 | 0.004 | 0.429 | 0.009 | 0.002 | 0.003 | 0.075 | 0.002 | 0.002 | 0.020 | 864 | 16.9 |
| 19.8 | 0.003 | 0.042 | 0.005 | 0.527 | 0.009 | 0.004 | 0.002 | 0.043 | 0.003 | 0.003 | 0.032 | 754 | 15.7 |
| 20.0 | 0.002 | 0.029 | 0.003 | 0.361 | 0.006 | 0.004 | 0.002 | 0.024 | 0.002 | 0.002 | 0.018 | 545 | 11.6 |
| 20.2 | 0.002 | 0.007 | 0.001 | 0.096 | 0.002 | 0.002 | 0.001 | 0.013 | 0.000 | 0.000 | 0.003 | 356 | 7.05 |
| 20.4 | 0.008 | 0.002 | 0.001 | 0.066 | 0.003 | 0.001 | 0.001 | 0.047 | 0.000 | 0.000 | 0.001 | 369 | 6.19 |
| 20.6 | 0.018 | 0.003 | 0.001 | 0.146 | 0.006 | 0.002 | 0.001 | 0.099 | 0.000 | 0.000 | 0.002 | 658 | 10.1 |
| 20.8 | 0.023 | 0.003 | 0.001 | 0.189 | 0.007 | 0.003 | 0.001 | 0.144 | 0.001 | 0.001 | 0.004 | 1480 | 21.3 |
| 21.0 | 0.029 | 0.002 | 0.002 | 0.223 | 0.008 | 0.002 | 0.001 | 0.625 | 0.001 | 0.001 | 0.006 | 3070 | 42.5 |
| 21.2 | 0.027 | 0.001 | 0.001 | 0.205 | 0.007 | 0.002 | 0.001 | 1.729 | 0.001 | 0.001 | 0.005 | 4370 | 59.4 |
| 21.4 | 0.011 | 0.001 | 0.001 | 0.089 | 0.003 | 0.001 | 0.000 | 1.140 | 0.001 | 0.000 | 0.001 | 4000 | 53.9 |
| 21.6 | 0.004 | 0.003 | 0.001 | 0.078 | 0.002 | 0.000 | 0.001 | 0.455 | 0.000 | 0.000 | 0.000 | 2860 | 38.7 |
| 21.8 | 0.010 | 0.005 | 0.001 | 0.172 | 0.004 | 0.000 | 0.002 | 0.658 | 0.000 | 0.000 | 0.001 | 2240 | 30.6 |
| 22.0 | 0.018 | 0.002 | 0.001 | 0.187 | 0.004 | 0.000 | 0.002 | 0.476 | 0.000 | 0.000 | 0.001 | 1680 | 23.2 |
| 22.2 | 0.008 | 0.000 | 0.000 | 0.077 | 0.002 | 0.000 | 0.001 | 0.158 | 0.000 | 0.000 | 0.000 | 913 | 12.7 |
| 22.4 | 0.001 | 0.000 | 0.000 | 0.008 | 0.000 | 0.000 | 0.000 | 0.015 | 0.000 | 0.000 | 0.000 | 316 | 4.43 |

The peaks at 1.5 keV are below. A peak's place in LAK is the energy that has the same share of the electrons above it.

| Phase | Binding energy (eV) | In LAK (eV) | Height (b/eV per atom) | Made of |
| --- | --- | --- | --- | --- |
| F2-1 | 1.3 ± <0.1 | 1.3 | 102 | Pb s 30%, Sn s 20%, Sn p 15%, O p 14% |
| F2-1 | 2.9 ± 0.1 | 3.0 | 109 | O p 38%, Pb d 15%, Pb p 12%, Sn d 10% |
| F2-1 | 6.1 ± 0.1 | 6.2 | 100 | O p 23%, Sn d 16%, Pb d 14%, O s 13%, Sn p 12% |
| F2-1 | 8.5 ± <0.1 | 8.5 | 144 | Pb s 47%, Sn s 30% |
| F2-1 | 16.5 ± 0.2 | 16.7 | 7120 | Pb d 100% |
| F2-1 | 19.5 ± 0.5 | 20.0 | 874 | O s 54%, Sn d 38% |
| F2-1 | 21.3 ± 0.3 | 21.6 | 4390 | Sn d 96% |

### B4PbO7, a competing phase

In r²SCAN, on a 7×6×3 mesh, the highest filled level is at 4.4360 eV. The settings and the last cycles are below, and then, as a sample of VASP's projections, those of the highest filled band at the first k-point. The atoms are 8 B, 14 O, 2 Pb, in that order.

```
ENCUT = 500
ISMEAR = 0
SIGMA = 0.03
METAGGA = R2SCAN
LORBIT = 1
RWIGS = 0.85 0.85 1.45

       N       E                     dE             d eps       ncg     rms          rms(c)
DAV:   8    -0.312914757546E+03    0.89286E-04   -0.24073E-04  8816   0.132E-01    0.242E-02
DAV:   9    -0.312914754981E+03    0.25646E-05   -0.89078E-05  5760   0.641E-02
   1 F= -.31291475E+03 E0= -.31291475E+03  d E =-.451699E-11

band    70 # energy    3.73852541 # occ.  2.00000000
ion      s     py     pz     px    dxy    dyz    dz2    dxz  x2-y2  fy3x2   fxyz   fyz2    fz3   fxz2   fzx2    fx3    tot
    1  0.000  0.000  0.000  0.003  0.000  0.000  0.000  0.000  0.000  0.000  0.000  0.000  0.000  0.000  0.000  0.000  0.004
    2  0.000  0.000  0.000  0.003  0.000  0.000  0.000  0.000  0.000  0.000  0.000  0.000  0.000  0.000  0.000  0.000  0.004
    3  0.000  0.000  0.000  0.000  0.000  0.000  0.000  0.000  0.000  0.000  0.000  0.000  0.000  0.000  0.000  0.000  0.002
    4  0.000  0.000  0.000  0.000  0.000  0.000  0.000  0.000  0.000  0.000  0.000  0.000  0.000  0.000  0.000  0.000  0.002
    5  0.000  0.000  0.000  0.000  0.000  0.000  0.000  0.000  0.000  0.000  0.000  0.000  0.000  0.000  0.000  0.000  0.002
    6  0.000  0.000  0.000  0.000  0.000  0.000  0.000  0.000  0.000  0.000  0.000  0.000  0.000  0.000  0.000  0.000  0.002
    7  0.000  0.000  0.000  0.003  0.000  0.000  0.000  0.000  0.000  0.000  0.000  0.000  0.000  0.000  0.000  0.000  0.004
    8  0.000  0.000  0.000  0.003  0.000  0.000  0.000  0.000  0.000  0.000  0.000  0.000  0.000  0.000  0.000  0.000  0.004
    9  0.002  0.012  0.006  0.049  0.000  0.000  0.000  0.000  0.000  0.000  0.000  0.000  0.000  0.000  0.000  0.000  0.069
   10  0.001  0.002  0.000  0.040  0.000  0.000  0.000  0.000  0.000  0.000  0.000  0.000  0.000  0.000  0.000  0.000  0.044
   11  0.001  0.002  0.000  0.040  0.000  0.000  0.000  0.000  0.000  0.000  0.000  0.000  0.000  0.000  0.000  0.000  0.044
   12  0.001  0.002  0.000  0.040  0.000  0.000  0.000  0.000  0.000  0.000  0.000  0.000  0.000  0.000  0.000  0.000  0.044
   13  0.000  0.003  0.000  0.002  0.000  0.000  0.000  0.000  0.000  0.000  0.000  0.000  0.000  0.000  0.000  0.000  0.006
   14  0.000  0.003  0.000  0.002  0.000  0.000  0.000  0.000  0.000  0.000  0.000  0.000  0.000  0.000  0.000  0.000  0.006
   15  0.000  0.003  0.000  0.002  0.000  0.000  0.000  0.000  0.000  0.000  0.000  0.000  0.000  0.000  0.000  0.000  0.006
   16  0.000  0.003  0.000  0.002  0.000  0.000  0.000  0.000  0.000  0.000  0.000  0.000  0.000  0.000  0.000  0.000  0.006
   17  0.002  0.012  0.006  0.049  0.000  0.000  0.000  0.000  0.000  0.000  0.000  0.000  0.000  0.000  0.000  0.000  0.069
   18  0.002  0.012  0.006  0.049  0.000  0.000  0.000  0.000  0.000  0.000  0.000  0.000  0.000  0.000  0.000  0.000  0.069
   19  0.000  0.004  0.053  0.000  0.000  0.000  0.000  0.000  0.000  0.000  0.000  0.000  0.000  0.000  0.000  0.000  0.058
   20  0.000  0.004  0.053  0.000  0.000  0.000  0.000  0.000  0.000  0.000  0.000  0.000  0.000  0.000  0.000  0.000  0.058
   21  0.001  0.002  0.000  0.040  0.000  0.000  0.000  0.000  0.000  0.000  0.000  0.000  0.000  0.000  0.000  0.000  0.044
   22  0.002  0.012  0.006  0.049  0.000  0.000  0.000  0.000  0.000  0.000  0.000  0.000  0.000  0.000  0.000  0.000  0.069
   23  0.087  0.003  0.003  0.000  0.000  0.000  0.000  0.000  0.001  0.000  0.000  0.000  0.000  0.000  0.000  0.000  0.094
   24  0.087  0.003  0.003  0.000  0.000  0.000  0.000  0.000  0.001  0.000  0.000  0.000  0.000  0.000  0.000  0.000  0.094
tot    0.190  0.081  0.138  0.376  0.003  0.001  0.002  0.002  0.005  0.000  0.000  0.000  0.000  0.001  0.000  0.001  0.803
```

In LAK, on a 7×6×3 mesh, the highest filled level is at 4.5670 eV. The settings and the last cycles are below, and then, as a sample of VASP's projections, those of the highest filled band at the first k-point. The atoms are 8 B, 14 O, 2 Pb, in that order.

```
ENCUT = 500
ISMEAR = 0
SIGMA = 0.03
METAGGA = LAK
LORBIT = 1
RWIGS = 0.85 0.85 1.45

       N       E                     dE             d eps       ncg     rms          rms(c)
DAV:   8    -0.721680271226E+02   -0.36144E-04   -0.14169E-04  6224   0.801E-02    0.139E-02
DAV:   9    -0.721680238387E+02    0.32839E-05   -0.20598E-05  4456   0.394E-02
   1 F= -.72168024E+02 E0= -.72168024E+02  d E =-.586834E-44

band    70 # energy    3.86669466 # occ.  2.00000000
ion      s     py     pz     px    dxy    dyz    dz2    dxz  x2-y2  fy3x2   fxyz   fyz2    fz3   fxz2   fzx2    fx3    tot
    1  0.000  0.000  0.000  0.003  0.000  0.000  0.000  0.000  0.000  0.000  0.000  0.000  0.000  0.000  0.000  0.000  0.004
    2  0.000  0.000  0.000  0.003  0.000  0.000  0.000  0.000  0.000  0.000  0.000  0.000  0.000  0.000  0.000  0.000  0.004
    3  0.000  0.000  0.000  0.000  0.000  0.000  0.000  0.000  0.000  0.000  0.000  0.000  0.000  0.000  0.000  0.000  0.002
    4  0.000  0.000  0.000  0.000  0.000  0.000  0.000  0.000  0.000  0.000  0.000  0.000  0.000  0.000  0.000  0.000  0.002
    5  0.000  0.000  0.000  0.000  0.000  0.000  0.000  0.000  0.000  0.000  0.000  0.000  0.000  0.000  0.000  0.000  0.002
    6  0.000  0.000  0.000  0.000  0.000  0.000  0.000  0.000  0.000  0.000  0.000  0.000  0.000  0.000  0.000  0.000  0.002
    7  0.000  0.000  0.000  0.003  0.000  0.000  0.000  0.000  0.000  0.000  0.000  0.000  0.000  0.000  0.000  0.000  0.004
    8  0.000  0.000  0.000  0.003  0.000  0.000  0.000  0.000  0.000  0.000  0.000  0.000  0.000  0.000  0.000  0.000  0.004
    9  0.002  0.011  0.007  0.049  0.000  0.000  0.000  0.000  0.000  0.000  0.000  0.000  0.000  0.000  0.000  0.000  0.069
   10  0.001  0.002  0.000  0.040  0.000  0.000  0.000  0.000  0.000  0.000  0.000  0.000  0.000  0.000  0.000  0.000  0.044
   11  0.001  0.002  0.000  0.040  0.000  0.000  0.000  0.000  0.000  0.000  0.000  0.000  0.000  0.000  0.000  0.000  0.044
   12  0.001  0.002  0.000  0.040  0.000  0.000  0.000  0.000  0.000  0.000  0.000  0.000  0.000  0.000  0.000  0.000  0.044
   13  0.000  0.003  0.000  0.003  0.000  0.000  0.000  0.000  0.000  0.000  0.000  0.000  0.000  0.000  0.000  0.000  0.006
   14  0.000  0.003  0.000  0.003  0.000  0.000  0.000  0.000  0.000  0.000  0.000  0.000  0.000  0.000  0.000  0.000  0.006
   15  0.000  0.003  0.000  0.003  0.000  0.000  0.000  0.000  0.000  0.000  0.000  0.000  0.000  0.000  0.000  0.000  0.006
   16  0.000  0.003  0.000  0.003  0.000  0.000  0.000  0.000  0.000  0.000  0.000  0.000  0.000  0.000  0.000  0.000  0.006
   17  0.002  0.011  0.007  0.049  0.000  0.000  0.000  0.000  0.000  0.000  0.000  0.000  0.000  0.000  0.000  0.000  0.069
   18  0.002  0.011  0.007  0.049  0.000  0.000  0.000  0.000  0.000  0.000  0.000  0.000  0.000  0.000  0.000  0.000  0.069
   19  0.000  0.004  0.053  0.000  0.000  0.000  0.000  0.000  0.000  0.000  0.000  0.000  0.000  0.000  0.000  0.000  0.057
   20  0.000  0.004  0.053  0.000  0.000  0.000  0.000  0.000  0.000  0.000  0.000  0.000  0.000  0.000  0.000  0.000  0.057
   21  0.001  0.002  0.000  0.040  0.000  0.000  0.000  0.000  0.000  0.000  0.000  0.000  0.000  0.000  0.000  0.000  0.044
   22  0.002  0.011  0.007  0.049  0.000  0.000  0.000  0.000  0.000  0.000  0.000  0.000  0.000  0.000  0.000  0.000  0.069
   23  0.087  0.003  0.002  0.000  0.000  0.000  0.000  0.000  0.001  0.000  0.000  0.000  0.000  0.000  0.000  0.000  0.094
   24  0.087  0.003  0.002  0.000  0.000  0.000  0.000  0.000  0.001  0.000  0.000  0.000  0.000  0.000  0.000  0.000  0.094
tot    0.190  0.080  0.139  0.376  0.003  0.001  0.002  0.002  0.005  0.000  0.001  0.001  0.000  0.001  0.000  0.001  0.802
```

The filled states of r²SCAN, per eV and atom, summed from VASP's projections with a Gaussian of standard deviation 0.15 eV, and the two spectra in barns per eV and atom, are below. Rows with next to no filled states are left out.

| Binding energy (eV) | B s | B p | B d | O s | O p | Pb s | Pb p | Pb d | At 1.5 keV | At 6 keV |
| --- | --- | --- | --- | --- | --- | --- | --- | --- | --- | --- |
| -0.2 | 0.000 | 0.000 | 0.000 | 0.000 | 0.002 | 0.001 | 0.000 | 0.000 | 3.67 | 0.205 |
| 0.0 | 0.000 | 0.000 | 0.000 | 0.000 | 0.021 | 0.005 | 0.000 | 0.000 | 11.5 | 0.636 |
| 0.2 | 0.000 | 0.001 | 0.001 | 0.001 | 0.080 | 0.019 | 0.001 | 0.000 | 23.6 | 1.28 |
| 0.4 | 0.000 | 0.002 | 0.002 | 0.002 | 0.133 | 0.028 | 0.002 | 0.000 | 33.6 | 1.77 |
| 0.6 | 0.000 | 0.002 | 0.002 | 0.002 | 0.141 | 0.025 | 0.002 | 0.000 | 37.7 | 1.85 |
| 0.8 | 0.000 | 0.002 | 0.002 | 0.002 | 0.153 | 0.019 | 0.001 | 0.000 | 41.3 | 1.73 |
| 1.0 | 0.001 | 0.005 | 0.005 | 0.002 | 0.309 | 0.016 | 0.002 | 0.001 | 49.7 | 1.72 |
| 1.2 | 0.001 | 0.007 | 0.007 | 0.003 | 0.457 | 0.019 | 0.003 | 0.002 | 57 | 1.75 |
| 1.4 | 0.001 | 0.007 | 0.006 | 0.003 | 0.361 | 0.014 | 0.003 | 0.002 | 57.7 | 1.6 |
| 1.6 | 0.002 | 0.010 | 0.008 | 0.004 | 0.381 | 0.008 | 0.002 | 0.002 | 59.5 | 1.46 |
| 1.8 | 0.003 | 0.016 | 0.011 | 0.006 | 0.522 | 0.008 | 0.004 | 0.003 | 65.7 | 1.51 |
| 2.0 | 0.003 | 0.017 | 0.010 | 0.008 | 0.503 | 0.008 | 0.005 | 0.003 | 68.6 | 1.59 |
| 2.2 | 0.003 | 0.017 | 0.008 | 0.008 | 0.437 | 0.008 | 0.005 | 0.002 | 66 | 1.6 |
| 2.4 | 0.003 | 0.017 | 0.007 | 0.008 | 0.386 | 0.009 | 0.005 | 0.002 | 61.9 | 1.58 |
| 2.6 | 0.003 | 0.017 | 0.006 | 0.008 | 0.334 | 0.010 | 0.005 | 0.002 | 58 | 1.58 |
| 2.8 | 0.003 | 0.017 | 0.005 | 0.008 | 0.292 | 0.010 | 0.005 | 0.002 | 54.1 | 1.53 |
| 3.0 | 0.003 | 0.017 | 0.005 | 0.008 | 0.271 | 0.006 | 0.006 | 0.002 | 49.8 | 1.41 |
| 3.2 | 0.003 | 0.015 | 0.004 | 0.007 | 0.234 | 0.004 | 0.006 | 0.002 | 46.2 | 1.31 |
| 3.4 | 0.002 | 0.015 | 0.005 | 0.006 | 0.225 | 0.004 | 0.007 | 0.002 | 45.9 | 1.34 |
| 3.6 | 0.003 | 0.019 | 0.005 | 0.008 | 0.258 | 0.007 | 0.009 | 0.002 | 48.2 | 1.46 |
| 3.8 | 0.004 | 0.021 | 0.005 | 0.009 | 0.255 | 0.009 | 0.008 | 0.002 | 47.3 | 1.47 |
| 4.0 | 0.004 | 0.016 | 0.004 | 0.008 | 0.184 | 0.006 | 0.006 | 0.001 | 40.5 | 1.27 |
| 4.2 | 0.003 | 0.011 | 0.003 | 0.007 | 0.132 | 0.005 | 0.005 | 0.001 | 32.1 | 1.01 |
| 4.4 | 0.002 | 0.010 | 0.002 | 0.006 | 0.105 | 0.004 | 0.004 | 0.001 | 25.8 | 0.817 |
| 4.6 | 0.002 | 0.009 | 0.002 | 0.005 | 0.091 | 0.004 | 0.004 | 0.000 | 21.5 | 0.679 |
| 4.8 | 0.002 | 0.010 | 0.002 | 0.004 | 0.072 | 0.004 | 0.002 | 0.000 | 19 | 0.567 |
| 5.0 | 0.002 | 0.019 | 0.002 | 0.003 | 0.093 | 0.003 | 0.001 | 0.000 | 19.6 | 0.516 |
| 5.2 | 0.003 | 0.033 | 0.003 | 0.004 | 0.147 | 0.003 | 0.001 | 0.000 | 24.1 | 0.576 |
| 5.4 | 0.005 | 0.049 | 0.004 | 0.005 | 0.207 | 0.005 | 0.001 | 0.001 | 29 | 0.689 |
| 5.6 | 0.004 | 0.052 | 0.004 | 0.005 | 0.212 | 0.006 | 0.002 | 0.000 | 30.4 | 0.752 |
| 5.8 | 0.003 | 0.043 | 0.003 | 0.003 | 0.168 | 0.006 | 0.001 | 0.000 | 29.4 | 0.786 |
| 6.0 | 0.003 | 0.046 | 0.003 | 0.003 | 0.169 | 0.008 | 0.001 | 0.000 | 30.7 | 0.931 |
| 6.2 | 0.004 | 0.053 | 0.003 | 0.004 | 0.190 | 0.012 | 0.001 | 0.000 | 36.1 | 1.3 |
| 6.4 | 0.004 | 0.049 | 0.003 | 0.004 | 0.177 | 0.021 | 0.001 | 0.001 | 45.4 | 1.95 |
| 6.6 | 0.005 | 0.051 | 0.003 | 0.006 | 0.189 | 0.038 | 0.001 | 0.001 | 55.9 | 2.7 |
| 6.8 | 0.005 | 0.048 | 0.003 | 0.006 | 0.180 | 0.046 | 0.001 | 0.001 | 62.3 | 3.15 |
| 7.0 | 0.006 | 0.048 | 0.003 | 0.006 | 0.181 | 0.042 | 0.001 | 0.001 | 62.9 | 3.13 |
| 7.2 | 0.007 | 0.050 | 0.003 | 0.007 | 0.187 | 0.036 | 0.001 | 0.001 | 59.5 | 2.81 |
| 7.4 | 0.008 | 0.048 | 0.002 | 0.007 | 0.179 | 0.029 | 0.001 | 0.001 | 52.5 | 2.29 |
| 7.6 | 0.008 | 0.044 | 0.002 | 0.006 | 0.159 | 0.015 | 0.001 | 0.001 | 44.3 | 1.71 |
| 7.8 | 0.011 | 0.044 | 0.002 | 0.006 | 0.159 | 0.011 | 0.001 | 0.001 | 40.2 | 1.38 |
| 8.0 | 0.015 | 0.044 | 0.002 | 0.007 | 0.169 | 0.014 | 0.001 | 0.001 | 40.6 | 1.36 |
| 8.2 | 0.017 | 0.039 | 0.002 | 0.007 | 0.157 | 0.016 | 0.000 | 0.001 | 41 | 1.4 |
| 8.4 | 0.018 | 0.030 | 0.001 | 0.007 | 0.131 | 0.016 | 0.000 | 0.000 | 38.9 | 1.3 |
| 8.6 | 0.021 | 0.023 | 0.001 | 0.007 | 0.115 | 0.010 | 0.000 | 0.000 | 35 | 1.05 |
| 8.8 | 0.024 | 0.019 | 0.001 | 0.007 | 0.105 | 0.005 | 0.000 | 0.000 | 31.3 | 0.794 |
| 9.0 | 0.025 | 0.016 | 0.001 | 0.006 | 0.098 | 0.003 | 0.000 | 0.000 | 29.2 | 0.633 |
| 9.2 | 0.028 | 0.015 | 0.001 | 0.006 | 0.097 | 0.002 | 0.000 | 0.000 | 29.2 | 0.561 |
| 9.4 | 0.036 | 0.015 | 0.001 | 0.006 | 0.111 | 0.001 | 0.000 | 0.000 | 30.5 | 0.532 |
| 9.6 | 0.039 | 0.014 | 0.001 | 0.006 | 0.114 | 0.001 | 0.000 | 0.000 | 31 | 0.505 |
| 9.8 | 0.038 | 0.011 | 0.001 | 0.005 | 0.102 | 0.001 | 0.000 | 0.000 | 30.4 | 0.47 |
| 10.0 | 0.046 | 0.010 | 0.001 | 0.004 | 0.112 | 0.001 | 0.000 | 0.000 | 28.9 | 0.427 |
| 10.2 | 0.045 | 0.008 | 0.000 | 0.003 | 0.105 | 0.001 | 0.000 | 0.000 | 23.4 | 0.336 |
| 10.4 | 0.019 | 0.003 | 0.000 | 0.001 | 0.042 | 0.000 | 0.000 | 0.000 | 13.7 | 0.192 |
| 10.6 | 0.002 | 0.000 | 0.000 | 0.000 | 0.005 | 0.000 | 0.000 | 0.000 | 5.17 | 0.0712 |
| 15.0 | 0.000 | 0.000 | 0.000 | 0.000 | 0.000 | 0.000 | 0.000 | 0.003 | 478 | 19 |
| 15.2 | 0.000 | 0.000 | 0.000 | 0.001 | 0.000 | 0.000 | 0.000 | 0.153 | 1870 | 74.5 |
| 15.4 | 0.001 | 0.001 | 0.000 | 0.006 | 0.003 | 0.000 | 0.000 | 1.263 | 4020 | 160 |
| 15.6 | 0.001 | 0.001 | 0.000 | 0.009 | 0.004 | 0.000 | 0.000 | 1.967 | 4720 | 188 |
| 15.8 | 0.000 | 0.000 | 0.000 | 0.002 | 0.001 | 0.000 | 0.000 | 0.586 | 3040 | 121 |
| 16.0 | 0.000 | 0.000 | 0.000 | 0.000 | 0.000 | 0.000 | 0.000 | 0.033 | 1070 | 42.7 |
| 18.8 | 0.000 | 0.000 | 0.000 | 0.005 | 0.000 | 0.000 | 0.000 | 0.000 | 51.6 | 1.04 |
| 19.0 | 0.000 | 0.007 | 0.001 | 0.080 | 0.001 | 0.000 | 0.000 | 0.001 | 176 | 3.54 |
| 19.2 | 0.002 | 0.033 | 0.005 | 0.354 | 0.004 | 0.000 | 0.000 | 0.003 | 373 | 7.53 |
| 19.4 | 0.003 | 0.052 | 0.008 | 0.567 | 0.007 | 0.001 | 0.001 | 0.005 | 526 | 10.6 |
| 19.6 | 0.004 | 0.051 | 0.008 | 0.555 | 0.007 | 0.001 | 0.001 | 0.004 | 521 | 10.5 |
| 19.8 | 0.004 | 0.026 | 0.004 | 0.299 | 0.004 | 0.000 | 0.000 | 0.002 | 394 | 7.9 |
| 20.0 | 0.006 | 0.015 | 0.002 | 0.201 | 0.003 | 0.000 | 0.000 | 0.001 | 284 | 5.66 |
| 20.2 | 0.010 | 0.014 | 0.002 | 0.209 | 0.003 | 0.000 | 0.000 | 0.001 | 247 | 4.9 |
| 20.4 | 0.015 | 0.013 | 0.002 | 0.221 | 0.004 | 0.000 | 0.000 | 0.001 | 242 | 4.8 |
| 20.6 | 0.017 | 0.011 | 0.002 | 0.213 | 0.004 | 0.000 | 0.000 | 0.001 | 227 | 4.5 |
| 20.8 | 0.015 | 0.008 | 0.001 | 0.161 | 0.003 | 0.000 | 0.000 | 0.001 | 196 | 3.89 |
| 21.0 | 0.013 | 0.006 | 0.001 | 0.135 | 0.003 | 0.000 | 0.000 | 0.001 | 174 | 3.45 |
| 21.2 | 0.016 | 0.006 | 0.001 | 0.149 | 0.003 | 0.000 | 0.000 | 0.001 | 171 | 3.36 |
| 21.4 | 0.019 | 0.006 | 0.001 | 0.161 | 0.003 | 0.000 | 0.000 | 0.001 | 165 | 3.24 |
| 21.6 | 0.015 | 0.004 | 0.001 | 0.125 | 0.003 | 0.000 | 0.000 | 0.000 | 139 | 2.74 |
| 21.8 | 0.010 | 0.002 | 0.000 | 0.079 | 0.002 | 0.000 | 0.000 | 0.000 | 108 | 2.12 |
| 22.0 | 0.009 | 0.002 | 0.000 | 0.070 | 0.001 | 0.000 | 0.000 | 0.000 | 94.5 | 1.85 |
| 22.2 | 0.012 | 0.002 | 0.000 | 0.087 | 0.002 | 0.000 | 0.000 | 0.000 | 98.9 | 1.93 |
| 22.4 | 0.014 | 0.002 | 0.000 | 0.097 | 0.002 | 0.000 | 0.000 | 0.000 | 105 | 2.05 |
| 22.6 | 0.015 | 0.001 | 0.000 | 0.096 | 0.002 | 0.000 | 0.000 | 0.000 | 98.8 | 1.92 |
| 22.8 | 0.012 | 0.001 | 0.000 | 0.071 | 0.001 | 0.000 | 0.000 | 0.000 | 75.7 | 1.47 |
| 23.0 | 0.006 | 0.000 | 0.000 | 0.033 | 0.000 | 0.000 | 0.000 | 0.000 | 43.5 | 0.846 |
| 23.2 | 0.001 | 0.000 | 0.000 | 0.005 | 0.000 | 0.000 | 0.000 | 0.000 | 17.2 | 0.335 |

The peaks at 1.5 keV are below. A peak's place in LAK is the energy that has the same share of the electrons above it.

| Phase | Binding energy (eV) | In LAK (eV) | Height (b/eV per atom) | Made of |
| --- | --- | --- | --- | --- |
| B4PbO7 | 2.0 ± <0.1 | 2.0 | 68.6 | O p 57%, Pb d 14%, O s 11%, Pb s 10% |
| B4PbO7 | 6.9 ± <0.1 | 6.9 | 63.2 | Pb s 56%, O p 24%, O s 10% |
| B4PbO7 | 15.6 ± 0.2 | 15.8 | 4720 | Pb d 100% |
| B4PbO7 | 19.5 ± 0.5 | 20.0 | 545 | O s 97% |
| B4PbO7 | 22.4 ± 0.5 | 22.9 | 105 | O s 95% |

### SnO2, a competing phase

In r²SCAN, on a 9×6×6 mesh, the highest filled level is at 4.4781 eV. The settings and the last cycles are below, and then, as a sample of VASP's projections, those of the highest filled band at the first k-point. The atoms are 4 O, 2 Sn, in that order.

```
ENCUT = 500
ISMEAR = 0
SIGMA = 0.03
METAGGA = R2SCAN
LORBIT = 1
RWIGS = 0.85 1.39

       N       E                     dE             d eps       ncg     rms          rms(c)
DAV:  11    -0.847731850519E+02    0.27978E-04   -0.10966E-04  4408   0.477E-01    0.245E-01
DAV:  12    -0.847731880570E+02   -0.30051E-05   -0.53057E-05  4086   0.943E-02
   1 F= -.84773188E+02 E0= -.84773188E+02  d E =-.407274E-11

band    26 # energy    4.47813373 # occ.  1.99999999
ion      s     py     pz     px    dxy    dyz    dz2    dxz  x2-y2  fy3x2   fxyz   fyz2    fz3   fxz2   fzx2    fx3    tot
    1  0.000  0.093  0.000  0.093  0.000  0.000  0.000  0.000  0.000  0.000  0.000  0.000  0.000  0.000  0.000  0.000  0.186
    2  0.000  0.093  0.000  0.093  0.000  0.000  0.000  0.000  0.000  0.000  0.000  0.000  0.000  0.000  0.000  0.000  0.186
    3  0.000  0.093  0.000  0.093  0.000  0.000  0.000  0.000  0.000  0.000  0.000  0.000  0.000  0.000  0.000  0.000  0.186
    4  0.000  0.093  0.000  0.093  0.000  0.000  0.000  0.000  0.000  0.000  0.000  0.000  0.000  0.000  0.000  0.000  0.186
    5  0.000  0.000  0.000  0.000  0.000  0.000  0.000  0.000  0.000  0.000  0.000  0.000  0.000  0.000  0.000  0.000  0.000
    6  0.000  0.000  0.000  0.000  0.000  0.000  0.000  0.000  0.000  0.000  0.000  0.000  0.000  0.000  0.000  0.000  0.000
tot    0.000  0.372  0.000  0.372  0.000  0.000  0.000  0.000  0.000  0.000  0.000  0.000  0.000  0.000  0.000  0.000  0.745
```

In LAK, on a 9×6×6 mesh, the highest filled level is at 4.6744 eV. The settings and the last cycles are below, and then, as a sample of VASP's projections, those of the highest filled band at the first k-point. The atoms are 4 O, 2 Sn, in that order.

```
ENCUT = 500
ISMEAR = 0
SIGMA = 0.03
METAGGA = LAK
LORBIT = 1
RWIGS = 0.85 1.39

       N       E                     dE             d eps       ncg     rms          rms(c)
DAV:  13     0.255731905748E+02    0.12481E-04   -0.12378E-06  2744   0.537E-02    0.807E-03
DAV:  14     0.255731903557E+02   -0.21912E-06   -0.10212E-06  2680   0.327E-02
   1 F= 0.25573190E+02 E0= 0.25573190E+02  d E =-.125794E-12

band    26 # energy    4.67442444 # occ.  2.00000000
ion      s     py     pz     px    dxy    dyz    dz2    dxz  x2-y2  fy3x2   fxyz   fyz2    fz3   fxz2   fzx2    fx3    tot
    1  0.000  0.093  0.000  0.093  0.000  0.000  0.000  0.000  0.000  0.000  0.000  0.000  0.000  0.000  0.000  0.000  0.186
    2  0.000  0.093  0.000  0.093  0.000  0.000  0.000  0.000  0.000  0.000  0.000  0.000  0.000  0.000  0.000  0.000  0.186
    3  0.000  0.093  0.000  0.093  0.000  0.000  0.000  0.000  0.000  0.000  0.000  0.000  0.000  0.000  0.000  0.000  0.186
    4  0.000  0.093  0.000  0.093  0.000  0.000  0.000  0.000  0.000  0.000  0.000  0.000  0.000  0.000  0.000  0.000  0.186
    5  0.000  0.000  0.000  0.000  0.000  0.000  0.000  0.000  0.000  0.000  0.000  0.000  0.000  0.000  0.000  0.000  0.000
    6  0.000  0.000  0.000  0.000  0.000  0.000  0.000  0.000  0.000  0.000  0.000  0.000  0.000  0.000  0.000  0.000  0.000
tot    0.000  0.371  0.000  0.371  0.000  0.000  0.000  0.000  0.000  0.000  0.000  0.000  0.000  0.000  0.000  0.000  0.742
```

The filled states of r²SCAN, per eV and atom, summed from VASP's projections with a Gaussian of standard deviation 0.15 eV, and the two spectra in barns per eV and atom, are below. Rows with next to no filled states are left out.

| Binding energy (eV) | O s | O p | Sn s | Sn p | Sn d | Sn f | At 1.5 keV | At 6 keV |
| --- | --- | --- | --- | --- | --- | --- | --- | --- |
| -0.2 | 0.000 | 0.003 | 0.000 | 0.000 | 0.000 | 0.000 | 1.38 | 0.0109 |
| 0.0 | 0.000 | 0.024 | 0.000 | 0.000 | 0.000 | 0.000 | 5.59 | 0.0486 |
| 0.2 | 0.000 | 0.083 | 0.000 | 0.000 | 0.001 | 0.001 | 18.7 | 0.179 |
| 0.4 | 0.000 | 0.215 | 0.000 | 0.001 | 0.003 | 0.003 | 52.5 | 0.543 |
| 0.6 | 0.001 | 0.536 | 0.000 | 0.002 | 0.015 | 0.012 | 115 | 1.26 |
| 0.8 | 0.001 | 0.971 | 0.001 | 0.006 | 0.033 | 0.024 | 191 | 2.2 |
| 1.0 | 0.001 | 1.007 | 0.002 | 0.008 | 0.047 | 0.024 | 252 | 3.06 |
| 1.2 | 0.002 | 0.912 | 0.003 | 0.010 | 0.061 | 0.020 | 282 | 3.61 |
| 1.4 | 0.003 | 0.703 | 0.003 | 0.013 | 0.056 | 0.014 | 278 | 3.78 |
| 1.6 | 0.004 | 0.615 | 0.003 | 0.020 | 0.052 | 0.012 | 254 | 3.69 |
| 1.8 | 0.004 | 0.480 | 0.003 | 0.022 | 0.040 | 0.010 | 218 | 3.42 |
| 2.0 | 0.006 | 0.377 | 0.003 | 0.027 | 0.030 | 0.009 | 181 | 3.11 |
| 2.2 | 0.006 | 0.306 | 0.003 | 0.028 | 0.022 | 0.008 | 153 | 2.89 |
| 2.4 | 0.006 | 0.282 | 0.004 | 0.031 | 0.018 | 0.008 | 141 | 2.89 |
| 2.6 | 0.006 | 0.310 | 0.004 | 0.041 | 0.020 | 0.008 | 141 | 3.05 |
| 2.8 | 0.006 | 0.276 | 0.004 | 0.039 | 0.017 | 0.007 | 144 | 3.25 |
| 3.0 | 0.008 | 0.334 | 0.005 | 0.051 | 0.019 | 0.008 | 147 | 3.46 |
| 3.2 | 0.006 | 0.272 | 0.005 | 0.047 | 0.016 | 0.007 | 146 | 3.64 |
| 3.4 | 0.007 | 0.268 | 0.007 | 0.056 | 0.013 | 0.007 | 152 | 4.06 |
| 3.6 | 0.008 | 0.351 | 0.010 | 0.080 | 0.015 | 0.010 | 163 | 4.59 |
| 3.8 | 0.007 | 0.325 | 0.008 | 0.079 | 0.012 | 0.010 | 165 | 4.81 |
| 4.0 | 0.006 | 0.315 | 0.007 | 0.083 | 0.011 | 0.009 | 159 | 4.79 |
| 4.2 | 0.005 | 0.274 | 0.010 | 0.075 | 0.010 | 0.007 | 153 | 4.74 |
| 4.4 | 0.007 | 0.263 | 0.017 | 0.072 | 0.011 | 0.006 | 144 | 4.6 |
| 4.6 | 0.006 | 0.210 | 0.015 | 0.060 | 0.008 | 0.005 | 128 | 4.14 |
| 4.8 | 0.004 | 0.170 | 0.009 | 0.053 | 0.007 | 0.003 | 109 | 3.58 |
| 5.0 | 0.003 | 0.148 | 0.008 | 0.049 | 0.006 | 0.003 | 98.1 | 3.32 |
| 5.2 | 0.005 | 0.141 | 0.016 | 0.046 | 0.005 | 0.003 | 93.8 | 3.37 |
| 5.4 | 0.007 | 0.122 | 0.028 | 0.034 | 0.005 | 0.003 | 88.1 | 3.38 |
| 5.6 | 0.007 | 0.078 | 0.029 | 0.017 | 0.004 | 0.002 | 77.9 | 3.16 |
| 5.8 | 0.007 | 0.063 | 0.034 | 0.010 | 0.004 | 0.001 | 69 | 2.93 |
| 6.0 | 0.006 | 0.052 | 0.031 | 0.007 | 0.004 | 0.001 | 66.7 | 2.94 |
| 6.2 | 0.006 | 0.054 | 0.033 | 0.008 | 0.003 | 0.001 | 78.5 | 3.63 |
| 6.4 | 0.010 | 0.102 | 0.067 | 0.015 | 0.004 | 0.002 | 103 | 4.94 |
| 6.6 | 0.012 | 0.119 | 0.089 | 0.014 | 0.005 | 0.002 | 118 | 5.79 |
| 6.8 | 0.008 | 0.088 | 0.072 | 0.008 | 0.004 | 0.001 | 116 | 5.88 |
| 7.0 | 0.007 | 0.084 | 0.070 | 0.009 | 0.003 | 0.001 | 122 | 6.35 |
| 7.2 | 0.010 | 0.138 | 0.119 | 0.014 | 0.005 | 0.002 | 136 | 7.27 |
| 7.4 | 0.007 | 0.124 | 0.111 | 0.013 | 0.003 | 0.002 | 131 | 7.12 |
| 7.6 | 0.003 | 0.080 | 0.076 | 0.007 | 0.002 | 0.001 | 104 | 5.75 |
| 7.8 | 0.003 | 0.064 | 0.063 | 0.005 | 0.002 | 0.001 | 72.6 | 4.03 |
| 8.0 | 0.002 | 0.027 | 0.028 | 0.001 | 0.001 | 0.000 | 41.5 | 2.29 |
| 8.2 | 0.000 | 0.006 | 0.006 | 0.000 | 0.000 | 0.000 | 17.1 | 0.937 |
| 8.4 | 0.000 | 0.000 | 0.001 | 0.000 | 0.000 | 0.000 | 4.78 | 0.258 |
| 15.8 | 0.003 | 0.000 | 0.000 | 0.000 | 0.002 | 0.000 | 90.6 | 1.48 |
| 16.0 | 0.054 | 0.000 | 0.002 | 0.001 | 0.026 | 0.000 | 309 | 5.04 |
| 16.2 | 0.251 | 0.002 | 0.006 | 0.005 | 0.117 | 0.001 | 650 | 10.6 |
| 16.4 | 0.421 | 0.003 | 0.007 | 0.012 | 0.184 | 0.003 | 879 | 14.4 |
| 16.6 | 0.333 | 0.003 | 0.003 | 0.012 | 0.136 | 0.004 | 831 | 13.7 |
| 16.8 | 0.236 | 0.002 | 0.002 | 0.011 | 0.087 | 0.003 | 634 | 10.5 |
| 17.0 | 0.173 | 0.002 | 0.002 | 0.009 | 0.058 | 0.003 | 466 | 7.88 |
| 17.2 | 0.147 | 0.001 | 0.002 | 0.008 | 0.043 | 0.003 | 387 | 6.7 |
| 17.4 | 0.180 | 0.002 | 0.003 | 0.011 | 0.049 | 0.003 | 384 | 6.8 |
| 17.6 | 0.169 | 0.002 | 0.005 | 0.011 | 0.045 | 0.003 | 434 | 7.85 |
| 17.8 | 0.263 | 0.003 | 0.011 | 0.017 | 0.067 | 0.004 | 518 | 9.55 |
| 18.0 | 0.321 | 0.003 | 0.012 | 0.023 | 0.071 | 0.005 | 560 | 10.5 |
| 18.2 | 0.267 | 0.002 | 0.011 | 0.019 | 0.046 | 0.004 | 528 | 10.2 |
| 18.4 | 0.293 | 0.002 | 0.014 | 0.021 | 0.039 | 0.004 | 470 | 9.32 |
| 18.6 | 0.236 | 0.002 | 0.015 | 0.016 | 0.031 | 0.003 | 399 | 8.09 |
| 18.8 | 0.170 | 0.001 | 0.016 | 0.009 | 0.024 | 0.002 | 325 | 6.72 |
| 19.0 | 0.151 | 0.001 | 0.017 | 0.007 | 0.023 | 0.001 | 269 | 5.62 |
| 19.2 | 0.112 | 0.001 | 0.016 | 0.004 | 0.021 | 0.001 | 224 | 4.68 |
| 19.4 | 0.088 | 0.000 | 0.014 | 0.002 | 0.020 | 0.000 | 182 | 3.73 |
| 19.6 | 0.051 | 0.000 | 0.009 | 0.001 | 0.015 | 0.000 | 227 | 3.84 |
| 19.8 | 0.014 | 0.000 | 0.003 | 0.000 | 0.010 | 0.000 | 920 | 12.5 |
| 20.0 | 0.001 | 0.000 | 0.000 | 0.000 | 0.252 | 0.000 | 3700 | 48.8 |
| 20.2 | 0.003 | 0.003 | 0.000 | 0.000 | 2.469 | 0.000 | 8820 | 116 |
| 20.4 | 0.014 | 0.010 | 0.002 | 0.001 | 4.984 | 0.000 | 12200 | 162 |
| 20.6 | 0.045 | 0.016 | 0.004 | 0.002 | 2.972 | 0.000 | 10500 | 139 |
| 20.8 | 0.077 | 0.013 | 0.004 | 0.003 | 1.289 | 0.001 | 6490 | 86.2 |
| 21.0 | 0.091 | 0.007 | 0.003 | 0.003 | 0.759 | 0.001 | 3830 | 51.3 |
| 21.2 | 0.110 | 0.005 | 0.003 | 0.003 | 0.634 | 0.001 | 2990 | 40.4 |
| 21.4 | 0.184 | 0.004 | 0.004 | 0.003 | 0.859 | 0.001 | 2880 | 39.2 |
| 21.6 | 0.178 | 0.003 | 0.003 | 0.002 | 0.769 | 0.000 | 2390 | 32.5 |
| 21.8 | 0.061 | 0.001 | 0.001 | 0.000 | 0.254 | 0.000 | 1350 | 18.4 |
| 22.0 | 0.006 | 0.000 | 0.000 | 0.000 | 0.024 | 0.000 | 475 | 6.49 |
| 22.2 | 0.000 | 0.000 | 0.000 | 0.000 | 0.001 | 0.000 | 100 | 1.37 |

The peaks at 1.5 keV are below. A peak's place in LAK is the energy that has the same share of the electrons above it.

| Phase | Binding energy (eV) | In LAK (eV) | Height (b/eV per atom) | Made of |
| --- | --- | --- | --- | --- |
| SnO2 | 1.3 ± <0.1 | 1.3 | 284 | Sn d 71%, O p 23% |
| SnO2 | 3.7 ± <0.1 | 3.7 | 165 | Sn p 45%, Sn d 29%, O p 16% |
| SnO2 | 7.3 ± 0.1 | 7.2 | 137 | Sn s 69% |
| SnO2 | 16.5 ± 0.5 | 17.0 | 887 | Sn d 57%, O s 41% |
| SnO2 | 18.0 ± 0.4 | 18.4 | 560 | O s 55%, Sn d 39% |
| SnO2 | 20.4 ± 0.2 | 20.6 | 12200 | Sn d 100% |

### Pb, a competing phase

In r²SCAN, on a 13×13×13 mesh, the Fermi level is at 3.7157 eV. The settings and the last cycles are below, and then, as a sample of VASP's projections, those of the highest filled band at the first k-point. The atoms are 1 Pb, in that order.

```
ENCUT = 500
ISMEAR = 0
SIGMA = 0.1
METAGGA = R2SCAN
LORBIT = 1
RWIGS = 1.45

       N       E                     dE             d eps       ncg     rms          rms(c)
DAV:   6    -0.560478655149E+02   -0.20123E-05   -0.41151E-07  2760   0.127E-02    0.625E-04
DAV:   7    -0.560478663838E+02   -0.86895E-06   -0.92172E-08  1856   0.382E-03
   1 F= -.56047866E+02 E0= -.56046453E+02  d E =-.282617E-02

band     7 # energy   -8.60675709 # occ.  2.00000000
ion      s     py     pz     px    dxy    dyz    dz2    dxz  x2-y2  fy3x2   fxyz   fyz2    fz3   fxz2   fzx2    fx3    tot
    1  0.534  0.000  0.000  0.000  0.000  0.000  0.000  0.000  0.000  0.000  0.000  0.000  0.000  0.000  0.000  0.000  0.534
```

In LAK, on a 13×13×13 mesh, the Fermi level is at 4.1337 eV. The settings and the last cycles are below, and then, as a sample of VASP's projections, those of the highest filled band at the first k-point. The atoms are 1 Pb, in that order.

```
ENCUT = 500
ISMEAR = 0
SIGMA = 0.1
METAGGA = LAK
LORBIT = 1
RWIGS = 1.45

       N       E                     dE             d eps       ncg     rms          rms(c)
DAV:   8     0.543987261571E+02    0.18028E-05   -0.38584E-07  2160   0.994E-03    0.299E-04
DAV:   9     0.543987269377E+02    0.78067E-06   -0.16968E-07  1600   0.110E-02
   1 F= 0.54398727E+02 E0= 0.54400453E+02  d E =-.345284E-02

band     7 # energy   -8.39794423 # occ.  2.00000000
ion      s     py     pz     px    dxy    dyz    dz2    dxz  x2-y2  fy3x2   fxyz   fyz2    fz3   fxz2   fzx2    fx3    tot
    1  0.543  0.000  0.000  0.000  0.000  0.000  0.000  0.000  0.000  0.000  0.000  0.000  0.000  0.000  0.000  0.000  0.543
```

The filled states of r²SCAN, per eV and atom, summed from VASP's projections with a Gaussian of standard deviation 0.15 eV, and the two spectra in barns per eV and atom, are below. Rows with next to no filled states are left out.

| Binding energy (eV) | Pb s | Pb p | Pb d | At 1.5 keV | At 6 keV |
| --- | --- | --- | --- | --- | --- |
| -0.4 | 0.000 | 0.002 | 0.000 | 16.2 | 1.07 |
| -0.2 | 0.005 | 0.022 | 0.001 | 51.9 | 3.41 |
| 0.0 | 0.016 | 0.090 | 0.007 | 104 | 6.82 |
| 0.2 | 0.016 | 0.121 | 0.011 | 147 | 9.59 |
| 0.4 | 0.018 | 0.124 | 0.010 | 175 | 11.6 |
| 0.6 | 0.040 | 0.154 | 0.009 | 205 | 13.7 |
| 0.8 | 0.039 | 0.188 | 0.013 | 231 | 15.5 |
| 1.0 | 0.033 | 0.199 | 0.014 | 233 | 15.6 |
| 1.2 | 0.039 | 0.165 | 0.009 | 201 | 13.7 |
| 1.4 | 0.029 | 0.091 | 0.004 | 174 | 12 |
| 1.6 | 0.043 | 0.131 | 0.005 | 191 | 13.3 |
| 1.8 | 0.056 | 0.216 | 0.009 | 233 | 16.1 |
| 2.0 | 0.043 | 0.195 | 0.009 | 258 | 17.8 |
| 2.2 | 0.037 | 0.223 | 0.010 | 280 | 19.3 |
| 2.4 | 0.045 | 0.290 | 0.012 | 298 | 20.5 |
| 2.6 | 0.036 | 0.258 | 0.010 | 281 | 19.3 |
| 2.8 | 0.020 | 0.193 | 0.008 | 240 | 16.5 |
| 3.0 | 0.016 | 0.197 | 0.007 | 202 | 13.9 |
| 3.2 | 0.015 | 0.152 | 0.005 | 161 | 11.1 |
| 3.4 | 0.009 | 0.099 | 0.003 | 119 | 8.28 |
| 3.6 | 0.004 | 0.077 | 0.002 | 90.5 | 6.3 |
| 3.8 | 0.005 | 0.080 | 0.002 | 72.8 | 5.09 |
| 4.0 | 0.002 | 0.055 | 0.001 | 53.8 | 3.79 |
| 4.2 | 0.001 | 0.030 | 0.000 | 33.3 | 2.36 |
| 4.4 | 0.000 | 0.017 | 0.000 | 17.1 | 1.22 |
| 4.6 | 0.000 | 0.002 | 0.000 | 6.59 | 0.473 |
| 6.6 | 0.001 | 0.000 | 0.000 | 21.8 | 1.66 |
| 6.8 | 0.035 | 0.000 | 0.000 | 84.7 | 6.47 |
| 7.0 | 0.216 | 0.001 | 0.002 | 202 | 15.4 |
| 7.2 | 0.430 | 0.004 | 0.004 | 317 | 24.1 |
| 7.4 | 0.419 | 0.006 | 0.004 | 368 | 28 |
| 7.6 | 0.393 | 0.008 | 0.005 | 379 | 28.7 |
| 7.8 | 0.419 | 0.011 | 0.006 | 384 | 29 |
| 8.0 | 0.418 | 0.011 | 0.007 | 380 | 28.6 |
| 8.2 | 0.349 | 0.011 | 0.007 | 374 | 28 |
| 8.4 | 0.414 | 0.014 | 0.009 | 377 | 28.1 |
| 8.6 | 0.409 | 0.015 | 0.009 | 357 | 26.6 |
| 8.8 | 0.290 | 0.013 | 0.006 | 300 | 22.4 |
| 9.0 | 0.219 | 0.011 | 0.004 | 252 | 18.8 |
| 9.2 | 0.253 | 0.014 | 0.005 | 233 | 17.4 |
| 9.4 | 0.227 | 0.013 | 0.004 | 217 | 16.3 |
| 9.6 | 0.204 | 0.012 | 0.003 | 191 | 14.4 |
| 9.8 | 0.149 | 0.009 | 0.002 | 167 | 12.6 |
| 10.0 | 0.161 | 0.009 | 0.002 | 159 | 12 |
| 10.2 | 0.187 | 0.010 | 0.002 | 155 | 11.8 |
| 10.4 | 0.138 | 0.007 | 0.001 | 138 | 10.5 |
| 10.6 | 0.113 | 0.006 | 0.001 | 121 | 9.27 |
| 10.8 | 0.133 | 0.006 | 0.001 | 116 | 8.87 |
| 11.0 | 0.127 | 0.005 | 0.001 | 107 | 8.24 |
| 11.2 | 0.090 | 0.003 | 0.000 | 93.8 | 7.22 |
| 11.4 | 0.097 | 0.003 | 0.000 | 83.6 | 6.45 |
| 11.6 | 0.086 | 0.002 | 0.000 | 73.4 | 5.68 |
| 11.8 | 0.065 | 0.001 | 0.000 | 59.8 | 4.64 |
| 12.0 | 0.055 | 0.001 | 0.000 | 44.5 | 3.45 |
| 12.2 | 0.030 | 0.000 | 0.000 | 27.4 | 2.13 |
| 12.4 | 0.008 | 0.000 | 0.000 | 12.4 | 0.967 |
| 12.6 | 0.001 | 0.000 | 0.000 | 3.8 | 0.295 |
| 17.0 | 0.000 | 0.000 | 0.027 | 3360 | 134 |
| 17.2 | 0.000 | 0.000 | 1.046 | 14100 | 562 |
| 17.4 | 0.001 | 0.001 | 8.485 | 34900 | 1390 |
| 17.6 | 0.004 | 0.003 | 18.807 | 51700 | 2060 |
| 17.8 | 0.006 | 0.003 | 15.427 | 46700 | 1860 |
| 18.0 | 0.002 | 0.001 | 4.255 | 25500 | 1020 |
| 18.2 | 0.000 | 0.000 | 0.305 | 8360 | 332 |
| 18.4 | 0.000 | 0.000 | 0.005 | 1600 | 63.8 |

The peaks at 1.5 keV are below. A peak's place in LAK is the energy that has the same share of the electrons above it.

| Phase | Binding energy (eV) | In LAK (eV) | Height (b/eV per atom) | Made of |
| --- | --- | --- | --- | --- |
| Pb | 0.9 ± <0.1 | 0.9 | 236 | Pb p 67%, Pb d 19%, Pb s 13% |
| Pb | 2.4 ± <0.1 | 2.4 | 298 | Pb p 75%, Pb d 14%, Pb s 11% |
| Pb | 7.8 ± 0.3 | 8.1 | 384 | Pb s 92% |
| Pb | 17.7 ± 0.3 | 18.0 | 52300 | Pb d 100% |

### Sn, a competing phase

In r²SCAN, on a 10×10×10 mesh, the Fermi level is at 3.4977 eV. The settings and the last cycles are below, and then, as a sample of VASP's projections, those of the highest filled band at the first k-point. The atoms are 2 Sn, in that order.

```
ENCUT = 500
ISMEAR = 0
SIGMA = 0.1
METAGGA = R2SCAN
LORBIT = 1
RWIGS = 1.39

       N       E                     dE             d eps       ncg     rms          rms(c)
DAV:   8    -0.495012790466E+02    0.39563E-05   -0.34143E-07  1600   0.249E-02    0.929E-04
DAV:   9    -0.495012806446E+02   -0.15980E-05   -0.21674E-07  1624   0.180E-02
   1 F= -.49501281E+02 E0= -.49501095E+02  d E =-.371192E-03

band    12 # energy    2.95001005 # occ.  2.00000000
ion      s     py     pz     px    dxy    dyz    dz2    dxz  x2-y2  fy3x2   fxyz   fyz2    fz3   fxz2   fzx2    fx3    tot
    1  0.392  0.000  0.000  0.000  0.000  0.000  0.000  0.000  0.000  0.000  0.005  0.000  0.000  0.000  0.000  0.000  0.397
    2  0.392  0.000  0.000  0.000  0.000  0.000  0.000  0.000  0.000  0.000  0.005  0.000  0.000  0.000  0.000  0.000  0.397
tot    0.784  0.000  0.000  0.000  0.000  0.000  0.000  0.000  0.000  0.000  0.011  0.000  0.000  0.000  0.000  0.000  0.795
```

In LAK, on a 10×10×10 mesh, the Fermi level is at 3.8306 eV. The settings and the last cycles are below, and then, as a sample of VASP's projections, those of the highest filled band at the first k-point. The atoms are 2 Sn, in that order.

```
ENCUT = 500
ISMEAR = 0
SIGMA = 0.1
METAGGA = LAK
LORBIT = 1
RWIGS = 1.39

       N       E                     dE             d eps       ncg     rms          rms(c)
DAV:  13     0.557989725599E+02    0.81185E-04   -0.12130E-05  2920   0.156E-01    0.916E-03
DAV:  14     0.557989713209E+02   -0.12391E-05   -0.12753E-07  1544   0.168E-02
   1 F= 0.55798971E+02 E0= 0.55799072E+02  d E =-.200949E-03

band    15 # energy    3.80537563 # occ.  1.27852167
ion      s     py     pz     px    dxy    dyz    dz2    dxz  x2-y2  fy3x2   fxyz   fyz2    fz3   fxz2   fzx2    fx3    tot
    1  0.000  0.036  0.174  0.036  0.016  0.003  0.000  0.003  0.000  0.000  0.000  0.000  0.001  0.000  0.000  0.000  0.268
    2  0.000  0.036  0.174  0.036  0.016  0.003  0.000  0.003  0.000  0.000  0.000  0.000  0.001  0.000  0.000  0.000  0.268
tot    0.000  0.071  0.348  0.071  0.031  0.006  0.000  0.006  0.000  0.000  0.000  0.000  0.002  0.000  0.000  0.000  0.536
```

The filled states of r²SCAN, per eV and atom, summed from VASP's projections with a Gaussian of standard deviation 0.15 eV, and the two spectra in barns per eV and atom, are below. Rows with next to no filled states are left out.

| Binding energy (eV) | Sn s | Sn p | Sn d | At 1.5 keV | At 6 keV |
| --- | --- | --- | --- | --- | --- |
| -0.2 | 0.000 | 0.002 | 0.000 | 10.1 | 0.38 |
| 0.0 | 0.001 | 0.017 | 0.001 | 26.7 | 1 |
| 0.2 | 0.000 | 0.041 | 0.003 | 49.3 | 1.86 |
| 0.4 | 0.001 | 0.055 | 0.004 | 74.9 | 2.86 |
| 0.6 | 0.002 | 0.077 | 0.005 | 110 | 4.24 |
| 0.8 | 0.003 | 0.124 | 0.008 | 162 | 6.31 |
| 1.0 | 0.004 | 0.192 | 0.011 | 223 | 8.76 |
| 1.2 | 0.004 | 0.239 | 0.012 | 279 | 11.1 |
| 1.4 | 0.007 | 0.276 | 0.013 | 326 | 13.1 |
| 1.6 | 0.012 | 0.309 | 0.014 | 369 | 15.1 |
| 1.8 | 0.028 | 0.353 | 0.015 | 401 | 16.6 |
| 2.0 | 0.027 | 0.349 | 0.014 | 403 | 16.8 |
| 2.2 | 0.012 | 0.323 | 0.011 | 389 | 16.2 |
| 2.4 | 0.012 | 0.340 | 0.010 | 382 | 16.1 |
| 2.6 | 0.024 | 0.341 | 0.010 | 372 | 15.8 |
| 2.8 | 0.032 | 0.281 | 0.009 | 345 | 14.9 |
| 3.0 | 0.037 | 0.245 | 0.008 | 317 | 13.9 |
| 3.2 | 0.037 | 0.260 | 0.007 | 286 | 12.6 |
| 3.4 | 0.024 | 0.213 | 0.005 | 221 | 9.77 |
| 3.6 | 0.013 | 0.081 | 0.002 | 135 | 6.08 |
| 3.8 | 0.020 | 0.017 | 0.001 | 78.5 | 3.87 |
| 4.0 | 0.053 | 0.021 | 0.002 | 64.4 | 3.5 |
| 4.2 | 0.035 | 0.014 | 0.002 | 63.2 | 3.54 |
| 4.4 | 0.048 | 0.018 | 0.002 | 64.1 | 3.62 |
| 4.6 | 0.046 | 0.017 | 0.002 | 65.1 | 3.69 |
| 4.8 | 0.034 | 0.013 | 0.001 | 73 | 4.16 |
| 5.0 | 0.073 | 0.026 | 0.003 | 95.1 | 5.45 |
| 5.2 | 0.095 | 0.032 | 0.003 | 112 | 6.42 |
| 5.4 | 0.073 | 0.025 | 0.003 | 114 | 6.58 |
| 5.6 | 0.075 | 0.025 | 0.002 | 126 | 7.33 |
| 5.8 | 0.123 | 0.038 | 0.004 | 158 | 9.23 |
| 6.0 | 0.148 | 0.045 | 0.004 | 192 | 11.3 |
| 6.2 | 0.157 | 0.049 | 0.004 | 225 | 13.3 |
| 6.4 | 0.197 | 0.060 | 0.005 | 264 | 15.6 |
| 6.6 | 0.269 | 0.073 | 0.007 | 279 | 16.6 |
| 6.8 | 0.184 | 0.044 | 0.005 | 246 | 14.7 |
| 7.0 | 0.147 | 0.029 | 0.004 | 202 | 12.1 |
| 7.2 | 0.167 | 0.030 | 0.004 | 161 | 9.78 |
| 7.4 | 0.070 | 0.012 | 0.002 | 115 | 6.97 |
| 7.6 | 0.057 | 0.009 | 0.001 | 84.9 | 5.2 |
| 7.8 | 0.075 | 0.011 | 0.002 | 82.7 | 5.11 |
| 8.0 | 0.059 | 0.007 | 0.001 | 104 | 6.44 |
| 8.2 | 0.146 | 0.016 | 0.003 | 147 | 9.16 |
| 8.4 | 0.179 | 0.019 | 0.004 | 188 | 11.8 |
| 8.6 | 0.186 | 0.017 | 0.003 | 224 | 14.1 |
| 8.8 | 0.263 | 0.022 | 0.005 | 258 | 16.4 |
| 9.0 | 0.258 | 0.019 | 0.004 | 279 | 17.8 |
| 9.2 | 0.284 | 0.019 | 0.004 | 282 | 18.1 |
| 9.4 | 0.270 | 0.017 | 0.004 | 259 | 16.7 |
| 9.6 | 0.191 | 0.011 | 0.002 | 219 | 14.2 |
| 9.8 | 0.186 | 0.009 | 0.002 | 183 | 12 |
| 10.0 | 0.148 | 0.006 | 0.001 | 154 | 10.2 |
| 10.2 | 0.129 | 0.004 | 0.001 | 129 | 8.55 |
| 10.4 | 0.110 | 0.003 | 0.001 | 105 | 7.02 |
| 10.6 | 0.083 | 0.002 | 0.000 | 78.9 | 5.31 |
| 10.8 | 0.054 | 0.001 | 0.000 | 50.7 | 3.42 |
| 11.0 | 0.018 | 0.000 | 0.000 | 25 | 1.69 |
| 11.2 | 0.002 | 0.000 | 0.000 | 8.49 | 0.577 |
| 21.4 | 0.000 | 0.000 | 0.007 | 1610 | 21.3 |
| 21.6 | 0.000 | 0.000 | 0.402 | 7700 | 101 |
| 21.8 | 0.001 | 0.001 | 4.526 | 21900 | 288 |
| 22.0 | 0.003 | 0.003 | 13.009 | 38800 | 511 |
| 22.2 | 0.005 | 0.003 | 15.517 | 45500 | 599 |
| 22.4 | 0.003 | 0.005 | 11.475 | 36300 | 478 |
| 22.6 | 0.001 | 0.002 | 3.790 | 19400 | 256 |
| 22.8 | 0.000 | 0.000 | 0.312 | 6590 | 86.9 |
| 23.0 | 0.000 | 0.000 | 0.005 | 1340 | 17.7 |

The peaks at 1.5 keV are below. A peak's place in LAK is the energy that has the same share of the electrons above it.

| Phase | Binding energy (eV) | In LAK (eV) | Height (b/eV per atom) | Made of |
| --- | --- | --- | --- | --- |
| Sn | 1.9 ± <0.1 | 1.9 | 406 | Sn p 82%, Sn d 12% |
| Sn | 6.6 ± 0.1 | 6.7 | 279 | Sn s 72%, Sn p 21% |
| Sn | 9.1 ± 0.1 | 9.2 | 283 | Sn s 88% |
| Sn | 22.2 ± 0.2 | 22.4 | 45500 | Sn d 100% |

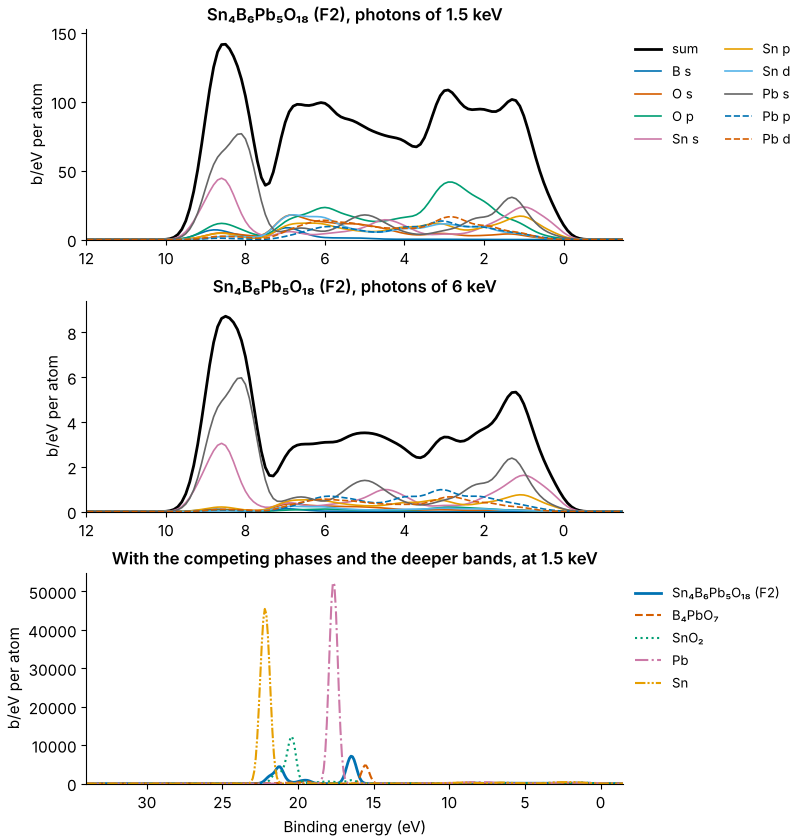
The valence photoemission of Sn4B6Pb5O18 (F2) in r²SCAN without spin–orbit coupling, by orbital at two photon energies, and beside its competing phases. Each crystal's energies are counted from its own valence top, or Fermi level if it has no gap, and lines are drawn 0.6 eV wide. The first two panels are scaled to the upper band, so a deeper peak may run off them.

### Wall times

Each is the whole time from the start to the converged result. Like runs can differ several times over from one machine to another.

```
VASP, r²SCAN, valence states, Sn4B6Pb5O18 (F2-6), 33 atoms, 500 eV, 6×4×2 k-points: 14.0 min on 16 virtual CPU cores (Intel(R) Xeon(R) Processor)
VASP, LAK, valence states, Sn4B6Pb5O18 (F2-6), 33 atoms, 500 eV, 6×4×2 k-points: 17.5 min on 16 virtual CPU cores (Intel(R) Xeon(R) Processor)
VASP, r²SCAN, valence states, Sn4B6Pb5O18 (F2-1), 33 atoms, 500 eV, 6×4×2 k-points: 16.1 min on 16 virtual CPU cores (Intel(R) Xeon(R) Processor @ 2.80GHz)
VASP, LAK, valence states, Sn4B6Pb5O18 (F2-1), 33 atoms, 500 eV, 6×4×2 k-points: 5.9 min on 16 virtual CPU cores (AMD EPYC)
VASP, r²SCAN, valence states, B4PbO7, 24 atoms, 500 eV, 7×6×3 k-points: 4.7 min on 16 virtual CPU cores (AMD EPYC)
VASP, LAK, valence states, B4PbO7, 24 atoms, 500 eV, 7×6×3 k-points: 1.2 min on 16 virtual CPU cores (AMD EPYC)
VASP, r²SCAN, valence states, SnO2, 6 atoms, 500 eV, 9×6×6 k-points: 0.70 min on 16 virtual CPU cores (Intel(R) Xeon(R) Processor)
VASP, LAK, valence states, SnO2, 6 atoms, 500 eV, 9×6×6 k-points: 0.72 min on 16 virtual CPU cores (AMD EPYC)
VASP, r²SCAN, valence states, Pb, 1 atoms, 500 eV, 13×13×13 k-points: 0.15 min on 16 virtual CPU cores (Intel(R) Xeon(R) Processor)
VASP, LAK, valence states, Pb, 1 atoms, 500 eV, 13×13×13 k-points: 0.37 min on 16 virtual CPU cores (Intel(R) Xeon(R) Processor @ 2.80GHz)
VASP, r²SCAN, valence states, Sn, 2 atoms, 500 eV, 10×10×10 k-points: 0.42 min on 16 virtual CPU cores (AMD EPYC)
VASP, LAK, valence states, Sn, 2 atoms, 500 eV, 10×10×10 k-points: 0.57 min on 16 virtual CPU cores (Intel(R) Xeon(R) Processor)
```

## X-ray absorption at the K edges of Sn4B6Pb5O18, polymorph F2

At a K edge an X-ray lifts a 1s electron into the empty states that have p character at the same atom. The edge's place follows the atom's charge, and its shape the neighbours' arrangement, so it is a fingerprint of the site that needs no long-range order. An electron-loss spectrum at small angles has the same shape.

The hole pulls those states down, so it is put in. For each absorbing site a supercell is converged in r²SCAN at a cutoff of 450 eV, with the atoms held and one electron taken from that atom's 1s shell. With that density held, many more bands are found on a mesh at least as fine, and VASP sums the dipole transitions into the imaginary permittivity ε₂. It prints that multiplied by the factor CH_AMPLIFICATION, and the cross-section is σ = ωε₂V/c, with V the supercell's volume.

A transition's energy is the cost of making the hole, plus the empty level's own energy, which in a metal is counted from the Fermi level. That holds a constant of the absorber's PAW file, so only differences between crystals have meaning. The absorbing atom can have a fuller PAW file than the others, with its hole or without, so one supercell's energy and count of electrons can differ from one absorbing element to the next. The holes are made on sites that are picked to differ in the ground state's core levels and in neighbours, and each stands for the sites that are most like it in both. Quadrupole transitions, spin–orbit coupling, vibrations, multiplets and the hole's lifetime are left out.

Orderings of polymorph F2: F2-6, P1, 33 atoms, standing for orderings with 44% of the polymorph's weight at 300 K; F2-1, P1, 33 atoms, standing for orderings with 29% of the polymorph's weight at 300 K. Taken as metals: Pb, Sn.

For reference, B4PbO7, SnO2, Pb and Sn are relaxed in the same way and put through the same calculation. They made up the lowest mixture of competing phases at 0 K in the learned potential of the structure search. DFT may favour another mixture, so a sample that split could hold other phases, with other spectra.

### Sn4B6Pb5O18, polymorph F2, ordering F2-6

Within 0.02 Å its space group is P1, and its cell of 33 atoms has these vectors in Å, which fix x, y and z: a₁ = (5.0571, 0.0206, 0.0017); a₂ = (2.3790, 8.1023, 0.0308); a₃ = (2.4233, 2.2887, 12.8906). Each atom's number in VASP's tables for this cell (a supercell has its own), its site and its fractional coordinates are:

(This output is printed above, under “Field gradients at the nuclei of Sn4B6Pb5O18, polymorph F2”.)

(This table is printed above, under “NMR shieldings of Sn4B6Pb5O18, polymorph F2”.)

Its holes are made in a supercell of 66 atoms, in which a hole's images lie at least 8.5 Å away. The electron leaves the cell, whose charge a uniform background cancels.

With this electronic permittivity, from r²SCAN for independent particles, the images' energy is 0.453 eV.

```
  frequency dependent      REAL DIELECTRIC FUNCTION (independent particle, no local field effects) density-density
     E(ev)        X           Y           Z
  ------------------------------------------------
    0.000000    4.509993    3.861889    4.514011
```

Only the diagonal is shown and used.

A hole in B3's 1s shell, on a 2×2×2 mesh. The settings with the hole are below, and then the last cycles without it and with it.

(This output is printed above, under “Core-level photoemission of Sn4B6Pb5O18, polymorph F2”.)

The transitions use 768 bands on a 3×3×2 mesh, and are amplified 1000 times. These are VASP's rows round the strongest, with the energy in eV on its own scale and ε₂ along xx, yy and zz, cut of the off-diagonal columns, which aren't used:

```
    186.679233846085      0.002600825098      0.131329029158      0.013173338596
    186.698534682074      0.012813623739      0.647384007235      0.064965685794
    186.717835518064      0.047392814173      2.395512962165      0.240522168556
    186.737136354053      0.131918215273      6.669878001048      0.670142945717
    186.756437190042      0.277199392396     14.016312123506      1.409440264892
    186.775738026032      0.441389635071     22.313123383650      2.246045066183
    186.795038862021      0.534975801317     27.027548363127      2.723954114969
    186.814339698011      0.495984986235     25.031829884594      2.526450614805
    186.833640534000      0.353474727181     17.813627305945      1.800832228996
    186.852941369989      0.194450037218      9.781857179541      0.990591575297
    186.872242205979      0.082780377700      4.155949373915      0.421604018360
    186.891543041968      0.027280658934      1.366835122146      0.138891217763
    186.910843877958      0.006945400365      0.347329521231      0.035346647133
```

In the strongest row the mean of xx, yy and zz is 10.1, so before any further broadening σ = 186.8 eV × (10.1/1000) × 1054 Å³/(ħc = 1973.3 eV Å) = 101 Mb, as 1 Å² is 100 Mb. The table's scale differs from the bands' by a constant, and on theirs that row is at 4.04 eV.

With the PAW file's arbitrary constant, the hole changes the energy by (-1213.636) − (-1192.582) = -21.054 eV, and the lowest empty level is at 4.028 eV. So on the scale with that constant, which isn't the photon's energy, the transitions begin at -17.027 eV. This site stands for B1, B3, B5, B6.

A hole in B4's 1s shell, on a 2×2×2 mesh. The settings with the hole are below, and then the last cycles without it and with it.

(This output is printed above, under “Core-level photoemission of Sn4B6Pb5O18, polymorph F2”.)

The transitions use 768 bands on a 3×3×2 mesh, and are amplified 1000 times. These are VASP's rows round the strongest, with the energy in eV on its own scale and ε₂ along xx, yy and zz, cut of the off-diagonal columns, which aren't used:

```
    186.897043936154      0.022706587267      0.997392586819      0.005742969271
    186.916266724728      0.060312704854      2.659228022759      0.015078399019
    186.935489513303      0.126671879659      5.607102278660      0.031197175311
    186.954712301877      0.213670788431      9.499586350556      0.051712016256
    186.973935090452      0.294672799257     13.178281414382      0.070077076206
    186.993157879026      0.339958229381     15.353996803766      0.079806226011
    187.012380667601      0.339882346895     15.621337930332      0.079726898614
    187.031603456176      0.310488128161     14.664008274154      0.074303716650
    187.050826244750      0.272531078801     13.286972456658      0.067881801927
    187.070049033325      0.229366707935     11.475429986353      0.059698526723
    187.089271821899      0.173605863178      8.820273485020      0.046728194044
    187.108494610474      0.109616729966      5.612947203238      0.030145022862
    187.127717399048      0.055128447332      2.841034295100      0.015383002966
```

In the strongest row the mean of xx, yy and zz is 5.35, so before any further broadening σ = 187.0 eV × (5.35/1000) × 1054 Å³/(ħc = 1973.3 eV Å) = 53.4 Mb, as 1 Å² is 100 Mb. The table's scale differs from the bands' by a constant, and on theirs that row is at 4.25 eV.

With the PAW file's arbitrary constant, the hole changes the energy by (-1214.000) − (-1192.582) = -21.418 eV, and the lowest empty level is at 4.199 eV. So on the scale with that constant, which isn't the photon's energy, the transitions begin at -17.218 eV. This site stands for B2, B4.

A hole in O3's 1s shell, on a 2×2×2 mesh. The settings with the hole are below, and then the last cycles without it and with it.

(This output is printed above, under “Core-level photoemission of Sn4B6Pb5O18, polymorph F2”.)

The transitions use 768 bands on a 3×3×2 mesh, and are amplified 10000 times. These are VASP's rows round the strongest, with the energy in eV on its own scale and ε₂ along xx, yy and zz, cut of the off-diagonal columns, which aren't used:

```
    521.056673652070      0.406988677702      0.832488251474      0.095820141545
    521.077807828943      0.355655812484      0.698413443489      0.090562410001
    521.098942005816      0.346483252261      0.573210656330      0.089763380705
    521.120076182689      0.433876772587      0.552399868549      0.109325996970
    521.141210359561      0.601984623385      0.640494458730      0.150637796801
    521.162344536434      0.751886267888      0.785057059783      0.195232129776
    521.183478713307      0.778899959444      0.902109093719      0.218383799430
    521.204612890179      0.693089042245      0.931313428394      0.212327660787
    521.225747067052      0.602979469107      0.890243555864      0.189672786480
    521.246881243925      0.578301918317      0.844945280650      0.166639804866
    521.268015420797      0.601635901520      0.868260863507      0.157119984070
    521.289149597670      0.616323595498      0.977451001105      0.169001500847
    521.310283774543      0.569363723113      1.059655071110      0.189901721877
```

In the strongest row the mean of xx, yy and zz is 0.633, so before any further broadening σ = 521.2 eV × (0.633/10000) × 1054 Å³/(ħc = 1973.3 eV Å) = 1.76 Mb, as 1 Å² is 100 Mb. The table's scale differs from the bands' by a constant, and on theirs that row is at 6.48 eV.

With the PAW file's arbitrary constant, the hole changes the energy by (-1321.455) − (-1192.598) = -128.857 eV, and the lowest empty level is at 4.306 eV. So on the scale with that constant, which isn't the photon's energy, the transitions begin at -124.551 eV. This site stands for O3, O4.

A hole in O6's 1s shell, on a 2×2×2 mesh. The settings with the hole are below, and then the last cycles without it and with it.

(This output is printed above, under “Core-level photoemission of Sn4B6Pb5O18, polymorph F2”.)

The transitions use 768 bands on a 3×3×2 mesh, and are amplified 10000 times. These are VASP's rows round the strongest, with the energy in eV on its own scale and ε₂ along xx, yy and zz, cut of the off-diagonal columns, which aren't used:

```
    521.230080124168      0.336474855920      0.659935996993      0.101359329365
    521.251185114850      0.308311878746      0.605687208340      0.086138702481
    521.272290105533      0.334795833574      0.783498115465      0.110180296682
    521.293395096215      0.411081448034      1.029299475598      0.163495432326
    521.314500086898      0.533805479489      1.158028830853      0.232190081899
    521.335605077581      0.669911883913      1.136537717911      0.295253466996
    521.356710068263      0.751645799423      1.046155350722      0.324138671284
    521.377815058946      0.721342887567      0.928237773001      0.302761413078
    521.398920049628      0.595332547164      0.796361278071      0.250193165308
    521.420025040311      0.462761257316      0.701467417493      0.205034686301
    521.441130030993      0.392385804368      0.661194233665      0.183308543494
    521.462235021676      0.377867806218      0.622812225052      0.172060352998
    521.483340012359      0.384869289665      0.548163691204      0.160672334418
```

In the strongest row the mean of xx, yy and zz is 0.707, so before any further broadening σ = 521.4 eV × (0.707/10000) × 1054 Å³/(ħc = 1973.3 eV Å) = 1.97 Mb, as 1 Å² is 100 Mb. The table's scale differs from the bands' by a constant, and on theirs that row is at 6.65 eV.

With the PAW file's arbitrary constant, the hole changes the energy by (-1321.567) − (-1192.598) = -128.969 eV, and the lowest empty level is at 4.348 eV. So on the scale with that constant, which isn't the photon's energy, the transitions begin at -124.621 eV. This site stands for O1, O2, O5, O6, O7, O9, O10, O13, O15, O16.

A hole in O12's 1s shell, on a 2×2×2 mesh. The settings with the hole are below, and then the last cycles without it and with it.

(This output is printed above, under “Core-level photoemission of Sn4B6Pb5O18, polymorph F2”.)

The transitions use 768 bands on a 3×3×2 mesh, and are amplified 10000 times. These are VASP's rows round the strongest, with the energy in eV on its own scale and ε₂ along xx, yy and zz, cut of the off-diagonal columns, which aren't used:

```
    521.257554874366      0.354290250559      1.042224177533      0.073831352985
    521.278600934992      0.368348254409      1.072744060181      0.077611469767
    521.299646995618      0.342413875204      1.062316864220      0.078615036073
    521.320693056244      0.320435313975      1.118585811288      0.079174649805
    521.341739116870      0.329476703739      1.309346538350      0.086462625104
    521.362785177496      0.349518887838      1.487585858938      0.105955057841
    521.383831238122      0.361667520644      1.480735660070      0.135897809639
    521.404877298748      0.369165363755      1.319878122342      0.167255648400
    521.425923359374      0.367952449816      1.144745906382      0.189910513124
    521.446969420000      0.352515144274      1.046824697053      0.200292070873
    521.468015480626      0.337100657469      1.070336273700      0.202463187263
    521.489061541252      0.335370072949      1.182038402395      0.201726753310
    521.510107601878      0.340308618846      1.221363003749      0.197634248856
```

In the strongest row the mean of xx, yy and zz is 0.659, so before any further broadening σ = 521.4 eV × (0.659/10000) × 1054 Å³/(ħc = 1973.3 eV Å) = 1.84 Mb, as 1 Å² is 100 Mb. The table's scale differs from the bands' by a constant, and on theirs that row is at 6.68 eV.

With the PAW file's arbitrary constant, the hole changes the energy by (-1321.875) − (-1192.600) = -129.275 eV, and the lowest empty level is at 4.319 eV. So on the scale with that constant, which isn't the photon's energy, the transitions begin at -124.956 eV. This site stands for O8, O11, O12, O14, O17, O18.

A hole in Sn4's 1s shell, on a 2×2×2 mesh. The settings with the hole are below, and then the last cycles without it and with it.

```
ENCUT = 450
LREAL = Auto
NBANDS = 177
ISMEAR = 0
SIGMA = 0.03
NELECT = 334.0
METAGGA = R2SCAN
ICORELEVEL = 2
CLNT = 3
CLN = 1
CLL = 0
CLZ = 1

       N       E                     dE             d eps       ncg     rms          rms(c)
DAV:   8    -0.119256829305E+04   -0.32746E-04   -0.10557E-03  4472   0.145E-01    0.510E-02
DAV:   9    -0.119256823606E+04    0.56991E-04   -0.15234E-04  1784   0.639E-02
   1 F= -.11925682E+04 E0= -.11925682E+04  d E =-.216930E-11
the core state eigenenergies are
  49-  1s -29117.9657  2s  -4414.6508  2p  -3968.4611  3s   -856.8642  3p   -709.8399
       3d   -483.5693  4s   -134.1321  4p    -89.2212

       N       E                     dE             d eps       ncg     rms          rms(c)
DAV:  14    -0.936820850410E+03    0.55617E-04   -0.87114E-04  4152   0.136E-01    0.779E-02
DAV:  15    -0.936820901325E+03   -0.50915E-04   -0.18307E-04  1880   0.874E-02
   1 F= -.93682090E+03 E0= -.93682090E+03  d E =-.184780E-14
```

The transitions use 768 bands on a 3×3×2 mesh, and are amplified 3e+07 times. These are VASP's rows round the strongest, with the energy in eV on its own scale and ε₂ along xx, yy and zz, cut of the off-diagonal columns, which aren't used:

```
  29011.255580060537      1.378834455872      0.099304164548      3.070907982975
  29011.280352490900      2.583716256328      0.184865631207      5.753682836296
  29011.305124921262      3.267565244103      0.229138874874      7.179052513006
  29011.329897351625      3.318775393568      0.211073297158      6.555204425330
  29011.354669781987      3.955822294870      0.204486103747      5.965609231149
  29011.379442212350      5.743990793633      0.267639214414      7.311061358675
  29011.404214642713      7.268237862182      0.327967955068      8.915238079877
  29011.428987073075      7.393010069017      0.285638822056      8.053269125953
  29011.453759503438      6.930761294945      0.170320974714      5.166399943721
  29011.478531933801      6.765212809379      0.074138256100      2.510676019013
  29011.503304364163      6.306365374312      0.027067224931      1.046590535024
  29011.528076794522      4.852398403575      0.009573331494      0.431250281766
  29011.552849224885      3.046758955503      0.003320961383      0.188792710597
```

In the strongest row the mean of xx, yy and zz is 5.5, so before any further broadening σ = 29011.4 eV × (5.5/3e+07) × 1054 Å³/(ħc = 1973.3 eV Å) = 0.284 Mb, as 1 Å² is 100 Mb. The table's scale differs from the bands' by a constant, and on theirs that row is at 4.00 eV.

With the PAW file's arbitrary constant, the hole changes the energy by (-936.821) − (-1192.568) = 255.747 eV, and the lowest empty level is at 3.885 eV. So on the scale with that constant, which isn't the photon's energy, the transitions begin at 259.632 eV. This site stands for Sn1, Sn2, Sn3, Sn4.

### Sn4B6Pb5O18, polymorph F2, ordering F2-1

Within 0.02 Å its space group is P1, and its cell of 33 atoms has these vectors in Å, which fix x, y and z: a₁ = (5.0458, -0.0072, -0.0024); a₂ = (2.4203, 8.1010, 0.0398); a₃ = (2.4403, 2.3139, 12.8517). Each atom's number in VASP's tables for this cell (a supercell has its own), its site and its fractional coordinates are:

(This output is printed above, under “Field gradients at the nuclei of Sn4B6Pb5O18, polymorph F2”.)

(This table is printed above, under “NMR shieldings of Sn4B6Pb5O18, polymorph F2”.)

Its holes are made in a supercell of 66 atoms, in which a hole's images lie at least 8.5 Å away. The electron leaves the cell, whose charge a uniform background cancels.

With this electronic permittivity, from r²SCAN for independent particles, the images' energy is 0.453 eV.

```
  frequency dependent      REAL DIELECTRIC FUNCTION (independent particle, no local field effects) density-density
     E(ev)        X           Y           Z
  ------------------------------------------------
    0.000000    4.555071    3.863400    4.485523
```

Only the diagonal is shown and used.

A hole in B1's 1s shell, on a 2×2×2 mesh. The settings with the hole are below, and then the last cycles without it and with it.

(This output is printed above, under “Core-level photoemission of Sn4B6Pb5O18, polymorph F2”.)

The transitions use 752 bands on a 3×3×2 mesh, and are amplified 1000 times. These are VASP's rows round the strongest, with the energy in eV on its own scale and ε₂ along xx, yy and zz, cut of the off-diagonal columns, which aren't used:

```
    186.951798569347      0.018525099569      1.968559614012      0.373000970102
    186.970872021054      0.040168117483      4.313799677034      0.816894496384
    186.989945472761      0.069486535575      7.558354404783      1.429662833778
    187.009018924468      0.100418830737     11.059013225259      2.088055379393
    187.028092376175      0.127451930000     14.123043179668      2.660799193694
    187.047165827883      0.145874008596     16.083352022653      3.024091345934
    187.066239279590      0.149094846341     16.191047074886      3.039687735028
    187.085312731297      0.132587934143     14.120162866801      2.647663742475
    187.104386183004      0.100394613429     10.500904393333      1.966720788939
    187.123459634711      0.063648775239      6.570678175051      1.229182630527
    187.142533086418      0.033159767092      3.396967678792      0.634791797110
    187.161606538126      0.013924104643      1.423337925869      0.265731052638
    187.180679989833      0.004818377733      0.503497299749      0.093805899845
```

In the strongest row the mean of xx, yy and zz is 6.46, so before any further broadening σ = 187.1 eV × (6.46/1000) × 1050 Å³/(ħc = 1973.3 eV Å) = 64.3 Mb, as 1 Å² is 100 Mb. The table's scale differs from the bands' by a constant, and on theirs that row is at 4.31 eV.

With the PAW file's arbitrary constant, the hole changes the energy by (-1214.022) − (-1192.581) = -21.441 eV, and the lowest empty level is at 4.246 eV. So on the scale with that constant, which isn't the photon's energy, the transitions begin at -17.195 eV. This site stands for B1, B3.

A hole in B2's 1s shell, on a 2×2×2 mesh. The settings with the hole are below, and then the last cycles without it and with it.

(This output is printed above, under “Core-level photoemission of Sn4B6Pb5O18, polymorph F2”.)

The transitions use 752 bands on a 3×3×2 mesh, and are amplified 1000 times. These are VASP's rows round the strongest, with the energy in eV on its own scale and ε₂ along xx, yy and zz, cut of the off-diagonal columns, which aren't used:

```
    186.774470661653      0.000118774822      0.981384060821      0.010585291055
    186.793588327351      0.000355797731      2.848043006534      0.030764826750
    186.812705993048      0.000856764889      6.576960087743      0.071194204787
    186.831823658746      0.001689131392     12.264992004488      0.133156733162
    186.850941324443      0.002775314212     18.743555218623      0.204309936686
    186.870058990141      0.003845868653     23.767263373611      0.260410973090
    186.889176655838      0.004497201271     25.180730295413      0.277569911289
    186.908294321536      0.004383442907     22.256518738058      0.246872410283
    186.927411987234      0.003488862026     16.239499840382      0.181148066041
    186.946529652931      0.002218135123      9.619828416731      0.107785463742
    186.965647318629      0.001105467467      4.542007290730      0.051048818159
    186.984764984326      0.000425774362      1.681101679459      0.018930072948
    187.003882650024      0.000125464243      0.481319912741      0.005425110860
```

In the strongest row the mean of xx, yy and zz is 8.49, so before any further broadening σ = 186.9 eV × (8.49/1000) × 1050 Å³/(ħc = 1973.3 eV Å) = 84.4 Mb, as 1 Å² is 100 Mb. The table's scale differs from the bands' by a constant, and on theirs that row is at 4.13 eV.

With the PAW file's arbitrary constant, the hole changes the energy by (-1213.697) − (-1192.580) = -21.117 eV, and the lowest empty level is at 4.082 eV. So on the scale with that constant, which isn't the photon's energy, the transitions begin at -17.036 eV. This site stands for B2, B4, B5, B6.

A hole in O8's 1s shell, on a 2×2×2 mesh. The settings with the hole are below, and then the last cycles without it and with it.

(This output is printed above, under “Core-level photoemission of Sn4B6Pb5O18, polymorph F2”.)

The transitions use 752 bands on a 3×3×2 mesh, and are amplified 10000 times. These are VASP's rows round the strongest, with the energy in eV on its own scale and ε₂ along xx, yy and zz, cut of the off-diagonal columns, which aren't used:

```
    521.568963875144      0.339027060037      0.695627035457      0.159396013620
    521.589932745793      0.361390574393      0.718296882791      0.127969217119
    521.610901616443      0.441537099538      0.831980851214      0.120941926312
    521.631870487092      0.547124290161      0.947477429270      0.130722887224
    521.652839357742      0.656267553459      1.015366420942      0.146933796610
    521.673808228391      0.746906314583      1.043144214882      0.161460574642
    521.694777099041      0.771707147536      1.030821651988      0.164530884778
    521.715745969690      0.697080535632      0.964837396488      0.152342664520
    521.736714840340      0.554732394785      0.848811351035      0.134670145961
    521.757683710989      0.412443052509      0.714990979874      0.124916909346
    521.778652581638      0.316681148837      0.613596644855      0.125127659309
    521.799621452288      0.285627570711      0.584891455642      0.128526775455
    521.820590322937      0.312590628642      0.616341223437      0.131934664013
```

In the strongest row the mean of xx, yy and zz is 0.656, so before any further broadening σ = 521.7 eV × (0.656/10000) × 1050 Å³/(ħc = 1973.3 eV Å) = 1.82 Mb, as 1 Å² is 100 Mb. The table's scale differs from the bands' by a constant, and on theirs that row is at 6.99 eV.

With the PAW file's arbitrary constant, the hole changes the energy by (-1321.507) − (-1192.598) = -128.910 eV, and the lowest empty level is at 4.376 eV. So on the scale with that constant, which isn't the photon's energy, the transitions begin at -124.533 eV. This site stands for O8, O10, O11, O14.

A hole in O9's 1s shell, on a 2×2×2 mesh. The settings with the hole are below, and then the last cycles without it and with it.

(This output is printed above, under “Core-level photoemission of Sn4B6Pb5O18, polymorph F2”.)

The transitions use 752 bands on a 3×3×2 mesh, and are amplified 10000 times. These are VASP's rows round the strongest, with the energy in eV on its own scale and ε₂ along xx, yy and zz, cut of the off-diagonal columns, which aren't used:

```
    521.287204858130      0.179529060954      0.839153632988      0.391256098198
    521.308162850595      0.179931756478      0.960089479531      0.486485888744
    521.329120843061      0.186917164927      0.964260795030      0.553609916461
    521.350078835527      0.222448723889      0.921399338096      0.643664118708
    521.371036827992      0.283903789571      0.909728132177      0.795605336176
    521.391994820458      0.332556491613      0.912013269838      0.944366682850
    521.412952812923      0.329275012919      0.874603780855      0.987698042416
    521.433910805389      0.276759588979      0.815364434502      0.904815183798
    521.454868797855      0.209966523190      0.802876211419      0.759113437468
    521.475826790320      0.158205585832      0.860203389471      0.632581034776
    521.496784782786      0.129709204755      0.937746521371      0.578056985785
    521.517742775251      0.117638621573      0.956343329142      0.585160610103
    521.538700767717      0.111655701375      0.864168898432      0.590622375175
```

In the strongest row the mean of xx, yy and zz is 0.731, so before any further broadening σ = 521.4 eV × (0.731/10000) × 1050 Å³/(ħc = 1973.3 eV Å) = 2.03 Mb, as 1 Å² is 100 Mb. The table's scale differs from the bands' by a constant, and on theirs that row is at 6.71 eV.

With the PAW file's arbitrary constant, the hole changes the energy by (-1321.610) − (-1192.596) = -129.014 eV, and the lowest empty level is at 4.390 eV. So on the scale with that constant, which isn't the photon's energy, the transitions begin at -124.624 eV. This site stands for O2, O5, O6, O7, O9, O12, O17, O18.

A hole in O13's 1s shell, on a 2×2×2 mesh. The settings with the hole are below, and then the last cycles without it and with it.

(This output is printed above, under “Core-level photoemission of Sn4B6Pb5O18, polymorph F2”.)

The transitions use 752 bands on a 3×3×2 mesh, and are amplified 10000 times. These are VASP's rows round the strongest, with the energy in eV on its own scale and ε₂ along xx, yy and zz, cut of the off-diagonal columns, which aren't used:

```
    521.192832992006      0.249061386082      0.730938893809      0.177553329301
    521.213756915206      0.211257133645      0.626074733959      0.159998800379
    521.234680838406      0.196118905439      0.571237784106      0.155149265629
    521.255604761605      0.224592751854      0.630280778691      0.171247362163
    521.276528684805      0.309825450055      0.848601099349      0.206682751245
    521.297452608005      0.419774410208      1.157437953100      0.240250069256
    521.318376531205      0.480961294515      1.369272951486      0.253507640305
    521.339300454405      0.447291071076      1.337039220075      0.256024800515
    521.360224377605      0.344011876531      1.087567502244      0.266200617362
    521.381148300805      0.237144156714      0.776272524929      0.281986508381
    521.402072224004      0.180820872511      0.555057830817      0.289504010530
    521.422996147204      0.190971441505      0.484723286774      0.285045166426
    521.443920070404      0.242003192922      0.524196037326      0.276285952004
```

In the strongest row the mean of xx, yy and zz is 0.701, so before any further broadening σ = 521.3 eV × (0.701/10000) × 1050 Å³/(ħc = 1973.3 eV Å) = 1.95 Mb, as 1 Å² is 100 Mb. The table's scale differs from the bands' by a constant, and on theirs that row is at 6.61 eV.

With the PAW file's arbitrary constant, the hole changes the energy by (-1321.904) − (-1192.599) = -129.305 eV, and the lowest empty level is at 4.388 eV. So on the scale with that constant, which isn't the photon's energy, the transitions begin at -124.917 eV. This site stands for O1, O3, O4, O13, O15, O16.

A hole in Sn3's 1s shell, on a 2×2×2 mesh. The settings with the hole are below, and then the last cycles without it and with it.

```
ENCUT = 450
LREAL = Auto
NBANDS = 177
ISMEAR = 0
SIGMA = 0.03
NELECT = 334.0
METAGGA = R2SCAN
ICORELEVEL = 2
CLNT = 3
CLN = 1
CLL = 0
CLZ = 1

       N       E                     dE             d eps       ncg     rms          rms(c)
DAV:   9    -0.119256605232E+04    0.67431E-04   -0.24689E-04  2392   0.766E-02    0.205E-02
DAV:  10    -0.119256605376E+04   -0.14406E-05   -0.10485E-04  1704   0.683E-02
   1 F= -.11925661E+04 E0= -.11925661E+04  d E =-.289162E-18
the core state eigenenergies are
  49-  1s -29117.9388  2s  -4414.6233  2p  -3968.4336  3s   -856.8369  3p   -709.8126
       3d   -483.5419  4s   -134.1057  4p    -89.1950

       N       E                     dE             d eps       ncg     rms          rms(c)
DAV:  13    -0.936883460096E+03    0.54818E-04   -0.10188E-03  3568   0.101E-01    0.115E-01
DAV:  14    -0.936883405753E+03    0.54343E-04   -0.48841E-04  3000   0.148E-01
   1 F= -.93688341E+03 E0= -.93688341E+03  d E =-.205846E-27
```

The transitions use 768 bands on a 3×3×2 mesh, and are amplified 3e+07 times. These are VASP's rows round the strongest, with the energy in eV on its own scale and ε₂ along xx, yy and zz, cut of the off-diagonal columns, which aren't used:

```
  29011.326044648406      4.559649048416      0.027478646140      4.018695342150
  29011.350816412112      4.598455654822      0.027075209139      3.962393346292
  29011.375588175819      3.654857726137      0.027357584313      3.243904942530
  29011.400359939526      3.051518355512      0.044292077182      2.984329108760
  29011.425131703232      4.050639471486      0.092363521535      4.397150249622
  29011.449903466942      6.161178518977      0.157565506609      7.071006285541
  29011.474675230649      7.253856367638      0.192205038176      8.600166717286
  29011.499446994356      5.991041532582      0.162847000233      7.236300588101
  29011.524218758062      3.482673230730      0.097300482855      4.169112981175
  29011.548990521769      1.857352740735      0.055215024862      1.888147833780
  29011.573762285476      2.042755064189      0.064906612096      1.365919329500
  29011.598534049182      3.324014544133      0.105291988419      1.858574492595
  29011.623305812889      4.056829122066      0.126566008620      2.153584120151
```

In the strongest row the mean of xx, yy and zz is 5.35, so before any further broadening σ = 29011.5 eV × (5.35/3e+07) × 1050 Å³/(ħc = 1973.3 eV Å) = 0.275 Mb, as 1 Å² is 100 Mb. The table's scale differs from the bands' by a constant, and on theirs that row is at 4.07 eV.

With the PAW file's arbitrary constant, the hole changes the energy by (-936.883) − (-1192.566) = 255.683 eV, and the lowest empty level is at 3.909 eV. So on the scale with that constant, which isn't the photon's energy, the transitions begin at 259.592 eV. This site stands for Sn1, Sn2, Sn3, Sn4.

### B4PbO7, a competing phase

Within 0.02 Å its space group is Pmn21, and its cell of 24 atoms has these vectors in Å, which fix x, y and z: a₁ = (0.0000, 0.0000, -4.2370); a₂ = (0.0000, -4.4459, 0.0000); a₃ = (-10.8126, 0.0000, 0.0000). Each atom's number in VASP's tables for this cell (a supercell has its own), its site and its fractional coordinates are:

(This output is printed above, under “NMR shieldings of Sn4B6Pb5O18, polymorph F2”.)

(This table is printed above, under “NMR shieldings of Sn4B6Pb5O18, polymorph F2”.)

Its holes are made in a supercell of 96 atoms, in which a hole's images lie at least 8.9 Å away. The electron leaves the cell, whose charge a uniform background cancels.

With this electronic permittivity, from r²SCAN for independent particles, the images' energy is 0.596 eV.

```
  frequency dependent      REAL DIELECTRIC FUNCTION (independent particle, no local field effects) density-density
     E(ev)        X           Y           Z
  ------------------------------------------------
    0.000000    3.639895    3.642871    3.632461
```

Only the diagonal is shown and used.

A hole in B1's 1s shell, on a 2×2×2 mesh. The settings with the hole are below, and then the last cycles without it and with it.

(This output is printed above, under “Core-level photoemission of Sn4B6Pb5O18, polymorph F2”.)

The transitions use 704 bands on a 3×3×3 mesh, and are amplified 1000 times. These are VASP's rows round the strongest, with the energy in eV on its own scale and ε₂ along xx, yy and zz, cut of the off-diagonal columns, which aren't used:

```
    194.911426871225      0.471247220249      0.111937103048      0.001536958720
    194.930624444987      1.802980249593      0.428972880411      0.005597018710
    194.949822018750      5.276149893706      1.257765981621      0.015394971342
    194.969019592512     11.840955713428      2.829282845637      0.032012095423
    194.988217166274     20.424695201647      4.893769198837      0.050367099149
    195.007414740036     27.117711698880      6.518479803848      0.060015260151
    195.026612313798     27.726131350179      6.689462423399      0.054205377433
    195.045809887560     21.818290845127      5.285776251239      0.037142546553
    195.065007461322     13.194299550051      3.210654257244      0.019327122295
    195.084205035084      6.117915675455      1.495591449746      0.007672951169
    195.103402608847      2.169246715937      0.533002314599      0.002664026469
    195.122600182609      0.587179800592      0.146983063785      0.003670821176
    195.141797756371      0.125542228083      0.044692979747      0.020313429366
```

In the strongest row the mean of xx, yy and zz is 11.5, so before any further broadening σ = 195.0 eV × (11.5/1000) × 815 Å³/(ħc = 1973.3 eV Å) = 92.5 Mb, as 1 Å² is 100 Mb. The table's scale differs from the bands' by a constant, and on theirs that row is at 12.27 eV.

With the PAW file's arbitrary constant, the hole changes the energy by (-1277.665) − (-1255.258) = -22.408 eV, and the lowest empty level is at 8.763 eV. So on the scale with that constant, which isn't the photon's energy, the transitions begin at -13.645 eV. This site stands for B1.

A hole in B2's 1s shell, on a 2×2×2 mesh. The settings with the hole are below, and then the last cycles without it and with it.

(This output is printed above, under “Core-level photoemission of Sn4B6Pb5O18, polymorph F2”.)

The transitions use 704 bands on a 3×3×3 mesh, and are amplified 1000 times. These are VASP's rows round the strongest, with the energy in eV on its own scale and ε₂ along xx, yy and zz, cut of the off-diagonal columns, which aren't used:

```
    194.223426919895      0.010655028706      0.218720086358      0.360903177901
    194.242564728429      0.024548421842      0.611742458841      0.849827903689
    194.261702536963      0.071105523962      1.779910824713      2.311701430171
    194.280840345496      0.178143127998      4.348276166150      5.542742041135
    194.299978154030      0.352569685292      8.381337238063     10.626579874696
    194.319115962564      0.545660474747     12.597713905989     15.930941880280
    194.338253771098      0.663732157104     14.815434142585     18.680765919065
    194.357391579632      0.639093664792     13.734008970070     17.245657906712
    194.376529388166      0.489785699270     10.104616023337     12.620477167484
    194.395667196700      0.299323458332      5.922107648804      7.352118906817
    194.414805005233      0.145542215929      2.762738932866      3.409646888526
    194.433942813767      0.056002568628      1.020949152892      1.253634479296
    194.453080622301      0.017212415002      0.296689850186      0.362857016289
```

In the strongest row the mean of xx, yy and zz is 11.4, so before any further broadening σ = 194.3 eV × (11.4/1000) × 815 Å³/(ħc = 1973.3 eV Å) = 91.4 Mb, as 1 Å² is 100 Mb. The table's scale differs from the bands' by a constant, and on theirs that row is at 11.58 eV.

With the PAW file's arbitrary constant, the hole changes the energy by (-1277.915) − (-1255.257) = -22.658 eV, and the lowest empty level is at 8.751 eV. So on the scale with that constant, which isn't the photon's energy, the transitions begin at -13.907 eV. This site stands for B2.

A hole in O1's 1s shell, on a 2×2×2 mesh. The settings with the hole are below, and then the last cycles without it and with it.

(This output is printed above, under “Core-level photoemission of Sn4B6Pb5O18, polymorph F2”.)

The transitions use 704 bands on a 3×3×3 mesh, and are amplified 10000 times. These are VASP's rows round the strongest, with the energy in eV on its own scale and ε₂ along xx, yy and zz, cut of the off-diagonal columns, which aren't used:

```
    527.768575918276      0.043144298806      0.037484426501      0.009506877098
    527.789693395433      0.133928508244      0.144984959681      0.021118180923
    527.810810872589      0.424743435042      0.473795215837      0.075962970277
    527.831928349745      1.028082859599      1.164909075784      0.208096241666
    527.853045826902      1.876674754857      2.149702689799      0.420454409963
    527.874163304058      2.599270928029      2.997865934659      0.644478105046
    527.895280781214      2.773425337443      3.204517180100      0.793678940629
    527.916398258371      2.338398872457      2.681041023544      0.860350412141
    527.937515735527      1.607872341650      1.798756071530      0.914526596375
    527.958633212684      0.937015694211      1.010330543318      1.041618721748
    527.979750689840      0.503710778614      0.554715925988      1.306353064319
    528.000868166996      0.301961539610      0.405900440415      1.666059926987
    528.021985644153      0.227397988984      0.384577087383      1.888951926171
```

In the strongest row the mean of xx, yy and zz is 2.26, so before any further broadening σ = 527.9 eV × (2.26/10000) × 815 Å³/(ħc = 1973.3 eV Å) = 4.92 Mb, as 1 Å² is 100 Mb. The table's scale differs from the bands' by a constant, and on theirs that row is at 13.19 eV.

With the PAW file's arbitrary constant, the hole changes the energy by (-1386.167) − (-1255.293) = -130.874 eV, and the lowest empty level is at 8.618 eV. So on the scale with that constant, which isn't the photon's energy, the transitions begin at -122.256 eV. This site stands for O1, O2.

A hole in O3's 1s shell, on a 2×2×2 mesh. The settings with the hole are below, and then the last cycles without it and with it.

(This output is printed above, under “Core-level photoemission of Sn4B6Pb5O18, polymorph F2”.)

The transitions use 704 bands on a 3×3×3 mesh, and are amplified 10000 times. These are VASP's rows round the strongest, with the energy in eV on its own scale and ε₂ along xx, yy and zz, cut of the off-diagonal columns, which aren't used:

```
    527.568094287511      0.126141353720      0.017428658990      0.124956950408
    527.589319800067      0.466712503268      0.061996583962      0.469279149527
    527.610545312624      1.270598699333      0.161748263127      1.306862451268
    527.631770825180      2.601966218596      0.310254171725      2.760734997652
    527.652996337737      4.125628330508      0.446501454613      4.555562027619
    527.674221850294      5.248178175487      0.497809983684      6.066733018350
    527.695447362850      5.567468924391      0.453924725987      6.728948995925
    527.716672875407      5.068955258299      0.367329552010      6.342865686546
    527.737898387963      3.958276678316      0.285127783407      5.063720243033
    527.759123900520      2.569788170313      0.218283450060      3.339893830247
    527.780349413077      1.349129042375      0.173589045961      1.786243915971
    527.801574925633      0.627776643956      0.192775121130      0.835422914751
    527.822800438190      0.450708738650      0.356337508755      0.542133911009
```

In the strongest row the mean of xx, yy and zz is 4.25, so before any further broadening σ = 527.7 eV × (4.25/10000) × 815 Å³/(ħc = 1973.3 eV Å) = 9.26 Mb, as 1 Å² is 100 Mb. The table's scale differs from the bands' by a constant, and on theirs that row is at 12.99 eV.

With the PAW file's arbitrary constant, the hole changes the energy by (-1385.129) − (-1255.286) = -129.843 eV, and the lowest empty level is at 8.722 eV. So on the scale with that constant, which isn't the photon's energy, the transitions begin at -121.121 eV. This site stands for O3.

A hole in O4's 1s shell, on a 2×2×2 mesh. The settings with the hole are below, and then the last cycles without it and with it.

(This output is printed above, under “Core-level photoemission of Sn4B6Pb5O18, polymorph F2”.)

The transitions use 704 bands on a 3×3×3 mesh, and are amplified 10000 times. These are VASP's rows round the strongest, with the energy in eV on its own scale and ε₂ along xx, yy and zz, cut of the off-diagonal columns, which aren't used:

```
    527.696621831915      0.000016108492      0.033119711978      0.025672034952
    527.717688190119      0.000096102638      0.177063219976      0.136777344062
    527.738754548323      0.000411656941      0.687894166560      0.529781734876
    527.759820906526      0.001275655177      1.954774009366      1.502566020898
    527.780887264730      0.002891063856      4.096023230097      3.148621861325
    527.801953622934      0.004875948831      6.387809239318      4.925294187097
    527.823019981138      0.006362162161      7.482405857622      5.809362672833
    527.844086339342      0.007257613998      6.628160508133      5.203695697460
    527.865152697545      0.009735815125      4.452301150681      3.546841952931
    527.886219055749      0.018143277782      2.268379195299      1.835274964415
    527.907285413953      0.036513661812      0.886038977561      0.723140360515
    527.928351772157      0.065003398310      0.287763778136      0.229228781295
    527.949418130360      0.097700209736      0.108700252328      0.078090789613
```

In the strongest row the mean of xx, yy and zz is 4.43, so before any further broadening σ = 527.8 eV × (4.43/10000) × 815 Å³/(ħc = 1973.3 eV Å) = 9.66 Mb, as 1 Å² is 100 Mb. The table's scale differs from the bands' by a constant, and on theirs that row is at 13.12 eV.

With the PAW file's arbitrary constant, the hole changes the energy by (-1386.394) − (-1255.293) = -131.101 eV, and the lowest empty level is at 8.780 eV. So on the scale with that constant, which isn't the photon's energy, the transitions begin at -122.322 eV. This site stands for O4.

### SnO2, a competing phase

Within 0.02 Å its space group is P42/mnm, and its cell of 6 atoms has these vectors in Å, which fix x, y and z: a₁ = (0.0000, 0.0000, 3.2004); a₂ = (4.7469, 0.0000, 0.0000); a₃ = (0.0000, 4.7469, 0.0000). Each atom's number in VASP's tables for this cell (a supercell has its own), its site and its fractional coordinates are:

```
  1 O1    0.50000 0.19420 0.80580
  2 O1    0.50000 0.80580 0.19420
  3 O1    0.00000 0.30580 0.30580
  4 O1    0.00000 0.69420 0.69420
  5 Sn1   0.50000 0.50000 0.50000
  6 Sn1   0.00000 0.00000 0.00000
```

| Site | Atoms in the cell | Neighbours (within 1.2 times either atom's nearest, as they are or scaled by covalent radii, with no atom but hydrogen between; a cation among anions lists only those) |
| --- | --- | --- |
| O1 | 4 | 3 Sn at 2.05–2.06 Å |
| Sn1 | 2 | 6 O at 2.05–2.06 Å |

Its holes are made in a supercell of 48 atoms, in which a hole's images lie at least 9.3 Å away. The electron leaves the cell, whose charge a uniform background cancels.

With this electronic permittivity, from r²SCAN for independent particles, the images' energy is 0.649 eV.

(This output is printed above, under “Core-level photoemission of Sn4B6Pb5O18, polymorph F2”.)

A hole in O1's 1s shell, on a 3×3×3 mesh. The settings with the hole are below, and then the last cycles without it and with it.

(This output is printed above, under “Core-level photoemission of Sn4B6Pb5O18, polymorph F2”.)

The transitions use 464 bands on a 4×4×4 mesh, and are amplified 10000 times. These are VASP's rows round the strongest, with the energy in eV on its own scale and ε₂ along xx, yy and zz, cut of the off-diagonal columns, which aren't used:

```
    523.236226393380      1.012030112671      1.012030112671      1.799520680387
    523.256974201356      1.275727077321      1.275727077321      2.351393731148
    523.277722009331      1.373007303006      1.373007303006      2.438626177212
    523.298469817307      1.450682943131      1.450682943131      2.177295788938
    523.319217625282      1.683842437416      1.683842437416      1.919359363681
    523.339965433258      2.072074971879      2.072074971879      1.941488934033
    523.360713241233      2.344333052378      2.344333052378      2.237254522793
    523.381461049208      2.172205136113      2.172205136113      2.505330738238
    523.402208857184      1.564454764979      1.564454764979      2.400881910738
    523.422956665159      0.880502004437      0.880502004437      1.869967579767
    523.443704473135      0.435139892334      0.435139892334      1.230533428645
    523.464452281110      0.270146489262      0.270146489262      0.927466218293
    523.485200089086      0.273836478123      0.273836478123      1.215815486177
```

In the strongest row the mean of xx, yy and zz is 2.31, so before any further broadening σ = 523.4 eV × (2.31/10000) × 577 Å³/(ħc = 1973.3 eV Å) = 3.53 Mb, as 1 Å² is 100 Mb. The table's scale differs from the bands' by a constant, and on theirs that row is at 8.66 eV.

With the PAW file's arbitrary constant, the hole changes the energy by (-811.840) − (-679.901) = -131.939 eV, and the lowest empty level is at 5.363 eV. So on the scale with that constant, which isn't the photon's energy, the transitions begin at -126.576 eV. This site stands for O1.

A hole in Sn1's 1s shell, on a 3×3×3 mesh. The settings with the hole are below, and then the last cycles without it and with it.

```
ENCUT = 450
LREAL = Auto
NBANDS = 141
ISMEAR = 0
SIGMA = 0.03
NELECT = 266.0
METAGGA = R2SCAN
ICORELEVEL = 2
CLNT = 2
CLN = 1
CLL = 0
CLZ = 1

       N       E                     dE             d eps       ncg     rms          rms(c)
DAV:   7    -0.679793665549E+03    0.76745E-03   -0.40463E-03  3540   0.297E-01    0.826E-02
DAV:   8    -0.679793650223E+03    0.15326E-04   -0.17416E-04  2152   0.706E-02
   1 F= -.67979365E+03 E0= -.67979365E+03  d E =-.447306E-11
the core state eigenenergies are
  33-  1s -29115.5517  2s  -4412.1480  2p  -3965.9567  3s   -854.4396  3p   -707.4145
       3d   -481.1323  4s   -131.8533  4p    -86.9517

       N       E                     dE             d eps       ncg     rms          rms(c)
DAV:  16    -0.426383470247E+03    0.24314E-03   -0.11294E-03  3276   0.149E-01    0.279E-02
DAV:  17    -0.426383478472E+03   -0.82252E-05   -0.74793E-05  1566   0.434E-02
   1 F= -.42638348E+03 E0= -.42638348E+03  d E =-.471753E-14
```

The transitions use 464 bands on a 4×4×4 mesh, and are amplified 3e+07 times. These are VASP's rows round the strongest, with the energy in eV on its own scale and ε₂ along xx, yy and zz, cut of the off-diagonal columns, which aren't used:

```
  29019.785798299468      3.744072468887      3.744072468887      1.090096753304
  29019.810567010838      3.240302721533      3.240302721533      0.690918339607
  29019.835335722211      2.184343157050      2.184343157050      1.669829304615
  29019.860104433585      1.680809641725      1.680809641725      4.772233582236
  29019.884873144958      1.930689341744      1.930689341744     10.054511161355
  29019.909641856331      2.139159860032      2.139159860032     15.508828655510
  29019.934410567701      1.832321965267      1.832321965267     17.932117904785
  29019.959179279074      1.369015684987      1.369015684987     15.518402768818
  29019.983947990448      1.054164496886      1.054164496886      9.834559015401
  29020.008716701821      0.763586653309      0.763586653309      4.448265713419
  29020.033485413191      0.457748871650      0.457748871650      1.416310914620
  29020.058254124564      0.264265914340      0.264265914340      0.349576233354
  29020.083022835937      0.211047214851      0.211047214851      0.149555915684
```

In the strongest row the mean of xx, yy and zz is 7.2, so before any further broadening σ = 29019.9 eV × (7.2/3e+07) × 577 Å³/(ħc = 1973.3 eV Å) = 0.204 Mb, as 1 Å² is 100 Mb. The table's scale differs from the bands' by a constant, and on theirs that row is at 12.53 eV.

With the PAW file's arbitrary constant, the hole changes the energy by (-426.383) − (-679.794) = 253.410 eV, and the lowest empty level is at 5.124 eV. So on the scale with that constant, which isn't the photon's energy, the transitions begin at 258.534 eV. This site stands for Sn1.

### Pb, a competing phase

Within 0.02 Å its space group is Fm-3m, and its cell of 1 atom has these vectors in Å, which fix x, y and z: a₁ = (0.0000, 2.4837, 2.4837); a₂ = (2.4837, 0.0000, 2.4837); a₃ = (2.4837, 2.4837, 0.0000). Each atom's number in VASP's tables for this cell (a supercell has its own), its site and its fractional coordinates are:

```
  1 Pb1   0.50000 0.50000 0.50000
```

| Site | Atoms in the cell | Neighbours (within 1.2 times either atom's nearest, as they are or scaled by covalent radii, with no atom but hydrogen between; a cation among anions lists only those) |
| --- | --- | --- |
| Pb1 | 1 | 12 Pb at 3.51 Å |

Its holes are made in a supercell of 27 atoms, in which a hole's images lie at least 10.5 Å away. It has no gap, so the electron stays in the cell, at the Fermi level.

### Sn, a competing phase

Within 0.02 Å its space group is Fd-3m, and its cell of 2 atoms has these vectors in Å, which fix x, y and z: a₁ = (0.0000, 3.2705, 3.2705); a₂ = (3.2705, 0.0000, 3.2705); a₃ = (3.2705, 3.2705, 0.0000). Each atom's number in VASP's tables for this cell (a supercell has its own), its site and its fractional coordinates are:

```
  1 Sn1   0.00000 0.00000 0.00000
  2 Sn1   0.25000 0.25000 0.25000
```

| Site | Atoms in the cell | Neighbours (within 1.2 times either atom's nearest, as they are or scaled by covalent radii, with no atom but hydrogen between; a cation among anions lists only those) |
| --- | --- | --- |
| Sn1 | 2 | 4 Sn at 2.83 Å |

Its holes are made in a supercell of 26 atoms, in which a hole's images lie at least 10.3 Å away. It has no gap, so the electron stays in the cell, at the Fermi level.

A hole in Sn1's 1s shell, on a 4×4×4 mesh. The settings with the hole are below, and then the last cycles without it and with it.

```
ENCUT = 450
LREAL = Auto
NBANDS = 69
ISMEAR = 0
SIGMA = 0.1
NELECT = 115.0
METAGGA = R2SCAN
ICORELEVEL = 2
CLNT = 1
CLN = 1
CLL = 0
CLZ = 1

       N       E                     dE             d eps       ncg     rms          rms(c)
DAV:   4    -0.643461404871E+03   -0.45264E-03   -0.80544E-04  3180   0.200E-01    0.383E-02
DAV:   5    -0.643461379107E+03    0.25764E-04   -0.89311E-05  2475   0.115E-01
   1 F= -.64346138E+03 E0= -.64345908E+03  d E =-.460773E-02
the core state eigenenergies are
   1-  1s -29118.1374  2s  -4414.8653  2p  -3968.6751  3s   -857.0360  3p   -710.0121
       3d   -483.7495  4s   -134.1911  4p    -89.2636

       N       E                     dE             d eps       ncg     rms          rms(c)
DAV:  12    -0.385226902338E+03   -0.13308E-03   -0.16184E-04  2700   0.963E-02    0.211E-02
DAV:  13    -0.385226916055E+03   -0.13717E-04   -0.12312E-05  1815   0.205E-02
   1 F= -.38522692E+03 E0= -.38522013E+03  d E =-.135807E-01
```

The transitions use 600 bands on a 4×4×4 mesh, and are amplified 3e+07 times. These are VASP's rows round the strongest, with the energy in eV on its own scale and ε₂ along xx, yy and zz, cut of the off-diagonal columns, which aren't used:

```
  29011.788028404957      0.524837848737      0.524837848737      0.524837848737
  29011.812791648510      0.556207829276      0.556207829276      0.556207829276
  29011.837554892063      0.563825979708      0.563825979708      0.563825979708
  29011.862318135616      0.547019148587      0.547019148587      0.547019148587
  29011.887081379173      0.591779282674      0.591779282674      0.591779282674
  29011.911844622726      0.716021538620      0.716021538620      0.716021538620
  29011.936607866279      0.802173938064      0.802173938064      0.802173938064
  29011.961371109832      0.772121073930      0.772121073930      0.772121073930
  29011.986134353388      0.685791230056      0.685791230056      0.685791230056
  29012.010897596942      0.626005018658      0.626005018658      0.626005018658
  29012.035660840495      0.612616611871      0.612616611871      0.612616611871
  29012.060424084048      0.616147442504      0.616147442504      0.616147442504
  29012.085187327601      0.601442816023      0.601442816023      0.601442816023
```

In the strongest row the mean of xx, yy and zz is 0.802, so before any further broadening σ = 29011.9 eV × (0.802/3e+07) × 910 Å³/(ħc = 1973.3 eV Å) = 0.0358 Mb, as 1 Å² is 100 Mb. The table's scale differs from the bands' by a constant, and on theirs that row is at 4.53 eV.

With the PAW file's arbitrary constant, the hole changes the energy by (-385.220) − (-643.459) = 258.239 eV, and the lowest empty level is at 3.882 eV, with the Fermi level at 3.823. So on the scale with that constant, which isn't the photon's energy, the transitions begin at 258.298 eV. This site stands for Sn1.

### The spectra

Each is the mean over directions and sites, broadened by a Gaussian of 0.7 eV and a Lorentzian of 0.4 eV. Energies are counted from where the reference's curve first reaches half its greatest height. Two crystals' maxima need not be the same features. So the reference's whole curve is moved, in steps of 0.01 eV up to 4 either way, and scaled, until it fits the other best by least squares, leaving out the last 4 eV. The misfit is the root mean square of what is left, as a share of the curve's own, and the shift is given only where that is under 15%. Transitions are kept up to 20 eV above the lowest empty level, or until bands run out, so an edge with weak low states ends soon after its main peak. A charged cell's images would raise a tightly bound final state by their energy and lower a free one by as much, so they aren't corrected for. The error bar is the largest of the difference between two crystals' image energies, the fit's own uncertainty, taken as half the range of shifts whose misfit is within a tenth of the best, and the spectra's step of 0.05 eV. Pb's edge in Sn4B6Pb5O18 wasn't calculated. In F2-6 these sites' edges stand in for their element's other sites: B3 and B4 (of 6 sites); O3, O6 and O12 (of 18 sites); Sn4 (of 4 sites). In F2-1 these sites' edges stand in for their element's other sites: B1 and B2 (of 6 sites); O8, O9 and O13 (of 18 sites); Sn3 (of 4 sites).

#### B

The curves' zero, the half height of B4PbO7's, lies at -13.39 eV on the scale with the file's constant. The cross-sections are in Mb per atom.

| Energy (eV) | Sn4B6Pb5O18 (F2) | B4PbO7 |
| --- | --- | --- |
| -6.85 | 0.0679 | 0 |
| -6.60 | 0.0803 | 0 |
| -6.35 | 0.0963 | 0 |
| -6.10 | 0.118 | 0 |
| -5.85 | 0.147 | 0 |
| -5.60 | 0.188 | 0 |
| -5.35 | 0.252 | 0.0139 |
| -5.10 | 0.359 | 0.0222 |
| -4.85 | 0.562 | 0.0286 |
| -4.60 | 1.02 | 0.035 |
| -4.35 | 2.15 | 0.0414 |
| -4.10 | 4.39 | 0.0485 |
| -3.85 | 7.1 | 0.0563 |
| -3.60 | 8.1 | 0.0695 |
| -3.35 | 6.44 | 0.0844 |
| -3.10 | 3.94 | 0.1 |
| -2.85 | 2.29 | 0.116 |
| -2.60 | 1.55 | 0.143 |
| -2.35 | 1.25 | 0.17 |
| -2.10 | 1.11 | 0.202 |
| -1.85 | 0.987 | 0.243 |
| -1.60 | 0.895 | 0.3 |
| -1.35 | 0.853 | 0.384 |
| -1.10 | 0.851 | 0.518 |
| -0.85 | 0.855 | 0.763 |
| -0.60 | 0.838 | 1.28 |
| -0.35 | 0.811 | 2.41 |
| -0.10 | 0.801 | 4.51 |
| +0.15 | 0.82 | 7.3 |
| +0.40 | 0.852 | 9.52 |
| +0.65 | 0.872 | 10 |
| +0.90 | 0.882 | 9.05 |
| +1.15 | 0.906 | 7.68 |
| +1.40 | 0.958 | 6.72 |
| +1.65 | 1 | 6.45 |
| +1.90 | 0.994 | 7.09 |
| +2.15 | 0.947 | 8.44 |
| +2.40 | 0.902 | 9.45 |
| +2.65 | 0.914 | 9.32 |
| +2.90 | 0.994 | 8.74 |
| +3.15 | 1.12 | 8.26 |
| +3.40 | 1.27 | 7.02 |
| +3.65 | 1.5 | 4.89 |
| +3.90 | 1.86 | 3.07 |
| +4.15 | 2.37 | 2.22 |
| +4.40 | 3 | 2.04 |
| +4.65 | 3.77 | 2.09 |
| +4.90 | 4.77 | 2.13 |
| +5.15 | 6.06 | 2.11 |
| +5.40 | 7.45 | 2.09 |
| +5.65 | 8.53 | 2.06 |
| +5.90 | 9.05 | 2 |
| +6.15 | 9.03 | 1.93 |
| +6.40 | 8.53 | 1.85 |
| +6.65 | 7.6 | 1.75 |
| +6.90 | 6.4 | 1.67 |
| +7.15 | 5.21 | 1.61 |
| +7.40 | 4.21 | 1.55 |
| +7.65 | 3.44 | 1.52 |
| +7.90 | 2.88 | 1.51 |
| +8.15 | 2.47 | 1.52 |
| +8.40 | 2.17 | 1.54 |
| +8.65 | 1.94 | 1.54 |
| +8.90 | 1.74 | 1.52 |
| +9.15 | 1.59 | 1.5 |
| +9.40 | 1.48 | 1.5 |
| +9.65 | 1.42 | 1.53 |
| +9.90 | 1.4 | 1.57 |
| +10.15 | 1.38 | 1.61 |
| +10.40 | 1.35 | 1.63 |
| +10.65 | 1.33 | 1.62 |
| +10.90 | 1.31 | 1.58 |
| +11.15 | 1.3 | 1.51 |
| +11.40 | 1.3 | 1.44 |
| +11.65 | 1.32 | 1.39 |
| +11.90 | 1.35 | 1.37 |
| +12.15 | 1.37 | 1.37 |
| +12.40 | 1.37 | 1.37 |
| +12.65 | 1.37 | 1.35 |
| +12.90 | 1.35 | 1.32 |
| +13.15 | 1.34 | 1.29 |
| +13.40 | 1.32 | 1.29 |
| +13.65 | 1.3 | 1.31 |
| +13.90 | 1.26 | 1.31 |
| +14.15 | 1.22 | 1.32 |
| +14.40 | 1.17 | 1.32 |
| +14.65 | 1.11 | 1.31 |
| +14.90 | 1.06 | 1.27 |
| +15.15 |  | 1.22 |
| +15.40 |  | 1.18 |
| +15.65 |  | 1.21 |
| +15.90 |  | 1.27 |
| +16.15 |  | 1.31 |
| +16.40 |  | 1.28 |
| +16.65 |  | 1.21 |
| +16.90 |  | 1.13 |
| +17.15 |  | 1.08 |
| +17.40 |  | 1.03 |
| +17.65 |  | 0.99 |
| +17.90 |  | 0.959 |
| +18.15 |  | 0.958 |
| +18.40 |  | 0.982 |

#### O

The curves' zero, the half height of B4PbO7's, lies at -117.91 eV on the scale with the file's constant. The cross-sections are in Mb per atom.

| Energy (eV) | Sn4B6Pb5O18 (F2) | B4PbO7 | SnO2 |
| --- | --- | --- | --- |
| -11.65 | 0 | 0 | 0 |
| -11.40 | 0.00126 | 0 | 0.00207 |
| -11.15 | 0.00172 | 0 | 0.00324 |
| -10.90 | 0.00227 | 0 | 0.00425 |
| -10.65 | 0.00299 | 0 | 0.00523 |
| -10.40 | 0.00393 | 0 | 0.00618 |
| -10.15 | 0.00493 | 0 | 0.00713 |
| -9.90 | 0.00597 | 0 | 0.00825 |
| -9.65 | 0.00708 | 0 | 0.00962 |
| -9.40 | 0.00834 | 0 | 0.0112 |
| -9.15 | 0.00984 | 0 | 0.0133 |
| -8.90 | 0.0116 | 0 | 0.0161 |
| -8.65 | 0.0138 | 0 | 0.0203 |
| -8.40 | 0.0167 | 0 | 0.0267 |
| -8.15 | 0.0209 | 0 | 0.0357 |
| -7.90 | 0.0272 | 0.00232 | 0.0473 |
| -7.65 | 0.0385 | 0.00267 | 0.0644 |
| -7.40 | 0.0605 | 0.00307 | 0.0905 |
| -7.15 | 0.1 | 0.00355 | 0.128 |
| -6.90 | 0.16 | 0.00412 | 0.181 |
| -6.65 | 0.23 | 0.00484 | 0.269 |
| -6.40 | 0.304 | 0.00582 | 0.409 |
| -6.15 | 0.384 | 0.00761 | 0.605 |
| -5.90 | 0.472 | 0.00984 | 0.849 |
| -5.65 | 0.561 | 0.013 | 1.1 |
| -5.40 | 0.652 | 0.0175 | 1.26 |
| -5.15 | 0.754 | 0.0256 | 1.22 |
| -4.90 | 0.862 | 0.0416 | 1.03 |
| -4.65 | 0.935 | 0.0759 | 0.818 |
| -4.40 | 0.931 | 0.138 | 0.65 |
| -4.15 | 0.855 | 0.219 | 0.548 |
| -3.90 | 0.755 | 0.292 | 0.499 |
| -3.65 | 0.667 | 0.343 | 0.471 |
| -3.40 | 0.597 | 0.356 | 0.442 |
| -3.15 | 0.536 | 0.332 | 0.419 |
| -2.90 | 0.488 | 0.297 | 0.418 |
| -2.65 | 0.464 | 0.27 | 0.455 |
| -2.40 | 0.463 | 0.248 | 0.525 |
| -2.15 | 0.471 | 0.223 | 0.601 |
| -1.90 | 0.478 | 0.197 | 0.674 |
| -1.65 | 0.482 | 0.179 | 0.754 |
| -1.40 | 0.483 | 0.181 | 0.836 |
| -1.15 | 0.485 | 0.216 | 0.899 |
| -0.90 | 0.503 | 0.317 | 0.934 |
| -0.65 | 0.542 | 0.51 | 0.941 |
| -0.40 | 0.58 | 0.748 | 0.934 |
| -0.15 | 0.594 | 0.941 | 0.963 |
| +0.10 | 0.592 | 1.07 | 1.06 |
| +0.35 | 0.592 | 1.19 | 1.22 |
| +0.60 | 0.595 | 1.32 | 1.37 |
| +0.85 | 0.589 | 1.45 | 1.46 |
| +1.10 | 0.57 | 1.53 | 1.41 |
| +1.35 | 0.551 | 1.59 | 1.24 |
| +1.60 | 0.552 | 1.67 | 1.05 |
| +1.85 | 0.582 | 1.79 | 0.941 |
| +2.10 | 0.633 | 1.92 | 0.914 |
| +2.35 | 0.686 | 2.01 | 0.865 |
| +2.60 | 0.719 | 2.02 | 0.729 |
| +2.85 | 0.727 | 1.94 | 0.548 |
| +3.10 | 0.731 | 1.83 | 0.393 |
| +3.35 | 0.743 | 1.74 | 0.291 |
| +3.60 | 0.767 | 1.63 | 0.234 |
| +3.85 | 0.807 | 1.47 | 0.203 |
| +4.10 | 0.857 | 1.3 | 0.185 |
| +4.35 | 0.895 | 1.15 | 0.174 |
| +4.60 | 0.905 | 1.03 | 0.172 |
| +4.85 | 0.895 | 0.947 | 0.179 |
| +5.10 | 0.879 | 0.887 | 0.186 |
| +5.35 | 0.866 | 0.84 | 0.185 |
| +5.60 | 0.859 | 0.798 | 0.17 |
| +5.85 | 0.858 | 0.758 | 0.152 |
| +6.10 | 0.856 | 0.72 | 0.144 |
| +6.35 | 0.846 | 0.691 | 0.153 |
| +6.60 | 0.828 | 0.673 | 0.167 |
| +6.85 | 0.801 | 0.656 | 0.179 |
| +7.10 | 0.768 | 0.631 | 0.191 |
| +7.35 | 0.732 | 0.6 | 0.207 |
| +7.60 | 0.693 | 0.567 | 0.227 |
| +7.85 | 0.651 | 0.537 | 0.241 |
| +8.10 | 0.608 | 0.512 | 0.245 |
| +8.35 | 0.568 | 0.497 | 0.242 |
| +8.60 | 0.532 | 0.488 | 0.243 |
| +8.85 | 0.499 | 0.481 | 0.251 |
| +9.10 | 0.473 | 0.471 | 0.268 |
| +9.35 | 0.454 | 0.455 | 0.286 |
| +9.60 | 0.439 | 0.436 | 0.301 |
| +9.85 | 0.424 | 0.417 | 0.321 |
| +10.10 | 0.407 | 0.403 | 0.351 |
| +10.35 | 0.389 | 0.396 |  |
| +10.60 | 0.373 | 0.391 |  |
| +10.85 | 0.363 | 0.383 |  |
| +11.10 | 0.361 | 0.367 |  |
| +11.35 | 0.366 | 0.343 |  |
| +11.60 | 0.373 | 0.322 |  |
| +11.85 | 0.379 | 0.318 |  |
| +12.10 |  | 0.333 |  |
| +12.35 |  | 0.354 |  |
| +12.60 |  | 0.364 |  |
| +12.85 |  | 0.361 |  |
| +13.10 |  | 0.354 |  |
| +13.35 |  | 0.348 |  |
| +13.60 |  | 0.339 |  |
| +13.85 |  | 0.326 |  |
| +14.10 |  | 0.313 |  |
| +14.35 |  | 0.31 |  |

#### Sn

The curves' zero, the half height of SnO2's, lies at 263.24 eV on the scale with the file's constant. The cross-sections are in Mb per atom.

| Energy (eV) | Sn4B6Pb5O18 (F2) | SnO2 | Sn |
| --- | --- | --- | --- |
| -7.95 | 0.000231 | 0 | 0.000188 |
| -7.70 | 0.000268 | 0 | 0.000221 |
| -7.45 | 0.000308 | 0 | 0.000263 |
| -7.20 | 0.000358 | 0 | 0.000315 |
| -6.95 | 0.000417 | 0 | 0.000379 |
| -6.70 | 0.000491 | 0 | 0.000465 |
| -6.45 | 0.000581 | 0 | 0.000585 |
| -6.20 | 0.000697 | 0 | 0.000772 |
| -5.95 | 0.000848 | 0 | 0.00108 |
| -5.70 | 0.00105 | 0 | 0.00163 |
| -5.45 | 0.00133 | 0.0000859 | 0.00264 |
| -5.20 | 0.00175 | 0.000129 | 0.00452 |
| -4.95 | 0.00243 | 0.000159 | 0.00768 |
| -4.70 | 0.00369 | 0.000186 | 0.0119 |
| -4.45 | 0.00648 | 0.000219 | 0.0157 |
| -4.20 | 0.0132 | 0.000262 | 0.0175 |
| -3.95 | 0.0264 | 0.00032 | 0.0172 |
| -3.70 | 0.0425 | 0.000387 | 0.0162 |
| -3.45 | 0.0486 | 0.000488 | 0.0157 |
| -3.20 | 0.0399 | 0.00063 | 0.0159 |
| -2.95 | 0.0283 | 0.00082 | 0.0164 |
| -2.70 | 0.0242 | 0.00111 | 0.0167 |
| -2.45 | 0.0254 | 0.00146 | 0.0164 |
| -2.20 | 0.0256 | 0.00182 | 0.0159 |
| -1.95 | 0.023 | 0.00222 | 0.0154 |
| -1.70 | 0.02 | 0.00281 | 0.0152 |
| -1.45 | 0.0186 | 0.00379 | 0.015 |
| -1.20 | 0.0187 | 0.0054 | 0.0144 |
| -0.95 | 0.0194 | 0.00791 | 0.0136 |
| -0.70 | 0.0204 | 0.0115 | 0.0128 |
| -0.45 | 0.0215 | 0.0162 | 0.0124 |
| -0.20 | 0.0228 | 0.0223 | 0.012 |
| +0.05 | 0.024 | 0.0298 | 0.0114 |
| +0.30 | 0.025 | 0.037 | 0.0105 |
| +0.55 | 0.0251 | 0.039 | 0.00974 |
| +0.80 | 0.0236 | 0.0332 | 0.00953 |
| +1.05 | 0.0206 | 0.0244 | 0.00991 |
| +1.30 | 0.0174 | 0.0199 | 0.0106 |
| +1.55 | 0.0151 | 0.0224 | 0.0111 |
| +1.80 | 0.0135 | 0.0307 | 0.0112 |
| +2.05 | 0.0119 | 0.0424 | 0.011 |
| +2.30 | 0.01 | 0.0531 | 0.011 |
| +2.55 | 0.00808 | 0.0557 | 0.0112 |
| +2.80 | 0.00664 | 0.0467 | 0.0114 |
| +3.05 | 0.00602 | 0.0331 | 0.0115 |
| +3.30 | 0.00598 | 0.0246 | 0.0117 |
| +3.55 | 0.00603 | 0.0228 | 0.0119 |
| +3.80 | 0.00607 | 0.024 | 0.012 |
| +4.05 | 0.00619 | 0.0262 | 0.012 |
| +4.30 | 0.0064 | 0.0286 | 0.0121 |
| +4.55 | 0.00663 | 0.0297 | 0.0118 |
| +4.80 | 0.00683 | 0.0285 | 0.011 |
| +5.05 | 0.00695 | 0.026 | 0.00995 |
| +5.30 | 0.00701 | 0.0234 | 0.00891 |
| +5.55 | 0.00711 | 0.0203 | 0.00792 |
| +5.80 | 0.00736 | 0.017 | 0.00693 |
| +6.05 | 0.00775 | 0.0146 | 0.00607 |
| +6.30 | 0.00809 | 0.0134 | 0.00562 |
| +6.55 | 0.00832 | 0.0127 | 0.00572 |
| +6.80 | 0.00856 | 0.0117 | 0.00617 |
| +7.05 | 0.00889 | 0.0105 | 0.00663 |
| +7.30 | 0.00917 | 0.00942 | 0.00686 |
| +7.55 | 0.00924 | 0.00874 | 0.00682 |
| +7.80 | 0.0092 | 0.00843 | 0.00663 |
| +8.05 | 0.00927 | 0.00829 | 0.00651 |
| +8.30 | 0.00957 | 0.00807 | 0.00667 |
| +8.55 | 0.0101 | 0.00794 | 0.00707 |
| +8.80 | 0.0108 | 0.0082 | 0.00751 |
| +9.05 | 0.0117 | 0.00873 | 0.00793 |
| +9.30 | 0.0127 | 0.00892 | 0.00827 |
| +9.55 | 0.0137 | 0.00843 | 0.00834 |
| +9.80 | 0.0143 | 0.00766 | 0.00803 |
| +10.05 | 0.0147 | 0.00728 | 0.00755 |
| +10.30 | 0.0146 | 0.00744 | 0.00729 |
| +10.55 | 0.0141 | 0.00752 | 0.00741 |
| +10.80 | 0.0133 | 0.00712 | 0.00774 |
| +11.05 | 0.0122 | 0.00663 | 0.00801 |
| +11.30 | 0.0112 | 0.00663 | 0.00813 |
| +11.55 | 0.0104 | 0.00716 | 0.00824 |
| +11.80 | 0.00979 | 0.00776 | 0.00853 |
| +12.05 | 0.00936 | 0.00802 | 0.00892 |
| +12.30 | 0.00916 | 0.00813 | 0.00925 |
| +12.55 | 0.00914 | 0.00863 | 0.0094 |
| +12.80 | 0.00918 | 0.00946 | 0.00945 |
| +13.05 | 0.00909 | 0.0101 | 0.0096 |
| +13.30 | 0.00885 | 0.0105 | 0.00984 |
| +13.55 | 0.00859 | 0.0102 | 0.01 |
| +13.80 | 0.00841 | 0.00963 | 0.0102 |
| +14.05 | 0.00831 | 0.00932 |  |
| +14.30 | 0.0083 |  |  |
| +14.55 | 0.00844 |  |  |
| +14.80 | 0.00872 |  |  |
| +15.05 | 0.00908 |  |  |

| Element | Phase | Reference | Up to five most prominent maxima, in eV (height in Mb) | Misfit to the reference (%) | Shift that aligns them (eV) |
| --- | --- | --- | --- | --- | --- |
| B | Sn4B6Pb5O18 (F2) | B4PbO7 | -3.6 (8.13), +6.0 (9.1) | 59.1 | shapes differ |
| B | B4PbO7 | B4PbO7 | +0.6 (10.1), +2.5 (9.52) | the reference |  |
| O | Sn4B6Pb5O18 (F2) | B4PbO7 | -4.5 (0.944), +0.6 (0.595), +4.5 (0.905) | 59.1 | shapes differ |
| O | B4PbO7 | B4PbO7 | -3.4 (0.357), +2.5 (2.03) | the reference |  |
| O | SnO2 | B4PbO7 | -5.3 (1.26), +0.9 (1.46) | 46.1 | shapes differ |
| Sn | Sn4B6Pb5O18 (F2) | SnO2 | -3.5 (0.0487), -2.3 (0.0259), +0.4 (0.0252), +10.1 (0.0147) | 39.1 | shapes differ |
| Sn | SnO2 | SnO2 | +0.5 (0.0393), +2.5 (0.0561), +4.5 (0.0297) | the reference |  |
| Sn | Sn | SnO2 | -4.1 (0.0176), -2.7 (0.0167), +4.3 (0.0121), +9.4 (0.00836) | 43.1 | shapes differ |

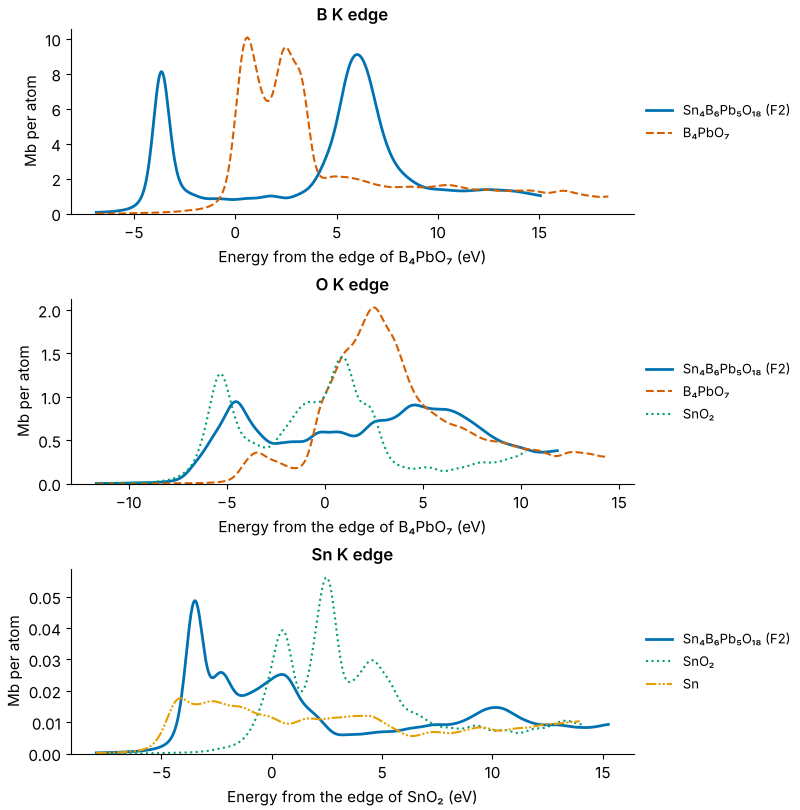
The K edges of a powder of Sn4B6Pb5O18 (F2) and of its competing phases, with a whole core hole, in r²SCAN. Lines are broadened by a Gaussian of 0.7 eV and a Lorentzian of 0.4 eV. The hole's lifetime isn't included, and would blur a heavy element's edge much more.

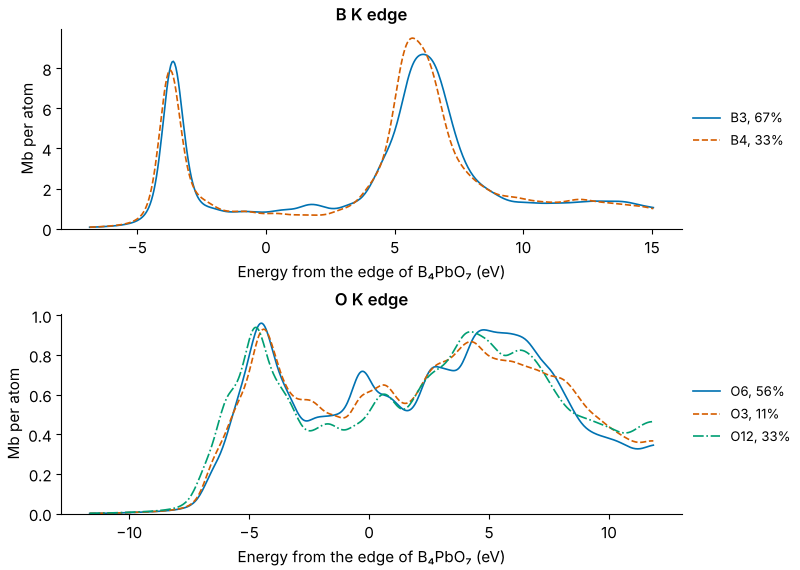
The K edges of single sites of Sn4B6Pb5O18 (F2-6), each with the share of the element's atoms that it stands for.

### Wall times

Each is the whole time from the start to the converged result. Like runs can differ several times over from one machine to another.

```
VASP, r²SCAN, ground state, a hole in B3's 1s and its K edge, Sn4B6Pb5O18 (F2-6), 66 atoms, 450 eV, 2×2×2 k-points, then 768 bands on 3×3×2: 16.1 min on 16 virtual CPU cores (AMD EPYC)
VASP, r²SCAN, ground state, a hole in B4's 1s and its K edge, Sn4B6Pb5O18 (F2-6), 66 atoms, 450 eV, 2×2×2 k-points, then 768 bands on 3×3×2: 19.7 min on 16 virtual CPU cores (Intel(R) Xeon(R) Processor)
VASP, r²SCAN, ground state, a hole in O3's 1s and its K edge, Sn4B6Pb5O18 (F2-6), 66 atoms, 450 eV, 2×2×2 k-points, then 768 bands on 3×3×2: 20.1 min on 16 virtual CPU cores (Intel(R) Xeon(R) Processor)
VASP, r²SCAN, ground state, a hole in O6's 1s and its K edge, Sn4B6Pb5O18 (F2-6), 66 atoms, 450 eV, 2×2×2 k-points, then 768 bands on 3×3×2: 16.5 min on 16 virtual CPU cores (AMD EPYC)
VASP, r²SCAN, ground state, a hole in O12's 1s and its K edge, Sn4B6Pb5O18 (F2-6), 66 atoms, 450 eV, 2×2×2 k-points, then 768 bands on 3×3×2: 15.0 min on 16 virtual CPU cores (Intel(R) Xeon(R) Processor)
VASP, r²SCAN, ground state, a hole in Sn4's 1s and its K edge, Sn4B6Pb5O18 (F2-6), 66 atoms, 450 eV, 2×2×2 k-points, then 768 bands on 3×3×2: 25.3 min on 16 virtual CPU cores (Intel(R) Xeon(R) Processor @ 2.80GHz)
VASP, r²SCAN, ground state, a hole in B1's 1s and its K edge, Sn4B6Pb5O18 (F2-1), 66 atoms, 450 eV, 2×2×2 k-points, then 752 bands on 3×3×2: 17.9 min on 16 virtual CPU cores (AMD EPYC)
VASP, r²SCAN, ground state, a hole in B2's 1s and its K edge, Sn4B6Pb5O18 (F2-1), 66 atoms, 450 eV, 2×2×2 k-points, then 752 bands on 3×3×2: 16.1 min on 16 virtual CPU cores (AMD EPYC)
VASP, r²SCAN, ground state, a hole in O8's 1s and its K edge, Sn4B6Pb5O18 (F2-1), 66 atoms, 450 eV, 2×2×2 k-points, then 752 bands on 3×3×2: 14.4 min on 16 virtual CPU cores (Intel(R) Xeon(R) Processor)
VASP, r²SCAN, ground state, a hole in O9's 1s and its K edge, Sn4B6Pb5O18 (F2-1), 66 atoms, 450 eV, 2×2×2 k-points, then 752 bands on 3×3×2: 18.9 min on 16 virtual CPU cores (Intel(R) Xeon(R) Processor)
VASP, r²SCAN, ground state, a hole in O13's 1s and its K edge, Sn4B6Pb5O18 (F2-1), 66 atoms, 450 eV, 2×2×2 k-points, then 752 bands on 3×3×2: 24.1 min on 16 virtual CPU cores (Intel(R) Xeon(R) Processor @ 2.80GHz)
VASP, r²SCAN, ground state, a hole in Sn3's 1s and its K edge, Sn4B6Pb5O18 (F2-1), 66 atoms, 450 eV, 2×2×2 k-points, then 768 bands on 3×3×2: 13.8 min on 16 virtual CPU cores (AMD EPYC)
VASP, r²SCAN, ground state, a hole in B1's 1s and its K edge, B4PbO7, 96 atoms, 450 eV, 2×2×2 k-points, then 704 bands on 3×3×3: 20.3 min on 16 virtual CPU cores (Intel(R) Xeon(R) Processor @ 2.80GHz)
VASP, r²SCAN, ground state, a hole in B2's 1s and its K edge, B4PbO7, 96 atoms, 450 eV, 2×2×2 k-points, then 704 bands on 3×3×3: 18.1 min on 16 virtual CPU cores (AMD EPYC)
VASP, r²SCAN, ground state, a hole in O1's 1s and its K edge, B4PbO7, 96 atoms, 450 eV, 2×2×2 k-points, then 704 bands on 3×3×3: 26.9 min on 16 virtual CPU cores (Intel(R) Xeon(R) Processor)
VASP, r²SCAN, ground state, a hole in O3's 1s and its K edge, B4PbO7, 96 atoms, 450 eV, 2×2×2 k-points, then 704 bands on 3×3×3: 14.5 min on 16 virtual CPU cores (AMD EPYC)
VASP, r²SCAN, ground state, a hole in O4's 1s and its K edge, B4PbO7, 96 atoms, 450 eV, 2×2×2 k-points, then 704 bands on 3×3×3: 16.3 min on 16 virtual CPU cores (Intel(R) Xeon(R) Processor)
VASP, r²SCAN, ground state, a hole in O1's 1s and its K edge, SnO2, 48 atoms, 450 eV, 3×3×3 k-points, then 464 bands on 4×4×4: 9.0 min on 16 virtual CPU cores (AMD EPYC)
VASP, r²SCAN, ground state, a hole in Sn1's 1s and its K edge, SnO2, 48 atoms, 450 eV, 3×3×3 k-points, then 464 bands on 4×4×4: 11.3 min on 16 virtual CPU cores (Intel(R) Xeon(R) Processor)
VASP, r²SCAN, ground state, a hole in Sn1's 1s and its K edge, Sn, 26 atoms, 450 eV, 4×4×4 k-points, then 600 bands on 4×4×4: 5.7 min on 60 virtual CPU cores (Intel(R) Xeon(R) Processor)
```
